# Simulated properties of Zn5SbSe4SCl3, polymorph F3 (part 1 of 3)

The nominal charges in Zn5SbSe4SCl3 are Zn +2, Sb +3, Se -2, S -2 and Cl -1. A structure search gave the polymorphs and their orderings their names. “The learned potential” is the interatomic potential of that search. PET-MAD and PET-OMat are open learned potentials, and are named wherever they're used. Our DFT code, like VASP, is a plane-wave DFT code. These logs supplement a report on the compound, whose other calculations supply the inputs that aren't derived here.

F3-1, one ordering of polymorph F3, as relaxed in r²SCAN+rVV10 with no U, in fractional coordinates:
P1; a 3.904, b 6.386, c 13.807, α 93.7, β 90.0, γ 90.0
Zn 0.583 0.124 0.028
Zn 0.083 0.585 0.625
Zn 0.583 0.522 0.370
Zn 0.083 0.122 0.801
Zn 0.583 0.618 0.878
Sb 0.083 0.988 0.413
Se 0.583 0.678 0.536
Se 0.083 0.669 0.290
Se 0.083 0.740 0.793
Se 0.583 0.155 0.311
S 0.583 0.251 0.876
Cl 0.083 0.251 0.102
Cl 0.082 0.222 0.644
Cl 0.583 0.768 0.035
Zn has 4 Se/S/Cl at 2.28–2.46 Å; Sb has 3 Se at 2.57–2.67 Å.
By those neighbours, the Zn polyhedra share corners with one another and form sheets; the Sb polyhedra share corners with one another and form chains. All the bonds between cations and anions together form sheets.

F3-2, an ordering of polymorph F3, as relaxed in r²SCAN+rVV10 with no U, in fractional coordinates:
P1; a 7.492, b 7.495, c 13.871, α 86.7, β 86.7, γ 62.7
Zn 0.144 0.725 0.027
Zn 0.171 0.252 0.624
Zn 0.947 0.532 0.374
Zn 0.399 0.495 0.797
Zn 0.892 0.487 0.871
Zn 0.650 0.233 0.034
Zn 0.663 0.744 0.631
Zn 0.451 0.028 0.373
Zn 0.908 0.976 0.796
Zn 0.400 0.969 0.872
Sb 0.966 0.048 0.416
Sb 0.466 0.547 0.413
Se 0.869 0.452 0.539
Se 0.125 0.207 0.294
Se 0.091 0.173 0.790
Se 0.131 0.714 0.314
Se 0.372 0.951 0.538
Se 0.583 0.166 0.876
Se 0.626 0.707 0.291
Se 0.633 0.213 0.313
S 0.083 0.664 0.874
S 0.589 0.671 0.792
Cl 0.334 0.418 0.105
Cl 0.348 0.439 0.642
Cl 0.825 0.416 0.030
Cl 0.839 0.918 0.105
Cl 0.849 0.922 0.643
Cl 0.327 0.899 0.029
Zn has 4 Se/S/Cl at 2.28–2.47 Å; Sb has 3 Se at 2.57–2.67 Å.
By those neighbours, the Zn polyhedra share corners with one another and form sheets; the Sb polyhedra share corners with one another and form chains. All the bonds between cations and anions together form sheets.

F3-6, an ordering of polymorph F3, as relaxed in r²SCAN+rVV10 with no U, in fractional coordinates:
P1; a 7.534, b 7.536, c 13.831, α 87.0, β 86.9, γ 62.2
Zn 0.148 0.729 0.033
Zn 0.160 0.258 0.620
Zn 0.947 0.532 0.380
Zn 0.406 0.487 0.792
Zn 0.883 0.479 0.871
Zn 0.646 0.229 0.034
Zn 0.668 0.734 0.626
Zn 0.451 0.030 0.373
Zn 0.900 0.982 0.791
Zn 0.398 0.965 0.868
Sb 0.968 0.053 0.419
Sb 0.471 0.550 0.416
Se 0.081 0.661 0.875
Se 0.124 0.212 0.295
Se 0.086 0.171 0.785
Se 0.130 0.715 0.321
Se 0.371 0.951 0.538
Se 0.579 0.163 0.875
Se 0.630 0.706 0.293
Se 0.634 0.214 0.316
S 0.874 0.459 0.538
S 0.588 0.667 0.787
Cl 0.336 0.420 0.110
Cl 0.347 0.432 0.638
Cl 0.819 0.411 0.030
Cl 0.840 0.921 0.110
Cl 0.843 0.922 0.639
Cl 0.329 0.902 0.027
Zn has 4 Se/S/Cl at 2.28–2.47 Å; Sb has 3 Se at 2.57–2.68 Å.
By those neighbours, the Zn polyhedra share corners with one another and form sheets; the Sb polyhedra share corners with one another and form chains. All the bonds between cations and anions together form sheets.

A calculation below may use another cell or other axes, or relax the structure again.

## Charges and bonding of Zn5SbSe4SCl3 in polymorph F3

Values are weighted means over 2 orderings of this polymorph, ordering F3-1 (Pm) (54%) and ordering F3-2 (P1) (38%), which together stand for 93% of its weight at 300 K. Each one's share includes the orderings that it stands for, which have no DFT of their own.

Bader's analysis divides space at the surfaces across which the electron density has no gradient, so that each nucleus has a basin. The basins were found in the density of all electrons, rebuilt from the projector-augmented waves, with the weights of Yu and Trinkle in critic2. The smooth valence density was then added up in them, since a grid can't resolve the cusps at the nuclei.

### Ordering F3-1 (Pm)

The cell has 14 atoms, and these vectors in Å, which fix the axes x, y and z and all fractional coordinates: a₁ = (3.9043, 0.0007, 0.0018); a₂ = (-0.0006, 6.3864, -0.0015); a₃ = (-0.0026, -0.8921, 13.7779). The density is that of r²SCAN+rVV10 in VASP at 600 eV, on a 6×4×2 mesh of k-points, and is tabulated on a grid of 72×108×240 points.

```
       N       E                     dE             d eps       ncg     rms          rms(c)
DAV:   1    -0.162208790175E+03   -0.16221E+03   -0.37573E+00  8176   0.334E+01    0.251E+00
DAV:   2    -0.162101077148E+03    0.10771E+00   -0.83151E-01  6640   0.303E+01    0.116E+00
DAV:   3    -0.162119751533E+03   -0.18674E-01   -0.18043E-01  7324   0.118E+01    0.627E-01
DAV:   4    -0.162118454488E+03    0.12970E-02   -0.36225E-02  6668   0.939E+00    0.253E-01
DAV:   5    -0.162120135294E+03   -0.16808E-02   -0.20669E-02  8284   0.227E+00    0.108E-01
DAV:   6    -0.162119956837E+03    0.17846E-03   -0.17992E-03  7568   0.136E+00    0.516E-02
DAV:   7    -0.162119976614E+03   -0.19777E-04   -0.72070E-04  7800   0.437E-01    0.187E-02
DAV:   8    -0.162120008651E+03   -0.32038E-04   -0.11089E-04  7640   0.219E-01    0.143E-02
DAV:   9    -0.162120021318E+03   -0.12667E-04   -0.79176E-06  3772   0.132E-01    0.906E-03
DAV:  10    -0.162120032369E+03   -0.11051E-04   -0.29670E-06  3144   0.690E-02    0.338E-03
DAV:  11    -0.162120031760E+03    0.60891E-06   -0.91275E-06  3792   0.109E-01
   1 F= -.16212003E+03 E0= -.16212003E+03  d E =-.146739E-16
```

This is critic2's table, with the atoms in order of atomic number. Volumes are in bohr³, each of 0.14818 Å³. The last column has the valence electrons in each basin, and the columns cp, ncp and mult, which label the sites, aren't used. Nor are Pop and Lap, the sums of the whole density and its Laplacian, which the cusps spoil.

```
* Integrated atomic properties
# Integrable properties 1 to 4
# Id   cp   ncp   Name  Z   mult     Volume            Pop             Lap          electrons
  1    1    1      S    16  --   1.78542392E+02  1.74105591E+01  1.48860598E-01  6.92566814E+00
  2    2    2      Cl   17  --   2.09181521E+02  1.76505788E+01  8.72008942E-02  7.60820358E+00
  3    3    3      Cl   17  --   2.09888066E+02  1.77188257E+01  2.39345282E-01  7.63491348E+00
  4    4    4      Cl   17  --   2.20645788E+02  1.79066250E+01  2.41633310E-01  7.59490161E+00
  5    5    5      Zn   30  --   8.68755184E+01  2.82575753E+01 -5.20071245E-02  1.08926630E+01
  6    6    6      Zn   30  --   9.63737778E+01  3.41745267E+01 -3.28693391E-01  1.11154848E+01
  7    7    7      Zn   30  --   9.95343074E+01  2.91004992E+01 -8.63751073E-02  1.12300948E+01
  8    8    8      Zn   30  --   9.11023927E+01  3.21075233E+01 -5.26993252E-01  1.10282907E+01
  9    9    9      Zn   30  --   9.35608103E+01  2.84777843E+01 -2.51068759E-01  1.10656724E+01
  10   10   10     Se   34  --   2.18727857E+02  3.42821271E+01 -1.54023261E-01  6.83239807E+00
  11   11   11     Se   34  --   2.23069055E+02  3.35958283E+01  9.53845214E-02  6.65139055E+00
  12   12   12     Se   34  --   2.06112135E+02  3.50618874E+01  3.86122481E-01  6.81442074E+00
  13   13   13     Se   34  --   2.10428940E+02  3.35823084E+01  7.13073478E-02  6.61904639E+00
  14   14   14     Sb   51  --   1.74258163E+02  5.14858562E+01  1.29306461E-01  1.39868504E+01
------------------------------------------------------------------------------------------------
  Sum                            2.31830072E+03  4.10812505E+02 -8.38470959E-12  1.25999999E+02
```

critic2 took 4.3 s, reading the grids included, with 16 threads (AMD EPYC).

The basins hold 126.000 of the cell's 126 valence electrons, and fill 343.54 of its 343.54 Å³. An atom's charge is the valence count that the calculation gives it, less the electrons N in its basin. Its radius is that of a sphere of the basin's volume.

| Site | Atoms | Fractional position | Valence | N | Charge (e) | Volume (Å³) | Radius (Å) |
| --- | --- | --- | --- | --- | --- | --- | --- |
| Zn1 | 1 | 0.583 0.876 0.972 | 12 | 10.893 | +1.107 | 12.87 | 1.45 |
| Zn2 | 1 | 0.083 0.415 0.375 | 12 | 11.116 | +0.884 | 14.28 | 1.51 |
| Zn3 | 1 | 0.583 0.478 0.630 | 12 | 11.230 | +0.770 | 14.75 | 1.52 |
| Zn4 | 1 | 0.083 0.878 0.199 | 12 | 11.028 | +0.972 | 13.50 | 1.48 |
| Zn5 | 1 | 0.583 0.382 0.122 | 12 | 11.066 | +0.934 | 13.86 | 1.49 |
| Sb | 1 | 0.083 0.012 0.587 | 15 | 13.987 | +1.013 | 25.82 | 1.83 |
| Se1 | 1 | 0.583 0.322 0.464 | 6 | 6.832 | -0.832 | 32.41 | 1.98 |
| Se2 | 1 | 0.083 0.331 0.710 | 6 | 6.651 | -0.651 | 33.06 | 1.99 |
| Se3 | 1 | 0.083 0.260 0.207 | 6 | 6.814 | -0.814 | 30.54 | 1.94 |
| Se4 | 1 | 0.583 0.845 0.689 | 6 | 6.619 | -0.619 | 31.18 | 1.95 |
| S | 1 | 0.583 0.749 0.124 | 6 | 6.926 | -0.926 | 26.46 | 1.85 |
| Cl1 | 1 | 0.083 0.749 0.898 | 7 | 7.608 | -0.608 | 31.00 | 1.95 |
| Cl2 | 1 | 0.082 0.778 0.356 | 7 | 7.635 | -0.635 | 31.10 | 1.95 |
| Cl3 | 1 | 0.583 0.232 0.965 | 7 | 7.595 | -0.595 | 32.70 | 1.98 |

For an error bar the charges were found again in r²SCAN with lighter settings: 500 eV, a 3×2×1 mesh, a grid of 54×90×192 points and no rVV10.

```
* Integrated atomic properties
# Integrable properties 1 to 4
# Id   cp   ncp   Name  Z   mult     Volume            Pop             Lap          electrons
  1    1    1      S    16  --   1.78545463E+02  1.64846906E+01  1.54474882E-03  6.92971517E+00
  2    2    2      Cl   17  --   2.09044132E+02  1.68611549E+01  4.87979642E-02  7.60933293E+00
  3    3    3      Cl   17  --   2.10462638E+02  1.73325878E+01 -4.88368717E-01  7.63515620E+00
  4    4    4      Cl   17  --   2.21061110E+02  1.71131749E+01  1.47213133E-01  7.59471814E+00
  5    5    5      Zn   30  --   8.68581453E+01  2.74210755E+01 -2.01093632E-01  1.08928261E+01
  6    6    6      Zn   30  --   9.60436242E+01  2.77748879E+01  2.78793103E-01  1.11076706E+01
  7    7    7      Zn   30  --   9.95028762E+01  2.85301764E+01  2.27860211E-02  1.12211897E+01
  8    8    8      Zn   30  --   9.10523294E+01  2.78826098E+01  3.88510585E-01  1.10245501E+01
  9    9    9      Zn   30  --   9.33680776E+01  2.74604023E+01 -3.94285173E-02  1.10573933E+01
  10   10   10     Se   34  --   2.18199071E+02  3.38913972E+01 -5.36853917E-03  6.83641663E+00
  11   11   11     Se   34  --   2.22928117E+02  3.30924880E+01  1.98924480E-02  6.65651791E+00
  12   12   12     Se   34  --   2.06205243E+02  3.32198308E+01 -1.23489942E-01  6.82295547E+00
  13   13   13     Se   34  --   2.10681048E+02  3.31422955E+01 -1.96648555E-02  6.62236890E+00
  14   14   14     Sb   51  --   1.74348848E+02  4.82261117E+01 -3.01238014E-02  1.39891797E+01
------------------------------------------------------------------------------------------------
  Sum                            2.31830072E+03  3.88432883E+02 -8.81657941E-12  1.25999991E+02
```

critic2 took 2.0 s, reading the grids included, with 16 threads (AMD EPYC).

Then they were found with those settings in the hybrid HSE06.

```
       N       E                     dE             d eps       ncg     rms          rms(c)
DAV:   1    -0.540278184888E+02   -0.54028E+02   -0.16853E+00  1216   0.427E+01    0.131E+00
DAV:   2    -0.540931064934E+02   -0.65288E-01   -0.67039E-01  1204   0.612E+00    0.124E+00
DAV:   3    -0.540896329767E+02    0.34735E-02   -0.31795E-02  1012   0.340E+00    0.103E+00
DAV:   4    -0.540888156002E+02    0.81738E-03   -0.11543E-02   976   0.165E+00    0.753E-01
DAV:   5    -0.540887975338E+02    0.18066E-04   -0.27555E-03   764   0.671E-01    0.569E-01
DAV:   6    -0.540887629655E+02    0.34568E-04   -0.70799E-04   508   0.380E-01    0.429E-01
DAV:   7    -0.540887373114E+02    0.25654E-04   -0.23536E-04   416   0.360E-01    0.324E-01
DAV:   8    -0.540887299135E+02    0.73979E-05   -0.20664E-04   392   0.326E-01    0.245E-01
DAV:   9    -0.540887363720E+02   -0.64585E-05   -0.19640E-04   372   0.347E-01    0.186E-01
DAV:  10    -0.540887494683E+02   -0.13096E-04   -0.19542E-04   364   0.320E-01    0.141E-01
DAV:  11    -0.540887662383E+02   -0.16770E-04   -0.18262E-04   356   0.335E-01    0.107E-01
DAV:  12    -0.540887831999E+02   -0.16962E-04   -0.17433E-04   344   0.305E-01    0.821E-02
DAV:  13    -0.540887999660E+02   -0.16766E-04   -0.15619E-04   352   0.311E-01    0.628E-02
DAV:  14    -0.540888148652E+02   -0.14899E-04   -0.14394E-04   352   0.280E-01
   1 F= -.54088815E+02 E0= -.54088815E+02  d E =-.195730E-27
```

```
* Integrated atomic properties
# Integrable properties 1 to 4
# Id   cp   ncp   Name  Z   mult     Volume            Pop             Lap          electrons
  1    1    1      S    16  --   1.79324382E+02  1.64954952E+01 -1.67743226E-02  6.94052745E+00
  2    2    2      Cl   17  --   2.09432371E+02  1.68680051E+01  4.44375404E-02  7.61628541E+00
  3    3    3      Cl   17  --   2.10788062E+02  1.73389411E+01 -4.95519720E-01  7.64149892E+00
  4    4    4      Cl   17  --   2.21506674E+02  1.71183740E+01  1.62583685E-01  7.60021218E+00
  5    5    5      Zn   30  --   8.58838485E+01  2.74101889E+01 -2.06894339E-01  1.08820878E+01
  6    6    6      Zn   30  --   9.49136493E+01  2.77602376E+01  2.84657926E-01  1.10933655E+01
  7    7    7      Zn   30  --   9.81508346E+01  2.85125989E+01  7.47144483E-02  1.12039924E+01
  8    8    8      Zn   30  --   9.00858731E+01  2.78705707E+01  3.99143591E-01  1.10126976E+01
  9    9    9      Zn   30  --   9.23356034E+01  2.74475222E+01 -3.50819367E-02  1.10447778E+01
  10   10   10     Se   34  --   2.19837996E+02  3.39149475E+01 -1.36225404E-02  6.85932514E+00
  11   11   11     Se   34  --   2.23633270E+02  3.31040779E+01  3.10041391E-02  6.66751821E+00
  12   12   12     Se   34  --   2.07513087E+02  3.32346675E+01 -1.36319649E-01  6.83756215E+00
  13   13   13     Se   34  --   2.11868480E+02  3.31626646E+01 -5.81674518E-02  6.64215871E+00
  14   14   14     Sb   51  --   1.73026593E+02  4.81944888E+01 -3.41613702E-02  1.39579818E+01
------------------------------------------------------------------------------------------------
  Sum                            2.31830072E+03  3.88432780E+02 -2.44209514E-12  1.25999991E+02
```

The error bar is the root of the sum of the squares of the two changes in each element's mean. It covers the settings and the choice between these two functionals, and not the choice of how to divide space.

| Element | First run (e) | Lighter settings (e) | HSE06 (e) | ± |
| --- | --- | --- | --- | --- |
| Zn | +0.934 | +0.939 | +0.953 | 0.015 |
| Sb | +1.013 | +1.011 | +1.042 | 0.031 |
| Se | -0.729 | -0.735 | -0.752 | 0.018 |
| S | -0.926 | -0.930 | -0.941 | 0.012 |
| Cl | -0.613 | -0.613 | -0.619 | 0.006 |

Hirshfeld's rule divides space otherwise. It shares the density at each point among the atoms in proportion to their free, neutral densities, and usually gives smaller charges. Here it was applied to the smooth valence density of the first run.

```
* Integrated atomic properties
# Integrable properties 1 to 4
# Id   cp   ncp   Name  Z   mult     Volume            Pop             Lap          electrons
  1    1    1      S    16  --   1.38898134E+02  1.67059688E+01 -1.29532250E-01  6.22341648E+00
  2    2    2      Cl   17  --   1.71176638E+02  1.72111843E+01 -6.64043430E-01  7.16911815E+00
  3    3    3      Cl   17  --   1.69751697E+02  1.72675486E+01 -7.04800873E-01  7.18413126E+00
  4    4    4      Cl   17  --   1.85152881E+02  1.74810954E+01 -5.74939335E-01  7.16983973E+00
  5    5    5      Zn   30  --   1.45086124E+02  2.90553432E+01  8.11404062E-01  1.16888783E+01
  6    6    6      Zn   30  --   1.41378503E+02  3.48285821E+01  2.90311553E-01  1.17509020E+01
  7    7    7      Zn   30  --   1.34961019E+02  2.96923882E+01  5.94170967E-02  1.17991292E+01
  8    8    8      Zn   30  --   1.37781215E+02  3.28229566E+01  3.62684648E-01  1.17362468E+01
  9    9    9      Zn   30  --   1.39515535E+02  2.91672222E+01  3.80161308E-01  1.17421988E+01
  10   10   10     Se   34  --   1.78230501E+02  3.37001012E+01 -2.13116630E-01  6.27171387E+00
  11   11   11     Se   34  --   2.00463131E+02  3.31104919E+01 -2.15962719E-01  6.18526252E+00
  12   12   12     Se   34  --   1.69105868E+02  3.44551011E+01 -8.08668351E-02  6.23149566E+00
  13   13   13     Se   34  --   1.84791512E+02  3.30802422E+01 -3.93369759E-01  6.13591740E+00
  14   14   14     Sb   51  --   2.22007966E+02  5.22342790E+01  1.07265316E+00  1.47117486E+01
------------------------------------------------------------------------------------------------
  Sum                            2.31830072E+03  4.10812505E+02 -5.51780399E-10  1.25999999E+02
```

critic2 took 6.1 s, reading the grids included, with 16 threads (AMD EPYC).

| Element | Valence | Mean N | Hirshfeld charge (e) | Bader charge (e) |
| --- | --- | --- | --- | --- |
| Zn | 12 | 11.743 | +0.257 | +0.934 |
| Sb | 15 | 14.712 | +0.288 | +1.013 |
| Se | 6 | 6.206 | -0.206 | -0.729 |
| S | 6 | 6.223 | -0.223 | -0.926 |
| Cl | 7 | 7.174 | -0.174 | -0.613 |

The nominal charges are oxidation states that were assumed with the composition, and not calculated, so they need not be this structure's. Against them the mean Bader charges are Zn +0.93 for +2 (47%), Sb +1.01 for +3 (34%), Se -0.73 for -2 (36%), S -0.93 for -2 (46%) and Cl -0.61 for -1 (61%).

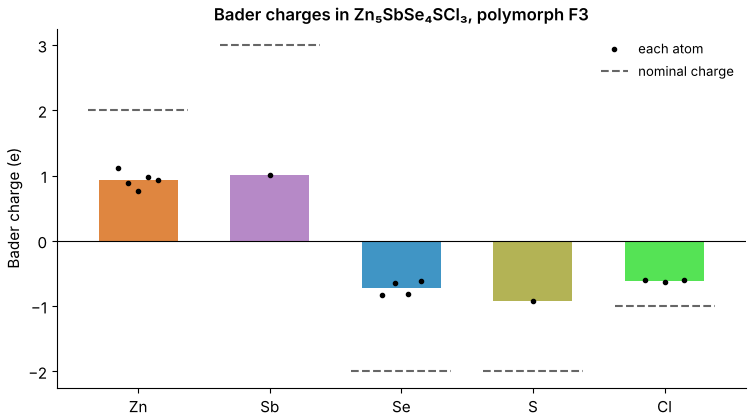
Ordering F3-1 (Pm). The Bader charge of each atom (dots) and each element's mean (bars), with the assumed nominal charges (dashed).

Neighbours are pairs with no third atom in the sphere that they span, and within 1.2 times either atom's nearest distance, with each distance scaled by the two covalent radii. A contact with under a fifth of the density of the densest one between the same elements is left out, as is one whose line dips twice. Along each pair's straight line the density of all electrons was interpolated, and its least value found. That lies close to the bond critical point of an unbent bond. It is low where closed shells touch, and higher where electrons are shared. Its place divides the distance into two radii.

| Pair | Distance (Å) | In the cell | Least density (e/Å³) | First radius (Å) | Second radius (Å) |
| --- | --- | --- | --- | --- | --- |
| Zn1–S | 2.304 | 1 | 0.513 | 1.04 | 1.27 |
| Zn4–S | 2.337 | 2 | 0.479 | 1.05 | 1.29 |
| Zn5–S | 2.337 | 1 | 0.477 | 1.05 | 1.29 |
| Sb–Se2 | 2.567 | 1 | 0.530 | 1.23 | 1.33 |
| Sb–Se4 | 2.669 | 1 | 0.440 | 1.28 | 1.39 |
| Sb–Se4 | 2.670 | 1 | 0.439 | 1.28 | 1.39 |
| Zn1–Cl3 | 2.283 | 1 | 0.487 | 1.03 | 1.26 |
| Zn4–Cl2 | 2.292 | 1 | 0.472 | 1.03 | 1.26 |
| Zn5–Cl3 | 2.313 | 1 | 0.455 | 1.04 | 1.27 |
| Zn1–Cl1 | 2.321 | 2 | 0.446 | 1.04 | 1.28 |
| Zn2–Cl2 | 2.349 | 1 | 0.416 | 1.06 | 1.29 |
| Zn2–Se1 | 2.404 | 2 | 0.466 | 1.08 | 1.32 |
| Zn5–Se3 | 2.428 | 1 | 0.448 | 1.07 | 1.36 |
| Zn5–Se3 | 2.429 | 1 | 0.448 | 1.07 | 1.36 |
| Zn3–Se4 | 2.435 | 1 | 0.443 | 1.07 | 1.36 |
| Zn3–Se1 | 2.437 | 1 | 0.439 | 1.10 | 1.34 |
| Zn4–Se3 | 2.437 | 1 | 0.439 | 1.07 | 1.36 |
| Zn2–Se3 | 2.459 | 1 | 0.418 | 1.08 | 1.38 |
| Zn3–Se2 | 2.463 | 2 | 0.424 | 1.08 | 1.38 |

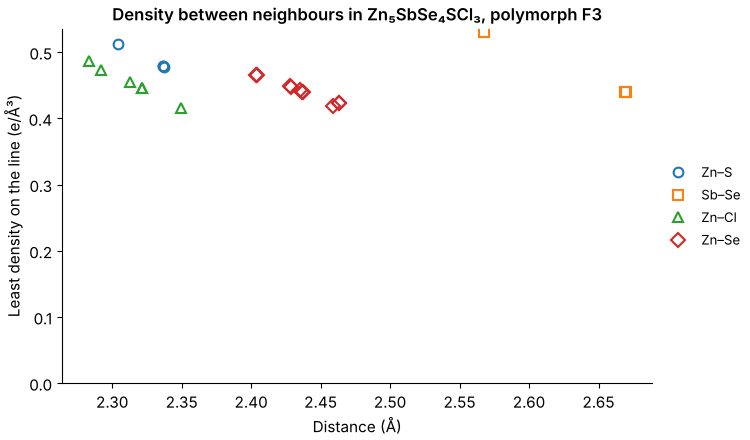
Ordering F3-1 (Pm). The least electron density on the straight line between each pair of neighbours, against their distance.

This is the density in e/Å³ along the densest contact of each pair of elements, against the share of the way from the first atom to the second.

| Share | Zn–S, 2.30 Å | Sb–Se, 2.57 Å | Zn–Cl, 2.28 Å | Zn–Se, 2.40 Å |
| --- | --- | --- | --- | --- |
| 0.15 | 29.9 | 25.6 | 30.6 | 26.5 |
| 0.20 | 11.1 | 11.3 | 11.5 | 9.27 |
| 0.25 | 4.01 | 4.17 | 4.2 | 3.26 |
| 0.30 | 1.63 | 1.68 | 1.69 | 1.33 |
| 0.35 | 0.832 | 0.883 | 0.836 | 0.706 |
| 0.40 | 0.57 | 0.614 | 0.549 | 0.506 |
| 0.45 | 0.513 | 0.54 | 0.487 | 0.466 |
| 0.50 | 0.553 | 0.534 | 0.536 | 0.504 |
| 0.55 | 0.663 | 0.578 | 0.673 | 0.6 |
| 0.60 | 0.828 | 0.674 | 0.894 | 0.752 |
| 0.65 | 1.03 | 0.831 | 1.2 | 0.971 |
| 0.70 | 1.26 | 1.1 | 1.59 | 1.35 |
| 0.75 | 1.5 | 1.81 | 1.96 | 2.4 |
| 0.80 | 2.43 | 4.84 | 2.68 | 6.79 |
| 0.85 | 8.88 | 19.8 | 8.1 | 26.1 |

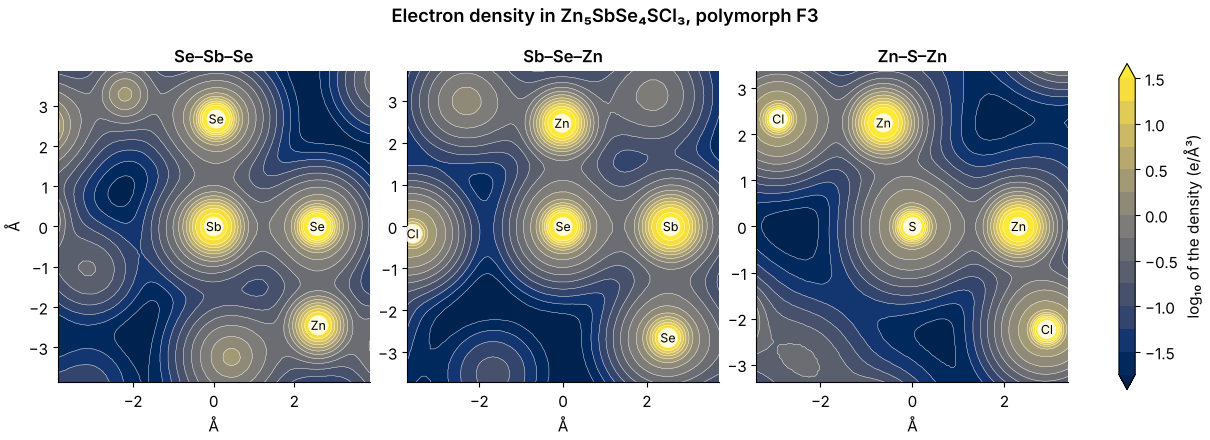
Ordering F3-1 (Pm). The density of all electrons in planes through Se–Sb–Se, Sb–Se–Zn and Zn–S–Zn, with contours a quarter of a decade apart. Atoms within 0.35 Å of a plane are labelled.

The electron localisation function, ELF, is near 1 where electrons pair, 0.5 in a uniform gas, and near 0 between closed shells. It was found from the smooth valence orbitals on a grid of 24×40×84 points, so it is only qualitative near a nucleus, and means nothing inside the cores. These are its values along the same lines.

| Share | Zn–S | Sb–Se | Zn–Cl | Zn–Se |
| --- | --- | --- | --- | --- |
| 0.25 | 0.09 | 0.20 | 0.07 | 0.10 |
| 0.30 | 0.16 | 0.34 | 0.14 | 0.17 |
| 0.35 | 0.20 | 0.42 | 0.17 | 0.20 |
| 0.40 | 0.22 | 0.46 | 0.17 | 0.23 |
| 0.45 | 0.34 | 0.56 | 0.26 | 0.38 |
| 0.50 | 0.59 | 0.69 | 0.47 | 0.64 |
| 0.55 | 0.80 | 0.77 | 0.72 | 0.81 |
| 0.60 | 0.88 | 0.80 | 0.84 | 0.86 |
| 0.65 | 0.90 | 0.81 | 0.86 | 0.88 |
| 0.70 | 0.88 | 0.79 | 0.85 | 0.86 |
| 0.75 | 0.82 | 0.73 | 0.81 | 0.82 |

| Pair | Mean ELF where the density is least |
| --- | --- |
| Zn–S | 0.33 |
| Sb–Se | 0.61 |
| Zn–Cl | 0.24 |
| Zn–Se | 0.34 |

Its maxima above 0.6 that lie over 0.45 Å from every nucleus mark bonding pairs, lone pairs, or the closed outer shell of an anion or a cation. One this close to a heavy atom can lie inside its core. In a void with almost no density the function is unreliable. Those over 0.5 Å beyond the nearest atom's covalent radius aren't listed. This is the highest beside each site.

| Nearest site | ELF | Fractional position | Distance (Å) | Next nearest | Its distance (Å) |
| --- | --- | --- | --- | --- | --- |
| Se4 | 0.94 | 0.583 0.900 0.750 | 0.89 | Cl1 | 3.03 |
| Se2 | 0.93 | 0.083 0.300 0.774 | 0.91 | Zn3 | 3.06 |
| Cl3 | 0.91 | 0.750 0.275 0.940 | 0.79 | Zn5 | 2.64 |
| Cl1 | 0.91 | 0.083 0.625 0.905 | 0.80 | Zn1 | 2.65 |
| Se1 | 0.91 | 0.583 0.175 0.464 | 0.94 | Zn2 | 2.82 |
| Cl2 | 0.91 | 0.917 0.825 0.381 | 0.78 | Zn4 | 2.63 |
| S | 0.90 | 0.417 0.800 0.155 | 0.83 | Zn4 | 1.51 |
| Se3 | 0.89 | 0.083 0.325 0.262 | 0.84 | Zn2 | 1.63 |
| Sb | 0.70 | 0.208 0.950 0.500 | 1.33 | Cl2 | 2.27 |

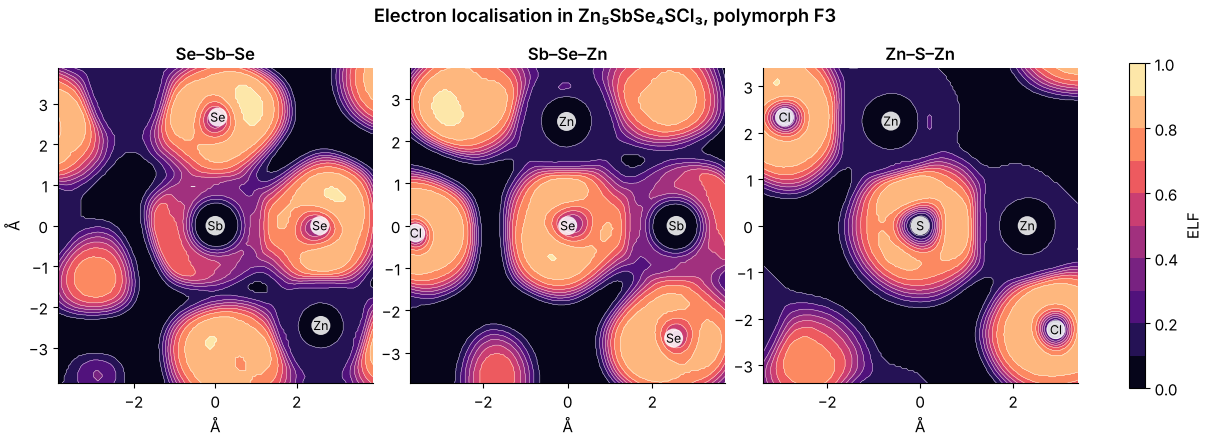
Ordering F3-1 (Pm). The electron localisation function of the valence electrons in planes through Se–Sb–Se, Sb–Se–Zn and Zn–S–Zn. Atoms within 0.35 Å of a plane are labelled, and values inside their cores mean nothing. Any specks or ragged edges where the density is low are numerical noise.

VASP averages an electron's electrostatic energy in the smooth density over a small sphere round each nucleus. Between atoms of one element, a lower energy tends to bind the core electrons more tightly. It isn't a core level, which also feels exchange and correlation, and the true shape of the atom's own shells inside its sphere. So calculated core levels can split by more or less. These are VASP's values in eV, with the atoms in order of atomic number.

```
 average (electrostatic) potential at core
       1-142.0864       2-151.3931       3-151.2324       4-151.3281       5 -71.4324
       6 -71.0505       7 -70.9029       8 -71.3369       9 -71.2882      10 -59.2543
      11 -59.4022      12 -59.7261      13 -59.9556      14 -90.1846
```

| Site | Energy at the core (eV) | Below the element's mean (eV) | Madelung potential of the Bader charges (V) | Of the nominal charges (V) |
| --- | --- | --- | --- | --- |
| Zn1 | -71.432 | +0.23 | -10.85 | -21.98 |
| Zn2 | -71.050 | -0.15 | -6.86 | -13.26 |
| Zn3 | -70.903 | -0.30 | -7.15 | -18.94 |
| Zn4 | -71.337 | +0.13 | -7.81 | -16.08 |
| Zn5 | -71.288 | +0.09 | -7.91 | -18.05 |
| Sb | -90.185 | 0.00 | -7.03 | -19.94 |
| Se1 | -59.254 | -0.33 | +9.44 | +25.05 |
| Se2 | -59.402 | -0.18 | +4.19 | +12.72 |
| Se3 | -59.726 | +0.14 | +9.75 | +22.50 |
| Se4 | -59.956 | +0.37 | +4.60 | +14.68 |
| S | -142.086 | 0.00 | +10.93 | +22.13 |
| Cl1 | -151.393 | +0.08 | +3.61 | +2.56 |
| Cl2 | -151.232 | -0.09 | +7.40 | +16.34 |
| Cl3 | -151.328 | +0.01 | +4.30 | +5.16 |

The Madelung potentials are Ewald sums over point charges at the other nuclei. A higher one binds electrons more tightly, but it leaves out the atom's own charge and the shapes of its neighbours, so it need not follow small shifts. Their energy, E = ½ Σ qV, is -3.09 eV per atom with the Bader charges and -16.24 with the nominal ones.

### Ordering F3-2 (P1)

The cell has 28 atoms, and these vectors in Å, which fix the axes x, y and z and all fractional coordinates: a₁ = (7.4917, 0.0097, 0.0142); a₂ = (3.4288, 6.6644, 0.0149); a₃ = (0.7713, 0.4696, 13.8419). The density is that of r²SCAN+rVV10 in VASP at 600 eV, on a 3×3×2 mesh of k-points, and is tabulated on a grid of 128×128×240 points.

```
       N       E                     dE             d eps       ncg     rms          rms(c)
DAV:   1    -0.324278333662E+03   -0.32428E+03   -0.69098E+00  5312   0.380E+01    0.324E+00
DAV:   2    -0.324097826904E+03    0.18051E+00   -0.15663E+00  4144   0.348E+01    0.156E+00
DAV:   3    -0.324136023364E+03   -0.38196E-01   -0.60337E-01  4304   0.200E+01    0.901E-01
DAV:   4    -0.324158507853E+03   -0.22484E-01   -0.32258E-01  5168   0.109E+01    0.540E-01
DAV:   5    -0.324179122039E+03   -0.20614E-01   -0.24645E-01  5728   0.500E+00    0.245E-01
DAV:   6    -0.324179658657E+03   -0.53662E-03   -0.30905E-02  4672   0.372E+00    0.133E-01
DAV:   7    -0.324179605155E+03    0.53502E-04   -0.66332E-03  4776   0.159E+00    0.654E-02
DAV:   8    -0.324179752938E+03   -0.14778E-03   -0.47914E-03  5480   0.962E-01    0.408E-02
DAV:   9    -0.324179781252E+03   -0.28313E-04   -0.93011E-04  4672   0.597E-01    0.254E-02
DAV:  10    -0.324179752745E+03    0.28506E-04   -0.37266E-04  4952   0.257E-01    0.115E-02
DAV:  11    -0.324179796876E+03   -0.44130E-04   -0.58364E-05  3208   0.130E-01    0.571E-03
DAV:  12    -0.324179800528E+03   -0.36523E-05   -0.91951E-06  2176   0.797E-02
   1 F= -.32417980E+03 E0= -.32417980E+03  d E =-.346139E-22
```

This is critic2's table, with the atoms in order of atomic number. Volumes are in bohr³, each of 0.14818 Å³. The last column has the valence electrons in each basin, and the columns cp, ncp and mult, which label the sites, aren't used. Nor are Pop and Lap, the sums of the whole density and its Laplacian, which the cusps spoil.

```
* Integrated atomic properties
# Integrable properties 1 to 4
# Id   cp   ncp   Name  Z   mult     Volume            Pop             Lap          electrons
  1    1    1      S    16  --   1.79329635E+02  1.67852206E+01 -1.56673504E+00  6.92700819E+00
  2    2    2      S    16  --   1.82006173E+02  1.69592102E+01  1.17420696E+00  6.93187011E+00
  3    3    3      Cl   17  --   2.12329346E+02  1.73871396E+01  6.54464455E-01  7.60624080E+00
  4    4    4      Cl   17  --   2.08993992E+02  1.76033860E+01 -3.49578715E+00  7.63792753E+00
  5    5    5      Cl   17  --   2.25017660E+02  1.75302184E+01  1.22844980E+01  7.59633642E+00
  6    6    6      Cl   17  --   2.11652325E+02  1.74498610E+01  3.64305965E-01  7.60645855E+00
  7    7    7      Cl   17  --   2.09261644E+02  1.74790076E+01 -1.97584196E+00  7.63628553E+00
  8    8    8      Cl   17  --   2.25357526E+02  1.85411303E+01  2.53067393E-01  7.59480022E+00
  9    9    9      Zn   30  --   8.70841598E+01  2.78858735E+01 -2.35673154E+00  1.08942484E+01
  10   10   10     Zn   30  --   9.63028032E+01  2.91988351E+01  3.79711916E+00  1.11184312E+01
  11   11   11     Zn   30  --   1.00009416E+02  2.97997322E+01 -6.55500653E-01  1.12308107E+01
  12   12   12     Zn   30  --   9.16167570E+01  2.83996975E+01  6.01468862E-01  1.10294968E+01
  13   13   13     Zn   30  --   9.26918266E+01  2.86774669E+01  2.27220213E+00  1.10262391E+01
  14   14   14     Zn   30  --   8.92191185E+01  3.19753697E+01 -1.07390855E+01  1.09220516E+01
  15   15   15     Zn   30  --   9.44760883E+01  2.84760627E+01  1.37792679E+00  1.10835133E+01
  16   16   16     Zn   30  --   9.98479477E+01  2.79863108E+01 -2.69096928E-01  1.12302860E+01
  17   17   17     Zn   30  --   9.24306075E+01  3.23777115E+01  3.88426839E+00  1.10694092E+01
  18   18   18     Zn   30  --   9.31316910E+01  2.85131855E+01  4.20437609E-01  1.10641100E+01
  19   19   19     Se   34  --   2.17419889E+02  3.51154966E+01 -1.69061019E-01  6.83184860E+00
  20   20   20     Se   34  --   2.27763414E+02  3.33247365E+01  7.17256224E-01  6.65626171E+00
  21   21   21     Se   34  --   2.06477773E+02  3.35559471E+01 -5.68074871E+00  6.81054329E+00
  22   22   22     Se   34  --   2.11537368E+02  3.33708773E+01  1.03192344E+00  6.61485675E+00
  23   23   23     Se   34  --   2.17980401E+02  3.38250767E+01  1.10239056E-01  6.83287710E+00
  24   24   24     Se   34  --   2.03209666E+02  3.49149206E+01 -1.62898216E+00  6.80394957E+00
  25   25   25     Se   34  --   2.26708958E+02  3.36408329E+01  4.47582495E-01  6.65202675E+00
  26   26   26     Se   34  --   2.11539319E+02  3.51954183E+01  5.44137205E-01  6.61999499E+00
  27   27   27     Sb   51  --   1.73746526E+02  4.94400063E+01 -5.98704123E-01  1.39843366E+01
  28   28   28     Sb   51  --   1.72822856E+02  4.91675559E+01 -7.98829333E-01  1.39877822E+01
------------------------------------------------------------------------------------------------
  Sum                            4.65996489E+03  8.04576287E+02  5.00643971E-12  2.52000001E+02
```

critic2 took 17.3 s, reading the grids included, with 16 threads (AMD EPYC).

The basins hold 252.000 of the cell's 252 valence electrons, and fill 690.54 of its 690.54 Å³. An atom's charge is the valence count that the calculation gives it, less the electrons N in its basin. Its radius is that of a sphere of the basin's volume.

| Site | Atoms | Fractional position | Valence | N | Charge (e) | Volume (Å³) | Radius (Å) |
| --- | --- | --- | --- | --- | --- | --- | --- |
| Zn1 | 1 | 0.144 0.725 0.027 | 12 | 10.894 | +1.106 | 12.90 | 1.46 |
| Zn2 | 1 | 0.171 0.252 0.624 | 12 | 11.118 | +0.882 | 14.27 | 1.50 |
| Zn3 | 1 | 0.947 0.532 0.374 | 12 | 11.231 | +0.769 | 14.82 | 1.52 |
| Zn4 | 1 | 0.399 0.495 0.797 | 12 | 11.030 | +0.970 | 13.58 | 1.48 |
| Zn5 | 1 | 0.892 0.487 0.871 | 12 | 11.026 | +0.974 | 13.74 | 1.49 |
| Zn6 | 1 | 0.650 0.233 0.034 | 12 | 10.922 | +1.078 | 13.22 | 1.47 |
| Zn7 | 1 | 0.663 0.744 0.631 | 12 | 11.084 | +0.916 | 14.00 | 1.50 |
| Zn8 | 1 | 0.451 0.028 0.373 | 12 | 11.230 | +0.770 | 14.80 | 1.52 |
| Zn9 | 1 | 0.908 0.976 0.796 | 12 | 11.069 | +0.931 | 13.70 | 1.48 |
| Zn10 | 1 | 0.400 0.969 0.872 | 12 | 11.064 | +0.936 | 13.80 | 1.49 |
| Sb1 | 1 | 0.966 0.048 0.416 | 15 | 13.984 | +1.016 | 25.75 | 1.83 |
| Sb2 | 1 | 0.466 0.547 0.413 | 15 | 13.988 | +1.012 | 25.61 | 1.83 |
| Se1 | 1 | 0.869 0.452 0.539 | 6 | 6.832 | -0.832 | 32.22 | 1.97 |
| Se2 | 1 | 0.125 0.207 0.294 | 6 | 6.656 | -0.656 | 33.75 | 2.00 |
| Se3 | 1 | 0.091 0.173 0.790 | 6 | 6.811 | -0.811 | 30.60 | 1.94 |
| Se4 | 1 | 0.131 0.714 0.314 | 6 | 6.615 | -0.615 | 31.35 | 1.96 |
| Se5 | 1 | 0.372 0.951 0.538 | 6 | 6.833 | -0.833 | 32.30 | 1.98 |
| Se6 | 1 | 0.583 0.166 0.876 | 6 | 6.804 | -0.804 | 30.11 | 1.93 |
| Se7 | 1 | 0.626 0.707 0.291 | 6 | 6.652 | -0.652 | 33.59 | 2.00 |
| Se8 | 1 | 0.633 0.213 0.313 | 6 | 6.620 | -0.620 | 31.35 | 1.96 |
| S1 | 1 | 0.083 0.664 0.874 | 6 | 6.927 | -0.927 | 26.57 | 1.85 |
| S2 | 1 | 0.589 0.671 0.792 | 6 | 6.932 | -0.932 | 26.97 | 1.86 |
| Cl1 | 1 | 0.334 0.418 0.105 | 7 | 7.606 | -0.606 | 31.46 | 1.96 |
| Cl2 | 1 | 0.348 0.439 0.642 | 7 | 7.638 | -0.638 | 30.97 | 1.95 |
| Cl3 | 1 | 0.825 0.416 0.030 | 7 | 7.596 | -0.596 | 33.34 | 2.00 |
| Cl4 | 1 | 0.839 0.918 0.105 | 7 | 7.606 | -0.606 | 31.36 | 1.96 |
| Cl5 | 1 | 0.849 0.922 0.643 | 7 | 7.636 | -0.636 | 31.01 | 1.95 |
| Cl6 | 1 | 0.327 0.899 0.029 | 7 | 7.595 | -0.595 | 33.39 | 2.00 |

For an error bar the charges were found again in r²SCAN with lighter settings: 500 eV, a 2×2×1 mesh, a grid of 108×108×192 points and no rVV10.

```
* Integrated atomic properties
# Integrable properties 1 to 4
# Id   cp   ncp   Name  Z   mult     Volume            Pop             Lap          electrons
  1    1    1      S    16  --   1.79411490E+02  1.69047254E+01  1.06144775E+00  6.92839404E+00
  2    2    2      S    16  --   1.82090396E+02  1.69289302E+01 -9.01616805E-01  6.93384418E+00
  3    3    3      Cl   17  --   2.12234421E+02  1.80347968E+01  1.01475812E-02  7.60533671E+00
  4    4    4      Cl   17  --   2.08994297E+02  1.72738538E+01 -1.66851860E+00  7.63727549E+00
  5    5    5      Cl   17  --   2.25107251E+02  1.86329849E+01  2.40022058E+00  7.59607729E+00
  6    6    6      Cl   17  --   2.11558371E+02  1.76308336E+01 -6.37451309E-01  7.60559459E+00
  7    7    7      Cl   17  --   2.09302878E+02  1.70477445E+01 -1.79604313E+00  7.63591119E+00
  8    8    8      Cl   17  --   2.25472078E+02  1.72876641E+01 -2.46713412E+00  7.59460843E+00
  9    9    9      Zn   30  --   8.70688917E+01  2.86250493E+01  2.05021887E+00  1.08944589E+01
  10   10   10     Zn   30  --   9.60980241E+01  2.80687540E+01  1.21921772E+00  1.11147627E+01
  11   11   11     Zn   30  --   9.98656169E+01  2.80311724E+01  4.20707091E-01  1.12219958E+01
  12   12   12     Zn   30  --   9.16839972E+01  2.82803711E+01  4.60844510E-02  1.10285277E+01
  13   13   13     Zn   30  --   9.26748455E+01  2.80987222E+01 -2.92393713E+00  1.10235930E+01
  14   14   14     Zn   30  --   8.92242875E+01  2.76141784E+01 -1.09363069E+00  1.09219771E+01
  15   15   15     Zn   30  --   9.42340956E+01  2.85321883E+01  1.75549408E+00  1.10802574E+01
  16   16   16     Zn   30  --   9.97120921E+01  2.79444505E+01  2.51002720E-01  1.12214450E+01
  17   17   17     Zn   30  --   9.24848742E+01  2.84207156E+01  9.63380550E-01  1.10680298E+01
  18   18   18     Zn   30  --   9.31063627E+01  2.76916262E+01  4.68357344E+00  1.10612394E+01
  19   19   19     Se   34  --   2.17241842E+02  3.33793031E+01  1.49142739E-01  6.83391729E+00
  20   20   20     Se   34  --   2.27787146E+02  3.31732847E+01 -1.06503502E+00  6.66319375E+00
  21   21   21     Se   34  --   2.06613276E+02  3.32727468E+01 -1.48607522E+00  6.81437455E+00
  22   22   22     Se   34  --   2.11959234E+02  3.39717372E+01 -8.41003154E-01  6.61956385E+00
  23   23   23     Se   34  --   2.17812233E+02  3.41595251E+01  7.81340267E-02  6.83498604E+00
  24   24   24     Se   34  --   2.03354387E+02  4.95245093E+01 -1.56812517E+00  6.80715262E+00
  25   25   25     Se   34  --   2.26704027E+02  3.38452681E+01 -5.39415250E-01  6.65873717E+00
  26   26   26     Se   34  --   2.11951351E+02  3.39107689E+01 -5.80576870E-01  6.62469655E+00
  27   27   27     Sb   51  --   1.73565125E+02  4.89122808E+01  1.16543882E+00  1.39831955E+01
  28   28   28     Sb   51  --   1.72651997E+02  4.79554104E+01  1.31435205E+00  1.39868535E+01
------------------------------------------------------------------------------------------------
  Sum                            4.65996489E+03  8.03153596E+02 -4.20041779E-12  2.52000000E+02
```

critic2 took 8.5 s, reading the grids included, with 16 threads (AMD EPYC).

Then they were found with those settings in the hybrid HSE06.

```
       N       E                     dE             d eps       ncg     rms          rms(c)
DAV:   1    -0.108169400854E+03   -0.10817E+03   -0.34684E+00  2288   0.455E+01    0.183E+00
DAV:   2    -0.108312081286E+03   -0.14268E+00   -0.14436E+00  2272   0.707E+00    0.168E+00
DAV:   3    -0.108307054627E+03    0.50267E-02   -0.82563E-02  1920   0.449E+00    0.139E+00
DAV:   4    -0.108305842313E+03    0.12123E-02   -0.29851E-02  1684   0.174E+00    0.108E+00
DAV:   5    -0.108306108258E+03   -0.26595E-03   -0.11017E-02  1904   0.789E-01    0.800E-01
DAV:   6    -0.108306057514E+03    0.50744E-04   -0.99760E-04   804   0.522E-01    0.606E-01
DAV:   7    -0.108305980242E+03    0.77273E-04   -0.50485E-04   768   0.404E-01    0.458E-01
DAV:   8    -0.108305955162E+03    0.25080E-04   -0.47501E-04   756   0.385E-01    0.348E-01
DAV:   9    -0.108305963893E+03   -0.87310E-05   -0.45288E-04   720   0.387E-01    0.265E-01
DAV:  10    -0.108305992447E+03   -0.28554E-04   -0.46084E-04   708   0.374E-01    0.203E-01
DAV:  11    -0.108306029302E+03   -0.36855E-04   -0.43015E-04   672   0.381E-01    0.155E-01
DAV:  12    -0.108306069792E+03   -0.40490E-04   -0.41886E-04   660   0.357E-01    0.120E-01
DAV:  13    -0.108306108370E+03   -0.38577E-04   -0.37376E-04   660   0.359E-01    0.928E-02
DAV:  14    -0.108306144589E+03   -0.36220E-04   -0.34692E-04   648   0.329E-01
   1 F= -.10830614E+03 E0= -.10830614E+03  d E =-.151960E-27
```

```
* Integrated atomic properties
# Integrable properties 1 to 4
# Id   cp   ncp   Name  Z   mult     Volume            Pop             Lap          electrons
  1    1    1      S    16  --   1.80203915E+02  1.69160887E+01  8.15333343E-01  6.93960996E+00
  2    2    2      S    16  --   1.82936197E+02  1.69409666E+01 -1.21104331E+00  6.94584202E+00
  3    3    3      Cl   17  --   2.12593910E+02  1.80419389E+01 -3.96631701E-02  7.61237803E+00
  4    4    4      Cl   17  --   2.09341796E+02  1.72804920E+01 -1.63838472E+00  7.64397831E+00
  5    5    5      Cl   17  --   2.25584202E+02  1.86383152E+01  2.12353223E+00  7.60157512E+00
  6    6    6      Cl   17  --   2.11911927E+02  1.76379716E+01 -6.71525322E-01  7.61260994E+00
  7    7    7      Cl   17  --   2.09619368E+02  1.70541210E+01 -1.89207584E+00  7.64234265E+00
  8    8    8      Cl   17  --   2.25929466E+02  1.72927892E+01 -2.33162425E+00  7.59983600E+00
  9    9    9      Zn   30  --   8.60951500E+01  2.86141470E+01  2.06444252E+00  1.08835583E+01
  10   10   10     Zn   30  --   9.49788849E+01  2.80542906E+01  1.28831018E+00  1.11006788E+01
  11   11   11     Zn   30  --   9.85049346E+01  2.80132707E+01  3.92347419E-01  1.12045757E+01
  12   12   12     Zn   30  --   9.06920663E+01  2.82680920E+01  2.61770419E-02  1.10163166E+01
  13   13   13     Zn   30  --   9.16422961E+01  2.80855246E+01 -8.70366855E-01  1.10105874E+01
  14   14   14     Zn   30  --   8.81537201E+01  2.76020580E+01 -1.24277146E+00  1.09099505E+01
  15   15   15     Zn   30  --   9.31589601E+01  2.85179178E+01  1.74726810E+00  1.10662160E+01
  16   16   16     Zn   30  --   9.83606890E+01  2.79266731E+01  1.88409369E-01  1.12041578E+01
  17   17   17     Zn   30  --   9.14982840E+01  2.84084475E+01  1.09596378E+00  1.10560545E+01
  18   18   18     Zn   30  --   9.20926226E+01  2.76789577E+01  3.56422286E+00  1.10487985E+01
  19   19   19     Se   34  --   2.18906991E+02  3.34030685E+01  1.45564309E-01  6.85718769E+00
  20   20   20     Se   34  --   2.28490774E+02  3.31846661E+01 -9.54681251E-01  6.67419478E+00
  21   21   21     Se   34  --   2.07911566E+02  3.32875646E+01 -1.95184738E+00  6.82879922E+00
  22   22   22     Se   34  --   2.13133287E+02  3.39917513E+01 -8.06071401E-01  6.63922187E+00
  23   23   23     Se   34  --   2.19485041E+02  3.41833100E+01  1.08974799E-01  6.85827772E+00
  24   24   24     Se   34  --   2.04596277E+02  4.95387733E+01 -1.35603326E+00  6.82103819E+00
  25   25   25     Se   34  --   2.27422845E+02  3.38568724E+01 -4.83376121E-01  6.66994617E+00
  26   26   26     Se   34  --   2.13149496E+02  3.39310027E+01 -4.53945951E-01  6.64458811E+00
  27   27   27     Sb   51  --   1.72221464E+02  4.88800887E+01  1.11860415E+00  1.39515160E+01
  28   28   28     Sb   51  --   1.71348756E+02  4.79242113E+01  1.22426019E+00  1.39561637E+01
------------------------------------------------------------------------------------------------
  Sum                            4.65996489E+03  8.03153371E+02  2.26063612E-12  2.52000000E+02
```

The error bar is the root of the sum of the squares of the two changes in each element's mean. It covers the settings and the choice between these two functionals, and not the choice of how to divide space.

| Element | First run (e) | Lighter settings (e) | HSE06 (e) | ± |
| --- | --- | --- | --- | --- |
| Zn | +0.933 | +0.936 | +0.950 | 0.014 |
| Sb | +1.014 | +1.015 | +1.046 | 0.031 |
| Se | -0.728 | -0.732 | -0.749 | 0.018 |
| S | -0.929 | -0.931 | -0.943 | 0.012 |
| Cl | -0.613 | -0.612 | -0.619 | 0.006 |

Hirshfeld's rule divides space otherwise. It shares the density at each point among the atoms in proportion to their free, neutral densities, and usually gives smaller charges. Here it was applied to the smooth valence density of the first run.

```
* Integrated atomic properties
# Integrable properties 1 to 4
# Id   cp   ncp   Name  Z   mult     Volume            Pop             Lap          electrons
  1    1    1      S    16  --   1.39353153E+02  1.60799287E+01 -1.45084354E-01  6.22402542E+00
  2    2    2      S    16  --   1.40317944E+02  1.62503340E+01 -2.00645772E-01  6.22514839E+00
  3    3    3      Cl   17  --   1.73887264E+02  1.69491443E+01 -6.53821511E-01  7.16851634E+00
  4    4    4      Cl   17  --   1.68295602E+02  1.71492381E+01 -7.28445980E-01  7.18426817E+00
  5    5    5      Cl   17  --   1.88001098E+02  1.71054232E+01 -5.71364453E-01  7.17199583E+00
  6    6    6      Cl   17  --   1.73046583E+02  1.70107625E+01 -6.56354965E-01  7.16762474E+00
  7    7    7      Cl   17  --   1.68823251E+02  1.70263568E+01 -7.09282634E-01  7.18413656E+00
  8    8    8      Cl   17  --   1.89152419E+02  1.81170283E+01 -5.65056734E-01  7.17117655E+00
  9    9    9      Zn   30  --   1.46377389E+02  2.86823772E+01  8.12437884E-01  1.16892312E+01
  10   10   10     Zn   30  --   1.41054690E+02  2.98522582E+01  3.20975575E-01  1.17530180E+01
  11   11   11     Zn   30  --   1.35225658E+02  3.03895746E+01  5.85107779E-02  1.17979558E+01
  12   12   12     Zn   30  --   1.38077925E+02  2.91135722E+01  3.89494671E-01  1.17358372E+01
  13   13   13     Zn   30  --   1.40476123E+02  2.93886551E+01  4.17327673E-01  1.17300732E+01
  14   14   14     Zn   30  --   1.48716397E+02  3.27466045E+01  7.80200809E-01  1.16860893E+01
  15   15   15     Zn   30  --   1.40407611E+02  2.91549292E+01  3.61158488E-01  1.17489064E+01
  16   16   16     Zn   30  --   1.35357979E+02  2.85767309E+01  7.32989436E-02  1.17979142E+01
  17   17   17     Zn   30  --   1.37428300E+02  3.30687460E+01  3.12575106E-01  1.17472366E+01
  18   18   18     Zn   30  --   1.39476693E+02  2.92036668E+01  3.73711614E-01  1.17417653E+01
  19   19   19     Se   34  --   1.77902148E+02  3.45353863E+01 -2.42686488E-01  6.27303856E+00
  20   20   20     Se   34  --   2.04556848E+02  3.28368107E+01 -2.26213040E-01  6.18743801E+00
  21   21   21     Se   34  --   1.69505029E+02  3.29514230E+01 -7.73012498E-02  6.23003333E+00
  22   22   22     Se   34  --   1.86115321E+02  3.28722703E+01 -3.89163078E-01  6.13519657E+00
  23   23   23     Se   34  --   1.77980556E+02  3.32443268E+01 -2.36909915E-01  6.27340776E+00
  24   24   24     Se   34  --   1.68399477E+02  3.43166894E+01 -2.84260901E-02  6.23052833E+00
  25   25   25     Se   34  --   2.03963813E+02  3.31543294E+01 -2.20030867E-01  6.18467142E+00
  26   26   26     Se   34  --   1.85467847E+02  3.46933273E+01 -4.11685333E-01  6.13680391E+00
  27   27   27     Sb   51  --   2.22012136E+02  5.01898506E+01  1.08199160E+00  1.47107849E+01
  28   28   28     Sb   51  --   2.20585636E+02  4.99165426E+01  1.08078932E+00  1.47131793E+01
------------------------------------------------------------------------------------------------
  Sum                            4.65996489E+03  8.04576287E+02  3.39219763E-11  2.52000001E+02
```

critic2 took 20.1 s, reading the grids included, with 16 threads (AMD EPYC).

| Element | Valence | Mean N | Hirshfeld charge (e) | Bader charge (e) |
| --- | --- | --- | --- | --- |
| Zn | 12 | 11.743 | +0.257 | +0.933 |
| Sb | 15 | 14.712 | +0.288 | +1.014 |
| Se | 6 | 6.206 | -0.206 | -0.728 |
| S | 6 | 6.225 | -0.225 | -0.929 |
| Cl | 7 | 7.175 | -0.175 | -0.613 |

The nominal charges are oxidation states that were assumed with the composition, and not calculated, so they need not be this structure's. Against them the mean Bader charges are Zn +0.93 for +2 (47%), Sb +1.01 for +3 (34%), Se -0.73 for -2 (36%), S -0.93 for -2 (46%) and Cl -0.61 for -1 (61%).

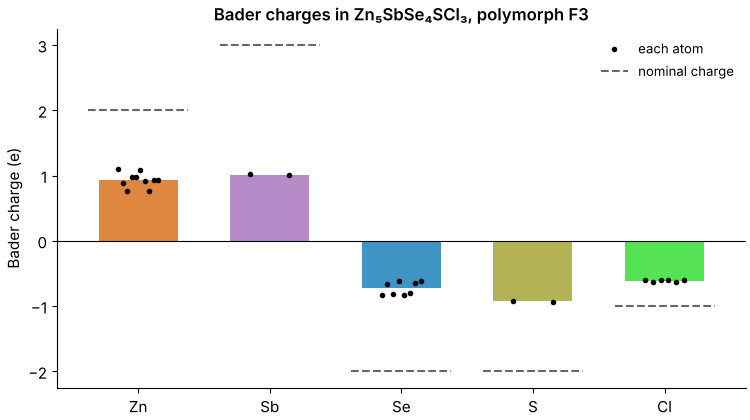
Ordering F3-2 (P1). The Bader charge of each atom (dots) and each element's mean (bars), with the assumed nominal charges (dashed).

Neighbours are pairs with no third atom in the sphere that they span, and within 1.2 times either atom's nearest distance, with each distance scaled by the two covalent radii. A contact with under a fifth of the density of the densest one between the same elements is left out, as is one whose line dips twice. Along each pair's straight line the density of all electrons was interpolated, and its least value found. That lies close to the bond critical point of an unbent bond. It is low where closed shells touch, and higher where electrons are shared. Its place divides the distance into two radii.

| Pair | Distance (Å) | In the cell | Least density (e/Å³) | First radius (Å) | Second radius (Å) |
| --- | --- | --- | --- | --- | --- |
| Zn1–S1 | 2.307 | 1 | 0.510 | 1.04 | 1.27 |
| Zn9–S1 | 2.325 | 1 | 0.491 | 1.05 | 1.28 |
| Zn10–S2 | 2.331 | 1 | 0.486 | 1.05 | 1.28 |
| Zn4–S1 | 2.338 | 1 | 0.478 | 1.05 | 1.29 |
| Zn4–S2 | 2.341 | 1 | 0.476 | 1.05 | 1.29 |
| Zn5–S2 | 2.343 | 1 | 0.474 | 1.05 | 1.29 |
| Zn5–S1 | 2.360 | 1 | 0.455 | 1.06 | 1.30 |
| Zn7–S2 | 2.360 | 1 | 0.455 | 1.06 | 1.30 |
| Sb2–Se7 | 2.568 | 1 | 0.528 | 1.23 | 1.34 |
| Sb1–Se2 | 2.569 | 1 | 0.528 | 1.23 | 1.34 |
| Sb2–Se4 | 2.664 | 1 | 0.443 | 1.28 | 1.39 |
| Sb2–Se8 | 2.667 | 1 | 0.441 | 1.28 | 1.39 |
| Sb1–Se4 | 2.672 | 1 | 0.437 | 1.28 | 1.39 |
| Sb1–Se8 | 2.674 | 1 | 0.436 | 1.28 | 1.39 |
| Zn1–Cl6 | 2.285 | 1 | 0.485 | 1.03 | 1.26 |
| Zn6–Cl3 | 2.285 | 1 | 0.484 | 1.03 | 1.26 |
| Zn9–Cl5 | 2.288 | 1 | 0.476 | 1.03 | 1.26 |
| Zn4–Cl2 | 2.296 | 1 | 0.468 | 1.03 | 1.26 |
| Zn10–Cl6 | 2.304 | 1 | 0.463 | 1.04 | 1.27 |
| Zn1–Cl4 | 2.318 | 1 | 0.449 | 1.04 | 1.27 |
| Zn1–Cl1 | 2.319 | 1 | 0.448 | 1.04 | 1.28 |
| Zn5–Cl3 | 2.320 | 1 | 0.448 | 1.04 | 1.28 |
| Zn6–Cl4 | 2.321 | 1 | 0.447 | 1.04 | 1.28 |
| Zn6–Cl1 | 2.322 | 1 | 0.445 | 1.04 | 1.28 |
| Zn7–Cl5 | 2.350 | 1 | 0.415 | 1.06 | 1.29 |
| Zn2–Cl2 | 2.354 | 1 | 0.411 | 1.06 | 1.29 |
| Zn2–Se5 | 2.399 | 1 | 0.470 | 1.08 | 1.32 |
| Zn2–Se1 | 2.401 | 1 | 0.468 | 1.08 | 1.32 |
| Zn6–Se6 | 2.408 | 1 | 0.466 | 1.08 | 1.32 |
| Zn7–Se1 | 2.410 | 1 | 0.461 | 1.08 | 1.33 |
| Zn7–Se5 | 2.410 | 1 | 0.461 | 1.08 | 1.33 |
| Zn9–Se6 | 2.420 | 1 | 0.454 | 1.06 | 1.36 |
| Zn9–Se3 | 2.424 | 1 | 0.451 | 1.09 | 1.33 |
| Zn10–Se3 | 2.427 | 1 | 0.449 | 1.07 | 1.36 |
| Zn4–Se6 | 2.431 | 1 | 0.444 | 1.07 | 1.36 |
| Zn8–Se8 | 2.436 | 1 | 0.442 | 1.07 | 1.36 |
| Zn3–Se4 | 2.437 | 1 | 0.441 | 1.07 | 1.36 |
| Zn5–Se3 | 2.437 | 1 | 0.441 | 1.07 | 1.36 |
| Zn3–Se1 | 2.438 | 1 | 0.438 | 1.10 | 1.34 |
| Zn10–Se6 | 2.438 | 1 | 0.436 | 1.07 | 1.37 |
| Zn8–Se5 | 2.439 | 1 | 0.436 | 1.10 | 1.34 |
| Zn2–Se3 | 2.454 | 1 | 0.421 | 1.08 | 1.37 |
| Zn8–Se7 | 2.463 | 1 | 0.424 | 1.08 | 1.38 |
| Zn8–Se2 | 2.465 | 1 | 0.423 | 1.08 | 1.38 |
| Zn3–Se7 | 2.466 | 1 | 0.422 | 1.09 | 1.38 |
| Zn3–Se2 | 2.468 | 1 | 0.420 | 1.09 | 1.38 |

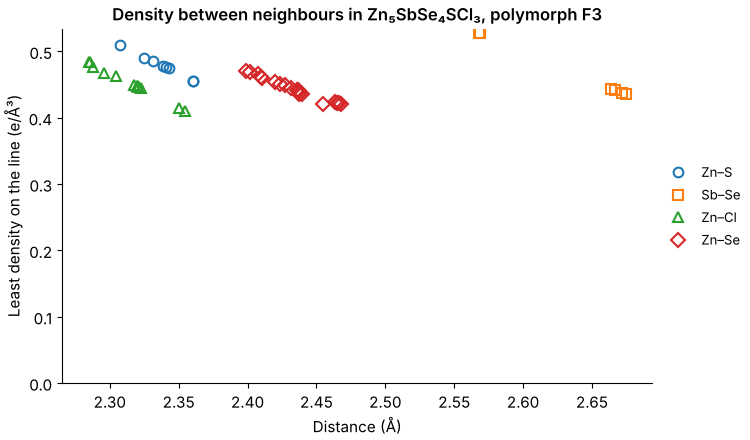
Ordering F3-2 (P1). The least electron density on the straight line between each pair of neighbours, against their distance.

This is the density in e/Å³ along the densest contact of each pair of elements, against the share of the way from the first atom to the second.

| Share | Zn–S, 2.31 Å | Sb–Se, 2.57 Å | Zn–Cl, 2.28 Å | Zn–Se, 2.40 Å |
| --- | --- | --- | --- | --- |
| 0.15 | 29.8 | 25.6 | 30.6 | 26.7 |
| 0.20 | 11 | 11.3 | 11.5 | 9.34 |
| 0.25 | 3.99 | 4.16 | 4.19 | 3.29 |
| 0.30 | 1.62 | 1.68 | 1.69 | 1.35 |
| 0.35 | 0.827 | 0.881 | 0.834 | 0.713 |
| 0.40 | 0.567 | 0.62 | 0.547 | 0.511 |
| 0.45 | 0.51 | 0.539 | 0.485 | 0.47 |
| 0.50 | 0.55 | 0.532 | 0.534 | 0.508 |
| 0.55 | 0.659 | 0.577 | 0.671 | 0.605 |
| 0.60 | 0.823 | 0.673 | 0.893 | 0.756 |
| 0.65 | 1.03 | 0.83 | 1.2 | 0.975 |
| 0.70 | 1.25 | 1.1 | 1.59 | 1.35 |
| 0.75 | 1.5 | 1.8 | 1.97 | 2.41 |
| 0.80 | 2.42 | 4.83 | 2.67 | 6.86 |
| 0.85 | 8.83 | 19.7 | 8.08 | 26.3 |

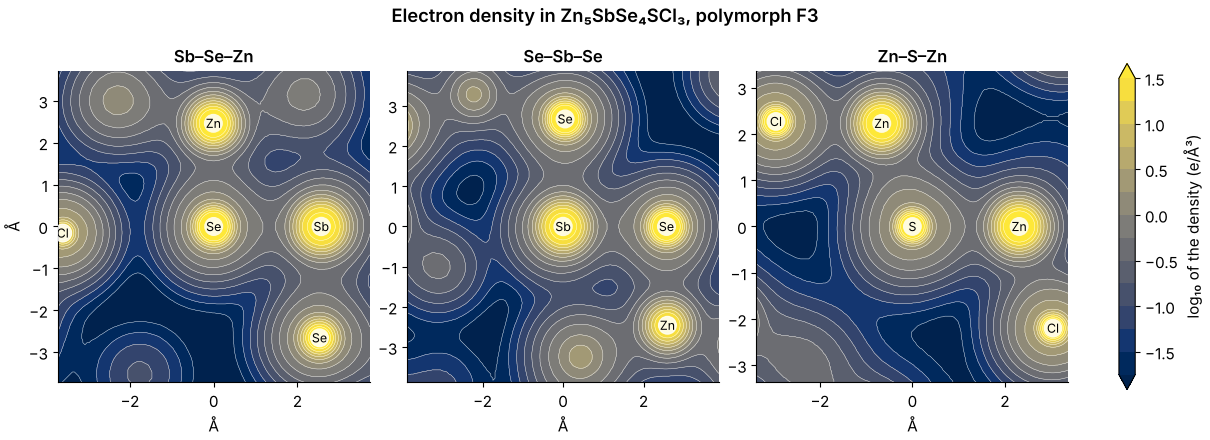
Ordering F3-2 (P1). The density of all electrons in planes through Sb–Se–Zn, Se–Sb–Se and Zn–S–Zn, with contours a quarter of a decade apart. Atoms within 0.35 Å of a plane are labelled.

The electron localisation function, ELF, is near 1 where electrons pair, 0.5 in a uniform gas, and near 0 between closed shells. It was found from the smooth valence orbitals on a grid of 48×48×84 points, so it is only qualitative near a nucleus, and means nothing inside the cores. These are its values along the same lines.

| Share | Zn–S | Sb–Se | Zn–Cl | Zn–Se |
| --- | --- | --- | --- | --- |
| 0.25 | 0.08 | 0.20 | 0.07 | 0.10 |
| 0.30 | 0.16 | 0.34 | 0.14 | 0.17 |
| 0.35 | 0.20 | 0.42 | 0.17 | 0.21 |
| 0.40 | 0.22 | 0.46 | 0.17 | 0.23 |
| 0.45 | 0.34 | 0.56 | 0.25 | 0.38 |
| 0.50 | 0.59 | 0.69 | 0.47 | 0.64 |
| 0.55 | 0.80 | 0.77 | 0.72 | 0.80 |
| 0.60 | 0.89 | 0.80 | 0.83 | 0.86 |
| 0.65 | 0.90 | 0.81 | 0.86 | 0.88 |
| 0.70 | 0.88 | 0.79 | 0.86 | 0.86 |
| 0.75 | 0.83 | 0.74 | 0.81 | 0.82 |

| Pair | Mean ELF where the density is least |
| --- | --- |
| Zn–S | 0.32 |
| Sb–Se | 0.61 |
| Zn–Cl | 0.23 |
| Zn–Se | 0.35 |

Its maxima above 0.6 that lie over 0.45 Å from every nucleus mark bonding pairs, lone pairs, or the closed outer shell of an anion or a cation. One this close to a heavy atom can lie inside its core. In a void with almost no density the function is unreliable. Those over 0.5 Å beyond the nearest atom's covalent radius aren't listed. This is the highest beside each site.

| Nearest site | ELF | Fractional position | Distance (Å) | Next nearest | Its distance (Å) |
| --- | --- | --- | --- | --- | --- |
| Se8 | 0.94 | 0.667 0.229 0.250 | 0.92 | Cl4 | 2.94 |
| Se4 | 0.94 | 0.146 0.750 0.250 | 0.93 | Cl4 | 2.92 |
| Se2 | 0.93 | 0.104 0.188 0.238 | 0.83 | Sb1 | 2.95 |
| Se7 | 0.93 | 0.604 0.688 0.226 | 0.95 | Sb2 | 3.05 |
| Se1 | 0.91 | 0.812 0.375 0.536 | 0.86 | Zn2 | 2.75 |
| Se5 | 0.91 | 0.292 0.896 0.536 | 0.88 | Zn2 | 2.74 |
| Cl6 | 0.91 | 0.271 0.000 0.060 | 0.81 | Zn10 | 2.70 |
| Cl1 | 0.91 | 0.271 0.354 0.107 | 0.81 | Zn1 | 2.69 |
| Cl3 | 0.91 | 0.750 0.521 0.048 | 0.77 | Zn5 | 2.59 |
| Cl4 | 0.91 | 0.854 0.938 0.155 | 0.74 | Zn6 | 2.61 |
| Cl5 | 0.91 | 0.958 0.854 0.619 | 0.80 | Zn9 | 2.62 |
| Cl2 | 0.91 | 0.458 0.375 0.619 | 0.80 | Zn4 | 2.62 |
| S2 | 0.90 | 0.625 0.688 0.738 | 0.80 | Zn7 | 1.57 |
| S1 | 0.90 | 0.188 0.604 0.845 | 0.79 | Zn4 | 1.55 |
| Se6 | 0.89 | 0.521 0.271 0.845 | 0.81 | Zn4 | 1.62 |
| Se3 | 0.89 | 0.125 0.208 0.738 | 0.82 | Zn2 | 1.65 |
| Sb1 | 0.70 | 0.958 0.042 0.512 | 1.33 | Cl5 | 2.26 |
| Sb2 | 0.69 | 0.500 0.458 0.500 | 1.32 | Cl2 | 2.25 |

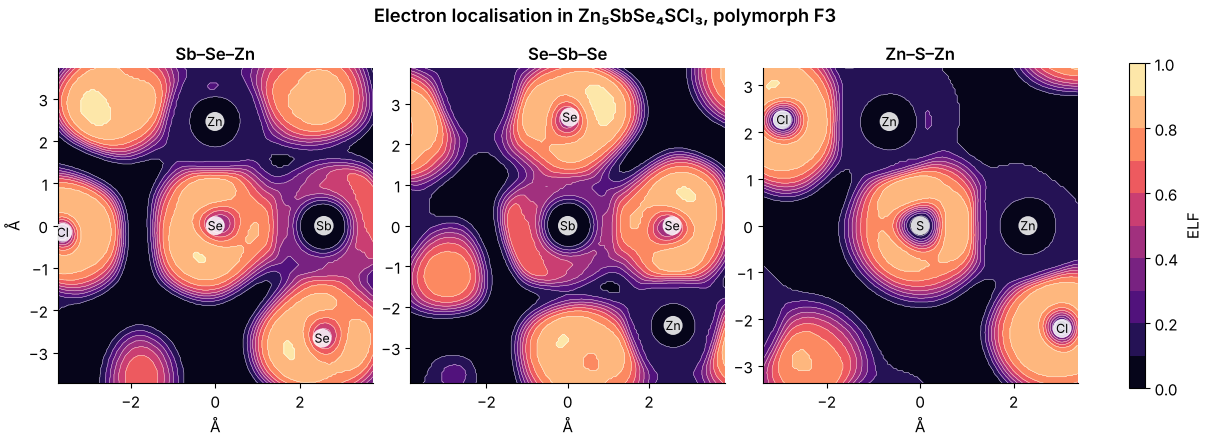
Ordering F3-2 (P1). The electron localisation function of the valence electrons in planes through Sb–Se–Zn, Se–Sb–Se and Zn–S–Zn. Atoms within 0.35 Å of a plane are labelled, and values inside their cores mean nothing. Any specks or ragged edges where the density is low are numerical noise.

VASP averages an electron's electrostatic energy in the smooth density over a small sphere round each nucleus. Between atoms of one element, a lower energy tends to bind the core electrons more tightly. It isn't a core level, which also feels exchange and correlation, and the true shape of the atom's own shells inside its sphere. So calculated core levels can split by more or less. These are VASP's values in eV, with the atoms in order of atomic number.

```
 average (electrostatic) potential at core
       1-142.1346       2-142.1033       3-151.4175       4-151.2957       5-151.3753
       6-151.4327       7-151.2677       8-151.3443       9 -71.4590      10 -71.0930
      11 -70.9461      12 -71.3852      13 -71.4000      14 -71.4532      15 -71.1179
      16 -70.9507      17 -71.3189      18 -71.3365      19 -59.2883      20 -59.4299
      21 -59.7811      22 -59.9862      23 -59.2984      24 -59.8107      25 -59.4436
      26 -59.9978      27 -90.2209      28 -90.2189
```

| Site | Energy at the core (eV) | Below the element's mean (eV) | Madelung potential of the Bader charges (V) | Of the nominal charges (V) |
| --- | --- | --- | --- | --- |
| Zn1 | -71.459 | +0.21 | -10.84 | -21.99 |
| Zn2 | -71.093 | -0.15 | -6.77 | -13.03 |
| Zn3 | -70.946 | -0.30 | -7.10 | -18.81 |
| Zn4 | -71.385 | +0.14 | -7.74 | -15.81 |
| Zn5 | -71.400 | +0.15 | -8.26 | -17.93 |
| Zn6 | -71.453 | +0.21 | -10.54 | -22.19 |
| Zn7 | -71.118 | -0.13 | -7.20 | -13.20 |
| Zn8 | -70.951 | -0.30 | -7.13 | -18.89 |
| Zn9 | -71.319 | +0.07 | -7.31 | -15.72 |
| Zn10 | -71.337 | +0.09 | -7.86 | -17.89 |
| Sb1 | -90.221 | 0.00 | -7.03 | -19.83 |
| Sb2 | -90.219 | 0.00 | -7.03 | -19.92 |
| Se1 | -59.288 | -0.34 | +9.49 | +25.19 |
| Se2 | -59.430 | -0.20 | +4.25 | +12.78 |
| Se3 | -59.781 | +0.15 | +9.79 | +22.71 |
| Se4 | -59.986 | +0.36 | +4.55 | +14.65 |
| Se5 | -59.298 | -0.33 | +9.50 | +25.20 |
| Se6 | -59.811 | +0.18 | +9.50 | +20.75 |
| Se7 | -59.444 | -0.19 | +4.18 | +12.65 |
| Se8 | -59.998 | +0.37 | +4.61 | +14.69 |
| S1 | -142.135 | +0.02 | +10.95 | +22.21 |
| S2 | -142.103 | -0.02 | +11.18 | +24.06 |
| Cl1 | -151.417 | +0.06 | +3.52 | +2.34 |
| Cl2 | -151.296 | -0.06 | +7.49 | +16.63 |
| Cl3 | -151.375 | +0.02 | +4.37 | +5.25 |
| Cl4 | -151.433 | +0.08 | +3.54 | +2.37 |
| Cl5 | -151.268 | -0.09 | +7.46 | +16.60 |
| Cl6 | -151.344 | -0.01 | +4.38 | +5.35 |

The Madelung potentials are Ewald sums over point charges at the other nuclei. A higher one binds electrons more tightly, but it leaves out the atom's own charge and the shapes of its neighbours, so it need not follow small shifts. Their energy, E = ½ Σ qV, is -3.09 eV per atom with the Bader charges and -16.22 with the nominal ones.

### Means over the orderings

The weights are scaled to add to one: 0.587 and 0.413. The spread is the weighted standard deviation.

| Element | Bader charge (e) | Spread between orderings (e) | Volume (Å³) |
| --- | --- | --- | --- |
| Zn | +0.933 | 0.000 | 13.87 |
| Sb | +1.013 | 0.000 | 25.76 |
| Se | -0.729 | 0.001 | 31.84 |
| S | -0.927 | 0.002 | 26.59 |
| Cl | -0.613 | 0.000 | 31.73 |

| Pair | Distance (Å) | Least density (e/Å³) | Orderings that have it |
| --- | --- | --- | --- |
| Zn–S | 2.333 | 0.483 | F3-1 (Pm) and F3-2 (P1) |
| Sb–Se | 2.635 | 0.469 | F3-1 (Pm) and F3-2 (P1) |
| Zn–Cl | 2.313 | 0.453 | F3-1 (Pm) and F3-2 (P1) |
| Zn–Se | 2.435 | 0.442 | F3-1 (Pm) and F3-2 (P1) |

## Elastic constants of Zn5SbSe4SCl3, polymorph F3

The elastic tensor says how hard the crystal is to deform in each way, and so whether it is mechanically stable, how stiff a polycrystal or a film of it would be, and how fast sound travels in it. It is found here by straining the cell a little, relaxing the atoms and reading the stress.

### Ordering 1 of polymorph F3, which stands for 54% of the weight at 300 K

The calculations are in VASP, with the projector augmented-wave method, plane waves up to 600 eV and r²SCAN+rVV10. The cell has 14 atoms, and its k-mesh is 7×4×2, centred on Γ. There is no spin polarisation or spin–orbit coupling. Every distorted cell keeps that mesh and the same Fourier grids, of which the finer is 80×128×288, so that the errors of the grids cancel between cells. VASP calculates one fixed geometry at a time, which is called a point, and a quasi-Newton optimiser outside it moves the atoms between points, with a first guess at the curvatures that it corrects as it goes. The first point of a run starts from rough orbitals in PBE.

These settings move the minimum a little, so the cell was relaxed again, from where an earlier relaxation had ended, and then the atoms alone. The points' volumes were 343.54, 350.44, 343.40, 343.40, 343.40, 343.40, 343.40, 343.40, 343.40, 343.40, 343.40, 343.40 and 343.40 Å³. The second is a deliberate change, which tests the stress against the energy. A soft crystal's stress depends strongly on where its atoms sit, so the limit on forces is 3 meV/Å, or 6 after eight points. VASP's input for the last of these points was:

```
ENCUT = 600
PREC = Normal
LASPH = True
GGA_COMPAT = False
LMAXMIX = 6
LREAL = False
ISIF = 2
ALGO = Normal
EDIFF = 7e-07
NELM = 100
NELMIN = 14
NBANDS = 76
ISMEAR = 0
SIGMA = 0.03
NGXF = 80
NGYF = 128
NGZF = 288
NGX = 30
NGY = 40
NGZ = 90
AMIX = 0.4
AMIX_MAG = 0.6
BMIX_MAG = 0.3
AMIN = 0.1
METAGGA = R2SCAN
LUSE_VDW = True
IVDW_NL = 2
BPARAM = 11.95
CPARAM = 0.0093
```

At the first point the electrons settled in these cycles, whose columns are the step, the energy in eV, its change, the change of the band energy, the number of evaluations, and the residuals of the orbitals and of the density:

```
DAV:   1    -0.162219140882E+03   -0.16222E+03   -0.38272E+00  8736   0.352E+01    0.253E+00
DAV:   2    -0.162106350301E+03    0.11279E+00   -0.86236E-01  7136   0.312E+01    0.117E+00
DAV:   3    -0.162126459920E+03   -0.20110E-01   -0.19536E-01  7828   0.125E+01    0.642E-01
DAV:   4    -0.162124914790E+03    0.15451E-02   -0.37589E-02  6828   0.100E+01    0.264E-01
DAV:   5    -0.162126803275E+03   -0.18885E-02   -0.22742E-02  8928   0.236E+00    0.112E-01
DAV:   6    -0.162126566048E+03    0.23723E-03   -0.22612E-03  7912   0.164E+00    0.509E-02
DAV:   7    -0.162126605107E+03   -0.39059E-04   -0.80995E-04  8156   0.471E-01    0.204E-02
DAV:   8    -0.162126624135E+03   -0.19028E-04   -0.10053E-04  8568   0.325E-01    0.142E-02
DAV:   9    -0.162126638757E+03   -0.14623E-04   -0.24140E-05  8196   0.969E-02    0.947E-03
DAV:  10    -0.162126645330E+03   -0.65729E-05   -0.70812E-06  7184   0.105E-01    0.244E-03
DAV:  11    -0.162126648873E+03   -0.35424E-05   -0.28647E-06  4816   0.419E-02    0.128E-03
DAV:  12    -0.162126648204E+03    0.66857E-06   -0.71433E-07  3340   0.207E-02
```

For each point the next listing has VASP's last cycle, its energy in eV and its stress, and then the largest force. The stress is in kbar, in the order xx, yy, zz, xy, yz, zx, and is positive in compression. Below, stresses are multiplied by −0.1, to be in GPa and positive in tension, and are put in the order xx, yy, zz, yz, xz, xy.

```
point 1
DAV:  12    -0.162126648204E+03    0.66857E-06   -0.71433E-07  3340   0.207E-02
   1 F= -.16212665E+03 E0= -.16212665E+03  d E =-.128091E-14
  in kB      -0.37517     0.15690     0.17525    -0.01511    -0.20814    -0.01374
  largest force 12.0 meV/Å
point 2
DAV:  12    -0.162116175137E+03    0.54932E-06   -0.57575E-07  3176   0.194E-02
   1 F= -.16211618E+03 E0= -.16211618E+03  d E =-.773429E-11
  in kB      -5.88453    -5.21649    -4.75029    -0.01146    -0.19750    -0.02371
  largest force 19.0 meV/Å
point 3
DAV:  12    -0.162126819092E+03   -0.38102E-06   -0.59638E-07  3312   0.249E-02
   1 F= -.16212682E+03 E0= -.16212682E+03  d E =-.560937E-28
  in kB       0.12731     0.14431     0.12710     0.01082     0.01539     0.00438
  largest force 8.2 meV/Å
point 4
DAV:   5    -0.162126818231E+03   -0.26208E-07   -0.18221E-07  2588   0.716E-03
   1 F= -.16212682E+03 E0= -.16212682E+03  d E =-.772606E-28
  in kB       0.03422     0.05224     0.04583     0.01108     0.01522     0.00411
  largest force 8.0 meV/Å
point 5
DAV:   7    -0.162126835449E+03   -0.23271E-06   -0.29442E-06  4820   0.209E-02
   1 F= -.16212684E+03 E0= -.16212684E+03  d E =-.104858E-27
  in kB       0.22737     0.13048     0.12204     0.01340    -0.01781     0.01754
  largest force 5.8 meV/Å
point 6
DAV:   6    -0.162126846165E+03   -0.52543E-06   -0.31013E-06  4084   0.259E-02
   1 F= -.16212685E+03 E0= -.16212685E+03  d E =-.104060E-27
  in kB       0.09352     0.03923     0.03046     0.00666    -0.01743     0.01739
  largest force 4.5 meV/Å
point 7
DAV:   8    -0.162126837401E+03    0.28098E-06   -0.32625E-07  3068   0.131E-02
   1 F= -.16212684E+03 E0= -.16212684E+03  d E =-.158289E-27
  in kB       0.06755     0.09916     0.12058     0.00052    -0.04963     0.05516
  largest force 4.0 meV/Å
point 8
DAV:  14    -0.162126852167E+03    0.22810E-08   -0.10734E-07  2528   0.639E-03
   1 F= -.16212685E+03 E0= -.16212685E+03  d E =-.231890E-27
  in kB       0.14876     0.14274     0.14844    -0.00722    -0.01892     0.03318
  largest force 3.0 meV/Å
point 9
DAV:  14    -0.162126841088E+03   -0.28776E-08   -0.13675E-07  2560   0.705E-03
   1 F= -.16212684E+03 E0= -.16212684E+03  d E =-.231094E-27
  in kB       0.08841     0.05174     0.03951     0.01570    -0.03529     0.03015
  largest force 4.3 meV/Å
point 10
DAV:  14    -0.162126848104E+03   -0.84674E-08   -0.12047E-07  2568   0.689E-03
   1 F= -.16212685E+03 E0= -.16212685E+03  d E =-.217696E-27
  in kB       0.10184     0.06147     0.09781     0.00529    -0.04005     0.02869
  largest force 5.6 meV/Å
point 11
DAV:  14    -0.162126856485E+03   -0.89076E-08   -0.12559E-07  2548   0.731E-03
   1 F= -.16212686E+03 E0= -.16212686E+03  d E =-.201031E-27
  in kB       0.15405     0.10591     0.15069     0.02269    -0.01693     0.03340
  largest force 3.3 meV/Å
point 12
DAV:  14    -0.162126850089E+03    0.47276E-08   -0.58021E-08  2468   0.585E-03
   1 F= -.16212685E+03 E0= -.16212685E+03  d E =-.225304E-27
  in kB       0.12293     0.09056     0.07607     0.00942    -0.03077     0.02586
  largest force 3.4 meV/Å
point 13
DAV:  14    -0.162126850116E+03   -0.22465E-08   -0.86073E-09  2372   0.221E-03
   1 F= -.16212685E+03 E0= -.16212685E+03  d E =-.225835E-27
  in kB       0.11870     0.08634     0.07141     0.00923    -0.03105     0.02625
  largest force 2.2 meV/Å
```

The last point's cell, and its atoms' positions in Å and forces in eV/Å, follow. The atoms are in the order 1 S, 3 Cl, 5 Zn, 4 Se and 1 Sb.

```
  volume of cell :      343.40
      direct lattice vectors                 reciprocal lattice vectors
     3.899770889  0.000190945  0.000101193     0.256425318  0.000009261  0.000060020
     0.000229138 -6.388216262  0.006711783     0.000007933 -0.156549078 -0.010335008
     0.003193742  0.910056013-13.785031477     0.000001886 -0.000076222 -0.072547485

 POSITION                                       TOTAL-FORCE (eV/Angst)
 -----------------------------------------------------------------------------------
      2.27366     -4.66629     -1.70371         0.000191     -0.000076     -0.000017
      0.32559     -3.96118    -12.37307         0.000374     -0.001424      0.000875
      0.32467     -4.65181     -4.89849        -0.000035     -0.000361      0.000029
      2.27447     -0.59721    -13.30852         0.000562     -0.000663     -0.000693
      2.27564     -4.70429    -13.38774        -0.000004     -0.000038     -0.000434
      0.32635     -2.31842     -5.16485        -0.000226     -0.000088     -0.000138
      2.27450     -2.48218     -8.67748        -0.000301      0.000333      0.000825
      0.32422     -5.42745     -2.74228        -0.000010      0.000127      0.000021
      2.27245     -2.32838     -1.68568         0.000243     -0.000199     -0.000468
      2.27570     -1.63664     -6.39349         0.000028      0.000072     -0.000193
      0.32465     -1.46901     -9.79133         0.000265     -0.000058      0.000007
      0.32276     -1.47523     -2.85341         0.000000      0.000152     -0.000011
      2.27510     -4.77492     -9.49415        -0.000255      0.000201     -0.000178
      0.32512      0.45624     -8.09269        -0.000831      0.002022      0.000375
 -----------------------------------------------------------------------------------
    total drift:                                0.010022      0.005126     -0.007316
```

This is the unstrained structure of ordering 1 of polymorph F3. Reduced by its symmetry, with the conventional cell in Å and degrees and one atom of each site, it is:

```
Pm; a 6.388, b 3.900, c 13.815, α 90.0, β 93.8, γ 90.0
Zn 1a 0.875 0.000 0.972
Zn 1b 0.416 0.500 0.375
Zn 1a 0.478 0.000 0.630
Zn 1b 0.878 0.500 0.199
Zn 1a 0.382 0.000 0.122
Sb 1b 0.012 0.500 0.587
Se 1a 0.322 0.000 0.464
Se 1b 0.331 0.500 0.710
Se 1b 0.260 0.500 0.207
Se 1a 0.846 0.000 0.689
S 1a 0.748 0.000 0.124
Cl 1b 0.748 0.500 0.898
Cl 1b 0.779 0.500 0.356
Cl 1a 0.231 0.000 0.966
Zn has 4 Se/S/Cl at 2.28–2.46 Å; Sb has 3 Se at 2.57–2.67 Å.
```

Tensors and directions refer to the frame that has x along b and y along a. In it the conventional cell's vectors, in Å, are:

```
a = 0.0002 -6.3882 0.0067
b = -3.8998 -0.0002 -0.0001
c = 0.0032 0.9101 -13.7850
```

### The strained cells

Hooke's law in Voigt's notation is σ = C ε, where the indices 1 to 6 stand for xx, yy, zz, yz, xz and xy, and a shear is the engineering strain, twice the tensor's entry. The symmetry of this cell leaves 21 independent constants. Each strain gives six stresses, and 6 strains fix them all. Each is taken with both signs, and half the difference of the two stresses is used, which cancels the stress at rest and the term of second order. In each run the first point has the atoms carried along by the strain, and the later ones relax them at a fixed cell. The last geometry is calculated again, from its own orbitals, since the stress settles later than the energy. The forces' change between such repeats is their noise, and can take them a little over the limit.

Strain 1 is ε₁ = 1%.

```
point 1
DAV:  11    -0.162114801662E+03   -0.53371E-07   -0.20531E-06  4236   0.553E-02
   1 F= -.16211480E+03 E0= -.16211480E+03  d E =-.426364E-11
  in kB     -11.09779    -2.62538    -3.50568     0.00794     0.73116     0.02964
  largest force 91.3 meV/Å
point 2
DAV:  15    -0.162118576925E+03    0.27642E-06   -0.65741E-07  2880   0.912E-03
   1 F= -.16211858E+03 E0= -.16211858E+03  d E =-.419540E-31
  in kB      -7.42190    -1.58066    -1.43989     0.06099     0.26342    -0.00347
  largest force 10.8 meV/Å
point 3
DAV:   8    -0.162118620327E+03   -0.17925E-06   -0.41218E-06  4016   0.263E-02
   1 F= -.16211862E+03 E0= -.16211862E+03  d E =-.824899E-31
  in kB      -6.65605    -0.96337    -0.86205     0.04706     0.30902    -0.05765
  largest force 6.4 meV/Å
point 4
DAV:  10    -0.162118578946E+03    0.30510E-06   -0.34438E-06  4620   0.617E-02
   1 F= -.16211858E+03 E0= -.16211858E+03  d E =-.922026E-31
  in kB      -8.19214    -2.53733    -2.41324     0.05884     0.34165    -0.12253
  largest force 6.2 meV/Å
point 5
DAV:  14    -0.162118635868E+03   -0.10941E-07   -0.10377E-07  2592   0.778E-03
   1 F= -.16211864E+03 E0= -.16211864E+03  d E =-.141937E-30
  in kB      -7.81404    -2.08936    -1.98984     0.03864     0.30304    -0.09384
  largest force 3.4 meV/Å
point 6
DAV:  14    -0.162118642240E+03   -0.40727E-08   -0.79061E-08  2564   0.686E-03
   1 F= -.16211864E+03 E0= -.16211864E+03  d E =-.202957E-30
  in kB      -7.77867    -2.02566    -1.97265     0.02484     0.30935    -0.11309
  largest force 4.9 meV/Å
point 7
DAV:  14    -0.162118639681E+03   -0.15774E-07   -0.16271E-07  2516   0.816E-03
   1 F= -.16211864E+03 E0= -.16211864E+03  d E =-.175780E-30
  in kB      -7.78864    -2.05168    -1.97814     0.01860     0.32196    -0.10890
  largest force 5.8 meV/Å
point 8
DAV:  14    -0.162118631255E+03   -0.92823E-08   -0.11756E-07  2592   0.683E-03
   1 F= -.16211863E+03 E0= -.16211863E+03  d E =-.165463E-30
  in kB      -7.81080    -2.09425    -1.99309     0.04893     0.29658    -0.08096
  largest force 4.8 meV/Å
point 9
DAV:  14    -0.162118644467E+03   -0.15627E-07   -0.16173E-07  2576   0.865E-03
   1 F= -.16211864E+03 E0= -.16211864E+03  d E =-.217430E-30
  in kB      -7.77398    -2.03046    -1.96452     0.02887     0.29922    -0.10125
  largest force 6.0 meV/Å
point 10
DAV:  14    -0.162118641178E+03   -0.21782E-07   -0.16860E-07  2484   0.836E-03
   1 F= -.16211864E+03 E0= -.16211864E+03  d E =-.193219E-30
  in kB      -7.76889    -2.04372    -1.94968     0.03661     0.32180    -0.09128
  largest force 7.3 meV/Å
point 11
DAV:  14    -0.162118631817E+03   -0.13279E-07   -0.13188E-07  2532   0.641E-03
   1 F= -.16211863E+03 E0= -.16211863E+03  d E =-.170008E-30
  in kB      -7.83058    -2.11108    -2.01755     0.03813     0.27945    -0.11251
  largest force 4.8 meV/Å
point 12
DAV:  14    -0.162118631864E+03    0.12897E-08   -0.97192E-09  2364   0.228E-03
   1 F= -.16211863E+03 E0= -.16211863E+03  d E =-.170147E-30
  in kB      -7.81284    -2.09312    -2.00036     0.03839     0.27932    -0.11308
  largest force 2.8 meV/Å
```

The last point's cell, positions and forces are:

```
  volume of cell :      346.83
      direct lattice vectors                 reciprocal lattice vectors
     3.938768600  0.000190900  0.000101200     0.253886454  0.000009260  0.000060019
     0.000231400 -6.388216300  0.006711800     0.000007853 -0.156549077 -0.010335007
     0.003225600  0.910056000-13.785031500     0.000001868 -0.000076222 -0.072547485

 POSITION                                       TOTAL-FORCE (eV/Angst)
 -----------------------------------------------------------------------------------
      2.30466     -4.66398     -1.71253         0.000250      0.000012     -0.000044
      0.33705     -3.97404    -12.38694         0.000050     -0.002680      0.000655
      0.32592     -4.64253     -4.89500         0.000651      0.001755      0.000470
      2.30421     -0.59369    -13.31652        -0.001456     -0.000264     -0.000756
      2.30823     -4.69900    -13.39259        -0.000214     -0.000059     -0.000305
      0.32370     -2.30700     -5.16846        -0.000311      0.000755      0.000137
      2.28452     -2.48624     -8.67291        -0.000088     -0.000005     -0.000515
      0.33660     -5.42077     -2.73640         0.000084      0.000270      0.000003
      2.30545     -2.32253     -1.69583         0.000021      0.000138     -0.000906
      2.29249     -1.63597     -6.38712        -0.000158      0.000011     -0.000315
      0.31623     -1.48427     -9.77795         0.000065      0.000282      0.000010
      0.33460     -1.47228     -2.84893         0.000005      0.000131      0.000036
      2.28715     -4.78572     -9.48459        -0.000083     -0.000046     -0.000195
      0.31605      0.45127     -8.09111         0.001184     -0.000299      0.001725
 -----------------------------------------------------------------------------------
    total drift:                                0.024133     -0.005143      0.002903
```

Strain 1 reversed is ε₁ = −1%.

```
point 1
DAV:  12    -0.162114068931E+03    0.54266E-06   -0.14020E-06  3768   0.211E-02
   1 F= -.16211407E+03 E0= -.16211407E+03  d E =-.344351E-17
  in kB      12.32310     2.95762     3.89296     0.01008    -0.88138     0.02511
  largest force 98.7 meV/Å
point 2
DAV:  15    -0.162117518913E+03    0.55135E-06   -0.38140E-07  2716   0.889E-03
   1 F= -.16211752E+03 E0= -.16211752E+03  d E =-.109956E-30
  in kB       8.40594     2.19989     1.95833    -0.03452    -0.29699     0.05903
  largest force 9.7 meV/Å
point 3
DAV:  10    -0.162117583213E+03   -0.65241E-06   -0.18784E-06  3772   0.405E-02
   1 F= -.16211758E+03 E0= -.16211758E+03  d E =-.240828E-28
  in kB       8.07029     1.98419     1.78993    -0.06652    -0.33305     0.00201
  largest force 6.0 meV/Å
point 4
DAV:   7    -0.162117613974E+03   -0.26900E-06   -0.26628E-06  4428   0.182E-02
   1 F= -.16211761E+03 E0= -.16211761E+03  d E =-.316909E-27
  in kB       8.64899     2.53197     2.33869    -0.05741    -0.33671     0.05735
  largest force 3.1 meV/Å
point 5
DAV:  14    -0.162117608176E+03   -0.14932E-07   -0.96721E-08  2560   0.771E-03
   1 F= -.16211761E+03 E0= -.16211761E+03  d E =-.558828E-26
  in kB       8.46342     2.32594     2.12014    -0.07749    -0.32581     0.04604
  largest force 4.2 meV/Å
point 6
DAV:  14    -0.162117609008E+03   -0.71821E-07   -0.22473E-07  2528   0.879E-03
   1 F= -.16211761E+03 E0= -.16211761E+03  d E =-.166433E-25
  in kB       8.50957     2.36667     2.14714    -0.05680    -0.32879     0.02970
  largest force 5.2 meV/Å
point 7
DAV:  14    -0.162117613373E+03   -0.64574E-09   -0.13187E-07  2528   0.684E-03
   1 F= -.16211761E+03 E0= -.16211761E+03  d E =-.505456E-25
  in kB       8.47904     2.35643     2.16533    -0.06943    -0.33660     0.02897
  largest force 5.0 meV/Å
point 8
DAV:  14    -0.162117612455E+03    0.18927E-07   -0.11100E-07  2544   0.758E-03
   1 F= -.16211761E+03 E0= -.16211761E+03  d E =-.782596E-25
  in kB       8.44629     2.31575     2.14298    -0.06124    -0.32737     0.04932
  largest force 4.0 meV/Å
point 9
DAV:  14    -0.162117605818E+03    0.97643E-08   -0.12134E-07  2508   0.649E-03
   1 F= -.16211761E+03 E0= -.16211761E+03  d E =-.144574E-24
  in kB       8.46553     2.32877     2.13329    -0.07012    -0.33093     0.01364
  largest force 3.8 meV/Å
point 10
DAV:  14    -0.162117605812E+03    0.15098E-09   -0.12575E-08  2412   0.247E-03
   1 F= -.16211761E+03 E0= -.16211761E+03  d E =-.172327E-24
  in kB       8.44351     2.30663     2.11009    -0.06939    -0.33107     0.01283
  largest force 2.3 meV/Å
```

The last point's cell, positions and forces are:

```
  volume of cell :      339.96
      direct lattice vectors                 reciprocal lattice vectors
     3.860773200  0.000190900  0.000101200     0.259015472  0.000009259  0.000060020
     0.000226800 -6.388216300  0.006711800     0.000008012 -0.156549077 -0.010335007
     0.003161800  0.910056000-13.785031500     0.000001905 -0.000076222 -0.072547485

 POSITION                                       TOTAL-FORCE (eV/Angst)
 -----------------------------------------------------------------------------------
      2.24974     -4.67114     -1.69480         0.000005      0.000046      0.000067
      0.32324     -3.94615    -12.36080        -0.001123     -0.000851      0.000424
      0.32062     -4.66485     -4.90132         0.002170      0.000732     -0.000061
      2.25752     -0.60160    -13.29919        -0.002255     -0.000133      0.000116
      2.25298     -4.71062    -13.38248        -0.000369      0.000289     -0.001708
      0.32004     -2.33453     -5.16212         0.000650      0.000145      0.000533
      2.25109     -2.47282     -8.68171         0.000586     -0.000650      0.001149
      0.31910     -5.43897     -2.74714        -0.000128     -0.000358     -0.000581
      2.24918     -2.33648     -1.67350        -0.000207     -0.000078     -0.000044
      2.25080     -1.63669     -6.39873         0.000266      0.000066     -0.000678
      0.32147     -1.44908     -9.80546         0.000316     -0.000008      0.000305
      0.31931     -1.48211     -2.85780        -0.000128      0.000176      0.000002
      2.25398     -4.75854     -9.50537         0.000230      0.000112     -0.000398
      0.32386      0.46684     -8.09646        -0.000012      0.000513      0.000875
 -----------------------------------------------------------------------------------
    total drift:                               -0.019699      0.011875     -0.012669
```

Strain 2 is ε₂ = 1%.

```
point 1
DAV:  11    -0.162114408813E+03    0.33745E-06   -0.16046E-06  4044   0.520E-02
   1 F= -.16211441E+03 E0= -.16211441E+03  d E =-.168415E-20
  in kB      -2.67692   -11.46548    -3.06636     0.00647    -0.53894     0.02803
  largest force 131.6 meV/Å
point 2
DAV:  11    -0.162119611228E+03   -0.10328E-06   -0.53572E-07  3364   0.117E-02
   1 F= -.16211961E+03 E0= -.16211961E+03  d E =-.262500E-28
  in kB      -1.85941    -6.70427    -1.07827    -0.00793    -0.19133    -0.00875
  largest force 7.2 meV/Å
point 3
DAV:  10    -0.162119640086E+03   -0.57364E-07   -0.64544E-07  2860   0.250E-02
   1 F= -.16211964E+03 E0= -.16211964E+03  d E =-.141426E-26
  in kB      -2.10257    -6.98786    -1.37826     0.01693    -0.21496     0.02051
  largest force 3.3 meV/Å
point 4
DAV:   7    -0.162119626813E+03    0.13662E-07   -0.37141E-06  4812   0.143E-02
   1 F= -.16211963E+03 E0= -.16211963E+03  d E =-.644247E-26
  in kB      -1.99200    -6.94114    -1.33760     0.02712    -0.18941     0.04175
  largest force 2.8 meV/Å
point 5
DAV:  14    -0.162119626427E+03   -0.18790E-08   -0.34483E-08  2576   0.445E-03
   1 F= -.16211963E+03 E0= -.16211963E+03  d E =-.442492E-25
  in kB      -1.98247    -6.93045    -1.32804     0.02567    -0.19064     0.04165
  largest force 4.2 meV/Å
```

The last point's cell, positions and forces are:

```
  volume of cell :      346.83
      direct lattice vectors                 reciprocal lattice vectors
     3.899770900  0.000192800  0.000101200     0.256425318  0.000009168  0.000060020
     0.000229100 -6.452098500  0.006711800     0.000007931 -0.154999085 -0.010335008
     0.003193700  0.919156600-13.785031500     0.000001886 -0.000075468 -0.072547485

 POSITION                                       TOTAL-FORCE (eV/Angst)
 -----------------------------------------------------------------------------------
      2.27377     -4.69566     -1.71029         0.000026      0.000284     -0.000495
      0.32556     -4.01128    -12.37744         0.001286     -0.003776      0.001441
      0.32703     -4.67863     -4.89759        -0.003190     -0.000966      0.001408
      2.27519     -0.57969    -13.32252         0.001196      0.001560     -0.000779
      2.27557     -4.74757    -13.40078         0.000128      0.001993     -0.000248
      0.32581     -2.33927     -5.15601         0.000148     -0.000306      0.000684
      2.27385     -2.52653     -8.67374        -0.000156      0.000507      0.000660
      0.32403     -5.47575     -2.74690         0.000167      0.000457      0.000773
      2.27364     -2.34743     -1.69178         0.000009      0.000859     -0.001676
      2.27537     -1.66691     -6.39189        -0.000265     -0.001136      0.000140
      0.32401     -1.49767     -9.78299        -0.000184     -0.000499     -0.000121
      0.32368     -1.47144     -2.85262         0.000114     -0.000419      0.000410
      2.27384     -4.83491     -9.47605         0.000179      0.000812      0.000781
      0.32355      0.43563     -8.08629         0.000541      0.000631     -0.002979
 -----------------------------------------------------------------------------------
    total drift:                                0.007031     -0.004284      0.007096
```

Strain 2 reversed is ε₂ = −1%.

```
point 1
DAV:  15    -0.162113811613E+03    0.91273E-07   -0.14773E-07  3232   0.101E-02
   1 F= -.16211381E+03 E0= -.16211381E+03  d E =-.345273E-21
  in kB       2.86819    12.52714     3.18094     0.01508     0.55360     0.02453
  largest force 150.7 meV/Å
point 2
DAV:  11    -0.162118479746E+03   -0.23321E-06   -0.42813E-07  3364   0.224E-02
   1 F= -.16211848E+03 E0= -.16211848E+03  d E =-.311216E-13
  in kB       1.95498     7.25975     1.08423     0.01896     0.25683     0.01081
  largest force 12.1 meV/Å
point 3
DAV:   8    -0.162118562996E+03   -0.77071E-08   -0.38526E-07  3160   0.125E-02
   1 F= -.16211856E+03 E0= -.16211856E+03  d E =-.302317E-12
  in kB       2.35246     7.31590     1.46245     0.01049     0.30222    -0.00983
  largest force 8.2 meV/Å
point 4
DAV:  10    -0.162118467394E+03    0.13540E-06   -0.48134E-06  4992   0.281E-02
   1 F= -.16211847E+03 E0= -.16211847E+03  d E =-.159542E-11
  in kB       2.21479     6.96791     1.40509     0.07548     0.40399     0.00610
  largest force 12.0 meV/Å
point 5
DAV:  14    -0.162118583669E+03    0.11831E-06   -0.25458E-07  2588   0.123E-02
   1 F= -.16211858E+03 E0= -.16211858E+03  d E =-.723583E-11
  in kB       2.34678     7.35120     1.53829     0.03171     0.31519     0.01353
  largest force 9.3 meV/Å
point 6
DAV:  14    -0.162118586974E+03   -0.99135E-08   -0.79614E-08  2564   0.588E-03
   1 F= -.16211859E+03 E0= -.16211859E+03  d E =-.610691E-31
  in kB       2.35767     7.42080     1.57118     0.01572     0.30146    -0.00181
  largest force 4.0 meV/Å
point 7
DAV:  14    -0.162118580887E+03    0.35589E-07   -0.93657E-08  2508   0.703E-03
   1 F= -.16211858E+03 E0= -.16211858E+03  d E =-.752311E-30
  in kB       2.31927     7.38625     1.47405     0.01971     0.32386     0.00135
  largest force 4.3 meV/Å
point 8
DAV:  14    -0.162118579029E+03   -0.67757E-08   -0.10320E-07  2536   0.644E-03
   1 F= -.16211858E+03 E0= -.16211858E+03  d E =-.181954E-29
  in kB       2.33987     7.38895     1.50478     0.01262     0.33310    -0.01390
  largest force 4.0 meV/Å
point 9
DAV:  14    -0.162118589907E+03   -0.32473E-07   -0.13475E-07  2496   0.772E-03
   1 F= -.16211859E+03 E0= -.16211859E+03  d E =-.495933E-29
  in kB       2.35252     7.42898     1.56664     0.01276     0.29882     0.00920
  largest force 5.4 meV/Å
point 10
DAV:  14    -0.162118589926E+03   -0.65120E-09   -0.12054E-08  2376   0.244E-03
   1 F= -.16211859E+03 E0= -.16211859E+03  d E =-.820714E-29
  in kB       2.35061     7.42757     1.56490     0.01308     0.29910     0.00977
  largest force 2.8 meV/Å
```

The last point's cell, positions and forces are:

```
  volume of cell :      339.96
      direct lattice vectors                 reciprocal lattice vectors
     3.899770900  0.000189000  0.000101200     0.256425318  0.000009353  0.000060020
     0.000229100 -6.324334100  0.006711800     0.000007932 -0.158130382 -0.010335007
     0.003193700  0.900955400-13.785031500     0.000001886 -0.000076992 -0.072547485

 POSITION                                       TOTAL-FORCE (eV/Angst)
 -----------------------------------------------------------------------------------
      2.27739     -4.63945     -1.69675        -0.000265     -0.000105      0.000149
      0.32856     -3.91771    -12.37052        -0.000172      0.000326     -0.000182
      0.32278     -4.62206     -4.89978        -0.000420      0.000863     -0.000625
      2.27533     -0.62121    -13.29382         0.001686     -0.001176      0.001868
      2.27908     -4.66880    -13.37642        -0.000371     -0.000770     -0.000153
      0.32420     -2.29353     -5.17197        -0.000105      0.001715      0.000360
      2.27151     -2.43519     -8.68015        -0.000541     -0.000135     -0.000336
      0.32854     -5.37664     -2.73918         0.000151     -0.000562     -0.000207
      2.27485     -2.31197     -1.67970        -0.000317      0.000110     -0.000061
      2.27368     -1.60322     -6.39436        -0.000151      0.000232     -0.000243
      0.32172     -1.43762     -9.79880        -0.000493      0.000158     -0.000183
      0.32498     -1.47844     -2.85266        -0.000138     -0.000089      0.000085
      2.27154     -4.71177     -9.51309        -0.000354      0.000216     -0.000506
      0.32071      0.48124     -8.09969         0.001490     -0.000784      0.000035
 -----------------------------------------------------------------------------------
    total drift:                                0.012101     -0.004133     -0.019681
```

Strain 3 is ε₃ = 1%.

```
point 1
DAV:  14    -0.162115143630E+03    0.62446E-06   -0.32756E-07  3284   0.152E-02
   1 F= -.16211514E+03 E0= -.16211514E+03  d E =-.114358E-29
  in kB      -3.29628    -2.78206   -10.55861     0.00689    -0.31715     0.02990
  largest force 154.8 meV/Å
point 2
DAV:  12    -0.162123848934E+03   -0.69504E-06   -0.29249E-06  4832   0.157E-02
   1 F= -.16212385E+03 E0= -.16212385E+03  d E =-.705977E-12
  in kB      -1.45435    -0.90243    -2.38284    -0.00379    -0.04328     0.01101
  largest force 13.3 meV/Å
point 3
DAV:   7    -0.162123932874E+03    0.23319E-06   -0.60487E-06  5768   0.309E-02
   1 F= -.16212393E+03 E0= -.16212393E+03  d E =-.617268E-12
  in kB      -1.55739    -0.90916    -2.60973     0.00967    -0.03358     0.00119
  largest force 4.4 meV/Å
point 4
DAV:   7    -0.162123917792E+03   -0.78100E-07   -0.44143E-06  5040   0.236E-02
   1 F= -.16212392E+03 E0= -.16212392E+03  d E =-.181110E-11
  in kB      -1.65359    -0.94063    -2.78355     0.02898    -0.05685     0.00289
  largest force 2.6 meV/Å
point 5
DAV:  14    -0.162123880614E+03    0.11728E-06   -0.11598E-07  2588   0.919E-03
   1 F= -.16212388E+03 E0= -.16212388E+03  d E =-.115095E-10
  in kB      -1.64970    -0.94876    -2.87817     0.06381    -0.09468     0.00249
  largest force 7.5 meV/Å
point 6
DAV:  14    -0.162123913515E+03   -0.15711E-07   -0.12672E-07  2572   0.668E-03
   1 F= -.16212391E+03 E0= -.16212391E+03  d E =-.772057E-31
  in kB      -1.62612    -0.95152    -2.77226     0.03334    -0.06003     0.00217
  largest force 1.9 meV/Å
point 7
DAV:  14    -0.162123895641E+03   -0.17673E-07   -0.13950E-07  2572   0.795E-03
   1 F= -.16212390E+03 E0= -.16212390E+03  d E =-.293581E-30
  in kB      -1.61364    -0.97871    -2.75090     0.03917    -0.09514    -0.00595
  largest force 6.3 meV/Å
point 8
DAV:  14    -0.162123916189E+03   -0.68176E-08   -0.11718E-07  2496   0.709E-03
   1 F= -.16212392E+03 E0= -.16212392E+03  d E =-.451679E-30
  in kB      -1.60322    -0.93263    -2.73696     0.03561    -0.06780    -0.00342
  largest force 2.6 meV/Å
point 9
DAV:  14    -0.162123916073E+03   -0.13169E-08   -0.12285E-08  2368   0.245E-03
   1 F= -.16212392E+03 E0= -.16212392E+03  d E =-.674872E-30
  in kB      -1.62991    -0.95758    -2.76303     0.03526    -0.06799    -0.00365
  largest force 1.3 meV/Å
```

The last point's cell, positions and forces are:

```
  volume of cell :      346.83
      direct lattice vectors                 reciprocal lattice vectors
     3.899770900  0.000190900  0.000102200     0.256425318  0.000009259  0.000059425
     0.000229100 -6.388216300  0.006778900     0.000007931 -0.156549077 -0.010232681
     0.003193700  0.910056000-13.922881800     0.000001886 -0.000076222 -0.071829193

 POSITION                                       TOTAL-FORCE (eV/Angst)
 -----------------------------------------------------------------------------------
      2.27484     -4.66512     -1.73078        -0.000039     -0.000103     -0.000008
      0.32670     -3.97809    -12.51559        -0.000023      0.000225     -0.000395
      0.32597     -4.65178     -4.93413         0.000331      0.000511      0.000177
      2.27633     -0.59642    -13.48351        -0.000412     -0.000222     -0.000383
      2.27676     -4.70044    -13.55083         0.000137      0.000147     -0.000427
      0.32605     -2.31747     -5.21021        -0.000283     -0.000669      0.000236
      2.27276     -2.48196     -8.73015        -0.000240     -0.000121      0.000318
      0.32535     -5.42559     -2.77541         0.000083     -0.000061     -0.000377
      2.27417     -2.32576     -1.72325        -0.000050      0.000076      0.000518
      2.27531     -1.63921     -6.44530         0.000042     -0.000287     -0.000148
      0.32279     -1.47198     -9.85026        -0.000046      0.000043     -0.000087
      0.32423     -1.47447     -2.89584         0.000072     -0.000069     -0.000162
      2.27215     -4.77021     -9.56585        -0.000004     -0.000085     -0.000306
      0.32146      0.46175     -8.16146         0.000433      0.000614      0.001046
 -----------------------------------------------------------------------------------
    total drift:                                0.012003      0.001082     -0.007671
```

Strain 3 reversed is ε₃ = −1%.

```
point 1
DAV:  12    -0.162114792654E+03    0.15258E-06   -0.46251E-07  3348   0.138E-02
   1 F= -.16211479E+03 E0= -.16211479E+03  d E =-.343655E-18
  in kB       3.83398     3.23431    11.54259     0.00977     0.32836     0.02252
  largest force 161.1 meV/Å
point 2
DAV:  15    -0.162122472024E+03   -0.37697E-06   -0.10085E-06  3328   0.174E-02
   1 F= -.16212247E+03 E0= -.16212247E+03  d E =-.270343E-30
  in kB       2.12365     1.45581     3.75406     0.00455     0.25209    -0.00696
  largest force 16.0 meV/Å
point 3
DAV:  10    -0.162122540730E+03    0.14243E-08   -0.12271E-06  3188   0.202E-02
   1 F= -.16212254E+03 E0= -.16212254E+03  d E =-.204816E-29
  in kB       1.97834     1.26641     3.25801     0.01528     0.14383     0.04061
  largest force 2.9 meV/Å
point 4
DAV:   7    -0.162122538000E+03   -0.35344E-06   -0.33528E-06  4536   0.256E-02
   1 F= -.16212254E+03 E0= -.16212254E+03  d E =-.145389E-28
  in kB       2.08167     1.36361     3.32842     0.02054     0.12281     0.06070
  largest force 3.1 meV/Å
point 5
DAV:  14    -0.162122533524E+03    0.39108E-09   -0.90251E-08  2588   0.689E-03
   1 F= -.16212253E+03 E0= -.16212253E+03  d E =-.264238E-27
  in kB       2.08812     1.36691     3.30916     0.00088     0.11327     0.05717
  largest force 5.9 meV/Å
point 6
DAV:  14    -0.162122541822E+03   -0.71286E-08   -0.67282E-08  2540   0.612E-03
   1 F= -.16212254E+03 E0= -.16212254E+03  d E =-.300004E-26
  in kB       2.07945     1.35825     3.32302     0.01257     0.13512     0.04492
  largest force 2.1 meV/Å
point 7
DAV:  14    -0.162122545893E+03   -0.12851E-07   -0.95057E-08  2552   0.602E-03
   1 F= -.16212255E+03 E0= -.16212255E+03  d E =-.101053E-25
  in kB       2.07609     1.34483     3.32519     0.01407     0.13375     0.03836
  largest force 3.0 meV/Å
point 8
DAV:  14    -0.162122541751E+03   -0.14736E-07   -0.98644E-08  2480   0.631E-03
   1 F= -.16212254E+03 E0= -.16212254E+03  d E =-.163716E-25
  in kB       2.07921     1.34798     3.31266     0.01217     0.13568     0.05691
  largest force 5.1 meV/Å
point 9
DAV:  14    -0.162122544831E+03    0.11514E-07   -0.11126E-07  2408   0.662E-03
   1 F= -.16212254E+03 E0= -.16212254E+03  d E =-.201297E-25
  in kB       2.08000     1.34785     3.31824    -0.00166     0.14088     0.02952
  largest force 6.4 meV/Å
point 10
DAV:  14    -0.162122545917E+03   -0.58790E-08   -0.58713E-08  2428   0.577E-03
   1 F= -.16212255E+03 E0= -.16212255E+03  d E =-.346082E-25
  in kB       2.08888     1.36668     3.33761     0.01954     0.12791     0.04104
  largest force 4.4 meV/Å
point 11
DAV:  14    -0.162122545932E+03   -0.44820E-08   -0.93051E-09  2352   0.256E-03
   1 F= -.16212255E+03 E0= -.16212255E+03  d E =-.373962E-25
  in kB       2.08768     1.36623     3.33584     0.01944     0.12822     0.04103
  largest force 3.8 meV/Å
```

The last point's cell, positions and forces are:

```
  volume of cell :      339.96
      direct lattice vectors                 reciprocal lattice vectors
     3.899770900  0.000190900  0.000100200     0.256425318  0.000009259  0.000060626
     0.000229100 -6.388216300  0.006644700     0.000007932 -0.156549077 -0.010439401
     0.003193700  0.910056000-13.647181200     0.000001887 -0.000076222 -0.073280287

 POSITION                                       TOTAL-FORCE (eV/Angst)
 -----------------------------------------------------------------------------------
      2.27360     -4.66843     -1.67948        -0.000243      0.000035      0.000086
      0.32480     -3.94566    -12.23726         0.000659     -0.001519      0.000585
      0.32497     -4.65148     -4.86265        -0.000779      0.000185      0.000309
      2.27459     -0.60049    -13.13334         0.000263     -0.000166      0.000517
      2.27457     -4.71153    -13.22981        -0.000080     -0.000023      0.000323
      0.32643     -2.31840     -5.11668        -0.000110      0.000077      0.000367
      2.27552     -2.47964     -8.62456        -0.000114     -0.000010      0.000177
      0.32411     -5.43047     -2.70955        -0.000054      0.000015      0.000142
      2.27267     -2.33276     -1.64645        -0.000207     -0.000118      0.000237
      2.27589     -1.63365     -6.34007        -0.000057      0.000345      0.000540
      0.32537     -1.46322     -9.73054         0.000020     -0.000067      0.000295
      0.32299     -1.47676     -2.80873        -0.000289      0.000131      0.000234
      2.27476     -4.77742     -9.42045         0.000304      0.000505     -0.000132
      0.32459      0.45315     -8.02165         0.000686      0.000610     -0.003678
 -----------------------------------------------------------------------------------
    total drift:                                0.007813      0.009998     -0.002345
```

Strain 4 is ε₄ = 1.5%.

```
point 1
DAV:  13    -0.162118989272E+03    0.15730E-06   -0.41774E-07  3268   0.179E-02
   1 F= -.16211899E+03 E0= -.16211899E+03  d E =-.306280E-15
  in kB       1.41691    -0.58862    -0.24914     0.01088    -4.82892     0.02346
  largest force 151.1 meV/Å
point 2
DAV:  16    -0.162124978948E+03   -0.18794E-06   -0.36143E-07  2824   0.881E-03
   1 F= -.16212498E+03 E0= -.16212498E+03  d E =-.131476E-11
  in kB      -1.37338    -2.21965    -1.98007     0.02292    -1.37974     0.02877
  largest force 18.5 meV/Å
point 3
DAV:   7    -0.162124886747E+03    0.46905E-06   -0.66772E-06  6104   0.526E-02
   1 F= -.16212489E+03 E0= -.16212489E+03  d E =-.426657E-30
  in kB       0.79279     0.19505     0.04933    -0.00235    -1.16906    -0.00102
  largest force 8.8 meV/Å
point 4
DAV:  10    -0.162124990133E+03   -0.54415E-06   -0.22180E-06  3964   0.531E-02
   1 F= -.16212499E+03 E0= -.16212499E+03  d E =-.165337E-29
  in kB       0.36876    -0.28400    -0.18543     0.01436    -1.23696     0.02758
  largest force 6.3 meV/Å
point 5
DAV:  14    -0.162125058445E+03    0.33524E-07   -0.10734E-07  2584   0.896E-03
   1 F= -.16212506E+03 E0= -.16212506E+03  d E =-.221575E-27
  in kB       0.57420     0.08905     0.12123     0.00605    -1.08872     0.02627
  largest force 9.0 meV/Å
point 6
DAV:  14    -0.162125058009E+03    0.48478E-07   -0.97030E-08  2588   0.801E-03
   1 F= -.16212506E+03 E0= -.16212506E+03  d E =-.913241E-26
  in kB       0.56018    -0.02550     0.06461    -0.01040    -1.14476    -0.00304
  largest force 6.3 meV/Å
point 7
DAV:  14    -0.162125052434E+03   -0.11836E-07   -0.87383E-08  2564   0.523E-03
   1 F= -.16212505E+03 E0= -.16212505E+03  d E =-.418659E-25
  in kB       0.58707    -0.07662     0.05576     0.01952    -1.17860     0.01099
  largest force 5.0 meV/Å
point 8
DAV:  14    -0.162125077337E+03   -0.21764E-07   -0.84154E-08  2492   0.929E-03
   1 F= -.16212508E+03 E0= -.16212508E+03  d E =-.110754E-24
  in kB       0.54901    -0.04128     0.08403     0.00965    -1.13919     0.01311
  largest force 4.2 meV/Å
point 9
DAV:  14    -0.162125090856E+03    0.69811E-07   -0.15350E-07  2544   0.102E-02
   1 F= -.16212509E+03 E0= -.16212509E+03  d E =-.157462E-24
  in kB       0.60043     0.04976     0.19329     0.00797    -1.05264    -0.01610
  largest force 5.9 meV/Å
point 10
DAV:  14    -0.162125090602E+03   -0.11423E-08   -0.10488E-08  2436   0.246E-03
   1 F= -.16212509E+03 E0= -.16212509E+03  d E =-.181680E-24
  in kB       0.54332    -0.00628     0.13591     0.00773    -1.05348    -0.01598
  largest force 5.9 meV/Å
```

The last point's cell, positions and forces are:

```
  volume of cell :      343.38
      direct lattice vectors                 reciprocal lattice vectors
     3.899770900  0.000191700  0.000102600     0.256425318  0.000008810  0.000059954
     0.000229100 -6.388166000 -0.041199800     0.000007933 -0.156480365 -0.009161405
     0.003193700  0.806668300-13.778206100     0.000001886  0.000467910 -0.072550994

 POSITION                                       TOTAL-FORCE (eV/Angst)
 -----------------------------------------------------------------------------------
      2.27631     -4.70443     -1.74298         0.000375     -0.000155      0.002307
      0.32737     -4.10314    -12.40954        -0.001410     -0.000273     -0.000297
      0.32113     -4.67972     -4.93798         0.001361     -0.002503      0.000830
      2.27752     -0.74522    -13.31431        -0.001032     -0.000971     -0.002794
      2.27723     -4.85116    -13.42172         0.000282      0.002489     -0.000984
      0.32359     -2.34517     -5.17722         0.000972     -0.000007     -0.003143
      2.27192     -2.50518     -8.69412         0.000638      0.001489     -0.001164
      0.32736     -5.46129     -2.78441        -0.001000      0.000401     -0.000561
      2.27633     -2.36665     -1.70223        -0.000974     -0.000801      0.002371
      2.27329     -1.66543     -6.40713        -0.000579      0.003028      0.005081
      0.32212     -1.48751     -9.80289         0.000571      0.000175     -0.001965
      0.32598     -1.50826     -2.86503         0.000699     -0.000793      0.000727
      2.27253     -4.79237     -9.52187         0.000174     -0.003303      0.000026
      0.32220      0.42452     -8.08574        -0.000078      0.001224     -0.000434
 -----------------------------------------------------------------------------------
    total drift:                                0.009824      0.002055     -0.012797
```

Strain 4 reversed is ε₄ = −1.5%.

```
point 1
DAV:  11    -0.162119158621E+03    0.42611E-06   -0.31179E-06  4588   0.662E-02
   1 F= -.16211916E+03 E0= -.16211916E+03  d E =-.402692E-15
  in kB      -1.21774     0.83439     0.49947     0.00504     4.84899     0.02754
  largest force 166.0 meV/Å
point 2
DAV:  11    -0.162124327328E+03    0.40865E-06   -0.59986E-06  6232   0.255E-02
   1 F= -.16212433E+03 E0= -.16212433E+03  d E =-.424540E-16
  in kB      -0.22260     0.51576     0.71802     0.01230     1.49460     0.00339
  largest force 10.9 meV/Å
point 3
DAV:  10    -0.162124314360E+03   -0.14265E-06   -0.75872E-07  2772   0.327E-02
   1 F= -.16212431E+03 E0= -.16212431E+03  d E =-.134522E-12
  in kB      -0.46390     0.11281     0.07129     0.01096     1.32780    -0.01821
  largest force 6.8 meV/Å
point 4
DAV:   8    -0.162124362132E+03   -0.86129E-08   -0.32223E-07  2964   0.104E-02
   1 F= -.16212436E+03 E0= -.16212436E+03  d E =-.904827E-12
  in kB      -0.24251     0.28581     0.25294     0.02247     1.41797    -0.01121
  largest force 5.0 meV/Å
point 5
DAV:  15    -0.162118390249E+03   -0.35032E-06   -0.26643E-06  4500   0.113E-02
   1 F= -.16211839E+03 E0= -.16211839E+03  d E =-.100094E-30
  in kB       0.03746    -0.01874     0.11967     0.21081     3.02578     0.09719
  largest force 56.9 meV/Å
point 6
DAV:  14    -0.162124358019E+03   -0.22324E-06   -0.88699E-07  3308   0.250E-02
   1 F= -.16212436E+03 E0= -.16212436E+03  d E =-.614107E-30
  in kB      -0.23149     0.30804     0.37514     0.04055     1.58779    -0.00343
  largest force 5.5 meV/Å
point 7
DAV:  14    -0.162124367617E+03   -0.25901E-07   -0.10181E-07  2600   0.685E-03
   1 F= -.16212437E+03 E0= -.16212437E+03  d E =-.112225E-28
  in kB      -0.25208     0.33165     0.35762     0.02448     1.55125    -0.02508
  largest force 2.5 meV/Å
point 8
DAV:  14    -0.162124367778E+03   -0.88603E-08   -0.99055E-08  2548   0.595E-03
   1 F= -.16212437E+03 E0= -.16212437E+03  d E =-.568839E-28
  in kB      -0.26701     0.31625     0.31188     0.03630     1.53316    -0.00692
  largest force 4.2 meV/Å
point 9
DAV:  14    -0.162124369048E+03   -0.50404E-08   -0.62820E-08  2504   0.551E-03
   1 F= -.16212437E+03 E0= -.16212437E+03  d E =-.108204E-27
  in kB      -0.25308     0.31883     0.33127     0.02956     1.54851    -0.02010
  largest force 2.2 meV/Å
point 10
DAV:  14    -0.162124369120E+03   -0.42892E-08   -0.10933E-08  2388   0.250E-03
   1 F= -.16212437E+03 E0= -.16212437E+03  d E =-.139602E-27
  in kB      -0.25857     0.31453     0.32706     0.02927     1.54901    -0.01999
  largest force 2.3 meV/Å
```

The last point's cell, positions and forces are:

```
  volume of cell :      343.38
      direct lattice vectors                 reciprocal lattice vectors
     3.899770900  0.000190100  0.000099800     0.256425318  0.000009710  0.000060092
     0.000229100 -6.388266600  0.054623400     0.000007930 -0.156635401 -0.011509772
     0.003193700  1.013443700-13.791856900     0.000001887 -0.000620363 -0.072552137

 POSITION                                       TOTAL-FORCE (eV/Angst)
 -----------------------------------------------------------------------------------
      2.27581     -4.63730     -1.66599         0.000076      0.000078     -0.000082
      0.32858     -3.83778    -12.33915         0.000062      0.001816     -0.000262
      0.32352     -4.62023     -4.85912         0.000897     -0.000122     -0.000051
      2.27722     -0.46436    -13.30246        -0.000691      0.001116     -0.000029
      2.27923     -4.57332    -13.35761         0.000086      0.000121      0.000194
      0.32464     -2.28664     -5.15141        -0.000126     -0.000124      0.000141
      2.27129     -2.44409     -8.65883         0.000083     -0.000916      0.000322
      0.32647     -5.39886     -2.70384        -0.000083     -0.000058     -0.000054
      2.27510     -2.30014     -1.67050         0.000072      0.000159      0.000106
      2.27398     -1.59932     -6.37700         0.000073      0.000073     -0.000221
      0.32152     -1.43541     -9.77776         0.000030     -0.000119      0.000084
      0.32503     -1.44690     -2.83953         0.000086      0.000015     -0.000241
      2.27156     -4.74170     -9.46483         0.000017      0.000207      0.000006
      0.32093      0.50355     -8.09859        -0.000581     -0.002246      0.000087
 -----------------------------------------------------------------------------------
    total drift:                                0.013328      0.000429     -0.003614
```

Strain 5 is ε₅ = 1.5%.

```
point 1
DAV:  11    -0.162117657509E+03   -0.64185E-06   -0.12117E-06  3524   0.416E-02
   1 F= -.16211766E+03 E0= -.16211766E+03  d E =-.648115E-15
  in kB       0.30086     0.12405     0.19270     1.19373    -0.07694    -5.73699
  largest force 118.5 meV/Å
point 2
DAV:  13    -0.162123314409E+03    0.43905E-07   -0.64263E-07  3108   0.121E-02
   1 F= -.16212331E+03 E0= -.16212331E+03  d E =-.183004E-29
  in kB       0.36075     0.02371     0.28977     0.76565    -0.10105    -1.91680
  largest force 10.1 meV/Å
point 3
DAV:  12    -0.162123452299E+03    0.26269E-06   -0.76959E-07  3164   0.228E-02
   1 F= -.16212345E+03 E0= -.16212345E+03  d E =-.772361E-28
  in kB       1.22559     1.09488     1.12440     0.61892    -0.04412    -2.09179
  largest force 5.3 meV/Å
point 4
DAV:   7    -0.162123472838E+03    0.29512E-06   -0.60129E-07  3140   0.198E-02
   1 F= -.16212347E+03 E0= -.16212347E+03  d E =-.511624E-28
  in kB       0.25451     0.07811     0.18180     0.63326    -0.05616    -2.17253
  largest force 4.6 meV/Å
point 5
DAV:  14    -0.162123493410E+03   -0.67575E-08   -0.87200E-08  2564   0.541E-03
   1 F= -.16212349E+03 E0= -.16212349E+03  d E =-.169069E-27
  in kB       0.27116     0.07173     0.18285     0.65660    -0.06635    -2.16768
  largest force 5.5 meV/Å
point 6
DAV:  14    -0.162123496508E+03    0.16101E-06   -0.72096E-08  2560   0.932E-03
   1 F= -.16212350E+03 E0= -.16212350E+03  d E =-.392632E-27
  in kB       0.29620     0.11573     0.18742     0.65405    -0.06780    -2.13103
  largest force 3.7 meV/Å
point 7
DAV:  14    -0.162123501886E+03    0.67939E-08   -0.10733E-07  2568   0.768E-03
   1 F= -.16212350E+03 E0= -.16212350E+03  d E =-.496299E-27
  in kB       0.26933     0.08620     0.16851     0.67103    -0.04549    -2.09981
  largest force 2.6 meV/Å
point 8
DAV:  14    -0.162123499614E+03   -0.10034E-07   -0.10066E-07  2528   0.682E-03
   1 F= -.16212350E+03 E0= -.16212350E+03  d E =-.478483E-27
  in kB       0.25407     0.06722     0.16461     0.65746    -0.05641    -2.12442
  largest force 4.0 meV/Å
point 9
DAV:  14    -0.162123498814E+03   -0.14246E-07   -0.15458E-07  2488   0.890E-03
   1 F= -.16212350E+03 E0= -.16212350E+03  d E =-.598967E-27
  in kB       0.27531     0.08846     0.18211     0.66488    -0.07286    -2.12281
  largest force 6.2 meV/Å
point 10
DAV:  14    -0.162123503371E+03   -0.30339E-07   -0.83528E-08  2388   0.806E-03
   1 F= -.16212350E+03 E0= -.16212350E+03  d E =-.664265E-27
  in kB       0.27581     0.08636     0.17548     0.65877    -0.04276    -2.11533
  largest force 3.4 meV/Å
point 11
DAV:  14    -0.162123503387E+03   -0.11678E-08   -0.11325E-08  2324   0.236E-03
   1 F= -.16212350E+03 E0= -.16212350E+03  d E =-.681649E-27
  in kB       0.26409     0.07304     0.16329     0.65896    -0.04277    -2.11444
  largest force 2.0 meV/Å
```

The last point's cell, positions and forces are:

```
  volume of cell :      343.38
      direct lattice vectors                 reciprocal lattice vectors
     3.899771700  0.000190900  0.029349500     0.256439290  0.000009258 -0.001863275
     0.000279400 -6.388216300  0.006713500     0.000085449 -0.156549077 -0.010335648
    -0.100194000  0.910056000-13.785007500     0.000546024 -0.000076222 -0.072551580

 POSITION                                       TOTAL-FORCE (eV/Angst)
 -----------------------------------------------------------------------------------
      2.25376     -4.66677     -1.68733        -0.000088     -0.000149      0.000199
      0.20106     -3.96081    -12.37253         0.000310      0.000959      0.000764
      0.30985     -4.65197     -4.89646         0.000694      0.000115      0.000459
      2.14557     -0.59786    -13.29144         0.000410      0.000301     -0.000202
      2.15760     -4.70513    -13.37123        -0.000092      0.000050      0.000450
      0.27700     -2.31855     -5.16225        -0.000325     -0.000027     -0.000387
      2.22993     -2.48137     -8.66033        -0.000209     -0.000921      0.001069
      0.31176     -5.42778     -2.74026        -0.000212     -0.000078     -0.000204
      2.24429     -2.32882     -1.66852        -0.000007     -0.000141      0.000032
      2.23473     -1.63680     -6.37605         0.000018      0.000487     -0.000018
      0.28765     -1.46801     -9.78813        -0.000166     -0.000456     -0.000037
      0.30158     -1.47561     -2.85084        -0.000108     -0.000038     -0.000154
      2.22326     -4.77440     -9.47598         0.000047      0.000211      0.000021
      0.26258      0.45712     -8.08909        -0.000271     -0.000313     -0.001992
 -----------------------------------------------------------------------------------
    total drift:                               -0.001308      0.007010     -0.002239
```

Strain 5 reversed is ε₅ = −1.5%.

```
point 1
DAV:  12    -0.162117485914E+03    0.18714E-06   -0.44616E-07  3344   0.185E-02
   1 F= -.16211749E+03 E0= -.16211749E+03  d E =-.760264E-17
  in kB       0.25892     0.08060     0.14483    -1.17816    -0.07287     5.79174
  largest force 117.7 meV/Å
point 2
DAV:  13    -0.162123175137E+03    0.61615E-07   -0.42456E-07  2900   0.138E-02
   1 F= -.16212318E+03 E0= -.16212318E+03  d E =-.937856E-15
  in kB       0.43369     0.03856     0.29967    -0.73910    -0.08279     1.94926
  largest force 10.7 meV/Å
point 3
DAV:  16    -0.162123340228E+03    0.12279E-06   -0.48888E-07  2608   0.156E-02
   1 F= -.16212334E+03 E0= -.16212334E+03  d E =-.156187E-12
  in kB       0.34368     0.13589     0.18848    -0.63309    -0.07449     2.16987
  largest force 5.4 meV/Å
point 4
DAV:   8    -0.162123276008E+03   -0.52116E-06   -0.94328E-07  3636   0.110E-02
   1 F= -.16212328E+03 E0= -.16212328E+03  d E =-.858404E-12
  in kB       0.27543     0.08031     0.15537    -0.62695    -0.05888     2.31308
  largest force 5.0 meV/Å
point 5
DAV:  14    -0.162123331777E+03   -0.81345E-08   -0.10271E-07  2540   0.612E-03
   1 F= -.16212333E+03 E0= -.16212333E+03  d E =-.125257E-10
  in kB       0.35157     0.13116     0.19378    -0.65206    -0.06437     2.25924
  largest force 3.7 meV/Å
point 6
DAV:  14    -0.162123315907E+03    0.25078E-07   -0.93906E-08  2564   0.764E-03
   1 F= -.16212332E+03 E0= -.16212332E+03  d E =-.607239E-30
  in kB       0.29825     0.06290     0.16480    -0.70031    -0.04622     2.30752
  largest force 7.6 meV/Å
point 7
DAV:  14    -0.162123348713E+03    0.21217E-07   -0.82016E-08  2488   0.964E-03
   1 F= -.16212335E+03 E0= -.16212335E+03  d E =-.556744E-29
  in kB       0.32062     0.09096     0.17836    -0.66963    -0.05366     2.24033
  largest force 3.3 meV/Å
point 8
DAV:  14    -0.162123339528E+03   -0.15149E-07   -0.12775E-07  2576   0.590E-03
   1 F= -.16212334E+03 E0= -.16212334E+03  d E =-.700747E-28
  in kB       0.33675     0.10806     0.16313    -0.67361    -0.04701     2.22265
  largest force 6.4 meV/Å
point 9
DAV:  14    -0.162123353964E+03   -0.22766E-07   -0.12980E-07  2476   0.746E-03
   1 F= -.16212335E+03 E0= -.16212335E+03  d E =-.162723E-27
  in kB       0.32833     0.09320     0.18023    -0.68210    -0.04761     2.22674
  largest force 5.0 meV/Å
point 10
DAV:  14    -0.162123354066E+03   -0.60845E-08   -0.31667E-08  2360   0.333E-03
   1 F= -.16212335E+03 E0= -.16212335E+03  d E =-.251728E-27
  in kB       0.33080     0.09491     0.18173    -0.68166    -0.04711     2.22624
  largest force 4.6 meV/Å
```

The last point's cell, positions and forces are:

```
  volume of cell :      343.38
      direct lattice vectors                 reciprocal lattice vectors
     3.899770100  0.000190900 -0.029147100     0.256440195  0.000009261  0.001983320
     0.000178800 -6.388216300  0.006710100    -0.000069585 -0.156549077 -0.010335529
     0.106581400  0.910056000-13.785055500    -0.000542251 -0.000076222 -0.072551551

 POSITION                                       TOTAL-FORCE (eV/Angst)
 -----------------------------------------------------------------------------------
      2.29632     -4.66699     -1.72160         0.000418     -0.000111      0.000475
      0.45051     -3.96069    -12.37777         0.002002     -0.000520      0.001255
      0.33789     -4.65262     -4.90170        -0.000597      0.001426      0.001272
      2.40267     -0.59818    -13.32552         0.000565      0.000322      0.000161
      2.39414     -4.70557    -13.40560        -0.000677      0.000098      0.000322
      0.37164     -2.31938     -5.16721         0.000868      0.000619      0.000533
      2.31782     -2.48064     -8.69332         0.000798     -0.000076     -0.000961
      0.33982     -5.42812     -2.74537        -0.000145     -0.000009      0.000237
      2.30395     -2.32898     -1.70276         0.000589      0.000084      0.000006
      2.31368     -1.63599     -6.40933        -0.000653     -0.000450      0.000158
      0.36077     -1.46790     -9.79282        -0.000682      0.000114      0.000193
      0.34689     -1.47594     -2.85576        -0.000715     -0.000105      0.000409
      2.32623     -4.77338     -9.51011        -0.000691     -0.000477      0.000342
      0.38679      0.45763     -8.09450        -0.001079     -0.000914     -0.004401
 -----------------------------------------------------------------------------------
    total drift:                                0.004631      0.003880     -0.011829
```

Strain 6 is ε₆ = 1.5%.

```
point 1
DAV:  12    -0.162119550965E+03    0.16698E-06   -0.26906E-06  4628   0.192E-02
   1 F= -.16211955E+03 E0= -.16211955E+03  d E =-.504258E-30
  in kB       0.29662     0.25367     0.18652    -4.55140    -0.06023     1.21164
  largest force 74.1 meV/Å
point 2
DAV:  14    -0.162122223374E+03   -0.26928E-06   -0.30842E-06  4444   0.169E-02
   1 F= -.16212222E+03 E0= -.16212222E+03  d E =-.201153E-27
  in kB      -0.18564    -0.28603    -0.29673    -2.82577    -0.03436     0.72337
  largest force 7.6 meV/Å
point 3
DAV:  10    -0.162122199335E+03   -0.36762E-06   -0.49488E-06  4740   0.238E-02
   1 F= -.16212220E+03 E0= -.16212220E+03  d E =-.176132E-26
  in kB       0.21473     0.10482     0.10338    -2.87999    -0.02650     0.61591
  largest force 11.4 meV/Å
point 4
DAV:   8    -0.162122273028E+03   -0.63262E-06   -0.17455E-06  4508   0.193E-02
   1 F= -.16212227E+03 E0= -.16212227E+03  d E =-.264154E-26
  in kB       0.16219     0.10029     0.07319    -2.88647    -0.02940     0.68592
  largest force 6.4 meV/Å
point 5
DAV:  14    -0.162122111051E+03    0.28974E-06   -0.36154E-07  2636   0.105E-02
   1 F= -.16212211E+03 E0= -.16212211E+03  d E =-.938028E-26
  in kB       0.17161     0.12836     0.05608    -2.79684    -0.01165     0.75923
  largest force 4.6 meV/Å
point 6
DAV:  14    -0.162122258476E+03   -0.57160E-07   -0.13368E-07  2632   0.763E-03
   1 F= -.16212226E+03 E0= -.16212226E+03  d E =-.155028E-25
  in kB       0.21483     0.16738     0.12722    -2.84307    -0.02718     0.71489
  largest force 3.2 meV/Å
point 7
DAV:  14    -0.162122266353E+03   -0.43037E-08   -0.56891E-08  2536   0.468E-03
   1 F= -.16212227E+03 E0= -.16212227E+03  d E =-.255075E-25
  in kB       0.17675     0.12502     0.09337    -2.85549    -0.02489     0.69197
  largest force 1.4 meV/Å
point 8
DAV:  14    -0.162122266417E+03   -0.25739E-08   -0.15395E-08  2420   0.259E-03
   1 F= -.16212227E+03 E0= -.16212227E+03  d E =-.359822E-25
  in kB       0.18018     0.12830     0.09716    -2.85500    -0.02488     0.69205
  largest force 2.6 meV/Å
```

The last point's cell, positions and forces are:

```
  volume of cell :      343.38
      direct lattice vectors                 reciprocal lattice vectors
     3.899772300  0.029439200  0.000101200     0.256439675 -0.001914037  0.000060019
    -0.047682500 -6.388214600  0.006711800     0.001182117 -0.156557942 -0.010335008
     0.010019100  0.910080000-13.785031500     0.000002458 -0.000076241 -0.072547485

 POSITION                                       TOTAL-FORCE (eV/Angst)
 -----------------------------------------------------------------------------------
      2.23775     -4.64897     -1.70353         0.000475     -0.000074      0.000154
      0.28540     -3.95966    -12.37235         0.000198     -0.000020      0.000315
      0.32684     -4.64996     -4.89826        -0.001510     -0.000027      0.000232
      2.28536     -0.58012    -13.30897        -0.000788      0.000032      0.000070
      2.24287     -4.68705    -13.38768         0.000039      0.000083      0.000064
      0.32283     -2.31672     -5.16514         0.000337     -0.000010      0.000172
      2.25465     -2.46470     -8.67772         0.000455     -0.000113      0.000343
      0.29144     -5.42536     -2.74206        -0.000649      0.000000      0.000151
      2.26100     -2.31073     -1.68602        -0.000155      0.000062      0.000415
      2.26679     -1.62022     -6.39360         0.000300     -0.000077      0.000166
      0.30079     -1.46580     -9.79138         0.000382     -0.000051      0.000127
      0.30833     -1.47283     -2.85406         0.000366     -0.000026      0.000169
      2.20678     -4.75736     -9.49377         0.000176     -0.000106      0.000173
      0.30377      0.45920     -8.09235         0.000373      0.000326     -0.002551
 -----------------------------------------------------------------------------------
    total drift:                                0.005814      0.004471     -0.007629
```

Strain 6 reversed is ε₆ = −1.5%.

```
point 1
DAV:  12    -0.162119489758E+03    0.19713E-06   -0.22067E-06  4832   0.186E-02
   1 F= -.16211949E+03 E0= -.16211949E+03  d E =-.270145E-13
  in kB       0.46465     0.43531     0.35891     4.57638    -0.06628    -1.15918
  largest force 73.8 meV/Å
point 2
DAV:  12    -0.162122238249E+03    0.59502E-06   -0.94571E-07  3716   0.150E-02
   1 F= -.16212224E+03 E0= -.16212224E+03  d E =-.624136E-27
  in kB       0.07451     0.00892     0.01193     2.83285     0.00193    -0.69774
  largest force 9.1 meV/Å
point 3
DAV:   8    -0.162122297837E+03   -0.17188E-06   -0.72602E-07  3588   0.116E-02
   1 F= -.16212230E+03 E0= -.16212230E+03  d E =-.198527E-26
  in kB      -0.00733     0.05981     0.03987     2.81250    -0.00666    -0.62334
  largest force 3.6 meV/Å
point 4
DAV:   9    -0.162122202086E+03    0.65873E-06   -0.39161E-07  3456   0.155E-02
   1 F= -.16212220E+03 E0= -.16212220E+03  d E =-.729776E-26
  in kB       0.01903     0.14367     0.11963     2.90165     0.00418    -0.55885
  largest force 6.7 meV/Å
point 5
DAV:  14    -0.162122290094E+03   -0.13819E-07   -0.62104E-08  2596   0.562E-03
   1 F= -.16212229E+03 E0= -.16212229E+03  d E =-.152039E-25
  in kB       0.05765     0.12822     0.10773     2.87936     0.00075    -0.60622
  largest force 1.4 meV/Å
point 6
DAV:  14    -0.162122290132E+03   -0.11169E-08   -0.11875E-08  2524   0.260E-03
   1 F= -.16212229E+03 E0= -.16212229E+03  d E =-.300169E-25
  in kB       0.05746     0.12829     0.10724     2.87934     0.00073    -0.60642
  largest force 2.2 meV/Å
```

The last point's cell, positions and forces are:

```
  volume of cell :      343.38
      direct lattice vectors                 reciprocal lattice vectors
     3.899769500 -0.029057400  0.000101200     0.256439810  0.001932557  0.000060020
     0.048140700 -6.388218000  0.006711800    -0.001166253 -0.156557824 -0.010335007
    -0.003631700  0.910032000-13.785031500     0.000001315 -0.000076212 -0.072547485

 POSITION                                       TOTAL-FORCE (eV/Angst)
 -----------------------------------------------------------------------------------
      2.31229     -4.68394     -1.70331         0.000715     -0.000311     -0.000063
      0.37045     -3.96593    -12.37239        -0.000728     -0.000251     -0.000029
      0.33102     -4.65479     -4.89830        -0.001568      0.000359     -0.000106
      2.26803     -0.61575    -13.30891         0.000102     -0.000011     -0.000043
      2.31365     -4.72291    -13.38772         0.000742      0.000349      0.000332
      0.32259     -2.32148     -5.16520         0.000060     -0.000085     -0.000432
      2.29047     -2.49721     -8.67769        -0.000016      0.000448     -0.000218
      0.35921     -5.43024     -2.74230        -0.000207      0.000052      0.000572
      2.28688     -2.34601     -1.68616        -0.000366     -0.000023      0.000249
      2.27894     -1.65360     -6.39341         0.000058      0.000290      0.000451
      0.34462     -1.46918     -9.79152        -0.001477     -0.000178     -0.000037
      0.33950     -1.47804     -2.85395         0.000296      0.000005      0.000436
      2.33785     -4.78992     -9.49365         0.000408     -0.000345     -0.000212
      0.33966      0.45578     -8.09240         0.001981     -0.000300     -0.000901
 -----------------------------------------------------------------------------------
    total drift:                                0.000084      0.002909     -0.007545
```

### From the stresses to their changes

With a finite basis, VASP's normal stresses carry an offset, which its energies don't, and which falls as one over the volume. It can be read from any strain that changes the volume, provided that both its cells settled and stayed in the same state. Between the two signs, Simpson's rule gives the work per volume as (σ₊ + 4σ₀ + σ₋)·ε/3, and the excess of that over the rise in energy per volume, divided by the change in relative volume, is the offset.

| strain | work (MPa) | rise in energy (MPa) | change in relative volume | offset (GPa) |
| --- | --- | --- | --- | --- |
| 1 | -0.37 | -0.48 | 0.020 | 0.006 |
| 2 | -0.28 | -0.48 | 0.020 | 0.010 |
| 3 | -0.29 | -0.64 | 0.020 | 0.018 |

Their median, 0.010 GPa, times the unstrained volume over the cell's own, is taken off every normal stress from here on. The values span 0.012 GPa, so it can hardly be told from zero. That leaves the unstrained cell with a stress of -0.022 -0.019 -0.017 0.003 -0.003 -0.001 GPa.

Strain 1. Less the offset, the relaxed stress is 0.771 0.199 0.190 -0.028 0.011 -0.004 GPa, and the opposite strain's -0.855 -0.241 -0.221 0.033 -0.001 0.007. Half their difference is 0.813 0.220 0.206 -0.031 0.006 -0.005 GPa. From the first points, with the atoms clamped, it is 1.171 0.279 0.370 -0.081 0.000 0.000 GPa. The atoms relaxed away from where the strain put them. Taking half the difference between the two signs, the root mean square and the largest shift of each element are, in mÅ: S 10.7 and 10.7; Cl 14.2 and 19.5; Zn 12.1 and 14.2; Se 15.5 and 23.1; Sb 10.9 and 10.9.

Strain 2. Less the offset, the relaxed stress is 0.188 0.683 0.123 0.019 -0.004 -0.003 GPa, and the opposite strain's -0.245 -0.753 -0.167 -0.030 -0.001 -0.001. Half their difference is 0.217 0.718 0.145 0.024 -0.002 -0.001 GPa. From the first points, with the atoms clamped, it is 0.277 1.200 0.312 0.055 0.000 0.000 GPa. The atoms relaxed away from where the strain put them. Taking half the difference between the two signs, the root mean square and the largest shift of each element are, in mÅ: S 19.8 and 19.8; Cl 21.0 and 30.3; Zn 12.9 and 21.1; Se 18.8 and 23.1; Sb 28.2 and 28.2.

Strain 3. Less the offset, the relaxed stress is 0.153 0.086 0.266 0.007 0.000 -0.004 GPa, and the opposite strain's -0.219 -0.147 -0.344 -0.013 -0.004 -0.002. Half their difference is 0.186 0.116 0.305 0.010 0.002 -0.001 GPa. From the first points, with the atoms clamped, it is 0.357 0.301 1.105 0.032 0.000 0.000 GPa. The atoms relaxed away from where the strain put them. Taking half the difference between the two signs, the root mean square and the largest shift of each element are, in mÅ: S 8.8 and 8.8; Cl 28.6 and 42.1; Zn 22.1 and 34.0; Se 24.2 and 38.3; Sb 11.9 and 11.9.

Strain 4. Less the offset, the relaxed stress is -0.064 -0.010 -0.024 0.105 0.002 -0.001 GPa, and the opposite strain's 0.016 -0.042 -0.043 -0.155 0.002 -0.003. Half their difference is -0.040 0.016 0.010 0.130 0.000 0.001 GPa. From the first points, with the atoms clamped, it is -0.132 0.071 0.037 0.484 0.000 0.000 GPa. The atoms relaxed away from where the strain put them. Taking half the difference between the two signs, the root mean square and the largest shift of each element are, in mÅ: S 21.1 and 21.1; Cl 33.4 and 40.6; Zn 25.8 and 38.7; Se 34.4 and 47.4; Sb 21.4 and 21.4.

Strain 5. Less the offset, the relaxed stress is -0.037 -0.017 -0.026 0.004 0.211 -0.066 GPa, and the opposite strain's -0.043 -0.020 -0.028 0.005 -0.223 0.068. Half their difference is 0.003 0.001 0.001 0.000 0.217 -0.067 GPa. From the first points, with the atoms clamped, it is -0.002 -0.002 -0.002 0.000 0.576 -0.119 GPa. The atoms relaxed away from where the strain put them. Taking half the difference between the two signs, the root mean square and the largest shift of each element are, in mÅ: S 8.5 and 8.5; Cl 28.1 and 31.9; Zn 15.4 and 21.1; Se 21.3 and 36.9; Sb 1.5 and 1.5.

Strain 6. Less the offset, the relaxed stress is -0.028 -0.023 -0.020 0.002 -0.069 0.286 GPa, and the opposite strain's -0.016 -0.023 -0.021 0.000 0.061 -0.288. Half their difference is -0.006 0.000 0.001 0.001 -0.065 0.287 GPa. From the first points, with the atoms clamped, it is 0.008 0.009 0.009 0.000 -0.119 0.456 GPa. The atoms relaxed away from where the strain put them. Taking half the difference between the two signs, the root mean square and the largest shift of each element are, in mÅ: S 2.3 and 2.3; Cl 21.7 and 32.8; Zn 8.7 and 17.5; Se 16.3 and 29.7; Sb 21.4 and 21.4.

### Checks

The energies give a second estimate of each strain's stiffness, ε·Cε/|ε|², which owes nothing to the stresses. It can be much noisier, since the number of plane waves changes in steps with the cell, and so is only a check against gross errors. The sag is the work done on a cell, by the trapezoid rule, less its rise in energy, as a mean over the two signs. It is near zero if the response is linear, and large if the atoms or electrons fell into another state.

| strain | stiffness from the stresses (GPa) | from the energies (GPa) | mean sag (meV/atom) | largest shift of an atom (mÅ) | largest stress that the fit misses (GPa) |
| --- | --- | --- | --- | --- | --- |
| 1 | 81.3 | 81.5 | -0.001 | 24.4 | 0.010 |
| 2 | 71.8 | 72.2 | -0.003 | 33.4 | 0.014 |
| 3 | 30.5 | 33.8 | -0.025 | 42.2 | 0.014 |
| 4 | 8.7 | 8.8 | -0.002 | 55.0 | 0.006 |
| 5 | 14.5 | 14.2 | 0.005 | 37.3 | 0.002 |
| 6 | 19.1 | 19.0 | 0.003 | 37.1 | 0.001 |

To test the k-mesh, strain 1's relaxed cells were calculated again on a 9×6×3 mesh, without relaxing further. Less the offset, the stress came out, in GPa, as:

```
strain 1          0.7758 0.1974 0.1876 -0.0288 0.0113 -0.0038
strain 1 reversed -0.8443 -0.2389 -0.2191 0.0324 -0.0013 0.0069
```

Divided by the strain's smallest component, 1%, the change in half their difference moves a constant by at most 0.28 GPa.

To test the strain's size, strain 6 was repeated at half of it.

For ε₆ = 0.75%, the points were:

```
point 1
DAV:  12    -0.162125042594E+03    0.37682E-07   -0.21125E-07  3304   0.999E-03
   1 F= -.16212504E+03 E0= -.16212504E+03  d E =-.873204E-19
  in kB       0.03833    -0.00483    -0.02928    -2.27268    -0.03655     0.61925
  largest force 37.2 meV/Å
point 2
DAV:  12    -0.162125721871E+03    0.16925E-06   -0.33672E-07  2848   0.900E-03
   1 F= -.16212572E+03 E0= -.16212572E+03  d E =-.380180E-14
  in kB       0.02322    -0.06342    -0.03298    -1.40183    -0.01872     0.36480
  largest force 3.6 meV/Å
point 3
DAV:   7    -0.162125724809E+03    0.68521E-08   -0.72357E-07  3236   0.194E-02
   1 F= -.16212572E+03 E0= -.16212572E+03  d E =-.207180E-13
  in kB       0.21256     0.11838     0.13872    -1.38186    -0.01632     0.32104
  largest force 2.8 meV/Å
point 4
DAV:   7    -0.162125719105E+03   -0.28159E-06   -0.35751E-06  5208   0.159E-02
   1 F= -.16212572E+03 E0= -.16212572E+03  d E =-.440098E-13
  in kB       0.16887     0.08342     0.09518    -1.40690    -0.02256     0.30071
  largest force 5.4 meV/Å
point 5
DAV:  14    -0.162125699027E+03   -0.12735E-07   -0.94567E-08  2568   0.739E-03
   1 F= -.16212570E+03 E0= -.16212570E+03  d E =-.291092E-12
  in kB       0.15130     0.07851     0.07764    -1.50242    -0.02865     0.29970
  largest force 8.3 meV/Å
point 6
DAV:  14    -0.162125706212E+03    0.74491E-07   -0.96592E-08  2564   0.107E-02
   1 F= -.16212571E+03 E0= -.16212571E+03  d E =-.261001E-11
  in kB       0.08589     0.01949     0.02631    -1.50717    -0.03750     0.32839
  largest force 4.5 meV/Å
point 7
DAV:  14    -0.162125596051E+03   -0.19650E-06   -0.21321E-07  2600   0.769E-03
   1 F= -.16212560E+03 E0= -.16212560E+03  d E =-.303500E-30
  in kB       0.12776     0.04922     0.08889    -1.36913    -0.02511     0.46096
  largest force 9.8 meV/Å
point 8
DAV:  14    -0.162125726509E+03   -0.86451E-07   -0.23025E-07  2600   0.997E-03
   1 F= -.16212573E+03 E0= -.16212573E+03  d E =-.899861E-30
  in kB       0.13553     0.05963     0.08010    -1.43338    -0.02498     0.37237
  largest force 5.0 meV/Å
point 9
DAV:  14    -0.162125727317E+03   -0.14265E-07   -0.12760E-07  2576   0.658E-03
   1 F= -.16212573E+03 E0= -.16212573E+03  d E =-.664453E-29
  in kB       0.21966     0.13858     0.15669    -1.41306    -0.01493     0.32079
  largest force 3.1 meV/Å
point 10
DAV:  14    -0.162125727467E+03    0.28558E-08   -0.16080E-08  2416   0.299E-03
   1 F= -.16212573E+03 E0= -.16212573E+03  d E =-.373249E-28
  in kB       0.16715     0.08701     0.10532    -1.41292    -0.01498     0.32056
  largest force 3.3 meV/Å
```

For ε₆ = −0.75%, the points were:

```
point 1
DAV:  14    -0.162125007574E+03    0.63465E-06   -0.26871E-07  3248   0.136E-02
   1 F= -.16212501E+03 E0= -.16212501E+03  d E =-.752698E-29
  in kB       0.18957     0.15908     0.12609     2.29300    -0.04055    -0.56619
  largest force 36.8 meV/Å
point 2
DAV:  12    -0.162125701827E+03    0.50443E-06   -0.50030E-07  3040   0.953E-03
   1 F= -.16212570E+03 E0= -.16212570E+03  d E =-.470727E-29
  in kB      -0.05750    -0.09306    -0.08067     1.42351     0.01273    -0.32848
  largest force 4.8 meV/Å
point 3
DAV:   8    -0.162125707858E+03    0.61615E-06   -0.51067E-07  2904   0.288E-02
   1 F= -.16212571E+03 E0= -.16212571E+03  d E =-.214280E-27
  in kB       0.04454     0.05482     0.08001     1.39029    -0.01091    -0.27767
  largest force 2.2 meV/Å
point 4
DAV:   5    -0.162125707606E+03   -0.11863E-07   -0.15401E-07  2608   0.839E-03
   1 F= -.16212571E+03 E0= -.16212571E+03  d E =-.301165E-27
  in kB       0.06812     0.07007     0.10016     1.39207    -0.01444    -0.27849
  largest force 2.6 meV/Å
```

Less the offset, the relaxed stress is -0.027 -0.019 -0.021 0.001 -0.032 0.141 GPa, and the opposite strain's -0.017 -0.017 -0.020 0.001 0.028 -0.139. Half their difference is -0.005 -0.001 0.000 0.000 -0.030 0.140 GPa. Doubled, that is -0.010 -0.002 -0.001 0.000 -0.060 0.280 GPa, against the whole strain's -0.006 0.000 0.001 0.001 -0.065 0.287. The difference has a part of 0.0022 GPa that is common to the three normal stresses, and at most 0.0062 GPa besides. The first is read as noise in the pressure, which any strain would have, and over a normal strain of 1% it is 0.22 GPa in a constant. The second holds noise as well as any curvature, and over the whole strain's smallest component, 1.5%, it is 0.41 GPa.

### The tensor

A least-squares fit of a tensor with the crystal's symmetry to all these stresses has 15 to spare. It leaves at most 1.42 GPa unexplained in a constant, and a standard deviation of 0.70 GPa. With the atoms relaxed it is, in GPa:

```
    81.3     21.8     19.6     -2.8      0.3     -0.4
    21.8     71.8     13.1      1.5      0.0      0.0
    19.6     13.1     30.5      0.7      0.1      0.0
    -2.8      1.5      0.7      8.7      0.0      0.1
     0.3      0.0      0.1      0.0     14.5     -4.4
    -0.4      0.0      0.0      0.1     -4.4     19.1
```

With the atoms clamped it is:

```
   117.1     27.8     36.3     -8.6     -0.1      0.4
    27.8    120.0     30.7      5.0     -0.1      0.4
    36.3     30.7    110.5      2.7     -0.1      0.4
    -8.6      5.0      2.7     32.3      0.0      0.0
    -0.1     -0.1     -0.1      0.0     38.4     -7.9
     0.4      0.4      0.4      0.0     -7.9     30.4
```

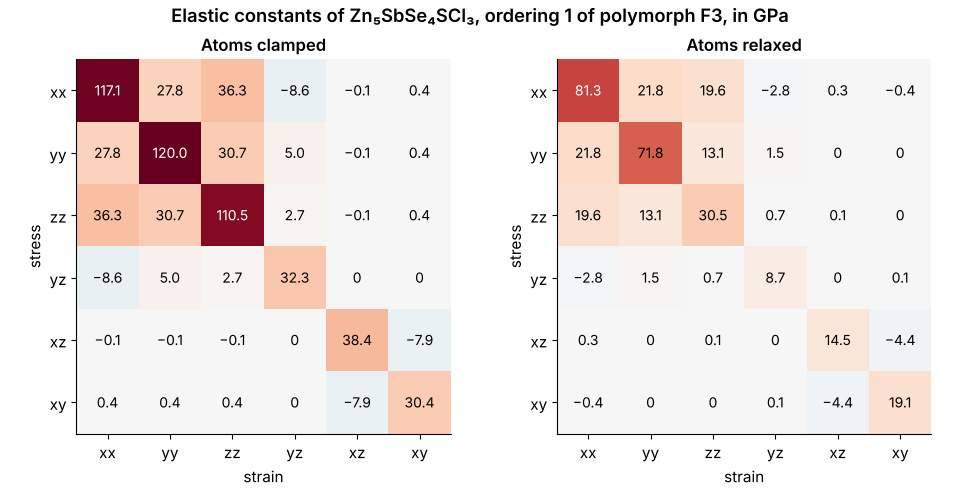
The elastic constants of ordering 1 of polymorph F3 in GPa, with the atoms carried along by the strain (left) and after they relax (right). The atoms' own relaxation lowers the six diagonal constants by 31 to 73%.

The error bar of a constant is taken as the root of the summed squares of the fit's scatter, the change with the mesh and the change with the size of the strain, which is √(0.70² + 0.28² + 0.41²) = 0.87 GPa. A constant with an index of 1, 2 or 3 also has the noise in the pressure, which makes √(0.87² + 0.22²) = 0.89 GPa. It covers those alone, as far as the runs here test them. It leaves out the cutoff, the Fourier grids, the limit on forces, the stress left in the unstrained cell, the functional's error and the effect of temperature.

A crystal is mechanically stable if every strain costs energy, which needs all six eigenvalues to be positive in Kelvin's form, where each shear's row and column is multiplied by √2. They are 16.4, 23.5, 23.7, 43.5, 54.8 and 106.2 GPa. It is mechanically stable, since the tensor's least eigenvalue is 16.4 GPa, for a strain in the proportions ε₁ = 0.1, ε₃ = −0.17, ε₄ = 1. This tests uniform strains only. The atoms relax within each strained cell's own size and symmetry, so an unstable vibration need not show.

### A polycrystal's moduli

The compliance is the tensor's inverse. In 1/TPa it is:

```
   15.49    -3.26    -8.70     6.29    -0.21     0.29
   -3.26    15.83    -4.60    -3.38     0.10    -0.02
   -8.70    -4.60    40.47    -5.47    -0.18    -0.22
    6.29    -3.38    -5.47   118.35    -0.11    -0.37
   -0.21     0.10    -0.18    -0.11    74.32    17.10
    0.29    -0.02    -0.22    -0.37    17.10    56.26
```

Voigt's bound gives every grain the same strain. With A = C₁₁ + C₂₂ + C₃₃ = 183.6, B = C₁₂ + C₁₃ + C₂₃ = 54.5 and D = C₄₄ + C₅₅ + C₆₆ = 42.3 GPa, the bulk modulus is (A + 2B)/9 = 32.5 GPa and the shear modulus (A − B + 3D)/15 = 17.1 GPa. Reuss's bound gives every grain the same stress. The same sums of the compliance are A′ = 71.78, B′ = -16.56 and D′ = 248.93 per TPa, so the bulk modulus is 1/(A′ + 2B′) = 25.9 GPa and the shear modulus 15/(4A′ − 4B′ + 3D′) = 13.6 GPa.

Hill's means of the two bounds are K = 29.2 GPa and G = 15.3 GPa. Young's modulus is then 9KG/(3K + G) = 39.2 GPa, and Poisson's ratio (3K − 2G)/(6K + 2G) = 0.276. The universal index of anisotropy comes from the ratios of the bounds, as 5 × 17.060/13.635 + 32.505/25.861 − 6 = 1.51, where an isotropic solid has 0.

Pugh's ratio K/G is 1.90. The larger it is, the more easily the crystal shears for its resistance to compression.

### How it depends on direction

Written with four indices, C_ijkl is the entry of Voigt's matrix, and S_ijkl is that of the compliance above, halved for each of its two pairs of indices that is a shear. Along a unit vector n, Young's modulus is 1/(S_ijkl n_i n_j n_k n_l), and the linear compressibility, by which a pressure shortens that direction, is S_ijkk n_i n_j. The shear modulus and Poisson's ratio also depend on a second direction at right angles, so the table has their ranges. The squares of the three sound speeds are the eigenvalues of C_ijkl n_j n_l over the density. The directions are those of the conventional cell.

| direction | Young's modulus (GPa) | linear compressibility (1/TPa) | shear modulus (GPa) | Poisson's ratio | sound speeds (km/s) |
| --- | --- | --- | --- | --- | --- |
| [1 0 0] | 63.2 | 7.97 | 8.4 to 17.8 | 0.21 to 0.29 | 1.41, 2.09, 4.06 |
| [0 1 0] | 64.6 | 3.53 | 11.8 to 21.8 | 0.12 to 0.65 | 1.65, 2.23, 4.31 |
| [0 0 1] | 24.2 | 27.26 | 8.6 to 13.9 | 0.12 to 0.22 | 1.41, 1.86, 2.64 |
| [1 1 0] | 51.5 | 6.78 | 9.2 to 25.0 | 0.14 to 0.51 | 1.49, 2.43, 3.94 |
| [1 −1 0] | 51.8 | 6.75 | 9.2 to 25.4 | 0.15 to 0.50 | 1.49, 2.45, 3.95 |
| [1 0 1] | 25.1 | 23.67 | 10.5 to 12.0 | 0.15 to 0.26 | 1.66, 1.76, 2.74 |
| [1 0 −1] | 20.7 | 24.03 | 12.5 to 17.8 | 0.21 to 0.29 | 1.85, 2.09, 2.69 |
| [0 1 1] | 25.6 | 25.43 | 8.7 to 14.3 | 0.08 to 0.27 | 1.42, 1.85, 2.83 |
| [0 1 −1] | 25.5 | 25.58 | 8.7 to 14.2 | 0.08 to 0.27 | 1.42, 1.85, 2.82 |
| [1 1 1] | 25.6 | 22.31 | 10.7 to 12.8 | 0.17 to 0.26 | 1.67, 1.89, 2.81 |
| [1 1 −1] | 22.3 | 22.89 | 12.3 to 16.3 | 0.17 to 0.32 | 1.84, 1.92, 2.92 |
| [1 −1 1] | 25.4 | 22.43 | 10.7 to 12.8 | 0.17 to 0.26 | 1.68, 1.88, 2.80 |
| [1 −1 −1] | 22.3 | 22.76 | 12.3 to 16.5 | 0.17 to 0.32 | 1.84, 1.93, 2.94 |

Over all directions, given as Cartesian unit vectors, Young's modulus runs from 20.6 GPa along (0.00, -0.54, 0.84) to 65.1 GPa along (0.98, -0.17, 0.14), and the linear compressibility runs from 3.53 per TPa along (1.00, 0.00, 0.01) to 27.26 per TPa along (-0.01, -0.07, 1.00). The shear modulus runs from 8.4 to 27.2 GPa, and Poisson's ratio from 0.03 to 0.65.

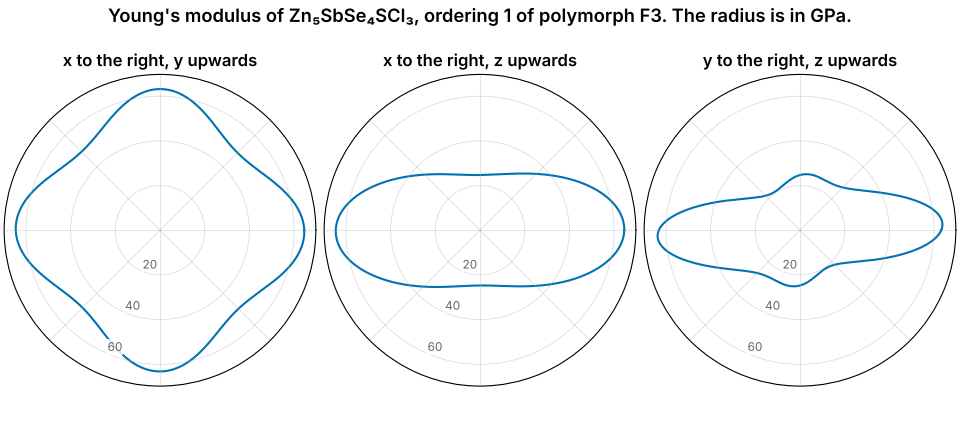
Young's modulus of ordering 1 of polymorph F3 along each direction in the three Cartesian planes. An isotropic solid would give three equal circles. Over all directions, in these planes or not, it runs from 20.6 to 65.1 GPa.

### Sound and the Debye temperature

With the standard atomic masses, the cell's 902.95 u in 343.40 Å³ make a density ρ of 4.366 g/cm³. In a polycrystal the longitudinal speed is √((K + 4G/3)/ρ) = 3.372 km/s and the transverse √(G/ρ) = 1.875 km/s. With these as v_l and v_t, Debye's mean speed is v = [(2/v_t³ + 1/v_l³)/3]^(−1/3) = 2.088 km/s. Averaging the single crystal's own 1/v³ over directions gives 2.016 km/s instead. With 14 atoms in the cell, Debye's wave number is k_D = (6π² N/V)^(1/3) = 1.3415 per Å, and the Debye temperature is ħ k_D v/k_B = 214 K. It governs the lattice's heat capacity at low temperatures, and ignores the optical branches.

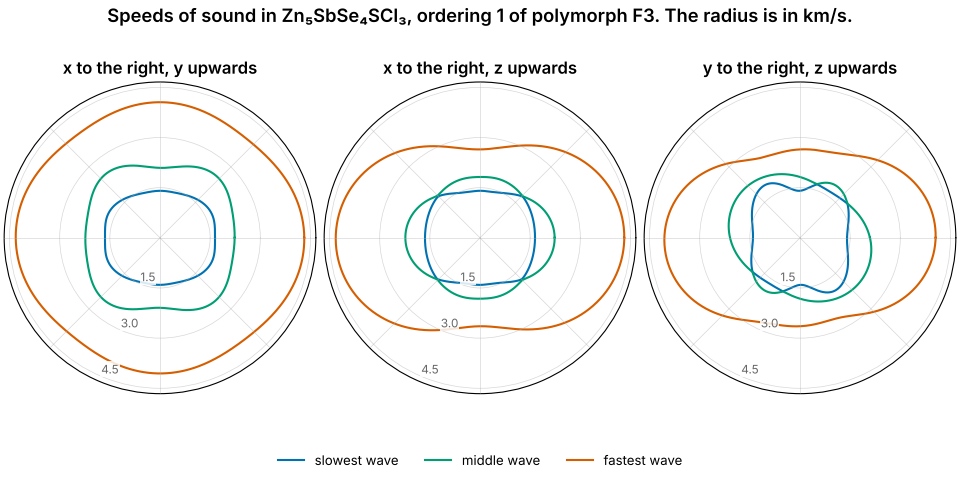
The phase speeds of the three sound waves of ordering 1 of polymorph F3 along each direction in the three Cartesian planes. In these planes the slowest falls to 1.41 km/s, and the fastest reaches 4.32 km/s.

For error bars, the working above was repeated on 1,000 tensors. In each, every independent constant was shifted by a Gaussian draw with a standard deviation of 0.87 GPa. The noise in the pressure, 0.22 GPa, was drawn once for all the constants whose indices are both at most 3, and separately for each that has one such index. Half the range that holds the middle 68% of the results gives K = 29.2 ± 0.5 GPa, G = 15.3 ± 0.4 GPa, a Young's modulus of 39.2 ± 1.0 GPa, a Poisson's ratio of 0.276 ± 0.006, a longitudinal speed of 3.37 ± 0.03 km/s, a transverse speed of 1.87 ± 0.03 km/s and a Debye temperature of 214 ± 3 K. These leave out the uncertainty of Hill's mean itself, which the bounds put within ±3.3 GPa for K and ±1.7 GPa for G.

### Films

A film that is held to a substrate has an equal strain e in its plane and no stress on its faces. Its energy per volume is M e², where M is the plane's biaxial modulus, and its strain along the normal is proportional to e. The tensor gives these for the low-index planes:

| plane | biaxial modulus (GPa) | normal strain over e | energy at a misfit of 2% (meV/atom) |
| --- | --- | --- | --- |
| (1 0 0) | 67.3 | -0.48 | 4.1 |
| (0 1 0) | 53.6 | -0.51 | 3.3 |
| (0 0 1) | 80.7 | -1.08 | 4.9 |
| (1 1 0) | 46.7 | -0.70 | 2.9 |
| (1 0 1) | 65.1 | -0.73 | 4.0 |
| (1 0 −1) | 57.4 | -0.86 | 3.5 |
| (1 −1 0) | 46.9 | -0.69 | 2.9 |
| (0 1 1) | 54.2 | -0.54 | 3.3 |
| (0 1 −1) | 54.2 | -0.54 | 3.3 |
| (1 1 1) | 44.0 | -0.83 | 2.7 |
| (1 1 −1) | 51.5 | -0.58 | 3.2 |
| (1 −1 1) | 44.1 | -0.82 | 2.7 |
| (1 −1 −1) | 51.7 | -0.57 | 3.2 |

### Ordering 2 of polymorph F3, which stands for 38% of the weight at 300 K

The calculations are in VASP, with the projector augmented-wave method, plane waves up to 600 eV and r²SCAN+rVV10. The cell has 28 atoms, and its k-mesh is 3×3×2, centred on Γ. There is no spin polarisation or spin–orbit coupling. Every distorted cell keeps that mesh and the same Fourier grids, of which the finer is 150×150×288, so that the errors of the grids cancel between cells. VASP calculates one fixed geometry at a time, which is called a point, and a quasi-Newton optimiser outside it moves the atoms between points, with a first guess at the curvatures that it corrects as it goes. The first point of a run starts from rough orbitals in PBE.

These settings move the minimum a little, so the cell was relaxed again, from where an earlier relaxation had ended, and then the atoms alone. The points' volumes were 690.54, 704.42, 689.09, 689.09, 689.09, 689.09, 689.09, 689.09, 689.09, 689.09, 689.09, 689.09, 689.09, 689.09, 689.09, 689.09, 689.09, 689.09, 689.09, 689.09, 689.09, 689.09 and 689.09 Å³. The second is a deliberate change, which tests the stress against the energy. A soft crystal's stress depends strongly on where its atoms sit, so the limit on forces is 3 meV/Å, or 6 after eight points. A relaxation that never meets its limits ends by calculating its best geometry again. VASP's input for the last of these points was:

```
ENCUT = 600
PREC = Normal
LASPH = True
GGA_COMPAT = False
LMAXMIX = 6
LREAL = False
ISIF = 2
ALGO = Normal
EDIFF = 1.4e-06
NELM = 100
NELMIN = 14
NBANDS = 152
ISMEAR = 0
SIGMA = 0.03
NGXF = 150
NGYF = 150
NGZF = 288
NGX = 48
NGY = 48
NGZ = 90
AMIX = 0.4
AMIX_MAG = 0.6
BMIX_MAG = 0.3
AMIN = 0.1
METAGGA = R2SCAN
LUSE_VDW = True
IVDW_NL = 2
BPARAM = 11.95
CPARAM = 0.0093
```

At the first point the electrons settled in these cycles, whose columns are the step, the energy in eV, its change, the change of the band energy, the number of evaluations, and the residuals of the orbitals and of the density:

```
DAV:   1    -0.324276065438E+03   -0.32428E+03   -0.65844E+00  5296   0.321E+01    0.328E+00
DAV:   2    -0.324102019171E+03    0.17405E+00   -0.15616E+00  4144   0.323E+01    0.154E+00
DAV:   3    -0.324145935476E+03   -0.43916E-01   -0.56911E-01  4576   0.189E+01    0.944E-01
DAV:   4    -0.324160268214E+03   -0.14333E-01   -0.25045E-01  5024   0.111E+01    0.495E-01
DAV:   5    -0.324185198283E+03   -0.24930E-01   -0.26892E-01  5968   0.394E+00    0.223E-01
DAV:   6    -0.324184991105E+03    0.20718E-03   -0.17931E-02  4624   0.328E+00    0.114E-01
DAV:   7    -0.324184790222E+03    0.20088E-03   -0.59769E-03  5064   0.159E+00    0.495E-02
DAV:   8    -0.324184870613E+03   -0.80391E-04   -0.38814E-03  5872   0.746E-01    0.305E-02
DAV:   9    -0.324184870410E+03    0.20259E-06   -0.58061E-04  5328   0.339E-01    0.196E-02
DAV:  10    -0.324184839150E+03    0.31260E-04   -0.12832E-04  4960   0.220E-01    0.767E-03
DAV:  11    -0.324184845996E+03   -0.68462E-05   -0.45153E-05  4808   0.102E-01    0.473E-03
DAV:  12    -0.324184848904E+03   -0.29075E-05   -0.14755E-05  3272   0.486E-02    0.326E-03
DAV:  13    -0.324184853316E+03   -0.44125E-05   -0.18731E-06  2280   0.404E-02    0.125E-03
DAV:  14    -0.324184858472E+03   -0.51556E-05   -0.13550E-06  2160   0.202E-02    0.508E-04
DAV:  15    -0.324184859548E+03   -0.10760E-05   -0.97093E-07  2072   0.190E-02
```

For each point the next listing has VASP's last cycle, its energy in eV and its stress, and then the largest force. The stress is in kbar, in the order xx, yy, zz, xy, yz, zx, and is positive in compression. Below, stresses are multiplied by −0.1, to be in GPa and positive in tension, and are put in the order xx, yy, zz, yz, xz, xy.

```
point 1
DAV:  15    -0.324184859548E+03   -0.10760E-05   -0.97093E-07  2072   0.190E-02
   1 F= -.32418486E+03 E0= -.32418486E+03  d E =-.192743E-12
  in kB      -0.36846    -0.32143    -0.65928    -0.04362    -0.04717    -0.07567
  largest force 16.0 meV/Å
point 2
DAV:  16    -0.324161194738E+03    0.96798E-06   -0.81700E-07  1968   0.172E-02
   1 F= -.32416119E+03 E0= -.32416119E+03  d E =-.452446E-13
  in kB      -5.30441    -5.30617    -5.21884    -0.00273     0.00555     0.00382
  largest force 24.0 meV/Å
point 3
DAV:  18    -0.324185082833E+03   -0.38865E-06   -0.61885E-07  1936   0.128E-02
   1 F= -.32418508E+03 E0= -.32418508E+03  d E =-.169177E-20
  in kB      -0.02062    -0.04219    -0.03559     0.00088    -0.00343    -0.01901
  largest force 11.2 meV/Å
point 4
DAV:   5    -0.324185081773E+03    0.88286E-07   -0.32813E-07  1760   0.915E-03
   1 F= -.32418508E+03 E0= -.32418508E+03  d E =-.155009E-19
  in kB       0.00712    -0.01476    -0.00960     0.00067    -0.00377    -0.01972
  largest force 11.2 meV/Å
point 5
DAV:  15    -0.324185078806E+03    0.72680E-06   -0.15639E-06  1808   0.281E-02
   1 F= -.32418508E+03 E0= -.32418508E+03  d E =-.125827E-18
  in kB      -0.05413    -0.05529    -0.07025    -0.01726    -0.08017     0.00508
  largest force 11.4 meV/Å
point 6
DAV:   8    -0.324185192437E+03   -0.14740E-06   -0.58090E-06  2680   0.366E-02
   1 F= -.32418519E+03 E0= -.32418519E+03  d E =-.167967E-18
  in kB      -0.02760    -0.04195    -0.08664    -0.01552    -0.00846    -0.01665
  largest force 5.4 meV/Å
point 7
DAV:  12    -0.324184925256E+03    0.76354E-06   -0.48943E-06  2544   0.554E-02
   1 F= -.32418493E+03 E0= -.32418493E+03  d E =-.208566E-18
  in kB      -0.41111    -0.27345    -0.50708     0.02107     0.06441    -0.01921
  largest force 10.7 meV/Å
point 8
DAV:  16    -0.324185150670E+03    0.11807E-05   -0.12612E-06  1768   0.186E-02
   1 F= -.32418515E+03 E0= -.32418515E+03  d E =-.204436E-18
  in kB      -0.02900    -0.00686    -0.13650    -0.00645     0.00267    -0.01327
  largest force 4.5 meV/Å
point 9
DAV:  14    -0.324185154117E+03    0.51711E-06   -0.61880E-07  1816   0.115E-02
   1 F= -.32418515E+03 E0= -.32418515E+03  d E =-.247097E-18
  in kB      -0.07580    -0.07812    -0.21807    -0.01398     0.00301    -0.01469
  largest force 2.6 meV/Å
point 10
DAV:  14    -0.324185121427E+03    0.29761E-06   -0.24338E-06  1936   0.157E-02
   1 F= -.32418512E+03 E0= -.32418512E+03  d E =-.282803E-18
  in kB      -0.05968    -0.12900    -0.25813    -0.03094    -0.01355    -0.00832
  largest force 5.8 meV/Å
point 11
DAV:  14    -0.324184988204E+03   -0.60158E-06   -0.12124E-05  2952   0.279E-02
   1 F= -.32418499E+03 E0= -.32418499E+03  d E =-.344424E-18
  in kB      -0.00068    -0.17406    -0.25285    -0.06349     0.00608    -0.02295
  largest force 5.6 meV/Å
point 12
DAV:  14    -0.324185111516E+03   -0.37594E-06   -0.14741E-06  1872   0.169E-02
   1 F= -.32418511E+03 E0= -.32418511E+03  d E =-.296458E-18
  in kB      -0.02976    -0.12223    -0.21594    -0.04246     0.00775    -0.02288
  largest force 14.2 meV/Å
point 13
DAV:  14    -0.324185109755E+03   -0.74651E-07   -0.53665E-07  1760   0.104E-02
   1 F= -.32418511E+03 E0= -.32418511E+03  d E =-.254494E-18
  in kB       0.00049    -0.10368    -0.08135    -0.05076     0.04610    -0.05712
  largest force 14.9 meV/Å
point 14
DAV:  14    -0.324185130088E+03   -0.10254E-06   -0.51918E-07  1736   0.150E-02
   1 F= -.32418513E+03 E0= -.32418513E+03  d E =-.272204E-18
  in kB      -0.06523    -0.11768    -0.25505    -0.02848    -0.04296     0.00150
  largest force 16.0 meV/Å
point 15
DAV:  14    -0.324185134127E+03   -0.27456E-07   -0.26111E-07  1752   0.900E-03
   1 F= -.32418513E+03 E0= -.32418513E+03  d E =-.324524E-18
  in kB      -0.03456    -0.11596    -0.19749    -0.03329     0.00184    -0.01811
  largest force 8.1 meV/Å
point 16
DAV:  14    -0.324185134195E+03   -0.51401E-07   -0.25749E-07  1736   0.896E-03
   1 F= -.32418513E+03 E0= -.32418513E+03  d E =-.284160E-18
  in kB      -0.03694    -0.11694    -0.20633    -0.03765     0.00337    -0.03227
  largest force 6.6 meV/Å
point 17
DAV:  14    -0.324185128970E+03    0.63310E-06   -0.12360E-06  1832   0.138E-02
   1 F= -.32418513E+03 E0= -.32418513E+03  d E =-.198580E-18
  in kB      -0.02181    -0.08541    -0.14975    -0.03855    -0.04298    -0.02049
  largest force 6.4 meV/Å
point 18
DAV:  19    -0.324183828315E+03    0.32629E-07   -0.57558E-06  2472   0.210E-02
   1 F= -.32418383E+03 E0= -.32418383E+03  d E =-.312650E-19
  in kB       0.55630     0.58281     0.62918    -0.04780    -0.33888     0.08448
  largest force 25.0 meV/Å
point 19
DAV:  15    -0.324185060904E+03    0.61513E-06   -0.10665E-06  1888   0.178E-02
   1 F= -.32418506E+03 E0= -.32418506E+03  d E =-.150994E-18
  in kB       0.00219    -0.02267    -0.11351    -0.03009    -0.11719     0.01620
  largest force 14.7 meV/Å
point 20
DAV:  14    -0.324185121795E+03   -0.29973E-07   -0.98029E-07  1752   0.108E-02
   1 F= -.32418512E+03 E0= -.32418512E+03  d E =-.215985E-18
  in kB      -0.03615    -0.06961    -0.18920    -0.02290    -0.08871     0.01794
  largest force 14.2 meV/Å
point 21
DAV:  14    -0.324185123555E+03   -0.35066E-07   -0.31851E-07  1720   0.816E-03
   1 F= -.32418512E+03 E0= -.32418512E+03  d E =-.240298E-18
  in kB      -0.02825    -0.05638    -0.20516    -0.01078    -0.09504     0.04013
  largest force 9.8 meV/Å
point 22
DAV:  14    -0.324185154376E+03   -0.13830E-05   -0.77444E-06  2544   0.209E-02
   1 F= -.32418515E+03 E0= -.32418515E+03  d E =-.254506E-18
  in kB      -0.03561    -0.03696    -0.17800    -0.01342     0.00260    -0.01289
  largest force 4.6 meV/Å
point 23
DAV:  14    -0.324185154276E+03   -0.80581E-08   -0.82167E-08  1736   0.453E-03
   1 F= -.32418515E+03 E0= -.32418515E+03  d E =-.256106E-18
  in kB      -0.07321    -0.07373    -0.21454    -0.01335     0.00288    -0.01352
  largest force 3.1 meV/Å
```

The last point's cell, and its atoms' positions in Å and forces in eV/Å, follow. The atoms are in the order 2 S, 6 Cl, 10 Zn, 8 Se and 2 Sb.

```
  volume of cell :      689.09
      direct lattice vectors                 reciprocal lattice vectors
     7.491713008 -0.001634999 -0.003625658     0.133463258 -0.068861999 -0.005235216
     3.436009291  6.659617877 -0.002599019     0.000030220  0.150141120 -0.005263688
     0.791410917  0.483981935 13.809615307     0.000035046  0.000010178  0.072410948

 POSITION                                       TOTAL-FORCE (eV/Angst)
 -----------------------------------------------------------------------------------
      3.59802      4.84554     12.06685        -0.000118      0.000269     -0.000140
      7.34714      4.84733     10.93581        -0.000154      0.000438     -0.000269
      4.02594      2.83312      1.45543        -0.000885      0.001487     -0.000646
      4.61759      3.23684      8.86265        -0.000093     -0.000333     -0.000380
      7.63739      2.77996      0.42027        -0.000767      0.001136     -0.000422
      9.51890      6.15697      1.44986        -0.000227      0.001914     -0.000151
     10.03613      6.44429      8.87345         0.000525      0.000042     -0.000243
      5.56051      6.00034      0.41216        -0.000663      0.000809     -0.000298
      3.59469      4.83805      0.37319         0.000216     -0.001280      0.000341
      2.64131      1.98419      8.61145        -0.000029      0.000609     -0.000304
      9.21283      3.72262      5.14850        -0.000199     -0.000754     -0.000108
      5.32084      3.67559     11.00347         0.000144      0.000316     -0.000219
      9.04817      3.66215     12.02921        -0.000305      0.000545      0.000255
      5.70334      1.56394      0.47050        -0.000050      0.000087      0.000114
      8.01344      5.25776      8.71047         0.000050     -0.000235     -0.000319
      3.76726      0.36923      5.13318         0.000379     -0.000938     -0.000162
     10.78623      6.88460     10.98848         0.000021     -0.000105      0.000414
      7.01644      6.86758     12.04988        -0.000301      0.000070      0.000347
      8.48077      3.26783      7.42974        -0.000334     -0.000159      0.000341
      1.88262      1.52463      4.04423         0.000066     -0.000128     -0.000103
      1.89878      1.53049     10.90580        -0.000189      0.000118      0.000115
      3.68268      4.91266      4.33072         0.000097      0.000161     -0.000032
      6.48221      6.59849      7.42223        -0.000290      0.000008      0.000015
      5.63225      1.52536     12.09280        -0.000060      0.000264      0.000088
      7.34312      4.84687      3.99895        -0.000040     -0.000187      0.000150
      5.72474      1.57018      4.32262         0.000197     -0.000303     -0.000136
      7.73130      0.51931      5.74221         0.002434     -0.001626      0.001153
      5.70100      3.84952      5.70440         0.000574     -0.002226      0.000599
 -----------------------------------------------------------------------------------
    total drift:                                0.001156     -0.009840     -0.005134
```

This is the unstrained structure of ordering 2 of polymorph F3. Reduced by its symmetry, with the conventional cell in Å and degrees and one atom of each site, it is:

```
P1; a 7.492, b 7.494, c 13.841, α 86.7, β 86.8, γ 62.7
Zn 0.145 0.725 0.027
Zn 0.171 0.253 0.624
Zn 0.946 0.532 0.373
Zn 0.399 0.494 0.797
Zn 0.892 0.487 0.871
Zn 0.651 0.233 0.034
Zn 0.662 0.744 0.631
Zn 0.450 0.029 0.372
Zn 0.908 0.976 0.796
Zn 0.400 0.968 0.873
Sb 0.966 0.048 0.416
Sb 0.466 0.548 0.413
Se 0.868 0.452 0.538
Se 0.125 0.208 0.293
Se 0.091 0.172 0.790
Se 0.131 0.715 0.314
Se 0.372 0.952 0.538
Se 0.583 0.166 0.876
Se 0.625 0.707 0.290
Se 0.633 0.213 0.313
S 0.083 0.664 0.874
S 0.590 0.670 0.792
Cl 0.335 0.418 0.106
Cl 0.347 0.439 0.642
Cl 0.826 0.415 0.031
Cl 0.839 0.917 0.105
Cl 0.849 0.921 0.643
Cl 0.327 0.899 0.030
Zn has 4 Se/S/Cl at 2.28–2.47 Å; Sb has 3 Se at 2.57–2.67 Å.
```

Tensors and directions refer to the frame that has x along a and y in the plane of a and b. In it the conventional cell's vectors, in Å, are:

```
a = 7.4917 -0.0016 -0.0036
b = 3.4360 6.6596 -0.0026
c = 0.7914 0.4840 13.8096
```

### The strained cells

Hooke's law in Voigt's notation is σ = C ε, where the indices 1 to 6 stand for xx, yy, zz, yz, xz and xy, and a shear is the engineering strain, twice the tensor's entry. The symmetry of this cell leaves 21 independent constants. Each strain gives six stresses, and 6 strains fix them all. Each is taken with both signs, and half the difference of the two stresses is used, which cancels the stress at rest and the term of second order. In each run the first point has the atoms carried along by the strain, and the later ones relax them at a fixed cell. The last geometry is calculated again, from its own orbitals, since the stress settles later than the energy. The forces' change between such repeats is their noise, and can take them a little over the limit.

Strain 1 is ε₁ = 1%.

```
point 1
DAV:  13    -0.324162213778E+03    0.64468E-06   -0.27786E-06  2408   0.381E-02
   1 F= -.32416221E+03 E0= -.32416221E+03  d E =-.816771E-28
  in kB     -10.33842    -3.87828    -3.40670    -0.59054     0.64847    -0.15358
  largest force 102.1 meV/Å
point 2
DAV:  17    -0.324171133227E+03   -0.20954E-06   -0.17760E-06  1984   0.173E-02
   1 F= -.32417113E+03 E0= -.32417113E+03  d E =-.472797E-15
  in kB      -6.48084    -2.65590    -1.46224    -0.15890     0.35590    -0.15015
  largest force 9.7 meV/Å
point 3
DAV:   9    -0.324171301289E+03   -0.97303E-06   -0.28689E-06  2544   0.197E-02
   1 F= -.32417130E+03 E0= -.32417130E+03  d E =-.219371E-27
  in kB      -5.74475    -1.83516    -0.49527    -0.12860     0.33654    -0.18521
  largest force 14.6 meV/Å
point 4
DAV:  16    -0.324134038551E+03   -0.68243E-06   -0.15285E-06  2104   0.210E-02
   1 F= -.32413404E+03 E0= -.32413404E+03  d E =-.435672E-26
  in kB      -6.70088    -1.51949     1.07767     0.32770     0.05933    -0.66456
  largest force 123.6 meV/Å
point 5
DAV:  15    -0.324171003788E+03   -0.79411E-06   -0.85346E-06  3448   0.383E-02
   1 F= -.32417100E+03 E0= -.32417100E+03  d E =-.120776E-21
  in kB      -6.71185    -2.63513    -1.20616    -0.08939     0.32281    -0.23632
  largest force 12.2 meV/Å
point 6
DAV:  14    -0.324171298508E+03    0.13559E-06   -0.50173E-07  1832   0.127E-02
   1 F= -.32417130E+03 E0= -.32417130E+03  d E =-.388203E-21
  in kB      -6.76622    -2.78798    -1.38369    -0.14379     0.33259    -0.17586
  largest force 4.5 meV/Å
point 7
DAV:  14    -0.324171348352E+03   -0.17850E-06   -0.28103E-07  1760   0.836E-03
   1 F= -.32417135E+03 E0= -.32417135E+03  d E =-.813719E-21
  in kB      -6.60573    -2.63390    -1.19056    -0.14094     0.34263    -0.21333
  largest force 7.5 meV/Å
point 8
DAV:  14    -0.324171368020E+03   -0.22210E-07   -0.30961E-07  1760   0.983E-03
   1 F= -.32417137E+03 E0= -.32417137E+03  d E =-.990927E-21
  in kB      -6.54554    -2.55746    -1.14744    -0.13373     0.33064    -0.19890
  largest force 6.4 meV/Å
point 9
DAV:  14    -0.324171372508E+03    0.59412E-07   -0.26433E-07  1760   0.910E-03
   1 F= -.32417137E+03 E0= -.32417137E+03  d E =-.955066E-21
  in kB      -6.56072    -2.57687    -1.19975    -0.13850     0.34857    -0.21146
  largest force 3.1 meV/Å
point 10
DAV:  14    -0.324171372441E+03   -0.13421E-07   -0.67683E-08  1760   0.488E-03
   1 F= -.32417137E+03 E0= -.32417137E+03  d E =-.981699E-21
  in kB      -6.58944    -2.60613    -1.22699    -0.13829     0.34881    -0.21089
  largest force 5.3 meV/Å
```

The last point's cell, positions and forces are:

```
  volume of cell :      695.98
      direct lattice vectors                 reciprocal lattice vectors
     7.566630100 -0.001635000 -0.003625700     0.132141841 -0.068862000 -0.005235216
     3.470369400  6.659617900 -0.002599000     0.000029920  0.150141119 -0.005263688
     0.799325000  0.483981900 13.809615300     0.000034699  0.000010177  0.072410948

 POSITION                                       TOTAL-FORCE (eV/Angst)
 -----------------------------------------------------------------------------------
      3.62813      4.83560     12.05812         0.000121     -0.000207      0.000069
      7.41301      4.83776     10.93309         0.000042     -0.000220      0.000103
      4.08532      2.83545      1.44668         0.000977      0.000614      0.000329
      4.63967      3.23969      8.86360        -0.003340      0.002867      0.000386
      7.69554      2.77845      0.40664         0.000761     -0.000344     -0.000502
      9.63578      6.16066      1.44118         0.001188      0.000473      0.000620
     10.11959      6.44641      8.87486        -0.003952      0.003578      0.000059
      5.60332      5.99718      0.39241         0.000906     -0.000835     -0.000015
      3.63331      4.83776      0.35859        -0.001231     -0.000326      0.000102
      2.65348      1.99178      8.61689        -0.000074     -0.000246      0.000656
      9.31098      3.72816      5.15424        -0.001155      0.000326      0.000131
      5.37146      3.67462     10.99922        -0.000661     -0.000665     -0.000170
      9.13534      3.66395     12.02209         0.000526     -0.000648      0.000784
      5.75786      1.56222      0.45270        -0.000939      0.000247      0.000073
      8.08956      5.26558      8.71255        -0.000622     -0.001968     -0.000259
      3.81013      0.38060      5.14880        -0.000632      0.000046      0.001551
     10.89112      6.88212     10.98750         0.000087     -0.000034     -0.001581
      7.08358      6.86754     12.03233         0.000421     -0.000204      0.000026
      8.56725      3.27459      7.43419         0.000009     -0.000252     -0.000328
      1.91156      1.52509      4.05651         0.000200      0.000119     -0.000550
      1.90635      1.52313     10.90781        -0.000084      0.000032      0.000009
      3.73262      4.90260      4.35096         0.000507     -0.000493     -0.000392
      6.54796      6.60458      7.43296         0.000110      0.000393     -0.000846
      5.68085      1.51537     12.08020        -0.000317     -0.000154      0.000178
      7.42722      4.85263      4.01480         0.000369     -0.000164     -0.000805
      5.79329      1.56246      4.34533         0.000692     -0.001195     -0.000657
      7.82508      0.51833      5.74937         0.003408     -0.000393      0.000921
      5.77637      3.85117      5.71489         0.002684     -0.000351      0.000108
 -----------------------------------------------------------------------------------
    total drift:                                0.001078     -0.012827     -0.020518
```

Strain 1 reversed is ε₁ = −1%.

```
point 1
DAV:  13    -0.324162748674E+03    0.10184E-05   -0.61240E-06  2920   0.357E-02
   1 F= -.32416275E+03 E0= -.32416275E+03  d E =-.149883E-15
  in kB      10.85663     3.91309     3.08580     0.66469    -0.70829     0.15955
  largest force 113.3 meV/Å
point 2
DAV:  21    -0.324170427087E+03   -0.50160E-06   -0.27576E-06  2048   0.169E-02
   1 F= -.32417043E+03 E0= -.32417043E+03  d E =-.122247E-20
  in kB       6.92122     2.92140     1.38749     0.16169    -0.51584     0.16583
  largest force 15.2 meV/Å
point 3
DAV:   9    -0.324170516170E+03   -0.11377E-05   -0.17896E-06  2200   0.183E-02
   1 F= -.32417052E+03 E0= -.32417052E+03  d E =-.127963E-19
  in kB       7.38278     3.45121     1.99718     0.07354    -0.36739     0.16067
  largest force 7.6 meV/Å
point 4
DAV:  14    -0.324170240264E+03    0.70429E-06   -0.31375E-06  2144   0.212E-02
   1 F= -.32417024E+03 E0= -.32417024E+03  d E =-.689717E-19
  in kB       6.66657     2.63740     1.18747     0.03864    -0.24978     0.12720
  largest force 11.4 meV/Å
point 5
DAV:  14    -0.324170523240E+03    0.61580E-06   -0.20765E-06  2048   0.180E-02
   1 F= -.32417052E+03 E0= -.32417052E+03  d E =-.162795E-18
  in kB       6.71628     2.69007     1.21255     0.08333    -0.36645     0.14600
  largest force 7.6 meV/Å
point 6
DAV:  14    -0.324170276909E+03   -0.56734E-07   -0.39045E-07  1832   0.153E-02
   1 F= -.32417028E+03 E0= -.32417028E+03  d E =-.198841E-18
  in kB       6.89054     2.62211     1.03357     0.13640    -0.44684     0.13179
  largest force 27.1 meV/Å
point 7
DAV:  14    -0.324170549467E+03   -0.42354E-06   -0.38857E-07  1800   0.118E-02
   1 F= -.32417055E+03 E0= -.32417055E+03  d E =-.493502E-18
  in kB       6.60769     2.60005     1.07124     0.10526    -0.40157     0.14937
  largest force 3.1 meV/Å
point 8
DAV:  14    -0.324170551909E+03    0.26701E-06   -0.21081E-07  1760   0.117E-02
   1 F= -.32417055E+03 E0= -.32417055E+03  d E =-.794995E-18
  in kB       6.66195     2.69048     1.14249     0.09618    -0.41314     0.15292
  largest force 3.2 meV/Å
point 9
DAV:  14    -0.324170559881E+03    0.48429E-07   -0.33630E-07  1760   0.892E-03
   1 F= -.32417056E+03 E0= -.32417056E+03  d E =-.791914E-18
  in kB       6.64051     2.66130     1.12488     0.10134    -0.41435     0.15771
  largest force 6.0 meV/Å
point 10
DAV:  14    -0.324170565981E+03   -0.16664E-06   -0.39512E-07  1752   0.930E-03
   1 F= -.32417057E+03 E0= -.32417057E+03  d E =-.828617E-18
  in kB       6.73673     2.70450     1.19397     0.09434    -0.41338     0.17438
  largest force 6.5 meV/Å
point 11
DAV:  14    -0.324170564851E+03   -0.21817E-07   -0.19882E-07  1760   0.749E-03
   1 F= -.32417056E+03 E0= -.32417056E+03  d E =-.104102E-17
  in kB       6.69161     2.70785     1.16806     0.10313    -0.42526     0.15988
  largest force 2.6 meV/Å
point 12
DAV:  14    -0.324170564885E+03   -0.59990E-08   -0.40984E-08  1736   0.358E-03
   1 F= -.32417056E+03 E0= -.32417056E+03  d E =-.109543E-17
  in kB       6.66499     2.68189     1.14278     0.10281    -0.42552     0.16041
  largest force 1.5 meV/Å
```

The last point's cell, positions and forces are:

```
  volume of cell :      682.20
      direct lattice vectors                 reciprocal lattice vectors
     7.416795900 -0.001635000 -0.003625700     0.134811372 -0.068861999 -0.005235216
     3.401649200  6.659617900 -0.002599000     0.000030525  0.150141119 -0.005263688
     0.783496800  0.483981900 13.809615300     0.000035400  0.000010177  0.072410948

 POSITION                                       TOTAL-FORCE (eV/Angst)
 -----------------------------------------------------------------------------------
      3.57160      4.85251     12.07607        -0.000362      0.000408     -0.000048
      7.28592      4.85482     10.93602        -0.000294      0.000498     -0.000044
      3.96761      2.83382      1.46224         0.000078      0.000173      0.000105
      4.59502      3.22793      8.86175         0.000822     -0.000831     -0.000405
      7.57922      2.78227      0.43666         0.000664     -0.000569     -0.000126
      9.40576      6.15699      1.45696         0.000045      0.000032     -0.000020
      9.96030      6.43738      8.87149         0.000684     -0.001209     -0.000108
      5.52341      6.00354      0.42566         0.000283     -0.000225     -0.000017
      3.56022      4.84227      0.38620        -0.000173     -0.000497      0.000355
      2.62119      1.97818      8.60690         0.000373      0.001396     -0.000237
      9.11084      3.71607      5.13983        -0.000046     -0.001116     -0.000223
      5.27422      3.67533     11.00500        -0.000075      0.000514     -0.000259
      8.96260      3.65954     12.04186        -0.000289      0.000311      0.000218
      5.64742      1.56727      0.48533        -0.000217     -0.000805     -0.000158
      7.94281      5.25107      8.70709         0.000100     -0.000121     -0.000180
      3.71685      0.36022      5.12595         0.000994     -0.000466      0.000874
     10.68675      6.88192     10.99006        -0.000709      0.000746      0.000395
      6.95533      6.86646     12.05878        -0.000410      0.000249     -0.000247
      8.39123      3.26210      7.42303        -0.000395      0.000208      0.000041
      1.84892      1.52333      4.03180        -0.000119      0.000237     -0.000149
      1.89254      1.53861     10.90557        -0.000404      0.000400     -0.000130
      3.62893      4.92368      4.31108        -0.000317      0.000215      0.000122
      6.41295      6.59144      7.41794        -0.000345      0.000341      0.000097
      5.58865      1.53428     12.10180        -0.000241      0.000157     -0.000006
      7.25420      4.84422      3.98683        -0.000194      0.000446     -0.000098
      5.64883      1.57942      4.30420        -0.000269      0.000190      0.000140
      7.63127      0.52080      5.73474         0.000623     -0.000335      0.000192
      5.62101      3.85001      5.69763         0.000192     -0.000347     -0.000086
 -----------------------------------------------------------------------------------
    total drift:                                0.000051     -0.019126      0.015615
```

Strain 2 is ε₂ = 1%.

```
point 1
DAV:  13    -0.324162359681E+03    0.83488E-06   -0.24953E-06  2336   0.404E-02
   1 F= -.32416236E+03 E0= -.32416236E+03  d E =-.299522E-25
  in kB      -3.91638   -10.33356    -3.66466     0.53035    -0.70319    -0.00610
  largest force 88.4 meV/Å
point 2
DAV:  16    -0.324170125735E+03   -0.11840E-05   -0.19126E-06  2104   0.340E-02
   1 F= -.32417013E+03 E0= -.32417013E+03  d E =-.202153E-17
  in kB      -3.35462    -7.60403    -2.31852     0.54546    -0.47172     0.07962
  largest force 11.7 meV/Å
point 3
DAV:   9    -0.324170331900E+03    0.79565E-06   -0.10704E-06  2152   0.219E-02
   1 F= -.32417033E+03 E0= -.32417033E+03  d E =-.200972E-11
  in kB      -2.36149    -6.70393    -1.30931     0.52682    -0.38512     0.01795
  largest force 8.2 meV/Å
point 4
DAV:   8    -0.324170351548E+03   -0.51749E-06   -0.67300E-06  2864   0.335E-02
   1 F= -.32417035E+03 E0= -.32417035E+03  d E =-.578645E-26
  in kB      -2.25416    -6.70053    -1.16625     0.51134    -0.41227     0.03778
  largest force 8.0 meV/Å
point 5
DAV:  14    -0.324166093482E+03    0.10186E-07   -0.54996E-06  2560   0.221E-02
   1 F= -.32416609E+03 E0= -.32416609E+03  d E =-.837301E-20
  in kB      -2.12813    -7.34807    -1.02561     0.30666    -0.54830     0.07891
  largest force 43.9 meV/Å
point 6
DAV:  18    -0.324170174693E+03   -0.11904E-05   -0.16847E-06  1928   0.167E-02
   1 F= -.32417017E+03 E0= -.32417017E+03  d E =-.352693E-19
  in kB      -2.29044    -6.84636    -1.23603     0.49087    -0.45007     0.04353
  largest force 9.2 meV/Å
point 7
DAV:  14    -0.324170343412E+03   -0.12750E-05   -0.37902E-07  1752   0.189E-02
   1 F= -.32417034E+03 E0= -.32417034E+03  d E =-.623652E-19
  in kB      -2.82519    -7.29076    -1.72369     0.51344    -0.41553     0.02921
  largest force 5.1 meV/Å
point 8
DAV:  14    -0.324170301725E+03   -0.30072E-06   -0.17208E-06  1912   0.107E-02
   1 F= -.32417030E+03 E0= -.32417030E+03  d E =-.664021E-19
  in kB      -2.60962    -7.08571    -1.49616     0.51437    -0.41631     0.01820
  largest force 13.4 meV/Å
point 9
DAV:  14    -0.324170352748E+03   -0.50080E-07   -0.30411E-07  1752   0.101E-02
   1 F= -.32417035E+03 E0= -.32417035E+03  d E =-.717608E-19
  in kB      -2.58386    -7.03609    -1.48256     0.51465    -0.41864     0.01999
  largest force 7.8 meV/Å
point 10
DAV:  14    -0.324170364296E+03    0.26892E-07   -0.40654E-07  1736   0.107E-02
   1 F= -.32417036E+03 E0= -.32417036E+03  d E =-.607758E-19
  in kB      -2.58801    -6.97035    -1.48704     0.53399    -0.49147     0.07274
  largest force 5.9 meV/Å
point 11
DAV:  14    -0.324170364292E+03   -0.14006E-08   -0.52572E-08  1736   0.381E-03
   1 F= -.32417036E+03 E0= -.32417036E+03  d E =-.639929E-19
  in kB      -2.57845    -6.96144    -1.47863     0.53411    -0.49139     0.07271
  largest force 5.0 meV/Å
```

The last point's cell, positions and forces are:

```
  volume of cell :      695.98
      direct lattice vectors                 reciprocal lattice vectors
     7.491713000 -0.001651300 -0.003625700     0.133463259 -0.068180197 -0.005235216
     3.436009300  6.726214100 -0.002599000     0.000030219  0.148654574 -0.005263687
     0.791410900  0.488821700 13.809615300     0.000035046  0.000010076  0.072410948

 POSITION                                       TOTAL-FORCE (eV/Angst)
 -----------------------------------------------------------------------------------
      3.59086      4.89433     12.05708         0.001352     -0.001048      0.000394
      7.34031      4.89337     10.93593         0.001355     -0.000963      0.000064
      4.03475      2.87902      1.44197         0.000656     -0.002283      0.000304
      4.60675      3.25273      8.86339         0.003693     -0.003361      0.000196
      7.62901      2.80259      0.40914        -0.000380     -0.000878      0.000857
      9.53109      6.23807      1.43592         0.000629     -0.001645      0.000548
     10.03564      6.48727      8.87364         0.002030     -0.003344     -0.000231
      5.56033      6.05069      0.39415        -0.000325      0.000699      0.001312
      3.59302      4.88775      0.36310         0.000726     -0.000131     -0.000601
      2.63346      1.98701      8.61532        -0.000098      0.001509     -0.000416
      9.22399      3.75871      5.15609        -0.002248      0.002225     -0.000550
      5.31615      3.70975     11.00133        -0.001065      0.001759      0.000826
      9.04497      3.69572     12.02111        -0.000791      0.001403      0.000675
      5.69652      1.57893      0.45451         0.000089     -0.000655     -0.000776
      8.01493      5.29295      8.70952        -0.000100      0.000425     -0.000120
      3.77767      0.37284      5.15067        -0.002903      0.002924      0.000813
     10.77757      6.94653     10.99006         0.000322      0.000060      0.000567
      7.01180      6.93254     12.02962         0.000404      0.000953     -0.001751
      8.48314      3.29490      7.43573        -0.000017      0.000334     -0.000274
      1.89789      1.54833      4.06090        -0.000953      0.001492     -0.000414
      1.88542      1.54493     10.91076         0.000232      0.000178     -0.000557
      3.68639      4.97858      4.34674        -0.000582      0.001150      0.000065
      6.48419      6.65851      7.43597        -0.000236      0.000904     -0.000850
      5.62206      1.54194     12.07727         0.000112      0.000129      0.000164
      7.35693      4.90706      4.01719        -0.000793      0.001433     -0.000532
      5.72627      1.60281      4.34128        -0.000071      0.001284     -0.000061
      7.73729      0.53737      5.74783        -0.000473     -0.001950      0.000009
      5.70729      3.90137      5.71228        -0.000567     -0.002603      0.000341
 -----------------------------------------------------------------------------------
    total drift:                                0.005198     -0.009778     -0.024280
```

Strain 2 reversed is ε₂ = −1%.

```
point 1
DAV:  15    -0.324162859957E+03   -0.74389E-06   -0.10174E-06  2112   0.155E-02
   1 F= -.32416286E+03 E0= -.32416286E+03  d E =-.884015E-11
  in kB       3.92160    10.78307     3.36397    -0.61929     0.83274    -0.02029
  largest force 94.5 meV/Å
point 2
DAV:  16    -0.324169529240E+03   -0.42081E-06   -0.38518E-06  2456   0.232E-02
   1 F= -.32416953E+03 E0= -.32416953E+03  d E =-.114121E-22
  in kB       2.41284     6.81416     1.11957    -0.63721     0.45635    -0.12799
  largest force 9.4 meV/Å
point 3
DAV:   8    -0.324169651319E+03   -0.72617E-06   -0.98162E-06  3072   0.347E-02
   1 F= -.32416965E+03 E0= -.32416965E+03  d E =-.138112E-20
  in kB       2.77275     7.15031     1.49939    -0.59678     0.39044    -0.09208
  largest force 6.6 meV/Å
point 4
DAV:   9    -0.324169291200E+03    0.74788E-06   -0.18332E-06  2368   0.240E-02
   1 F= -.32416929E+03 E0= -.32416929E+03  d E =-.951415E-19
  in kB       2.86140     7.35144     1.62700    -0.52788     0.36070    -0.08329
  largest force 9.8 meV/Å
point 5
DAV:  14    -0.324169644070E+03   -0.21340E-07   -0.10996E-06  1840   0.202E-02
   1 F= -.32416964E+03 E0= -.32416964E+03  d E =-.482584E-20
  in kB       2.72699     7.17391     1.46181    -0.57508     0.38380    -0.08855
  largest force 7.9 meV/Å
point 6
DAV:  14    -0.324169645262E+03    0.90160E-07   -0.24366E-07  1760   0.903E-03
   1 F= -.32416965E+03 E0= -.32416965E+03  d E =-.706365E-20
  in kB       2.78429     7.22233     1.49752    -0.57820     0.44190    -0.12126
  largest force 8.5 meV/Å
point 7
DAV:  14    -0.324169685347E+03    0.97381E-07   -0.53790E-07  1760   0.155E-02
   1 F= -.32416969E+03 E0= -.32416969E+03  d E =-.925253E-20
  in kB       2.72159     7.13013     1.42066    -0.60106     0.44872    -0.10956
  largest force 7.1 meV/Å
point 8
DAV:  15    -0.324169650019E+03    0.10099E-05   -0.46661E-06  2200   0.271E-02
   1 F= -.32416965E+03 E0= -.32416965E+03  d E =-.134566E-19
  in kB       2.70205     7.11959     1.42438    -0.61412     0.43437    -0.14831
  largest force 5.7 meV/Å
point 9
DAV:  18    -0.324168501442E+03   -0.13175E-05   -0.41266E-06  2568   0.192E-02
   1 F= -.32416850E+03 E0= -.32416850E+03  d E =-.719521E-19
  in kB       2.91467     7.45905     1.73687    -0.60805     0.23510    -0.34487
  largest force 19.4 meV/Å
point 10
DAV:  14    -0.324169566706E+03    0.13523E-05   -0.53756E-06  2544   0.270E-02
   1 F= -.32416957E+03 E0= -.32416957E+03  d E =-.137331E-19
  in kB       2.80694     7.28008     1.56771    -0.60297     0.37004    -0.18535
  largest force 9.1 meV/Å
point 11
DAV:  14    -0.324169648199E+03   -0.90880E-07   -0.22857E-06  2016   0.131E-02
   1 F= -.32416965E+03 E0= -.32416965E+03  d E =-.128755E-19
  in kB       2.68282     7.12977     1.42200    -0.59998     0.40274    -0.15651
  largest force 12.6 meV/Å
point 12
DAV:  14    -0.324169655004E+03    0.15464E-06   -0.28753E-07  1760   0.105E-02
   1 F= -.32416966E+03 E0= -.32416966E+03  d E =-.123698E-19
  in kB       2.72540     7.16565     1.43616    -0.59078     0.43220    -0.13951
  largest force 4.8 meV/Å
point 13
DAV:  14    -0.324169654775E+03   -0.95097E-08   -0.52415E-08  1760   0.534E-03
   1 F= -.32416965E+03 E0= -.32416965E+03  d E =-.123689E-19
  in kB       2.71083     7.15043     1.41932    -0.59044     0.43192    -0.13938
  largest force 4.2 meV/Å
```

The last point's cell, positions and forces are:

```
  volume of cell :      682.20
      direct lattice vectors                 reciprocal lattice vectors
     7.491713000 -0.001618700 -0.003625700     0.133463258 -0.069557575 -0.005235216
     3.436009300  6.593021700 -0.002599000     0.000030221  0.151657696 -0.005263688
     0.791410900  0.479142100 13.809615300     0.000035046  0.000010280  0.072410948

 POSITION                                       TOTAL-FORCE (eV/Angst)
 -----------------------------------------------------------------------------------
      3.60404      4.79993     12.07689         0.000525     -0.000780      0.000161
      7.35535      4.80458     10.93474         0.000638     -0.000173     -0.000284
      4.01712      2.79026      1.46749        -0.001356      0.000532     -0.000833
      4.62341      3.22207      8.86143         0.000082      0.001465     -0.000784
      7.64549      2.75987      0.43395        -0.001285      0.002498     -0.000030
      9.51043      6.08164      1.46092        -0.001937      0.000575     -0.000311
     10.03857      6.39808      8.87225        -0.000779      0.002402     -0.001142
      5.56527      5.94906      0.42250        -0.002849      0.002505      0.000350
      3.59902      4.79105      0.38221         0.001741     -0.000880     -0.000056
      2.64573      1.97884      8.60970         0.000754     -0.000311      0.000818
      9.20327      3.68102      5.13933         0.001013     -0.001646      0.000276
      5.32563      3.65029     11.00181         0.000410     -0.000186      0.000152
      9.05082      3.63316     12.04278        -0.000784      0.000698     -0.000465
      5.70877      1.55287      0.48227         0.001443     -0.000902     -0.000402
      8.01654      5.21599      8.71117         0.000912      0.000081     -0.002005
      3.75654      0.36176      5.12568         0.000498     -0.000646     -0.000484
     10.78972      6.82381     10.98700         0.000525      0.000081      0.000822
      7.02055      6.81038     12.06042         0.000508     -0.000317     -0.000177
      8.47734      3.23606      7.42178         0.000797     -0.000619      0.000066
      1.86986      1.49489      4.02861        -0.000234     -0.000265     -0.000166
      1.90586      1.52057     10.90159         0.000736     -0.000092      0.000360
      3.68051      4.84185      4.31567         0.000801     -0.000142      0.000118
      6.47883      6.53344      7.41542         0.000413     -0.000196      0.000319
      5.64058      1.51578     12.10432         0.000880     -0.000487      0.000009
      7.33062      4.78435      3.98373         0.000412     -0.000060      0.000203
      5.72235      1.53206      4.30885         0.001110     -0.000001     -0.000123
      7.72706      0.49660      5.73725        -0.001711     -0.000502      0.003205
      5.69640      3.79401      5.69873        -0.003263     -0.002631      0.000402
 -----------------------------------------------------------------------------------
    total drift:                                0.000463      0.004214      0.012618
```

Strain 3 is ε₃ = 1%.

```
point 1
DAV:  16    -0.324160765372E+03   -0.87847E-06   -0.53262E-07  2080   0.138E-02
   1 F= -.32416077E+03 E0= -.32416077E+03  d E =-.587107E-14
  in kB      -3.14688    -3.38142   -10.76630     0.21410     0.16520     0.25047
  largest force 159.4 meV/Å
point 2
DAV:  13    -0.324179456493E+03   -0.87377E-06   -0.53553E-06  2776   0.409E-02
   1 F= -.32417946E+03 E0= -.32417946E+03  d E =-.137083E-25
  in kB      -1.27706    -1.47318    -2.80502     0.29804     0.08185     0.03573
  largest force 17.2 meV/Å
point 3
DAV:  17    -0.324179304394E+03   -0.26579E-07   -0.10978E-06  1768   0.171E-02
   1 F= -.32417930E+03 E0= -.32417930E+03  d E =-.328196E-23
  in kB      -1.75863    -2.01193    -3.47946     0.16603     0.03796     0.21778
  largest force 23.4 meV/Å
point 4
DAV:  17    -0.324179581373E+03   -0.32880E-07   -0.65755E-07  1752   0.131E-02
   1 F= -.32417958E+03 E0= -.32417958E+03  d E =-.172070E-21
  in kB      -1.56810    -1.78265    -3.32611     0.26188     0.07444     0.04896
  largest force 4.1 meV/Å
point 5
DAV:  14    -0.324179608366E+03   -0.13700E-05   -0.89853E-07  1760   0.154E-02
   1 F= -.32417961E+03 E0= -.32417961E+03  d E =-.353185E-21
  in kB      -1.27310    -1.54832    -3.07424     0.23505     0.04063     0.08167
  largest force 14.2 meV/Å
point 6
DAV:  14    -0.324179641708E+03   -0.34717E-07   -0.30679E-07  1760   0.107E-02
   1 F= -.32417964E+03 E0= -.32417964E+03  d E =-.726370E-21
  in kB      -1.30079    -1.54560    -3.03869     0.24836     0.01869     0.08354
  largest force 9.5 meV/Å
point 7
DAV:  14    -0.324179628343E+03   -0.24509E-07   -0.20331E-07  1744   0.775E-03
   1 F= -.32417963E+03 E0= -.32417963E+03  d E =-.115253E-20
  in kB      -1.33599    -1.55322    -3.09032     0.25894     0.02696     0.09743
  largest force 2.6 meV/Å
point 8
DAV:  14    -0.324179628216E+03   -0.13744E-07   -0.13027E-07  1752   0.628E-03
   1 F= -.32417963E+03 E0= -.32417963E+03  d E =-.127684E-20
  in kB      -1.34034    -1.56012    -3.09658     0.26097     0.02671     0.09751
  largest force 3.0 meV/Å
```

The last point's cell, positions and forces are:

```
  volume of cell :      695.98
      direct lattice vectors                 reciprocal lattice vectors
     7.491713000 -0.001635000 -0.003662000     0.133463259 -0.068861999 -0.005183382
     3.436009300  6.659617900 -0.002625000     0.000030220  0.150141119 -0.005211572
     0.791410900  0.483981900 13.947711500     0.000035047  0.000010177  0.071694008

 POSITION                                       TOTAL-FORCE (eV/Angst)
 -----------------------------------------------------------------------------------
      3.59629      4.84547     12.17984         0.000044      0.000039     -0.000187
      7.34687      4.84585     11.02930         0.000041      0.000339     -0.000108
      4.03825      2.84365      1.45372         0.000347     -0.000661      0.000485
      4.61981      3.23445      8.96557         0.002305     -0.001717      0.000736
      7.63300      2.77848      0.38371         0.000879     -0.001994     -0.000723
      9.53190      6.16656      1.44785        -0.000886     -0.001467     -0.000061
     10.03771      6.44235      8.97654         0.001613     -0.001312      0.000834
      5.55787      5.99985      0.36801         0.000532     -0.001314      0.000236
      3.58965      4.83693      0.35181        -0.000389      0.000649     -0.000258
      2.64092      1.98489      8.70083        -0.000055     -0.000379      0.000354
      9.21513      3.72325      5.22850        -0.000286     -0.000438      0.000211
      5.31891      3.67516     11.10999        -0.000320     -0.000075     -0.000100
      9.04566      3.66101     12.13199         0.000228     -0.000153      0.000030
      5.69597      1.56164      0.44843        -0.000572      0.000734     -0.000398
      8.01433      5.25576      8.80112        -0.000171      0.000206      0.000501
      3.76957      0.36851      5.22163        -0.000652      0.000266      0.000475
     10.78275      6.88392     11.09519        -0.000495      0.000554     -0.000223
      7.01231      6.86694     12.14128         0.000225      0.000147     -0.000681
      8.48540      3.27034      7.51131        -0.001329     -0.000088      0.000873
      1.88764      1.52486      4.12475        -0.000538      0.000673     -0.000115
      1.89544      1.53232     10.99798         0.000240      0.000007      0.000081
      3.68165      4.91153      4.39614         0.000516      0.000951     -0.000233
      6.48434      6.59865      7.50969        -0.000302      0.000835     -0.000312
      5.62951      1.52509     12.20522        -0.000208      0.000421      0.000029
      7.34576      4.84863      4.07877        -0.000625      0.000777     -0.000054
      5.72269      1.56709      4.39074        -0.000605      0.000808      0.000317
      7.72892      0.51637      5.81338         0.000293      0.001505      0.000058
      5.69740      3.84592      5.77511         0.000172      0.000690     -0.001768
 -----------------------------------------------------------------------------------
    total drift:                                0.011719     -0.027489     -0.007988
```

Strain 3 reversed is ε₃ = −1%.

```
point 1
DAV:  17    -0.324162369585E+03   -0.27865E-06   -0.11017E-06  2024   0.176E-02
   1 F= -.32416237E+03 E0= -.32416237E+03  d E =-.373832E-11
  in kB       3.22109     3.46676    11.16018    -0.25481    -0.19488    -0.33642
  largest force 163.6 meV/Å
point 2
DAV:  13    -0.324177802088E+03   -0.12299E-05   -0.11046E-05  3976   0.314E-02
   1 F= -.32417780E+03 E0= -.32417780E+03  d E =-.318741E-21
  in kB       1.37933     1.61699     3.19608    -0.26518    -0.10392    -0.10063
  largest force 19.1 meV/Å
point 3
DAV:   9    -0.324178038954E+03    0.10670E-05   -0.15591E-06  2184   0.277E-02
   1 F= -.32417804E+03 E0= -.32417804E+03  d E =-.286648E-19
  in kB       1.74947     2.02261     3.54753    -0.31209    -0.07270    -0.14666
  largest force 12.6 meV/Å
point 4
DAV:   7    -0.324178111471E+03   -0.72814E-07   -0.74323E-06  3288   0.306E-02
   1 F= -.32417811E+03 E0= -.32417811E+03  d E =-.325263E-18
  in kB       1.50689     1.81355     3.33604    -0.31240    -0.07869    -0.13520
  largest force 6.7 meV/Å
point 5
DAV:  14    -0.324178080587E+03   -0.30450E-07   -0.39468E-07  1760   0.137E-02
   1 F= -.32417808E+03 E0= -.32417808E+03  d E =-.238056E-20
  in kB       1.45494     1.73660     3.34882    -0.32863    -0.11106    -0.16145
  largest force 7.2 meV/Å
point 6
DAV:  14    -0.324178109239E+03   -0.54097E-07   -0.28620E-07  1760   0.111E-02
   1 F= -.32417811E+03 E0= -.32417811E+03  d E =-.584481E-20
  in kB       1.40921     1.69188     3.24996    -0.31750    -0.08947    -0.12218
  largest force 3.8 meV/Å
point 7
DAV:  14    -0.324178094164E+03    0.22537E-07   -0.25661E-07  1760   0.950E-03
   1 F= -.32417809E+03 E0= -.32417809E+03  d E =-.541739E-20
  in kB       1.41339     1.72500     3.24551    -0.30758    -0.10624    -0.14095
  largest force 3.3 meV/Å
point 8
DAV:  14    -0.324178095787E+03   -0.16920E-07   -0.29664E-07  1760   0.910E-03
   1 F= -.32417810E+03 E0= -.32417810E+03  d E =-.502013E-20
  in kB       1.39147     1.71023     3.23178    -0.30481    -0.09853    -0.12561
  largest force 5.3 meV/Å
point 9
DAV:  14    -0.324178106707E+03    0.85784E-08   -0.82961E-07  1792   0.107E-02
   1 F= -.32417811E+03 E0= -.32417811E+03  d E =-.715018E-20
  in kB       1.41190     1.68845     3.22927    -0.31744    -0.09273    -0.12987
  largest force 6.2 meV/Å
point 10
DAV:  15    -0.324164916537E+03    0.10634E-05   -0.45290E-06  2560   0.268E-02
   1 F= -.32416492E+03 E0= -.32416492E+03  d E =-.388267E-17
  in kB       2.20278     1.14758     3.08965    -0.73452     0.19947    -0.30129
  largest force 74.1 meV/Å
point 11
DAV:  20    -0.324178007776E+03   -0.73087E-06   -0.72926E-07  1856   0.193E-02
   1 F= -.32417801E+03 E0= -.32417801E+03  d E =-.126682E-19
  in kB       1.51162     1.66529     3.25431    -0.32865    -0.05870    -0.13687
  largest force 9.6 meV/Å
point 12
DAV:  15    -0.324178092146E+03    0.27884E-06   -0.26859E-06  2320   0.179E-02
   1 F= -.32417809E+03 E0= -.32417809E+03  d E =-.863669E-20
  in kB       1.44589     1.69674     3.23384    -0.31691    -0.08297    -0.13842
  largest force 5.3 meV/Å
point 13
DAV:  14    -0.324178091649E+03    0.13319E-07   -0.93475E-08  1752   0.548E-03
   1 F= -.32417809E+03 E0= -.32417809E+03  d E =-.870102E-20
  in kB       1.45128     1.70375     3.23958    -0.31593    -0.08300    -0.13905
  largest force 2.5 meV/Å
```

The last point's cell, positions and forces are:

```
  volume of cell :      682.20
      direct lattice vectors                 reciprocal lattice vectors
     7.491713000 -0.001635000 -0.003589400     0.133463259 -0.068861999 -0.005288097
     3.436009300  6.659617900 -0.002573000     0.000030220  0.150141119 -0.005316856
     0.791410900  0.483981900 13.671519100     0.000035046  0.000010177  0.073142372

 POSITION                                       TOTAL-FORCE (eV/Angst)
 -----------------------------------------------------------------------------------
      3.59834      4.84779     11.95284        -0.000182      0.000328     -0.000042
      7.34908      4.84713     10.84293        -0.000217      0.000401     -0.000060
      4.01163      2.82553      1.45250        -0.000577      0.000352     -0.000073
      4.61357      3.24301      8.76094        -0.000960      0.000955     -0.000013
      7.63792      2.78256      0.46137         0.000365     -0.000771     -0.000346
      9.50432      6.14875      1.44750        -0.000155      0.000314     -0.000216
     10.03246      6.44836      8.76927        -0.000925      0.001201     -0.000059
      5.56281      6.00505      0.44773         0.000250     -0.001208     -0.000299
      3.60116      4.84253      0.39176        -0.000360      0.000585     -0.000244
      2.64250      1.98520      8.52140        -0.000328     -0.000270      0.000063
      9.21268      3.71986      5.06217         0.000661     -0.000395      0.000068
      5.32274      3.67897     10.89914        -0.000466     -0.000170     -0.000015
      9.05072      3.66402     11.93563        -0.000452      0.000017     -0.000308
      5.70693      1.56622      0.48948        -0.000228      0.000747     -0.000040
      8.01482      5.25502      8.62120        -0.000289     -0.000288     -0.000058
      3.76675      0.36562      5.05648         0.000377     -0.000050     -0.000076
     10.78967      6.88676     10.88001         0.000016     -0.000139     -0.000045
      7.02034      6.87034     11.94729        -0.000023     -0.000299      0.000160
      8.47902      3.26525      7.34411        -0.000085      0.000159     -0.000133
      1.88158      1.51944      3.96698        -0.000122      0.000181      0.000050
      1.89964      1.53310     10.81257        -0.000099     -0.000118     -0.000097
      3.68677      4.91237      4.26525         0.000351      0.000141      0.000018
      6.47735      6.59452      7.34252        -0.000056      0.000211     -0.000165
      5.63423      1.52697     11.97675        -0.000162      0.000168     -0.000000
      7.34012      4.84408      3.92209        -0.000149      0.000205      0.000164
      5.72675      1.56868      4.25928         0.000233      0.000092      0.000095
      7.73631      0.51917      5.67361         0.001879     -0.001261      0.001020
      5.70545      3.84914      5.63582         0.001703     -0.001088      0.000651
 -----------------------------------------------------------------------------------
    total drift:                               -0.003463     -0.008085      0.004970
```

Strain 4 is ε₄ = 1.5%.

```
point 1
DAV:  15    -0.324167549471E+03   -0.75387E-06   -0.95746E-07  2160   0.199E-02
   1 F= -.32416755E+03 E0= -.32416755E+03  d E =-.574748E-20
  in kB       1.03188    -1.04079     0.21022    -0.01184    -5.45928     0.39361
  largest force 129.6 meV/Å
point 2
DAV:  13    -0.324178543192E+03   -0.13200E-05   -0.23310E-06  2264   0.270E-02
   1 F= -.32417854E+03 E0= -.32417854E+03  d E =-.390995E-26
  in kB       0.60034    -0.64248     0.08550    -0.19722    -1.70703     0.33590
  largest force 11.2 meV/Å
point 3
DAV:  16    -0.324178675159E+03   -0.66648E-06   -0.66962E-06  2840   0.283E-02
   1 F= -.32417868E+03 E0= -.32417868E+03  d E =-.131772E-19
  in kB       0.39098    -0.77609    -0.12239    -0.11654    -1.88983     0.47711
  largest force 10.1 meV/Å
point 4
DAV:  11    -0.324178786803E+03   -0.11341E-05   -0.56494E-06  2696   0.518E-02
   1 F= -.32417879E+03 E0= -.32417879E+03  d E =-.553672E-19
  in kB      -0.04508    -1.20618    -0.51567    -0.09982    -1.98748     0.41789
  largest force 4.9 meV/Å
point 5
DAV:  14    -0.324178862405E+03   -0.53053E-07   -0.27495E-06  2056   0.131E-02
   1 F= -.32417886E+03 E0= -.32417886E+03  d E =-.256747E-18
  in kB       0.55937    -0.67452     0.06302    -0.13189    -1.95131     0.40863
  largest force 6.9 meV/Å
point 6
DAV:  15    -0.324167658206E+03   -0.27726E-06   -0.11962E-06  1976   0.272E-02
   1 F= -.32416766E+03 E0= -.32416766E+03  d E =-.198858E-18
  in kB       0.55527    -1.24884    -0.22810    -0.44542    -1.41007     0.11783
  largest force 67.7 meV/Å
point 7
DAV:  16    -0.324178723092E+03    0.10097E-05   -0.83699E-07  2000   0.167E-02
   1 F= -.32417872E+03 E0= -.32417872E+03  d E =-.434340E-21
  in kB       0.54715    -0.75279     0.03551    -0.14470    -1.78942     0.38390
  largest force 11.8 meV/Å
point 8
DAV:  14    -0.324178860872E+03   -0.17405E-06   -0.79408E-07  1800   0.123E-02
   1 F= -.32417886E+03 E0= -.32417886E+03  d E =-.620006E-21
  in kB       0.57775    -0.66234     0.06918    -0.13604    -1.84940     0.39164
  largest force 11.6 meV/Å
point 9
DAV:  14    -0.324178879025E+03   -0.41004E-07   -0.23202E-07  1760   0.780E-03
   1 F= -.32417888E+03 E0= -.32417888E+03  d E =-.689392E-21
  in kB       0.57087    -0.67231     0.06149    -0.13743    -1.84878     0.39928
  largest force 4.9 meV/Å
point 10
DAV:  14    -0.324178879056E+03   -0.36562E-08   -0.36720E-08  1760   0.384E-03
   1 F= -.32417888E+03 E0= -.32417888E+03  d E =-.699578E-21
  in kB       0.56797    -0.67529     0.05809    -0.13780    -1.84846     0.39886
  largest force 2.8 meV/Å
```

The last point's cell, positions and forces are:

```
  volume of cell :      689.05
      direct lattice vectors                 reciprocal lattice vectors
     7.491713000 -0.001662200 -0.003638000     0.133463258 -0.068826607 -0.004719016
     3.436009300  6.659598400  0.047348100     0.000030220  0.150189045 -0.006390105
     0.791410900  0.587554000 13.813245200     0.000035047 -0.000532935  0.072414945

 POSITION                                       TOTAL-FORCE (eV/Angst)
 -----------------------------------------------------------------------------------
      3.59326      4.92171     12.10198        -0.000587      0.000435     -0.000250
      7.34368      4.92759     10.97200         0.000071     -0.000439     -0.000294
      4.01856      2.80414      1.47844        -0.000321      0.000978     -0.000025
      4.60905      3.32466      8.88855         0.000081     -0.001246     -0.000198
      7.63258      2.74872      0.44138        -0.000745      0.001223     -0.000490
      9.51555      6.12943      1.49560        -0.000218      0.000745      0.000026
     10.02850      6.53446      8.92416         0.000385     -0.001635      0.000111
      5.55571      5.96360      0.45547        -0.000515      0.002377     -0.000655
      3.58436      4.81113      0.40509         0.000260     -0.000028     -0.000351
      2.64804      2.04810      8.62567        -0.000527      0.000668      0.000565
      9.22020      3.78653      5.17674        -0.000415      0.000601     -0.000112
      5.31632      3.75848     11.02913         0.000243      0.000071     -0.000104
      9.04480      3.73789     12.05526         0.000056     -0.000097      0.000410
      5.69362      1.54153      0.48214         0.000119     -0.000397     -0.000035
      8.02262      5.32157      8.74765        -0.000556      0.000568      0.000182
      3.77262      0.43428      5.13705        -0.000035      0.001434     -0.000097
     10.77903      6.96802     11.04050        -0.000205      0.000063      0.000645
      7.01475      6.94311     12.09934        -0.000437     -0.000344      0.000340
      8.48365      3.33593      7.45644         0.000396      0.000030     -0.000358
      1.88724      1.59573      4.05737        -0.000178     -0.001036      0.000351
      1.89405      1.61054     10.91892        -0.000087     -0.000366     -0.000259
      3.69563      4.97280      4.36545        -0.000210     -0.000292     -0.000429
      6.48450      6.66697      7.47440         0.000161     -0.000148     -0.000225
      5.62792      1.60326     12.10625        -0.000788      0.000306     -0.000015
      7.34833      4.91825      4.03832        -0.000093     -0.000393      0.000481
      5.73683      1.62942      4.33177        -0.000089     -0.000157     -0.000490
      7.74223      0.56769      5.74592         0.002396     -0.001385      0.000303
      5.71203      3.89731      5.73335         0.001835     -0.001535      0.000975
 -----------------------------------------------------------------------------------
    total drift:                               -0.001463     -0.002182      0.002772
```

Strain 4 reversed is ε₄ = −1.5%.

```
point 1
DAV:  12    -0.324167244642E+03   -0.97759E-06   -0.11678E-05  3432   0.319E-02
   1 F= -.32416724E+03 E0= -.32416724E+03  d E =-.383785E-27
  in kB      -1.01102     1.25265    -0.33463    -0.07567     5.55055    -0.42796
  largest force 130.3 meV/Å
point 2
DAV:  13    -0.324178583700E+03   -0.56657E-06   -0.56287E-06  2576   0.210E-02
   1 F= -.32417858E+03 E0= -.32417858E+03  d E =-.146844E-23
  in kB      -0.60956     0.72003    -0.09602     0.10876     1.80996    -0.38991
  largest force 17.0 meV/Å
point 3
DAV:  16    -0.324178939845E+03   -0.32305E-06   -0.15869E-06  1872   0.179E-02
   1 F= -.32417894E+03 E0= -.32417894E+03  d E =-.118933E-21
  in kB      -0.87667     0.27430    -0.41632     0.05022     1.82985    -0.50892
  largest force 7.5 meV/Å
point 4
DAV:   8    -0.324179018136E+03    0.11687E-06   -0.14565E-06  2088   0.231E-02
   1 F= -.32417902E+03 E0= -.32417902E+03  d E =-.680358E-21
  in kB      -0.35939     0.75808     0.07370     0.06298     1.92396    -0.48675
  largest force 3.3 meV/Å
point 5
DAV:  14    -0.324179018085E+03   -0.67452E-06   -0.49308E-06  2240   0.209E-02
   1 F= -.32417902E+03 E0= -.32417902E+03  d E =-.277982E-20
  in kB      -0.60022     0.55664    -0.15810     0.08367     1.94827    -0.44397
  largest force 5.9 meV/Å
point 6
DAV:  18    -0.324167733588E+03   -0.10789E-05   -0.46892E-07  1944   0.226E-02
   1 F= -.32416773E+03 E0= -.32416773E+03  d E =-.122500E-20
  in kB      -0.21005     1.60717     0.24671     0.46255     2.33029     0.22847
  largest force 88.5 meV/Å
point 7
DAV:  14    -0.324178940977E+03    0.11590E-05   -0.57795E-06  2584   0.295E-02
   1 F= -.32417894E+03 E0= -.32417894E+03  d E =-.113089E-19
  in kB      -0.38286     0.78449     0.05424     0.13445     1.94061    -0.40628
  largest force 19.8 meV/Å
point 8
DAV:  14    -0.324179007008E+03    0.96446E-06   -0.33288E-07  1784   0.160E-02
   1 F= -.32417901E+03 E0= -.32417901E+03  d E =-.189537E-19
  in kB      -0.56164     0.59452    -0.10059     0.08810     1.91888    -0.43384
  largest force 5.7 meV/Å
point 9
DAV:  14    -0.324179001963E+03   -0.12486E-06   -0.13195E-05  3152   0.185E-02
   1 F= -.32417900E+03 E0= -.32417900E+03  d E =-.358908E-19
  in kB      -0.57574     0.64447    -0.09881     0.06043     1.91352    -0.48346
  largest force 6.2 meV/Å
point 10
DAV:  14    -0.324178981355E+03    0.35283E-06   -0.28112E-07  1760   0.900E-03
   1 F= -.32417898E+03 E0= -.32417898E+03  d E =-.374189E-19
  in kB      -0.58848     0.65423    -0.09088     0.06725     1.91575    -0.51637
  largest force 5.0 meV/Å
point 11
DAV:  14    -0.324178980261E+03   -0.14723E-07   -0.11230E-07  1760   0.527E-03
   1 F= -.32417898E+03 E0= -.32417898E+03  d E =-.398790E-19
  in kB      -0.61413     0.63032    -0.11185     0.06559     1.91481    -0.51433
  largest force 3.9 meV/Å
```

The last point's cell, positions and forces are:

```
  volume of cell :      689.05
      direct lattice vectors                 reciprocal lattice vectors
     7.491713000 -0.001607800 -0.003613400     0.133463259 -0.068905139 -0.005752004
     3.436009300  6.659637400 -0.052546100     0.000030219  0.150110085 -0.004137862
     0.791410900  0.380409800 13.805985400     0.000035046  0.000553290  0.072415098

 POSITION                                       TOTAL-FORCE (eV/Angst)
 -----------------------------------------------------------------------------------
      3.60368      4.77014     12.02872        -0.000434      0.000060     -0.000033
      7.35007      4.77522     10.89773        -0.000478      0.000678      0.000216
      4.03257      2.85473      1.42987        -0.000567      0.001654      0.001297
      4.62486      3.14773      8.83528        -0.000409      0.001403      0.000810
      7.64818      2.80807      0.39786        -0.000406     -0.000686     -0.000550
      9.52917      6.18328      1.39851        -0.000908      0.001602      0.001853
     10.04838      6.35154      8.82224        -0.000060      0.000609      0.000870
      5.57251      6.02354      0.36504        -0.000970     -0.000651      0.000070
      3.60817      4.85575      0.33861         0.001477     -0.000522     -0.000256
      2.63085      1.92156      8.59927        -0.000568     -0.000636     -0.000015
      9.20146      3.65433      5.12304         0.000451      0.000255     -0.000264
      5.32741      3.59707     10.97403         0.000292      0.000398     -0.000958
      9.04853      3.59589     12.00093         0.000526     -0.000499     -0.000293
      5.71726      1.58680      0.45790         0.000908      0.000311     -0.000639
      8.00732      5.19637      8.67205         0.000257     -0.000498     -0.000227
      3.75691      0.30545      5.13404         0.003004      0.002228      0.001162
     10.79596      6.80236     10.93656        -0.000608      0.000094     -0.001243
      7.02142      6.80324     11.99909         0.001687     -0.001902     -0.000743
      8.47330      3.19875      7.40560        -0.000337      0.000181      0.000195
      1.87350      1.45121      4.03216        -0.000230     -0.000127     -0.000415
      1.90240      1.45643     10.89500        -0.000776      0.000356     -0.000234
      3.66557      4.84982      4.29943        -0.000644     -0.000054      0.000247
      6.47726      6.53048      7.37400        -0.000339      0.000646     -0.000755
      5.64074      1.45246     12.07671         0.000090     -0.000529      0.000415
      7.33527      4.77608      3.96353         0.000292     -0.000752     -0.000669
      5.70888      1.50996      4.31692        -0.001226     -0.000582      0.000957
      7.71657      0.46862      5.74013        -0.000064     -0.001575     -0.000598
      5.68746      3.80117      5.67840         0.000041     -0.001461     -0.000201
 -----------------------------------------------------------------------------------
    total drift:                                0.013589      0.001971      0.006607
```

Strain 5 is ε₅ = 1.5%.

```
point 1
DAV:  14    -0.324168762693E+03   -0.35376E-06   -0.31692E-06  2552   0.296E-02
   1 F= -.32416876E+03 E0= -.32416876E+03  d E =-.940936E-17
  in kB      -0.34756    -0.15219     0.19672     0.99958     0.37430    -5.09103
  largest force 148.2 meV/Å
point 2
DAV:  14    -0.324180025635E+03   -0.28165E-06   -0.35459E-06  2424   0.335E-02
   1 F= -.32418003E+03 E0= -.32418003E+03  d E =-.306746E-24
  in kB      -0.32027     0.09250     0.12728     0.39302     0.22743    -1.41204
  largest force 11.8 meV/Å
point 3
DAV:   9    -0.324180095177E+03    0.11696E-05   -0.12698E-06  2088   0.322E-02
   1 F= -.32418010E+03 E0= -.32418010E+03  d E =-.105064E-21
  in kB       0.61491     1.03035     0.89495     0.46273     0.24772    -1.29401
  largest force 16.2 meV/Å
point 4
DAV:  14    -0.324180332431E+03   -0.11101E-05   -0.21910E-06  2040   0.142E-02
   1 F= -.32418033E+03 E0= -.32418033E+03  d E =-.181494E-20
  in kB      -0.25015     0.12788     0.06712     0.45179     0.31737    -1.50416
  largest force 5.2 meV/Å
point 5
DAV:  14    -0.324180374042E+03   -0.62294E-06   -0.32123E-07  1760   0.132E-02
   1 F= -.32418037E+03 E0= -.32418037E+03  d E =-.402543E-20
  in kB      -0.22000     0.18999     0.18198     0.42358     0.28227    -1.53602
  largest force 5.2 meV/Å
point 6
DAV:  14    -0.324180387621E+03    0.14978E-07   -0.45606E-07  1760   0.130E-02
   1 F= -.32418039E+03 E0= -.32418039E+03  d E =-.132885E-19
  in kB      -0.21004     0.22073     0.19732     0.42544     0.30374    -1.51774
  largest force 6.6 meV/Å
point 7
DAV:  14    -0.324180341009E+03   -0.10477E-08   -0.51565E-07  1768   0.119E-02
   1 F= -.32418034E+03 E0= -.32418034E+03  d E =-.302252E-19
  in kB      -0.18150     0.19564     0.18828     0.41273     0.30478    -1.51835
  largest force 5.4 meV/Å
point 8
DAV:  14    -0.324180335499E+03   -0.26870E-07   -0.26160E-07  1752   0.817E-03
   1 F= -.32418034E+03 E0= -.32418034E+03  d E =-.320148E-19
  in kB      -0.19559     0.15428     0.17125     0.40792     0.33271    -1.53674
  largest force 7.3 meV/Å
point 9
DAV:  14    -0.324180372743E+03    0.42566E-06   -0.99066E-07  1816   0.139E-02
   1 F= -.32418037E+03 E0= -.32418037E+03  d E =-.198713E-19
  in kB      -0.22422     0.18029     0.20631     0.41664     0.27718    -1.55657
  largest force 8.2 meV/Å
point 10
DAV:  16    -0.324173208238E+03    0.54595E-07   -0.14802E-06  2056   0.210E-02
   1 F= -.32417321E+03 E0= -.32417321E+03  d E =-.252324E-21
  in kB      -0.55270     0.33531     0.38986     0.39548    -0.45308    -1.77671
  largest force 45.2 meV/Å
point 11
DAV:  15    -0.324180314861E+03    0.65285E-06   -0.12772E-05  3544   0.329E-02
   1 F= -.32418031E+03 E0= -.32418031E+03  d E =-.130922E-19
  in kB      -0.49148    -0.01179     0.02467     0.42381     0.20380    -1.53687
  largest force 8.8 meV/Å
point 12
DAV:  14    -0.324180383968E+03    0.38513E-06   -0.52211E-07  1760   0.155E-02
   1 F= -.32418038E+03 E0= -.32418038E+03  d E =-.220689E-19
  in kB      -0.25289     0.19424     0.19797     0.41831     0.25511    -1.53347
  largest force 4.5 meV/Å
point 13
DAV:  14    -0.324180384170E+03   -0.93569E-08   -0.75231E-08  1760   0.523E-03
   1 F= -.32418038E+03 E0= -.32418038E+03  d E =-.229149E-19
  in kB      -0.26957     0.17937     0.18282     0.41740     0.25647    -1.53372
  largest force 3.5 meV/Å
```

The last point's cell, positions and forces are:

```
  volume of cell :      689.05
      direct lattice vectors                 reciprocal lattice vectors
     7.491685800 -0.001635000  0.052562100     0.133510033 -0.068861999 -0.006236541
     3.435989800  6.659617900  0.023171100     0.000069701  0.150141119 -0.005264210
     0.894983000  0.483981900 13.815550900    -0.000508064  0.000010177  0.072414759

 POSITION                                       TOTAL-FORCE (eV/Angst)
 -----------------------------------------------------------------------------------
      3.66999      4.83972     12.09560         0.000049      0.000045     -0.000032
      7.42329      4.84259     10.99093         0.000173      0.000196      0.000088
      3.99369      2.83680      1.48725        -0.000380      0.000098     -0.000028
      4.69575      3.22588      8.90206         0.000570     -0.000931      0.000361
      7.59869      2.78270      0.47771        -0.000700     -0.000925     -0.000121
      9.48873      6.16175      1.52396         0.000244      0.000302      0.000154
     10.11703      6.43486      8.95201         0.000641     -0.001042      0.000413
      5.52324      6.00070      0.45350         0.000701     -0.000385     -0.001217
      3.55932      4.83740      0.39516        -0.000361     -0.000288     -0.000616
      2.71088      1.98715      8.63070         0.000276     -0.000306     -0.000256
      9.28802      3.72394      5.21777        -0.001316      0.000864     -0.000886
      5.39819      3.67018     11.04218         0.001110     -0.000529     -0.000742
      9.11987      3.65796     12.09488        -0.000098      0.001280      0.000340
      5.66753      1.56323      0.50755        -0.001350     -0.000825     -0.000828
      8.08736      5.26241      8.76666         0.000053      0.000480     -0.000589
      3.83608      0.37521      5.16311        -0.001096      0.000401     -0.000242
     10.86123      6.87540     11.06914        -0.000051     -0.000058     -0.000610
      7.09113      6.86363     12.09968        -0.001045      0.001650      0.000209
      8.55272      3.26696      7.49594         0.000411     -0.000062      0.000366
      1.95726      1.52572      4.06008        -0.000234      0.000922     -0.001319
      1.97341      1.52384     10.92348        -0.000378      0.000665      0.000178
      3.75657      4.92233      4.35158         0.000156      0.000081      0.001054
      6.55222      6.59772      7.47520         0.000709     -0.000005      0.000204
      5.70471      1.52143     12.13596         0.000082      0.000367     -0.000089
      7.42155      4.84953      4.06042        -0.000533      0.000945     -0.001152
      5.79530      1.58113      4.36080         0.000418      0.000159      0.000115
      7.78831      0.52684      5.79761         0.000536     -0.000845      0.002910
      5.76099      3.85847      5.74765         0.001411     -0.002255      0.002333
 -----------------------------------------------------------------------------------
    total drift:                                0.001460     -0.004865      0.000014
```

Strain 5 reversed is ε₅ = −1.5%.

```
point 1
DAV:  16    -0.324168794058E+03   -0.19201E-06   -0.10812E-06  2080   0.151E-02
   1 F= -.32416879E+03 E0= -.32416879E+03  d E =-.360887E-31
  in kB       0.29743     0.00617    -0.50466    -1.05986    -0.44678     5.07550
  largest force 141.6 meV/Å
point 2
DAV:  13    -0.324179805432E+03    0.16468E-06   -0.11583E-05  3480   0.374E-02
   1 F= -.32417981E+03 E0= -.32417981E+03  d E =-.128827E-24
  in kB       0.13638    -0.27553    -0.36294    -0.49404    -0.43791     1.48158
  largest force 17.6 meV/Å
point 3
DAV:   9    -0.324180032359E+03    0.95914E-06   -0.27458E-06  2336   0.265E-02
   1 F= -.32418003E+03 E0= -.32418003E+03  d E =-.858745E-22
  in kB       0.72022     0.38773     0.46265    -0.47359    -0.50280     1.36387
  largest force 5.5 meV/Å
point 4
DAV:   9    -0.324179712266E+03   -0.35625E-06   -0.29730E-06  2752   0.179E-02
   1 F= -.32417971E+03 E0= -.32417971E+03  d E =-.128382E-19
  in kB       0.43930     0.23304     0.36018    -0.41721    -0.63851     1.44125
  largest force 10.5 meV/Å
point 5
DAV:  16    -0.324180026293E+03   -0.42008E-06   -0.10976E-06  1808   0.179E-02
   1 F= -.32418003E+03 E0= -.32418003E+03  d E =-.143891E-18
  in kB       0.04485    -0.26993    -0.18085    -0.46002    -0.53390     1.44375
  largest force 11.5 meV/Å
point 6
DAV:  15    -0.324180066270E+03   -0.69414E-06   -0.49651E-07  1760   0.116E-02
   1 F= -.32418007E+03 E0= -.32418007E+03  d E =-.280559E-18
  in kB       0.19654    -0.08733    -0.02376    -0.43260    -0.51877     1.56302
  largest force 7.1 meV/Å
point 7
DAV:  14    -0.324179999908E+03    0.54076E-06   -0.70781E-07  1848   0.161E-02
   1 F= -.32418000E+03 E0= -.32418000E+03  d E =-.415086E-21
  in kB      -0.83822    -1.17469    -1.15717    -0.47175    -0.42363     1.64517
  largest force 8.0 meV/Å
point 8
DAV:  14    -0.324180049019E+03   -0.99805E-06   -0.88114E-07  1800   0.378E-02
   1 F= -.32418005E+03 E0= -.32418005E+03  d E =-.771402E-21
  in kB       0.61934     0.28119     0.22395    -0.43813    -0.49149     1.49253
  largest force 5.6 meV/Å
point 9
DAV:  14    -0.324180088994E+03    0.15610E-06   -0.39915E-07  1760   0.928E-03
   1 F= -.32418009E+03 E0= -.32418009E+03  d E =-.141669E-20
  in kB       0.20099    -0.17837    -0.18835    -0.46976    -0.47537     1.48897
  largest force 3.3 meV/Å
point 10
DAV:  14    -0.324180089373E+03   -0.35725E-08   -0.80419E-08  1760   0.558E-03
   1 F= -.32418009E+03 E0= -.32418009E+03  d E =-.152422E-20
  in kB       0.20407    -0.17431    -0.18519    -0.46938    -0.47432     1.48898
  largest force 2.6 meV/Å
```

The last point's cell, positions and forces are:

```
  volume of cell :      689.05
      direct lattice vectors                 reciprocal lattice vectors
     7.491740200 -0.001635000 -0.059813500     0.133431500 -0.068862000 -0.004234480
     3.436028800  6.659617900 -0.028369100    -0.000009259  0.150141119 -0.005263757
     0.687838800  0.483981900 13.803679700     0.000578161  0.000010178  0.072415285

 POSITION                                       TOTAL-FORCE (eV/Angst)
 -----------------------------------------------------------------------------------
      3.52346      4.85170     12.03652         0.000556     -0.000461      0.000547
      7.27426      4.85126     10.87810         0.000409     -0.000539      0.000370
      4.05361      2.84232      1.42231        -0.000671      0.000739     -0.000147
      4.54097      3.24458      8.82250        -0.000884      0.000818      0.000380
      7.67042      2.78804      0.36145        -0.001503     -0.000266     -0.000491
      9.54771      6.16695      1.37387         0.000477      0.001134     -0.000465
      9.95827      6.45092      8.79411        -0.001543      0.001977      0.000500
      5.59421      6.00729      0.36711        -0.001737     -0.000075     -0.000486
      3.62192      4.85068      0.34808         0.000691      0.000861      0.000085
      2.57330      1.97797      8.59494         0.001077     -0.001106     -0.000647
      9.14387      3.71393      5.08192        -0.000888     -0.000595     -0.000776
      5.24362      3.68840     10.96247         0.001266     -0.000446      0.000058
      8.97576      3.66132     11.96178         0.000491      0.000476      0.000571
      5.72976      1.57893      0.43092         0.000496      0.000717      0.000480
      7.94454      5.24860      8.65182        -0.000116      0.000402     -0.000444
      3.69323      0.35951      5.10766        -0.001550      0.000125     -0.000479
     10.71203      6.89325     10.90764         0.000748      0.000290     -0.001085
      6.95321      6.86922     11.99874         0.000737      0.000264      0.000510
      8.41058      3.26291      7.36452         0.000943     -0.000856      0.000225
      1.80538      1.51716      4.02928         0.000803     -0.000683     -0.000047
      1.82780      1.53263     10.89012         0.000235     -0.000228      0.000524
      3.61146      4.89728      4.31058         0.000320     -0.000200      0.000267
      6.41124      6.59453      7.37334         0.000710     -0.001039      0.000905
      5.56264      1.53486     12.04554         0.000266     -0.000894      0.000258
      7.26800      4.83883      3.94318         0.000373     -0.000539      0.000219
      5.65114      1.55322      4.28798         0.000646      0.000105      0.000130
      7.67261      0.50482      5.68797        -0.000752     -0.000857     -0.000944
      5.64323      3.83436      5.66400        -0.001601      0.000877     -0.000019
 -----------------------------------------------------------------------------------
    total drift:                               -0.020644      0.001082      0.001186
```

Strain 6 is ε₆ = 1.5%.

```
point 1
DAV:  17    -0.324164731157E+03    0.51129E-06   -0.53786E-07  2040   0.146E-02
   1 F= -.32416473E+03 E0= -.32416473E+03  d E =-.137325E-16
  in kB      -0.81741     0.96024     0.20754    -6.29240     0.01813     1.02319
  largest force 116.4 meV/Å
point 2
DAV:  21    -0.324172686926E+03   -0.12842E-07   -0.47678E-07  1832   0.125E-02
   1 F= -.32417269E+03 E0= -.32417269E+03  d E =-.258932E-23
  in kB       8.09140     9.07115     8.38896    -3.63552    -0.17326     0.38249
  largest force 30.9 meV/Å
point 3
DAV:  14    -0.324171224310E+03    0.12064E-06   -0.99394E-07  1952   0.193E-02
   1 F= -.32417122E+03 E0= -.32417122E+03  d E =-.360788E-23
  in kB      -0.07556     1.01132     0.36718    -3.52566     0.02866     0.62192
  largest force 37.4 meV/Å
point 4
DAV:  15    -0.324172492347E+03   -0.92299E-06   -0.24159E-06  1944   0.155E-02
   1 F= -.32417249E+03 E0= -.32417249E+03  d E =-.357926E-22
  in kB      -0.29890     0.83041     0.17076    -3.84920    -0.10387     0.48750
  largest force 16.2 meV/Å
point 5
DAV:  14    -0.324172479591E+03   -0.16565E-06   -0.70768E-07  1760   0.126E-02
   1 F= -.32417248E+03 E0= -.32417248E+03  d E =-.128879E-21
  in kB      -0.28873     0.82203     0.12676    -3.84263    -0.13530     0.44565
  largest force 12.9 meV/Å
point 6
DAV:  14    -0.324172494312E+03    0.11358E-07   -0.14497E-07  1760   0.682E-03
   1 F= -.32417249E+03 E0= -.32417249E+03  d E =-.222835E-21
  in kB      -0.24185     0.88457     0.19309    -3.85488    -0.14417     0.44171
  largest force 10.4 meV/Å
point 7
DAV:  14    -0.324172503765E+03   -0.31312E-07   -0.29723E-07  1752   0.873E-03
   1 F= -.32417250E+03 E0= -.32417250E+03  d E =-.319027E-21
  in kB      -0.25483     0.86678     0.18158    -3.86695    -0.13306     0.44719
  largest force 9.6 meV/Å
point 8
DAV:  14    -0.324172501206E+03   -0.18281E-07   -0.19877E-07  1760   0.817E-03
   1 F= -.32417250E+03 E0= -.32417250E+03  d E =-.363904E-21
  in kB      -0.24023     0.88865     0.19774    -3.86265    -0.13462     0.45065
  largest force 9.0 meV/Å
point 9
DAV:  14    -0.324172504825E+03    0.38159E-07   -0.16273E-07  1760   0.960E-03
   1 F= -.32417250E+03 E0= -.32417250E+03  d E =-.404227E-21
  in kB      -0.24640     0.87361     0.19717    -3.87115    -0.13398     0.44719
  largest force 9.0 meV/Å
point 10
DAV:  14    -0.324172500493E+03   -0.16556E-07   -0.15443E-07  1736   0.613E-03
   1 F= -.32417250E+03 E0= -.32417250E+03  d E =-.410397E-21
  in kB      -0.23432     0.88153     0.20143    -3.87248    -0.13606     0.45191
  largest force 9.5 meV/Å
point 11
DAV:  14    -0.324172504012E+03   -0.38854E-08   -0.16281E-07  1736   0.605E-03
   1 F= -.32417250E+03 E0= -.32417250E+03  d E =-.437185E-21
  in kB      -0.24623     0.87219     0.19471    -3.87196    -0.13293     0.44786
  largest force 9.1 meV/Å
point 12
DAV:  14    -0.324172501673E+03   -0.13730E-07   -0.17193E-07  1688   0.687E-03
   1 F= -.32417250E+03 E0= -.32417250E+03  d E =-.428748E-21
  in kB      -0.23727     0.87929     0.19902    -3.87352    -0.13454     0.45088
  largest force 9.6 meV/Å
point 13
DAV:  14    -0.324172502686E+03   -0.22024E-07   -0.18123E-07  1688   0.625E-03
   1 F= -.32417250E+03 E0= -.32417250E+03  d E =-.448946E-21
  in kB      -0.24272     0.87591     0.19551    -3.87528    -0.13410     0.44864
  largest force 9.2 meV/Å
point 14
DAV:  14    -0.324172502556E+03   -0.86802E-08   -0.14319E-07  1688   0.609E-03
   1 F= -.32417250E+03 E0= -.32417250E+03  d E =-.440077E-21
  in kB      -0.23324     0.88433     0.20485    -3.87093    -0.13535     0.44811
  largest force 9.4 meV/Å
point 15
DAV:  14    -0.324172502387E+03   -0.22752E-07   -0.21403E-07  1688   0.648E-03
   1 F= -.32417250E+03 E0= -.32417250E+03  d E =-.444338E-21
  in kB      -0.24341     0.87640     0.19484    -3.87386    -0.13353     0.45010
  largest force 9.3 meV/Å
point 16
DAV:  14    -0.324172502752E+03    0.55152E-08   -0.19121E-07  1664   0.653E-03
   1 F= -.32417250E+03 E0= -.32417250E+03  d E =-.445989E-21
  in kB      -0.23371     0.88376     0.20794    -3.87316    -0.13507     0.44866
  largest force 9.4 meV/Å
point 17
DAV:  14    -0.324172501252E+03   -0.13115E-07   -0.16885E-07  1680   0.624E-03
   1 F= -.32417250E+03 E0= -.32417250E+03  d E =-.446426E-21
  in kB      -0.24851     0.87067     0.18834    -3.87300    -0.13426     0.45082
  largest force 9.3 meV/Å
point 18
DAV:  14    -0.324172504095E+03   -0.17015E-07   -0.17463E-07  1664   0.627E-03
   1 F= -.32417250E+03 E0= -.32417250E+03  d E =-.451552E-21
  in kB      -0.23354     0.88580     0.20847    -3.87424    -0.13319     0.44698
  largest force 9.4 meV/Å
point 19
DAV:  14    -0.324172374103E+03   -0.16327E-07   -0.22170E-07  1728   0.837E-03
   1 F= -.32417237E+03 E0= -.32417237E+03  d E =-.446035E-21
  in kB      -0.18074     0.89082     0.20511    -3.86870    -0.13358     0.44017
  largest force 20.8 meV/Å
point 20
DAV:  14    -0.324172374198E+03   -0.58644E-08   -0.38012E-08  1704   0.376E-03
   1 F= -.32417237E+03 E0= -.32417237E+03  d E =-.444746E-21
  in kB      -0.18263     0.88809     0.20329    -3.86790    -0.13339     0.43981
  largest force 21.4 meV/Å
point 21
DAV:  14    -0.324172375106E+03   -0.29017E-06   -0.49424E-07  2100   0.109E-02
   1 F= -.32417238E+03 E0= -.32417238E+03  d E =-.331600E-24
  in kB      -0.17365     0.89641     0.21191    -3.86768    -0.13310     0.44014
  largest force 22.2 meV/Å
point 22
DAV:  14    -0.324172572652E+03   -0.69758E-07   -0.22545E-07  2100   0.765E-03
   1 F= -.32417257E+03 E0= -.32417257E+03  d E =-.277973E-20
  in kB      -0.28977     0.84152     0.23019    -3.93631    -0.10025     0.41647
  largest force 7.0 meV/Å
point 23
DAV:  14    -0.324172576681E+03   -0.10150E-08   -0.15458E-07  2100   0.691E-03
   1 F= -.32417258E+03 E0= -.32417258E+03  d E =-.912939E-21
  in kB      -0.23270     0.90028     0.29655    -3.94990    -0.14870     0.40983
  largest force 7.1 meV/Å
point 24
DAV:  14    -0.324172613967E+03   -0.36262E-06   -0.26793E-07  2055   0.640E-03
   1 F= -.32417261E+03 E0= -.32417261E+03  d E =-.300589E-18
  in kB      -0.26660     0.86822     0.25464    -3.92714    -0.13005     0.41963
  largest force 2.4 meV/Å
point 25
DAV:  14    -0.324172614312E+03   -0.57298E-08   -0.15710E-08  2055   0.255E-03
   1 F= -.32417261E+03 E0= -.32417261E+03  d E =-.918128E-17
  in kB      -0.24974     0.88402     0.27109    -3.92708    -0.12817     0.41880
  largest force 2.2 meV/Å
```

The last point's cell, positions and forces are:

```
  volume of cell :      689.05
      direct lattice vectors                 reciprocal lattice vectors
     7.491700700  0.054552800 -0.003625700     0.133987261 -0.069866903 -0.005235216
     3.485956400  6.685388000 -0.002599000    -0.001095900  0.150149337 -0.005263688
     0.795040800  0.489917500 13.809615300     0.000034972  0.000009915  0.072410948

 POSITION                                       TOTAL-FORCE (eV/Angst)
 -----------------------------------------------------------------------------------
      3.62662      4.87100     12.06709        -0.000061      0.000009     -0.000172
      7.37693      4.90028     10.93344        -0.000059     -0.000047      0.000105
      4.04636      2.87035      1.46112        -0.000210      0.000814      0.001468
      4.64833      3.25503      8.86170         0.000511     -0.000531      0.000139
      7.65366      2.82556      0.41748        -0.000599     -0.000616     -0.000507
      9.56151      6.23371      1.45487        -0.000058      0.000303      0.001264
     10.08697      6.50680      8.87422         0.000758     -0.000408     -0.000268
      5.59738      6.03322      0.40864        -0.000631     -0.000522     -0.000510
      3.63237      4.86704      0.36571        -0.000151      0.000981      0.000132
      2.67021      2.00419      8.61573        -0.000260     -0.000513     -0.000954
      9.24418      3.79203      5.14730         0.000582      0.000187      0.000915
      5.35268      3.71600     10.99866         0.000421      0.000206     -0.000634
      9.07918      3.72936     12.03225         0.000767     -0.000596      0.000097
      5.71906      1.60908      0.46371         0.000236      0.000674     -0.000665
      8.06482      5.31559      8.71603         0.000152     -0.000242     -0.000328
      3.77405      0.39710      5.13390        -0.001272     -0.000587      0.000159
     10.84258      6.96778     10.98427         0.000242      0.000025     -0.000490
      7.07116      6.92020     12.05339        -0.000186      0.000008      0.000021
      8.51415      3.33381      7.42697        -0.000971     -0.000165     -0.000184
      1.88656      1.53788      4.04090        -0.000290      0.000690     -0.000003
      1.90306      1.54301     10.90111         0.000024     -0.000209     -0.000222
      3.70832      4.94856      4.33726         0.000125     -0.000214     -0.000649
      6.53948      6.64854      7.42072        -0.000299     -0.000386      0.000200
      5.63454      1.56597     12.09548        -0.000221     -0.000044      0.000193
      7.37185      4.90184      3.99439        -0.000098     -0.000174      0.000192
      5.72572      1.62023      4.32972        -0.000317     -0.000048      0.000189
      7.73776      0.58810      5.74608         0.001008      0.000870      0.001805
      5.73203      3.90325      5.70638         0.000859      0.000534     -0.001292
 -----------------------------------------------------------------------------------
    total drift:                               -0.009704     -0.016041     -0.012434
```

Strain 6 reversed is ε₆ = −1.5%.

```
point 1
DAV:  17    -0.324164963832E+03    0.10804E-05   -0.76591E-07  2040   0.161E-02
   1 F= -.32416496E+03 E0= -.32416496E+03  d E =-.654881E-19
  in kB       1.06360    -0.75645    -0.49666     6.29201    -0.04496    -1.03742
  largest force 121.0 meV/Å
point 2
DAV:  17    -0.324172707759E+03   -0.15913E-07   -0.10935E-06  1944   0.123E-02
   1 F= -.32417271E+03 E0= -.32417271E+03  d E =-.166698E-27
  in kB       0.42792    -0.70586    -0.36123     3.88790     0.06325    -0.47598
  largest force 9.7 meV/Å
point 3
DAV:   9    -0.324172716202E+03    0.10935E-05   -0.97395E-07  2136   0.197E-02
   1 F= -.32417272E+03 E0= -.32417272E+03  d E =-.414489E-21
  in kB       0.37183    -0.55813    -0.30249     3.78220     0.06681    -0.40515
  largest force 6.9 meV/Å
point 4
DAV:  12    -0.324172633920E+03    0.13396E-06   -0.62082E-07  1792   0.120E-02
   1 F= -.32417263E+03 E0= -.32417263E+03  d E =-.279867E-20
  in kB      -0.03863    -0.77925    -0.66298     3.80812     0.05637    -0.40305
  largest force 6.7 meV/Å
point 5
DAV:  14    -0.324172740673E+03   -0.31456E-06   -0.45455E-06  2272   0.136E-02
   1 F= -.32417274E+03 E0= -.32417274E+03  d E =-.318702E-20
  in kB       0.04231    -0.79588    -0.63677     3.83305     0.06569    -0.43600
  largest force 11.0 meV/Å
point 6
DAV:  26    -0.324161484100E+03    0.76870E-07   -0.45876E-07  1760   0.104E-02
   1 F= -.32416148E+03 E0= -.32416148E+03  d E =-.244585E-16
  in kB       4.55004     2.56047     2.96534     3.74833     0.33132    -0.86737
  largest force 57.7 meV/Å
point 7
DAV:  16    -0.324172494036E+03   -0.12623E-05   -0.13397E-05  4072   0.315E-02
   1 F= -.32417249E+03 E0= -.32417249E+03  d E =-.328090E-20
  in kB      -0.05575    -1.30851    -0.87364     3.79791     0.12177    -0.47898
  largest force 20.8 meV/Å
point 8
DAV:  14    -0.324172771974E+03    0.80125E-06   -0.77582E-07  1840   0.184E-02
   1 F= -.32417277E+03 E0= -.32417277E+03  d E =-.265959E-20
  in kB       0.13267    -0.85915    -0.61100     3.80657     0.08447    -0.44620
  largest force 9.9 meV/Å
point 9
DAV:  14    -0.324172754369E+03    0.11772E-07   -0.25907E-07  1760   0.119E-02
   1 F= -.32417275E+03 E0= -.32417275E+03  d E =-.370976E-20
  in kB       0.15461    -0.84462    -0.58981     3.79566     0.04651    -0.41111
  largest force 7.0 meV/Å
point 10
DAV:  14    -0.324172749071E+03    0.36478E-07   -0.27696E-07  1744   0.132E-02
   1 F= -.32417275E+03 E0= -.32417275E+03  d E =-.431328E-20
  in kB       0.04800    -0.85676    -0.63982     3.80318     0.03193    -0.39292
  largest force 8.3 meV/Å
point 11
DAV:  14    -0.324172772615E+03   -0.53777E-07   -0.22339E-07  1760   0.791E-03
   1 F= -.32417277E+03 E0= -.32417277E+03  d E =-.401503E-20
  in kB       0.07102    -0.85393    -0.63030     3.80746     0.05819    -0.41762
  largest force 3.9 meV/Å
point 12
DAV:  14    -0.324172771712E+03   -0.17077E-07   -0.17191E-07  1736   0.727E-03
   1 F= -.32417277E+03 E0= -.32417277E+03  d E =-.405932E-20
  in kB       0.09205    -0.82865    -0.60745     3.80838     0.05610    -0.41570
  largest force 7.0 meV/Å
```

The last point's cell, positions and forces are:

```
  volume of cell :      689.05
      direct lattice vectors                 reciprocal lattice vectors
     7.491725300 -0.057822800 -0.003625700     0.132954272 -0.067864843 -0.005235216
     3.386062200  6.633847800 -0.002599000     0.001156342  0.150149793 -0.005263687
     0.787781000  0.478046300 13.809615300     0.000035125  0.000010441  0.072410948

 POSITION                                       TOTAL-FORCE (eV/Angst)
 -----------------------------------------------------------------------------------
      3.56899      4.81849     12.06774        -0.000029     -0.000020     -0.000248
      7.31689      4.79443     10.93717         0.000014     -0.000025      0.000063
      4.00504      2.79885      1.44923        -0.001691     -0.000644     -0.000061
      4.58676      3.21667      8.86410        -0.003974      0.004678      0.000167
      7.61858      2.73890      0.42392         0.003441     -0.005112      0.000232
      9.47734      6.08386      1.44461         0.002116      0.001572     -0.000065
      9.98707      6.37740      8.87285        -0.003286      0.005878      0.000771
      5.52333      5.97142      0.41285         0.003615     -0.005952      0.000416
      3.55746      4.81176      0.38038         0.000210     -0.000636      0.000159
      2.60917      1.96594      8.60856         0.000162      0.001457     -0.000408
      9.18197      3.65164      5.14822        -0.000202      0.000216     -0.000014
      5.28854      3.63457     11.00864         0.000525     -0.000496      0.000146
      9.01501      3.59469     12.02737         0.000677     -0.001151     -0.000218
      5.68609      1.52128      0.47703         0.000467     -0.001502     -0.000053
      7.96144      5.19806      8.70417        -0.000830      0.000664      0.000471
      3.76061      0.34120      5.13422         0.000083      0.000176      0.000070
     10.73039      6.79795     10.99294         0.000256     -0.000291     -0.000807
      6.96372      6.81602     12.04294         0.000756     -0.000713     -0.000363
      8.44632      3.20137      7.43085         0.000088     -0.000098     -0.000113
      1.87938      1.50981      4.04728        -0.000047      0.000040      0.000059
      1.89330      1.51833     10.91108         0.000006     -0.000260     -0.000053
      3.65823      4.87545      4.32456         0.000022     -0.000236     -0.000032
      6.42518      6.54977      7.42514         0.000084     -0.000006      0.000003
      5.63181      1.48461     12.08936         0.000224     -0.000435     -0.000188
      7.31478      4.79188      4.00448        -0.000113     -0.000062      0.000138
      5.72483      1.51900      4.31686         0.000129     -0.000167     -0.000066
      7.72651      0.44811      5.73871        -0.001111      0.001667      0.000026
      5.67105      3.79397      5.70326        -0.001590      0.001458     -0.000034
 -----------------------------------------------------------------------------------
    total drift:                               -0.005715     -0.008325      0.002092
```

### From the stresses to their changes

With a finite basis, VASP's normal stresses carry an offset, which its energies don't, and which falls as one over the volume. It can be read from any strain that changes the volume, provided that both its cells settled and stayed in the same state. Between the two signs, Simpson's rule gives the work per volume as (σ₊ + 4σ₀ + σ₋)·ε/3, and the excess of that over the rise in energy per volume, divided by the change in relative volume, is the offset.

| strain | work (MPa) | rise in energy (MPa) | change in relative volume | offset (GPa) |
| --- | --- | --- | --- | --- |
| 1 | 0.07 | -0.19 | 0.020 | 0.013 |
| 2 | 0.04 | -0.16 | 0.020 | 0.010 |
| 3 | 0.24 | -0.36 | 0.020 | 0.030 |

Their median, 0.013 GPa, times the unstrained volume over the cell's own, is taken off every normal stress from here on. The values span 0.020 GPa, so it can hardly be told from zero. That leaves the unstrained cell with a stress of -0.006 -0.006 0.008 0.000 0.001 0.001 GPa.

Strain 1. Less the offset, the relaxed stress is 0.646 0.248 0.110 -0.035 0.021 0.014 GPa, and the opposite strain's -0.680 -0.281 -0.127 0.043 -0.016 -0.010. Half their difference is 0.663 0.265 0.119 -0.039 0.019 0.012 GPa. From the first points, with the atoms clamped, it is 1.060 0.390 0.325 -0.068 0.016 0.063 GPa. The atoms relaxed away from where the strain put them. Taking half the difference between the two signs, the root mean square and the largest shift of each element are, in mÅ: S 13.9 and 14.5; Cl 22.4 and 24.6; Zn 12.7 and 17.7; Se 18.9 and 27.1; Sb 21.7 and 22.4.

Strain 2. Less the offset, the relaxed stress is 0.245 0.683 0.135 0.049 -0.007 -0.053 GPa, and the opposite strain's -0.284 -0.728 -0.155 -0.043 0.014 0.059. Half their difference is 0.265 0.706 0.145 0.046 -0.011 -0.056 GPa. From the first points, with the atoms clamped, it is 0.392 1.056 0.352 0.077 -0.001 -0.057 GPa. The atoms relaxed away from where the strain put them. Taking half the difference between the two signs, the root mean square and the largest shift of each element are, in mÅ: S 10.4 and 12.0; Cl 19.8 and 23.2; Zn 13.8 and 17.7; Se 19.6 and 25.6; Sb 17.2 and 17.5.

Strain 3. Less the offset, the relaxed stress is 0.121 0.143 0.297 -0.003 -0.010 -0.026 GPa, and the opposite strain's -0.158 -0.184 -0.337 0.008 0.014 0.032. Half their difference is 0.140 0.163 0.317 -0.005 -0.012 -0.029 GPa. From the first points, with the atoms clamped, it is 0.319 0.343 1.096 -0.018 -0.029 -0.023 GPa. The atoms relaxed away from where the strain put them. Taking half the difference between the two signs, the root mean square and the largest shift of each element are, in mÅ: S 12.6 and 16.2; Cl 29.4 and 44.1; Zn 21.0 and 31.7; Se 23.8 and 38.7; Sb 13.2 and 13.3.

Strain 4. Less the offset, the relaxed stress is -0.070 0.055 -0.019 0.185 -0.040 0.014 GPa, and the opposite strain's 0.048 -0.076 -0.002 -0.191 0.051 -0.007. Half their difference is -0.059 0.065 -0.008 0.188 -0.046 0.010 GPa. From the first points, with the atoms clamped, it is -0.102 0.115 -0.027 0.550 -0.041 -0.003 GPa. The atoms relaxed away from where the strain put them. Taking half the difference between the two signs, the root mean square and the largest shift of each element are, in mÅ: S 12.0 and 15.6; Cl 32.7 and 38.5; Zn 20.6 and 29.1; Se 28.0 and 42.5; Sb 13.9 and 14.4.

Strain 5. Less the offset, the relaxed stress is 0.014 -0.031 -0.031 -0.026 0.153 -0.042 GPa, and the opposite strain's -0.033 0.004 0.006 0.047 -0.149 0.047. Half their difference is 0.024 -0.018 -0.018 -0.037 0.151 -0.044 GPa. From the first points, with the atoms clamped, it is 0.032 0.008 -0.035 -0.041 0.508 -0.103 GPa. The atoms relaxed away from where the strain put them. Taking half the difference between the two signs, the root mean square and the largest shift of each element are, in mÅ: S 14.4 and 18.4; Cl 33.8 and 41.0; Zn 24.5 and 35.8; Se 33.5 and 47.2; Sb 19.4 and 20.1.

Strain 6. Less the offset, the relaxed stress is 0.012 -0.101 -0.040 0.013 -0.042 0.393 GPa, and the opposite strain's -0.022 0.070 0.048 -0.006 0.042 -0.381. Half their difference is 0.017 -0.086 -0.044 0.009 -0.042 0.387 GPa. From the first points, with the atoms clamped, it is 0.094 -0.086 -0.035 -0.003 -0.103 0.629 GPa. The atoms relaxed away from where the strain put them. Taking half the difference between the two signs, the root mean square and the largest shift of each element are, in mÅ: S 7.3 and 7.6; Cl 12.4 and 16.8; Zn 8.7 and 16.1; Se 11.2 and 16.1; Sb 12.4 and 12.7.

### Checks

The energies give a second estimate of each strain's stiffness, ε·Cε/|ε|², which owes nothing to the stresses. It can be much noisier, since the number of plane waves changes in steps with the cell, and so is only a check against gross errors. The sag is the work done on a cell, by the trapezoid rule, less its rise in energy, as a mean over the two signs. It is near zero if the response is linear, and large if the atoms or electrons fell into another state.

| strain | stiffness from the stresses (GPa) | from the energies (GPa) | mean sag (meV/atom) | largest shift of an atom (mÅ) | largest stress that the fit misses (GPa) |
| --- | --- | --- | --- | --- | --- |
| 1 | 66.3 | 66.0 | 0.002 | 28.2 | 0.011 |
| 2 | 70.6 | 70.4 | 0.001 | 26.9 | 0.009 |
| 3 | 31.7 | 29.3 | 0.019 | 48.4 | 0.011 |
| 4 | 12.5 | 12.9 | -0.006 | 44.0 | 0.005 |
| 5 | 10.1 | 10.2 | -0.002 | 48.9 | 0.005 |
| 6 | 25.8 | 25.8 | 0.001 | 17.7 | 0.001 |

To test the k-mesh, strain 1's relaxed cells were calculated again on a 4×4×2 mesh, without relaxing further. Less the offset, the stress came out, in GPa, as:

```
strain 1          0.6582 0.2629 0.1017 -0.0360 0.0196 0.0108
strain 1 reversed -0.6672 -0.2650 -0.1357 0.0416 -0.0181 -0.0136
```

Divided by the strain's smallest component, 1%, the change in half their difference moves a constant by at most 0.05 GPa.

To test the strain's size, strain 6 was repeated at half of it.

For ε₆ = 0.75%, the points were:

```
point 1
DAV:  13    -0.324179999899E+03   -0.12642E-05   -0.20208E-06  2240   0.256E-02
   1 F= -.32418000E+03 E0= -.32418000E+03  d E =-.924833E-17
  in kB      -0.49331     0.39671    -0.01728    -3.15501     0.01386     0.50272
  largest force 58.8 meV/Å
point 2
DAV:  13    -0.324181997454E+03    0.12962E-05   -0.13300E-05  3384   0.308E-02
   1 F= -.32418200E+03 E0= -.32418200E+03  d E =-.254333E-29
  in kB      -0.06267     0.49724     0.10653    -1.97033    -0.09410     0.22911
  largest force 4.8 meV/Å
point 3
DAV:   8    -0.324182000293E+03   -0.67812E-08   -0.23535E-06  2344   0.227E-02
   1 F= -.32418200E+03 E0= -.32418200E+03  d E =-.162538E-25
  in kB      -0.11008     0.45226     0.07998    -1.93822    -0.07780     0.21213
  largest force 8.7 meV/Å
point 4
DAV:   8    -0.324181838272E+03    0.15127E-06   -0.29533E-06  2296   0.341E-02
   1 F= -.32418184E+03 E0= -.32418184E+03  d E =-.192428E-23
  in kB      -0.15293     0.45241     0.15574    -1.94953    -0.11304     0.17751
  largest force 7.0 meV/Å
point 5
DAV:  14    -0.324181980973E+03    0.33276E-06   -0.35234E-07  1760   0.128E-02
   1 F= -.32418198E+03 E0= -.32418198E+03  d E =-.146823E-20
  in kB      -0.19390     0.39513     0.05673    -1.96636    -0.10241     0.20516
  largest force 5.5 meV/Å
point 6
DAV:  14    -0.324181991567E+03    0.17427E-06   -0.34912E-07  1760   0.931E-03
   1 F= -.32418199E+03 E0= -.32418199E+03  d E =-.213087E-20
  in kB      -0.18847     0.37568     0.06400    -1.98610    -0.08381     0.20175
  largest force 7.8 meV/Å
point 7
DAV:  14    -0.324181977034E+03   -0.64931E-07   -0.47379E-07  1760   0.118E-02
   1 F= -.32418198E+03 E0= -.32418198E+03  d E =-.210072E-20
  in kB      -0.20280     0.31152     0.02813    -2.00841    -0.05162     0.19996
  largest force 10.5 meV/Å
point 8
DAV:  14    -0.324181782538E+03    0.76256E-06   -0.59974E-07  1760   0.243E-02
   1 F= -.32418178E+03 E0= -.32418178E+03  d E =-.669335E-20
  in kB      -0.15252     0.17203    -0.07864    -1.98182    -0.01632     0.17195
  largest force 15.8 meV/Å
point 9
DAV:  14    -0.324181978679E+03   -0.77824E-07   -0.30375E-07  1744   0.104E-02
   1 F= -.32418198E+03 E0= -.32418198E+03  d E =-.291820E-20
  in kB      -0.27403     0.20649    -0.07663    -1.98790    -0.05738     0.18054
  largest force 4.5 meV/Å
point 10
DAV:  14    -0.324181967285E+03   -0.31090E-07   -0.34470E-07  1760   0.131E-02
   1 F= -.32418197E+03 E0= -.32418197E+03  d E =-.736611E-20
  in kB      -0.12520     0.31496    -0.01914    -1.92070    -0.11168     0.15768
  largest force 10.9 meV/Å
point 11
DAV:  14    -0.324181988471E+03   -0.18361E-07   -0.27993E-07  1760   0.995E-03
   1 F= -.32418199E+03 E0= -.32418199E+03  d E =-.931884E-20
  in kB      -0.09479     0.37113     0.02303    -1.90891    -0.11280     0.18538
  largest force 16.3 meV/Å
point 12
DAV:  14    -0.324182014144E+03    0.33535E-06   -0.62450E-07  1760   0.182E-02
   1 F= -.32418201E+03 E0= -.32418201E+03  d E =-.433082E-20
  in kB      -0.12215     0.43090     0.14322    -1.98944    -0.05414     0.22473
  largest force 18.1 meV/Å
point 13
DAV:  14    -0.324182038204E+03   -0.15305E-07   -0.33805E-07  1760   0.120E-02
   1 F= -.32418204E+03 E0= -.32418204E+03  d E =-.623654E-20
  in kB      -0.23379     0.30271    -0.02330    -1.95188    -0.06824     0.18741
  largest force 6.4 meV/Å
point 14
DAV:  14    -0.324182010231E+03   -0.83426E-06   -0.91254E-07  1888   0.136E-02
   1 F= -.32418201E+03 E0= -.32418201E+03  d E =-.686587E-20
  in kB      -0.13493     0.34960     0.01500    -1.94966    -0.11717     0.20620
  largest force 7.8 meV/Å
point 15
DAV:  14    -0.324182037121E+03    0.35641E-06   -0.26164E-07  1760   0.996E-03
   1 F= -.32418204E+03 E0= -.32418204E+03  d E =-.516368E-20
  in kB      -0.14437     0.38344     0.05677    -1.96191    -0.07870     0.20208
  largest force 2.6 meV/Å
point 16
DAV:  14    -0.324182037326E+03   -0.19078E-07   -0.38575E-08  1688   0.386E-03
   1 F= -.32418204E+03 E0= -.32418204E+03  d E =-.516722E-20
  in kB      -0.14331     0.38467     0.05795    -1.96161    -0.07861     0.20140
  largest force 1.9 meV/Å
```

For ε₆ = −0.75%, the points were:

```
point 1
DAV:  13    -0.324180130037E+03    0.80000E-06   -0.16832E-06  2248   0.282E-02
   1 F= -.32418013E+03 E0= -.32418013E+03  d E =-.560839E-13
  in kB       0.42696    -0.47924    -0.38786     3.13686    -0.01625    -0.52648
  largest force 60.0 meV/Å
point 2
DAV:  14    -0.324182020591E+03   -0.76365E-06   -0.19641E-06  2120   0.235E-02
   1 F= -.32418202E+03 E0= -.32418202E+03  d E =-.710720E-26
  in kB       0.21903    -0.35022    -0.23026     1.92838     0.00548    -0.24605
  largest force 4.8 meV/Å
point 3
DAV:   8    -0.324182028871E+03   -0.31186E-06   -0.36114E-06  2512   0.249E-02
   1 F= -.32418203E+03 E0= -.32418203E+03  d E =-.158645E-23
  in kB       0.20739    -0.27914    -0.19554     1.89455     0.04173    -0.20982
  largest force 3.7 meV/Å
point 4
DAV:  14    -0.324181458278E+03   -0.93500E-06   -0.34420E-06  2456   0.176E-02
   1 F= -.32418146E+03 E0= -.32418146E+03  d E =-.508731E-21
  in kB      -0.12035    -0.25681    -0.39429     1.89672     0.07189    -0.13964
  largest force 14.9 meV/Å
point 5
DAV:  14    -0.324182002145E+03   -0.11734E-05   -0.48813E-06  2608   0.206E-02
   1 F= -.32418200E+03 E0= -.32418200E+03  d E =-.115811E-19
  in kB      -0.01084    -0.40693    -0.39696     1.91575     0.04058    -0.20493
  largest force 5.4 meV/Å
point 6
DAV:  14    -0.324181794148E+03    0.24182E-06   -0.69678E-07  1760   0.147E-02
   1 F= -.32418179E+03 E0= -.32418179E+03  d E =-.857969E-21
  in kB      -0.10347    -0.35874    -0.48186     1.95144     0.01907    -0.18246
  largest force 5.1 meV/Å
point 7
DAV:  14    -0.324181971737E+03    0.17949E-06   -0.88459E-07  1832   0.175E-02
   1 F= -.32418197E+03 E0= -.32418197E+03  d E =-.413752E-20
  in kB      -0.02268    -0.40625    -0.42018     1.92623     0.01267    -0.19565
  largest force 9.1 meV/Å
point 8
DAV:  14    -0.324181998480E+03   -0.43943E-07   -0.27891E-07  1752   0.727E-03
   1 F= -.32418200E+03 E0= -.32418200E+03  d E =-.109122E-19
  in kB      -0.03153    -0.44029    -0.44690     1.92026     0.01427    -0.20431
  largest force 1.9 meV/Å
point 9
DAV:  14    -0.324181998411E+03   -0.36744E-09   -0.33791E-08  1760   0.335E-03
   1 F= -.32418200E+03 E0= -.32418200E+03  d E =-.147463E-19
  in kB      -0.03331    -0.44109    -0.44788     1.92019     0.01441    -0.20402
  largest force 4.0 meV/Å
```

Less the offset, the relaxed stress is 0.001 -0.051 -0.019 0.008 -0.020 0.196 GPa, and the opposite strain's -0.010 0.031 0.032 -0.001 0.020 -0.192. Half their difference is 0.005 -0.041 -0.025 0.005 -0.020 0.194 GPa. Doubled, that is 0.011 -0.083 -0.051 0.009 -0.041 0.388 GPa, against the whole strain's 0.017 -0.086 -0.044 0.009 -0.042 0.387. The difference has a part of 0.0032 GPa that is common to the three normal stresses, and at most 0.0063 GPa besides. The first is read as noise in the pressure, which any strain would have, and over a normal strain of 1% it is 0.32 GPa in a constant. The second holds noise as well as any curvature, and over the whole strain's smallest component, 1.5%, it is 0.42 GPa.

### The tensor

A least-squares fit of a tensor with the crystal's symmetry to all these stresses has 15 to spare. It leaves at most 1.05 GPa unexplained in a constant, and a standard deviation of 0.53 GPa. With the atoms relaxed it is, in GPa:

```
    66.3     26.5     12.9     -3.9      1.7      1.2
    26.5     70.6     15.4      4.4     -1.1     -5.7
    12.9     15.4     31.7     -0.6     -1.2     -2.9
    -3.9      4.4     -0.6     12.5     -2.7      0.6
     1.7     -1.1     -1.2     -2.7     10.1     -2.9
     1.2     -5.7     -2.9      0.6     -2.9     25.8
```

With the atoms clamped it is:

```
   106.0     39.1     32.2     -6.8      2.0      6.3
    39.1    105.6     34.7      7.7      0.3     -5.7
    32.2     34.7    109.6     -1.8     -2.5     -2.3
    -6.8      7.7     -1.8     36.7     -2.7     -0.2
     2.0      0.3     -2.5     -2.7     33.9     -6.9
     6.3     -5.7     -2.3     -0.2     -6.9     41.9
```

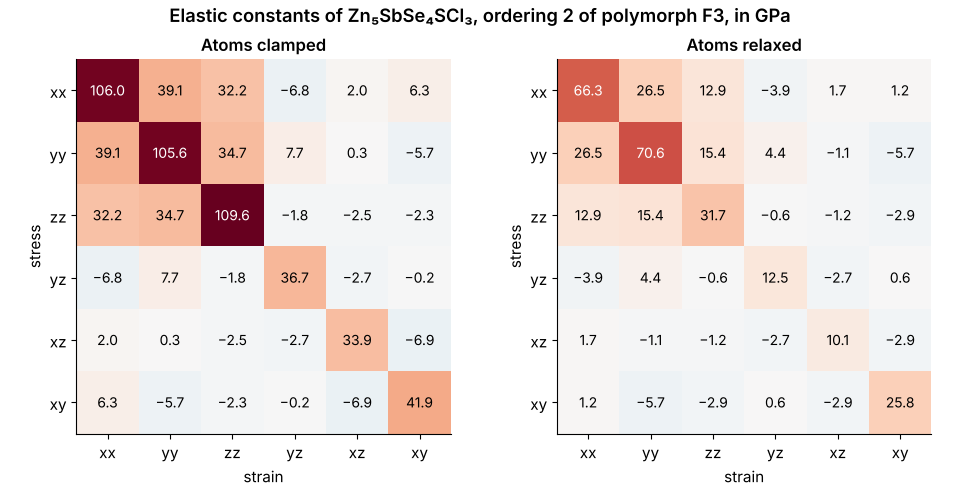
The elastic constants of ordering 2 of polymorph F3 in GPa, with the atoms carried along by the strain (left) and after they relax (right). The atoms' own relaxation lowers the six diagonal constants by 33 to 71%.

The error bar of a constant is taken as the root of the summed squares of the fit's scatter, the change with the mesh and the change with the size of the strain, which is √(0.53² + 0.05² + 0.42²) = 0.68 GPa. A constant with an index of 1, 2 or 3 also has the noise in the pressure, which makes √(0.68² + 0.32²) = 0.75 GPa. It covers those alone, as far as the runs here test them. It leaves out the cutoff, the Fourier grids, the limit on forces, the stress left in the unstrained cell, the functional's error and the effect of temperature.

A crystal is mechanically stable if every strain costs energy, which needs all six eigenvalues to be positive in Kelvin's form, where each shear's row and column is multiplied by √2. They are 15.5, 22.8, 26.2, 44.2, 55.1 and 101.5 GPa. It is mechanically stable, since the tensor's least eigenvalue is 15.5 GPa, for a strain in the proportions ε₂ = −0.07, ε₃ = 0.19, ε₄ = 0.64, ε₅ = 1, ε₆ = 0.14. This tests uniform strains only. The atoms relax within each strained cell's own size and symmetry, so an unstable vibration need not show.

### A polycrystal's moduli

The compliance is the tensor's inverse. In 1/TPa it is:

```
   19.46    -7.08    -4.81     7.79    -3.49    -3.56
   -7.08    19.10    -6.13    -9.17     1.30     4.21
   -4.81    -6.13    37.15     3.58     6.60     3.71
    7.79    -9.17     3.58    90.49    22.21    -1.76
   -3.49     1.30     6.60    22.21   110.49    12.93
   -3.56     4.21     3.71    -1.76    12.93    41.77
```

Voigt's bound gives every grain the same strain. With A = C₁₁ + C₂₂ + C₃₃ = 168.6, B = C₁₂ + C₁₃ + C₂₃ = 54.8 and D = C₄₄ + C₅₅ + C₆₆ = 48.4 GPa, the bulk modulus is (A + 2B)/9 = 30.9 GPa and the shear modulus (A − B + 3D)/15 = 17.3 GPa. Reuss's bound gives every grain the same stress. The same sums of the compliance are A′ = 75.71, B′ = -18.02 and D′ = 242.75 per TPa, so the bulk modulus is 1/(A′ + 2B′) = 25.2 GPa and the shear modulus 15/(4A′ − 4B′ + 3D′) = 13.6 GPa.

Hill's means of the two bounds are K = 28.1 GPa and G = 15.4 GPa. Young's modulus is then 9KG/(3K + G) = 39.1 GPa, and Poisson's ratio (3K − 2G)/(6K + 2G) = 0.268. The universal index of anisotropy comes from the ratios of the bounds, as 5 × 17.265/13.597 + 30.904/25.208 − 6 = 1.57, where an isotropic solid has 0.

Pugh's ratio K/G is 1.82. The larger it is, the more easily the crystal shears for its resistance to compression.

### How it depends on direction

Written with four indices, C_ijkl is the entry of Voigt's matrix, and S_ijkl is that of the compliance above, halved for each of its two pairs of indices that is a shear. Along a unit vector n, Young's modulus is 1/(S_ijkl n_i n_j n_k n_l), and the linear compressibility, by which a pressure shortens that direction, is S_ijkk n_i n_j. The shear modulus and Poisson's ratio also depend on a second direction at right angles, so the table has their ranges. The squares of the three sound speeds are the eigenvalues of C_ijkl n_j n_l over the density. The directions are those of the conventional cell.

| direction | Young's modulus (GPa) | linear compressibility (1/TPa) | shear modulus (GPa) | Poisson's ratio | sound speeds (km/s) |
| --- | --- | --- | --- | --- | --- |
| [1 0 0] | 51.4 | 7.57 | 8.9 to 25.4 | 0.10 to 0.51 | 1.48, 2.46, 3.90 |
| [0 1 0] | 51.4 | 8.02 | 8.7 to 25.4 | 0.08 to 0.51 | 1.46, 2.46, 3.89 |
| [0 0 1] | 26.1 | 26.46 | 8.1 to 13.6 | 0.10 to 0.21 | 1.38, 1.85, 2.69 |
| [1 1 0] | 62.9 | 9.05 | 8.0 to 17.6 | 0.21 to 0.22 | 1.38, 2.10, 4.01 |
| [1 −1 0] | 65.9 | 4.41 | 11.4 to 22.1 | 0.09 to 0.62 | 1.62, 2.25, 4.29 |
| [1 0 1] | 22.0 | 23.33 | 12.2 to 17.1 | 0.14 to 0.35 | 1.87, 1.94, 2.89 |
| [1 0 −1] | 27.2 | 20.91 | 10.5 to 12.5 | 0.16 to 0.27 | 1.71, 1.88, 2.83 |
| [0 1 1] | 21.8 | 23.26 | 12.5 to 17.1 | 0.15 to 0.34 | 1.89, 1.95, 2.87 |
| [0 1 −1] | 26.7 | 21.20 | 10.6 to 12.6 | 0.16 to 0.27 | 1.72, 1.88, 2.81 |
| [1 1 1] | 20.5 | 20.13 | 16.6 to 21.0 | 0.18 to 0.40 | 1.90, 2.22, 3.03 |
| [1 1 −1] | 26.4 | 16.50 | 11.6 to 16.0 | 0.06 to 0.50 | 1.64, 1.96, 3.13 |
| [1 −1 1] | 29.6 | 21.31 | 8.7 to 15.8 | 0.01 to 0.36 | 1.50, 1.91, 3.14 |
| [1 −1 −1] | 30.0 | 20.98 | 8.7 to 15.7 | 0.01 to 0.36 | 1.49, 1.91, 3.16 |

Over all directions, given as Cartesian unit vectors, Young's modulus runs from 19.8 GPa along (0.50, 0.31, 0.81) to 66.2 GPa along (-0.41, 0.91, 0.10), and the linear compressibility runs from 4.39 per TPa along (-0.57, 0.82, 0.02) to 26.55 per TPa along (0.12, 0.07, 0.99). The shear modulus runs from 8.0 to 27.5 GPa, and Poisson's ratio from -0.02 to 0.62.

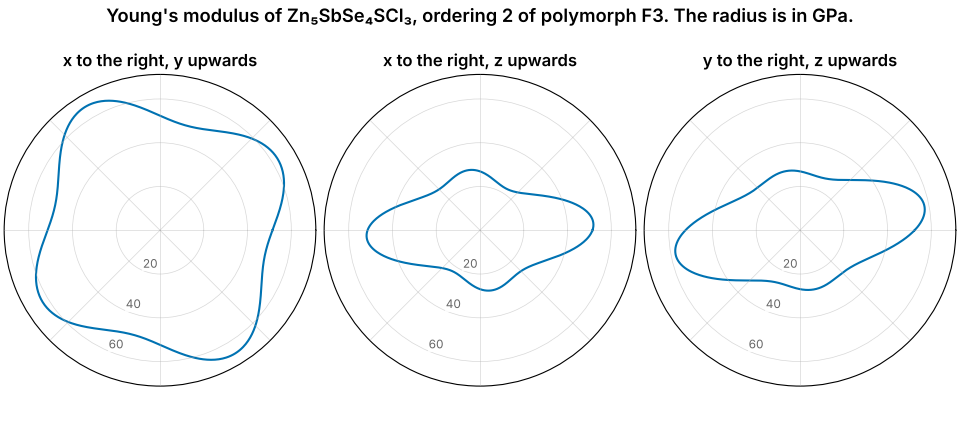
Young's modulus of ordering 2 of polymorph F3 along each direction in the three Cartesian planes. An isotropic solid would give three equal circles. Over all directions, in these planes or not, it runs from 19.8 to 66.2 GPa.

### Sound and the Debye temperature

With the standard atomic masses, the cell's 1805.91 u in 689.09 Å³ make a density ρ of 4.352 g/cm³. In a polycrystal the longitudinal speed is √((K + 4G/3)/ρ) = 3.343 km/s and the transverse √(G/ρ) = 1.883 km/s. With these as v_l and v_t, Debye's mean speed is v = [(2/v_t³ + 1/v_l³)/3]^(−1/3) = 2.095 km/s. Averaging the single crystal's own 1/v³ over directions gives 2.023 km/s instead. With 28 atoms in the cell, Debye's wave number is k_D = (6π² N/V)^(1/3) = 1.3400 per Å, and the Debye temperature is ħ k_D v/k_B = 214 K. It governs the lattice's heat capacity at low temperatures, and ignores the optical branches.

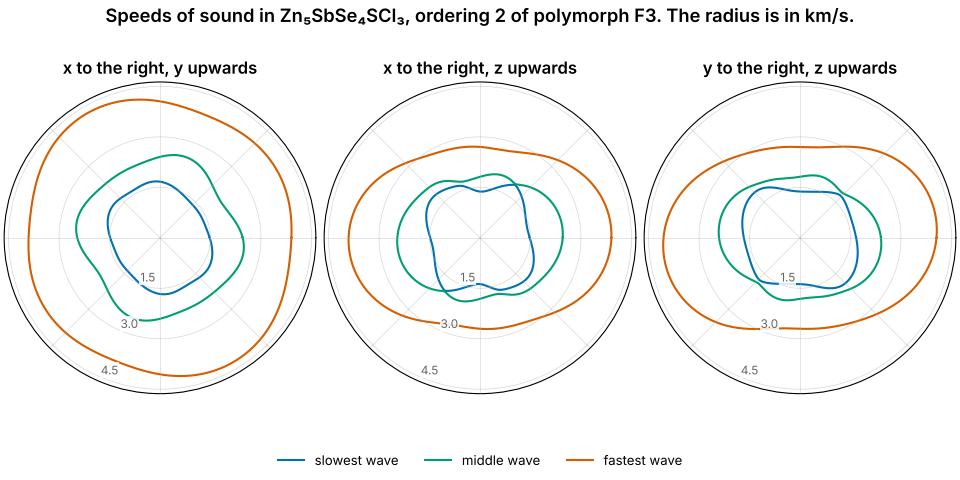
The phase speeds of the three sound waves of ordering 2 of polymorph F3 along each direction in the three Cartesian planes. In these planes the slowest falls to 1.37 km/s, and the fastest reaches 4.29 km/s.

For error bars, the working above was repeated on 1,000 tensors. In each, every independent constant was shifted by a Gaussian draw with a standard deviation of 0.68 GPa. The noise in the pressure, 0.32 GPa, was drawn once for all the constants whose indices are both at most 3, and separately for each that has one such index. Half the range that holds the middle 68% of the results gives K = 28.1 ± 0.5 GPa, G = 15.4 ± 0.4 GPa, a Young's modulus of 39.1 ± 0.8 GPa, a Poisson's ratio of 0.268 ± 0.006, a longitudinal speed of 3.34 ± 0.02 km/s, a transverse speed of 1.88 ± 0.02 km/s and a Debye temperature of 214 ± 2 K. These leave out the uncertainty of Hill's mean itself, which the bounds put within ±2.8 GPa for K and ±1.8 GPa for G.

### Films

A film that is held to a substrate has an equal strain e in its plane and no stress on its faces. Its energy per volume is M e², where M is the plane's biaxial modulus, and its strain along the normal is proportional to e. The tensor gives these for the low-index planes:

| plane | biaxial modulus (GPa) | normal strain over e | energy at a misfit of 2% (meV/atom) |
| --- | --- | --- | --- |
| (1 0 0) | 45.7 | -0.66 | 2.8 |
| (0 1 0) | 46.6 | -0.66 | 2.9 |
| (0 0 1) | 82.0 | -0.90 | 5.0 |
| (1 1 0) | 66.6 | -0.44 | 4.1 |
| (1 0 1) | 56.4 | -0.49 | 3.5 |
| (1 0 −1) | 41.6 | -0.90 | 2.6 |
| (1 −1 0) | 53.2 | -0.47 | 3.3 |
| (0 1 1) | 56.8 | -0.50 | 3.5 |
| (0 1 −1) | 42.2 | -0.91 | 2.6 |
| (1 1 1) | 56.6 | -0.85 | 3.5 |
| (1 1 −1) | 63.1 | -0.70 | 3.9 |
| (1 −1 1) | 53.4 | -0.51 | 3.3 |
| (1 −1 −1) | 53.3 | -0.50 | 3.3 |

### The polymorph's average

This polymorph has several orderings. The values are means over 2 of them, weighted by their shares at 300 K: ordering 1, F3-1, 14 atoms in Pm, standing for 54% of the weight; ordering 2, F3-2, 28 atoms in P1, standing for 38% of the weight. Those shares are scaled to add to one, so the other orderings are not covered, and a mean's error bar is the same mean of their bars.

| ordering | share | K (GPa) | G (GPa) | E (GPa) | Poisson's ratio | Debye temperature (K) |
| --- | --- | --- | --- | --- | --- | --- |
| 1 | 0.545 | 29.2 | 15.3 | 39.2 | 0.276 | 214 |
| 2 | 0.383 | 28.1 | 15.4 | 39.1 | 0.268 | 214 |
| mean |  | 28.7 | 15.4 | 39.2 | 0.273 | 214 |

As a polycrystal, by Hill's mean, it has a bulk modulus of 28.7 ± 0.5 GPa, a shear modulus of 15.4 ± 0.4 GPa, a Young's modulus of 39.2 ± 0.9 GPa and a Poisson's ratio of 0.273 ± 0.006. Sound travels at 3.36 ± 0.03 km/s as a longitudinal wave and 1.88 ± 0.02 km/s as a transverse one, which gives a Debye temperature of 214 ± 3 K. Between the orderings the bulk and shear moduli have standard deviations of 0.6 and 0.0 GPa.

### How far to trust it

These are the constants of a perfect crystal at 0 K without vibrations. Warming usually softens a crystal, and pores soften a polycrystal much more. No error bar here covers the functional's own error. The cell has no centre of inversion, so a strain may polarise it. These constants are at zero electric field, and the sound speeds leave out the stiffening that such a polarisation would bring.

## Compression and biaxial strain of Zn5SbSe4SCl3, polymorph F3

The elastic constants hold for small strains. These calculations go further, to see how the crystal stiffens under pressure, which of its bonds give way, and what it would cost to hold it to a substrate. They also follow its gap.

### Ordering 1 of polymorph F3, which stands for 54% of the weight at 300 K

The settings and the unstrained structure are those of the elastic constants: VASP with plane waves up to 600 eV and r²SCAN+rVV10, in a cell of 14 atoms with a 7×4×2 k-mesh. There is no spin polarisation or spin–orbit coupling. Normal stresses first have the finite basis's offset taken off, which the strained cells put at 0.010 GPa, with tension positive, times the unstrained volume over the cell's own. The unstrained cell keeps a stress of -0.022 -0.019 -0.017 0.003 -0.003 -0.001 GPa, with tension positive and in the order xx, yy, zz, yz, xz, xy. All pressures, stresses and energies here are counted from the unstrained cell's. A gap is the least over the k-mesh and the two k-points at which an earlier k-mesh had its band edges, so an edge that moved elsewhere, or to another k-point that was equivalent before the strain, would be missed. The k-points are in the calculated cell's reciprocal vectors. A relaxation starts from a guess in the open learned potential PET-OMat, as far as that stays near the start, and DFT takes it to forces under 10 meV/Å, or 20 after eight points. One that doesn't get there may end by repeating its best geometry. For each point the listings have VASP's last cycle, its energy in eV and its stress, and then the largest force. The stress is in kbar, in the order xx, yy, zz, xy, yz, zx, and is positive in compression, so a tenth of the mean of the first three is a pressure in GPa. The unstrained cell's last point was:

```
DAV:  14    -0.162126850116E+03   -0.22465E-08   -0.86073E-09  2372   0.221E-03
   1 F= -.16212685E+03 E0= -.16212685E+03  d E =-.225835E-27
  in kB       0.11870     0.08634     0.07141     0.00923    -0.03105     0.02625
```

The levels, in eV, are:

```
on the mesh  k = 0.0000 0.0000 0.5000  highest filled 2.1746  lowest empty 4.0974
at an edge   k = 0.0000 0.0000 0.5000  highest filled 2.1749  lowest empty 4.0976
```

The gap is 4.0974 − 2.1749 = 1.9225 eV.

### Under pressure

At each pressure the cell and the atoms relax to the least enthalpy, E + PV. The cell keeps its atoms and whatever symmetry it has, so a transition that needs a larger or less symmetric one would not show. Space groups are those found within 0.01 Å.

At a target of -0.75 GPa the points were:

```
point 1
DAV:  12    -0.162104204766E+03    0.50533E-07   -0.56904E-07  3384   0.154E-02
   1 F= -.16210420E+03 E0= -.16210420E+03  d E =-.835470E-19
  in kB      -6.53714    -6.48890    -6.68056    -0.00200    -0.18880     0.02526
  largest force 14.2 meV/Å
point 2
DAV:  10    -0.162098243981E+03   -0.24702E-06   -0.63929E-07  3000   0.246E-02
   1 F= -.16209824E+03 E0= -.16209824E+03  d E =-.467600E-14
  in kB      -7.27023    -7.34464    -7.30290     0.01255    -0.05497     0.01865
  largest force 9.6 meV/Å
```

The last point's cell, positions and forces are:

```
  volume of cell :      355.66
      direct lattice vectors                 reciprocal lattice vectors
     3.912526047  0.000185805 -0.001015258     0.255589386  0.000009651  0.000130660
     0.000240092 -6.431190583  0.005365289     0.000004778 -0.155500584 -0.010045042
     0.007191746  0.913130420-14.135558334    -0.000018355 -0.000059022 -0.070747402

 POSITION                                       TOTAL-FORCE (eV/Angst)
 -----------------------------------------------------------------------------------
      2.28395     -4.68432     -1.78071         0.000492      0.000039      0.000293
      0.33540     -4.04804    -12.74772        -0.000359      0.001683     -0.001124
      0.32301     -4.66702     -4.98522         0.000071      0.001087      0.000997
      2.28876     -0.58778    -13.77608         0.000532      0.001786     -0.003888
      2.29246     -4.72734    -13.81199         0.000219     -0.004165      0.008609
      0.32720     -2.32927     -5.28146        -0.000605      0.002148     -0.003144
      2.28093     -2.51090     -8.80880        -0.001178     -0.001089     -0.003102
      0.32791     -5.45545     -2.82496         0.000005      0.002010     -0.002298
      2.28507     -2.33450     -1.80097         0.002145     -0.001210     -0.001121
      2.28253     -1.66323     -6.52348         0.000042     -0.000666     -0.000652
      0.32418     -1.49624     -9.92720        -0.000773     -0.001841      0.003063
      0.32800     -1.47092     -2.96629        -0.000465      0.000315      0.000595
      2.28027     -4.80740     -9.65281         0.000457      0.001072      0.002709
      0.32390      0.45405     -8.25275        -0.000582     -0.001170     -0.000937
 -----------------------------------------------------------------------------------
    total drift:                                0.021871     -0.005005     -0.007703
```

The levels, in eV, are:

```
on the mesh  k = 0.0000 0.0000 0.5000  highest filled 1.8091  lowest empty 3.7258
at an edge   k = 0.0000 0.0000 0.5000  highest filled 1.8090  lowest empty 3.7257
```

The gap is 3.7257 − 1.8091 = 1.9166 eV.

At a target of 0.75 GPa the points were:

```
point 1
DAV:  12    -0.162107659129E+03    0.50297E-06   -0.55153E-07  3352   0.419E-02
   1 F= -.16210766E+03 E0= -.16210766E+03  d E =-.698030E-15
  in kB       6.90865     6.87174     6.90930     0.02130    -0.03690     0.03350
  largest force 14.2 meV/Å
point 2
DAV:  10    -0.162105922678E+03   -0.25444E-06   -0.14301E-06  3920   0.148E-02
   1 F= -.16210592E+03 E0= -.16210592E+03  d E =-.647415E-12
  in kB       7.71317     7.62634     7.54391     0.00260    -0.07699     0.02879
  largest force 12.1 meV/Å
point 3
DAV:   7    -0.162105799601E+03    0.19876E-06   -0.21471E-06  3988   0.244E-02
   1 F= -.16210580E+03 E0= -.16210580E+03  d E =-.285038E-11
  in kB       7.78595     7.75714     7.74041     0.00301    -0.03922     0.02308
  largest force 6.6 meV/Å
```

The last point's cell, positions and forces are:

```
  volume of cell :      334.70
      direct lattice vectors                 reciprocal lattice vectors
     3.887489680 -0.000066087 -0.000225789     0.257235415  0.000026145  0.000082878
     0.000646161 -6.348483677 -0.002813754    -0.000003274 -0.157513378 -0.010268110
     0.004279483  0.884060134-13.561532491    -0.000004282  0.000032681 -0.073735850

 POSITION                                       TOTAL-FORCE (eV/Angst)
 -----------------------------------------------------------------------------------
      2.26749     -4.65842     -1.66784         0.000046      0.000049      0.000242
      0.32842     -3.92174    -12.16097         0.000411      0.001375      0.001041
      0.32332     -4.64270     -4.85185        -0.000479     -0.002227     -0.000227
      2.27171     -0.64066    -13.01665         0.000484      0.001372      0.000368
      2.27250     -4.71745    -13.13228        -0.000176     -0.002257      0.000992
      0.32413     -2.31381     -5.09100         0.000810      0.006418      0.001545
      2.26566     -2.45991     -8.59558         0.001094     -0.002032     -0.000722
      0.32373     -5.40855     -2.69870        -0.000529     -0.000194     -0.001966
      2.26702     -2.33210     -1.61743        -0.000285     -0.000472     -0.000456
      2.26757     -1.61975     -6.31127        -0.000132      0.000030     -0.000724
      0.32236     -1.44642     -9.70137         0.000186     -0.000109     -0.000800
      0.32328     -1.48590     -2.78421        -0.000168     -0.000300     -0.000070
      2.26793     -4.74613     -9.39606        -0.000082     -0.000420     -0.000242
      0.32351      0.45619     -7.98149        -0.001181     -0.001233      0.001021
 -----------------------------------------------------------------------------------
    total drift:                                0.003313      0.005342     -0.001331
```

The levels, in eV, are:

```
on the mesh  k = 0.0000 0.0000 0.5000  highest filled 2.4502  lowest empty 4.3857
at an edge   k = 0.0000 0.0000 0.5000  highest filled 2.4501  lowest empty 4.3857
```

The gap is 4.3857 − 2.4502 = 1.9355 eV.

At a target of 1.50 GPa the points were:

```
point 1
DAV:  12    -0.162061639850E+03    0.12277E-06   -0.20468E-06  4296   0.209E-02
   1 F= -.16206164E+03 E0= -.16206164E+03  d E =-.802221E-25
  in kB      14.20126    14.16631    14.34303     0.01008     0.09168     0.03975
  largest force 22.1 meV/Å
point 2
DAV:  10    -0.162059982429E+03   -0.25943E-06   -0.78352E-07  3188   0.300E-02
   1 F= -.16205998E+03 E0= -.16205998E+03  d E =-.933912E-25
  in kB      15.09354    15.08374    15.06195     0.02700    -0.06444     0.03355
  largest force 9.9 meV/Å
```

The last point's cell, positions and forces are:

```
  volume of cell :      328.18
      direct lattice vectors                 reciprocal lattice vectors
     3.876060697 -0.000186949  0.000119743     0.257993896  0.000034201  0.000060899
     0.000839577 -6.313020624 -0.011376005    -0.000007325 -0.158384459 -0.010165940
     0.003051360  0.860740860-13.410270286     0.000002310  0.000134359 -0.074561088

 POSITION                                       TOTAL-FORCE (eV/Angst)
 -----------------------------------------------------------------------------------
      2.25776     -4.65327     -1.64641         0.000157      0.000599      0.000201
      0.32172     -3.88964    -12.02505         0.000344      0.000205     -0.000669
      0.32476     -4.63178     -4.82134        -0.000755     -0.003239     -0.002786
      2.26274     -0.67767    -12.82393        -0.000400      0.000250      0.002301
      2.25867     -4.72647    -12.96010         0.003764      0.000548     -0.000703
      0.32406     -2.30738     -5.04166         0.000550     -0.008875      0.000848
      2.26270     -2.44039     -8.53372        -0.001414      0.004870     -0.002075
      0.31927     -5.39430     -2.67240         0.000981      0.001982     -0.009668
      2.25914     -2.33740     -1.57475        -0.000640      0.000292      0.003266
      2.26218     -1.60339     -6.25360        -0.000113      0.004548      0.005620
      0.32489     -1.42949     -9.63655        -0.000738      0.000843      0.000108
      0.32132     -1.49685     -2.73932        -0.001128      0.000914     -0.000493
      2.26362     -4.71859     -9.33055        -0.000779     -0.001680      0.003209
      0.32499      0.45762     -7.90423         0.000173     -0.001256      0.000842
 -----------------------------------------------------------------------------------
    total drift:                               -0.005934      0.013023     -0.006536
```

The levels, in eV, are:

```
on the mesh  k = 0.0000 0.0000 0.5000  highest filled 2.6632  lowest empty 4.6129
at an edge   k = 0.0000 0.0000 0.5000  highest filled 2.6630  lowest empty 4.6128
```

The gap is 4.6128 − 2.6632 = 1.9496 eV.

At a target of 3.00 GPa the points were:

```
point 1
DAV:  13    -0.161915824685E+03    0.39289E-06   -0.51493E-07  3344   0.139E-02
   1 F= -.16191582E+03 E0= -.16191582E+03  d E =-.461171E-12
  in kB      28.55135    28.24965    28.78831    -0.02013     0.23379     0.10081
  largest force 42.9 meV/Å
point 2
DAV:  10    -0.161903779229E+03   -0.25257E-07   -0.16627E-06  4032   0.629E-02
   1 F= -.16190378E+03 E0= -.16190378E+03  d E =-.495798E-27
  in kB      30.20345    30.15445    30.05363     0.03274    -0.07445     0.03603
  largest force 8.8 meV/Å
```

The last point's cell, positions and forces are:

```
  volume of cell :      316.95
      direct lattice vectors                 reciprocal lattice vectors
     3.852833705 -0.000724370  0.000449708     0.259549233  0.000070396  0.000041049
     0.001698269 -6.247097730 -0.024643785    -0.000028920 -0.160034866 -0.010006635
     0.001858840  0.823179819-13.165017486     0.000008920  0.000299574 -0.075940148

 POSITION                                       TOTAL-FORCE (eV/Angst)
 -----------------------------------------------------------------------------------
      2.24705     -4.63776     -1.60976        -0.000869      0.000429     -0.001065
      0.32077     -3.81004    -11.81589         0.000613     -0.001099     -0.001890
      0.32574     -4.61439     -4.77292        -0.000102     -0.001827     -0.003718
      2.24935     -0.72984    -12.51559        -0.000728     -0.000637     -0.000000
      2.24597     -4.72764    -12.67365         0.002513      0.005355     -0.006504
      0.31841     -2.30194     -4.96164         0.002279     -0.002311     -0.001838
      2.24654     -2.41327     -8.43310         0.000437      0.003132      0.002610
      0.32046     -5.36067     -2.62936        -0.000640     -0.001475      0.005283
      2.24469     -2.34006     -1.50514         0.001038     -0.001269      0.002521
      2.24581     -1.57636     -6.15958        -0.000134      0.001447      0.003957
      0.32107     -1.40265     -9.52323        -0.000837      0.000392     -0.002666
      0.31896     -1.51222     -2.66989        -0.001027     -0.000320     -0.001545
      2.25025     -4.67533     -9.22590        -0.002380      0.001997      0.007246
      0.32210      0.45824     -7.77327        -0.000161     -0.003813     -0.002390
 -----------------------------------------------------------------------------------
    total drift:                               -0.016712     -0.000983      0.003394
```

The levels, in eV, are:

```
on the mesh  k = 0.0000 0.0000 0.5000  highest filled 3.0423  lowest empty 5.0274
on the mesh  k = 0.0000 0.5000 0.0000  highest filled 2.6705  lowest empty 5.0037
at an edge   k = 0.0000 0.0000 0.5000  highest filled 3.0422  lowest empty 5.0273
```

The gap is 5.0037 − 3.0423 = 1.9614 eV.

At a target of 4.00 GPa the points were:

```
point 1
DAV:  11    -0.161786156395E+03   -0.74255E-07   -0.53072E-06  5588   0.101E-01
   1 F= -.16178616E+03 E0= -.16178616E+03  d E =-.328816E-16
  in kB      38.02563    37.58934    38.53749    -0.04333     0.21823     0.14257
  largest force 59.9 meV/Å
point 2
DAV:  11    -0.161770291029E+03   -0.56176E-06   -0.27728E-06  4820   0.195E-02
   1 F= -.16177029E+03 E0= -.16177029E+03  d E =-.189772E-17
  in kB      40.21596    40.16589    40.15228     0.03509    -0.07356     0.03500
  largest force 9.1 meV/Å
```

The last point's cell, positions and forces are:

```
  volume of cell :      310.86
      direct lattice vectors                 reciprocal lattice vectors
     3.837991318 -0.000756090  0.000491950     0.260552970  0.000072733  0.000039645
     0.001737569 -6.206745922 -0.032583742    -0.000030463 -0.161063146 -0.009883185
     0.001761522  0.800496081-13.045437111     0.000009902  0.000402292 -0.076630468

 POSITION                                       TOTAL-FORCE (eV/Angst)
 -----------------------------------------------------------------------------------
      2.23664     -4.63045     -1.59531        -0.001164      0.001778      0.000334
      0.31920     -3.76290    -11.72118         0.000387      0.000287     -0.000785
      0.32545     -4.60621     -4.75027        -0.000281     -0.002794     -0.005214
      2.24152     -0.75745    -12.37208        -0.001138     -0.000598      0.000442
      2.23689     -4.72208    -12.53467         0.003198     -0.004371      0.001465
      0.31781     -2.30239     -4.92298         0.000945     -0.000397      0.000562
      2.23996     -2.39332     -8.37587        -0.001412     -0.002075     -0.002175
      0.31726     -5.34255     -2.60999         0.000294     -0.001461      0.005745
      2.23292     -2.34474     -1.47431         0.004716      0.000195      0.001161
      2.23780     -1.55877     -6.10925         0.000015      0.003801      0.003135
      0.32172     -1.38728     -9.46422        -0.001859      0.002378     -0.003622
      0.31507     -1.52422     -2.63859        -0.000871      0.001050     -0.001728
      2.24300     -4.64382     -9.17631        -0.003237      0.002429      0.008198
      0.32236      0.46138     -7.70890         0.000408     -0.000221     -0.007519
 -----------------------------------------------------------------------------------
    total drift:                               -0.015065     -0.009000      0.012508
```

The levels, in eV, are:

```
on the mesh  k = 0.0000 0.0000 0.5000  highest filled 3.2538  lowest empty 5.2591
on the mesh  k = 0.0000 0.5000 0.0000  highest filled 2.8588  lowest empty 5.2037
at an edge   k = 0.0000 0.0000 0.5000  highest filled 3.2538  lowest empty 5.2591
```

The gap is 5.2037 − 3.2538 = 1.9499 eV.

Together, the points are:

| pressure (GPa) | volume (Å³/atom) | energy (meV/atom) | a, b, c (Å) | space group | gap (eV) | Sb–Se (Å) | Zn–Cl (Å) | Zn–S (Å) | Zn–Se (Å) |
| --- | --- | --- | --- | --- | --- | --- | --- | --- | --- |
| -0.740 | 25.404 | 2.04 | 6.4312, 3.9125, 14.1650 | P1 | 1.917 | 2.6418 | 2.3200 | 2.3393 | 2.4440 |
| 0.000 | 24.528 | 0.00 | 6.3882, 3.8998, 13.8150 | Pm | 1.923 | 2.6352 | 2.3127 | 2.3291 | 2.4357 |
| 0.767 | 23.907 | 1.50 | 6.3485, 3.8875, 13.5903 | Pm | 1.935 | 2.6294 | 2.3062 | 2.3189 | 2.4280 |
| 1.499 | 23.442 | 4.78 | 6.3130, 3.8761, 13.4379 | Pm | 1.950 | 2.6241 | 2.3007 | 2.3104 | 2.4204 |
| 3.005 | 22.639 | 15.93 | 6.2471, 3.8528, 13.1907 | Pm | 1.961 | 2.6143 | 2.2894 | 2.2959 | 2.4070 |
| 4.010 | 22.204 | 25.47 | 6.2068, 3.8380, 13.0700 | P1 | 1.950 | 2.6081 | 2.2826 | 2.2863 | 2.3986 |

By 4.01 GPa the crystal's lengths have changed by -3.26% on average, and its mean bond lengths by -1.03% for Sb–Se, -1.30% for Zn–Cl, -1.83% for Zn–S and -1.52% for Zn–Se. The columns of bonds follow the same pairs of atoms at every pressure, those that at rest are within 1.2 times an atom's nearest distance and under 1 Å longer than the sum of the covalent radii, or else under 1.1 times that sum, counting only a cation's distances to anions. No kind of bond shortens nearly as much as the cell, so the volume is lost largely by bending or from the spaces between the polyhedra.

The Birch–Murnaghan equation of third order is P = (3K/2)(x⁷ − x⁵)[1 + (3/4)(K′ − 4)(x² − 1)], with x = (V₀/V)^(1/3). With V₀ held at 24.528 Å³/atom, a fit to 6 points gives K = 26.2 ± 0.7 GPa and K′ = 9.18 ± 0.69, where the error bars are the standard errors of the fit. It returns the pressures -0.780 0.000 0.754 1.455 2.991 4.031 GPa, and misses none by more than 0.044. The same equation fitted to the energies, with V₀ free, gives V₀ = 24.562 Å³/atom, K = 25.8 GPa and K′ = 9.23. A single crystal under pressure has the same stress everywhere, so K should equal Reuss's bound from the elastic tensor, which is 25.9 GPa.

The parabola through the three points nearest to zero pressure gives the gap a slope of +12.4 ± 5.6 meV/GPa. Against the logarithm of the volume the slope, which is the gap's deformation potential, is -0.36 ± 0.05 eV. The error bar is the largest change as further points join the fit.

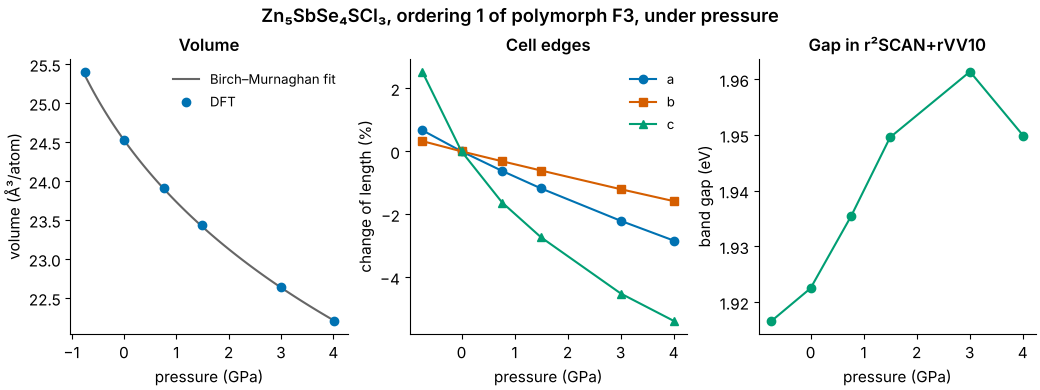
The volume of ordering 1 of polymorph F3 against pressure (left), and the change in its cell's edges (middle) and its gap in DFT (right). That is the conventional Pm cell of these runs, whose a, b and c at rest are 6.39, 3.90 and 13.82 Å. At 4.01 GPa the volume is 9.5% smaller than at rest.

### As a strained film

The (0 0 1) planes are the lattice's most widely spaced, with the normal (0.00, 0.00, 1.00), and are the one orientation tried for a film. That plane is stretched or squeezed equally in all directions, as a substrate would hold it, with a positive misfit for a stretch, while the atoms, the thickness and the tilt of the cell's third axis relax. The cell is bulk crystal, with no surface or interface.

At a misfit of -3.0% the points were:

```
point 1
DAV:  12    -0.161957922688E+03    0.39580E-06   -0.47341E-07  3356   0.217E-02
   1 F= -.16195792E+03 E0= -.16195792E+03  d E =-.890448E-14
  in kB      26.03024    24.98156    -2.03618    -0.02978    -0.32222     0.03848
  largest force 54.7 meV/Å
point 2
DAV:  10    -0.161959299338E+03   -0.94375E-07   -0.16387E-06  3792   0.340E-02
   1 F= -.16195930E+03 E0= -.16195930E+03  d E =-.642628E-11
  in kB      27.31983    26.03024    -0.05736    -0.01263    -0.11306     0.03243
  largest force 9.6 meV/Å
point 3
DAV:   9    -0.161959294992E+03    0.57627E-06   -0.19300E-06  3736   0.358E-02
   1 F= -.16195929E+03 E0= -.16195929E+03  d E =-.112874E-31
  in kB      27.24459    25.98642     0.13622    -0.00821    -0.12810     0.02538
  largest force 7.5 meV/Å
```

The last point's cell, positions and forces are:

```
  volume of cell :      332.59
      direct lattice vectors                 reciprocal lattice vectors
     3.782777746  0.000185800  0.000073389     0.264356000  0.000009717  0.000059592
     0.000222473 -6.196563255  0.023505200     0.000008132 -0.161419494 -0.010470186
     0.003165488  0.920574534-14.192550840     0.000001380 -0.000267337 -0.070476838

 POSITION                                       TOTAL-FORCE (eV/Angst)
 -----------------------------------------------------------------------------------
      2.20513     -4.57816     -1.70837        -0.000261     -0.000429      0.000188
      0.31734     -3.76527    -12.71318         0.000948     -0.004110     -0.004201
      0.31352     -4.59837     -5.00235        -0.000115      0.006082      0.000634
      2.20879     -0.60723    -13.74367        -0.000254     -0.001106     -0.005690
      2.20905     -4.53048    -13.78062         0.000620      0.000091      0.000093
      0.31419     -2.29023     -5.31504        -0.000779     -0.002586     -0.001039
      2.20662     -2.31598     -8.85932        -0.000063      0.000379      0.001118
      0.31371     -5.28922     -2.82522        -0.000214      0.001247     -0.000054
      2.20558     -2.27110     -1.73083         0.000192      0.000421      0.003253
      2.20563     -1.54829     -6.57171        -0.000318     -0.002360     -0.001938
      0.31502     -1.32828    -10.03575         0.000004      0.003110     -0.000565
      0.31409     -1.49241     -2.99127         0.000354      0.000823      0.000505
      2.20629     -4.52649     -9.79926        -0.000299     -0.001385      0.000164
      0.31480     -5.61461     -8.31870         0.000185     -0.000178      0.007532
 -----------------------------------------------------------------------------------
    total drift:                                0.002962     -0.012178      0.009760
```

The levels, in eV, are:

```
on the mesh  k = 0.0000 0.0000 0.5000  highest filled 2.5848  lowest empty 4.5667
on the mesh  k = 0.0000 0.5000 0.0000  highest filled 2.3451  lowest empty 4.4800
at an edge   k = 0.0000 0.0000 0.5000  highest filled 2.5849  lowest empty 4.5668
```

The gap is 4.4800 − 2.5849 = 1.8951 eV.

At a misfit of -1.5% the points were:

```
point 1
DAV:  12    -0.162085311091E+03   -0.30066E-07   -0.77133E-07  3352   0.337E-02
   1 F= -.16208531E+03 E0= -.16208531E+03  d E =-.349844E-30
  in kB      12.39817    11.95707    -1.18264    -0.01643    -0.16378     0.03773
  largest force 28.9 meV/Å
point 2
DAV:  10    -0.162085699997E+03    0.37274E-06   -0.72761E-07  3256   0.481E-02
   1 F= -.16208570E+03 E0= -.16208570E+03  d E =-.177785E-25
  in kB      13.32583    12.64881     0.12573    -0.01620     0.00630     0.03268
  largest force 9.4 meV/Å
point 3
DAV:  10    -0.162085698867E+03   -0.54444E-06   -0.11961E-06  3276   0.192E-02
   1 F= -.16208570E+03 E0= -.16208570E+03  d E =-.853589E-25
  in kB      13.30397    12.60339     0.17665    -0.07294    -0.03835     0.01480
  largest force 7.3 meV/Å
```

The last point's cell, positions and forces are:

```
  volume of cell :      337.76
      direct lattice vectors                 reciprocal lattice vectors
     3.841274247  0.000188191  0.000058448     0.260330279  0.000009431  0.000061810
     0.000225659 -6.292389953  0.009652717     0.000007943 -0.158937877 -0.010266868
     0.003285419  0.902760034-13.975316718     0.000001094 -0.000109778 -0.071561820

 POSITION                                       TOTAL-FORCE (eV/Angst)
 -----------------------------------------------------------------------------------
      2.24187     -4.62998     -1.70664         0.000090     -0.000572      0.001509
      0.32306     -3.88107    -12.53486         0.000681      0.000248      0.000180
      0.31972     -4.62739     -4.94875         0.000198     -0.000032     -0.000179
      2.24424     -0.62550    -13.50994         0.001284      0.000471     -0.000347
      2.24331     -4.64148    -13.57198        -0.003537      0.000195      0.001335
      0.31617     -2.30561     -5.23803         0.005194     -0.000809     -0.001808
      2.23677     -2.39657     -8.77111         0.005698      0.001898      0.004088
      0.32124     -5.36468     -2.78316        -0.006124      0.000239     -0.001956
      2.24223     -2.30913     -1.70686        -0.005994     -0.000086      0.001460
      2.23747     -1.59508     -6.48165         0.000453      0.001526      0.000545
      0.31695     -1.39327     -9.91169         0.000957      0.001608     -0.002805
      0.32145     -1.48912     -2.91870        -0.000391     -0.000828     -0.002285
      2.23964     -4.64996     -9.64275         0.000990     -0.000177     -0.002725
      0.31886      0.51907     -8.20836         0.000502     -0.003678      0.002988
 -----------------------------------------------------------------------------------
    total drift:                               -0.028359     -0.010259      0.001195
```

The levels, in eV, are:

```
on the mesh  k = 0.0000 0.0000 0.5000  highest filled 2.3669  lowest empty 4.3401
on the mesh  k = 0.0000 0.5000 0.0000  highest filled 2.1006  lowest empty 4.3344
at an edge   k = 0.0000 0.0000 0.5000  highest filled 2.3673  lowest empty 4.3405
```

The gap is 4.3344 − 2.3673 = 1.9671 eV.

At a misfit of +1.5% the points were:

```
point 1
DAV:  11    -0.162088565531E+03   -0.45130E-06   -0.21010E-06  4208   0.549E-02
   1 F= -.16208857E+03 E0= -.16208857E+03  d E =-.338894E-12
  in kB     -11.23224   -11.50481     0.78941     0.02498    -0.01615     0.02005
  largest force 29.3 meV/Å
point 2
DAV:  11    -0.162088959450E+03   -0.37099E-06   -0.46943E-07  2888   0.164E-02
   1 F= -.16208896E+03 E0= -.16208896E+03  d E =-.138421E-24
  in kB     -11.56637   -11.53292     0.08871     0.03577    -0.06903     0.02199
  largest force 13.1 meV/Å
point 3
DAV:  10    -0.162089088157E+03    0.56299E-06   -0.43637E-06  4684   0.344E-02
   1 F= -.16208909E+03 E0= -.16208909E+03  d E =-.257942E-23
  in kB     -12.14280   -11.95484    -0.47723    -0.00834    -0.01848     0.01488
  largest force 6.9 meV/Å
point 4
DAV:   9    -0.162089006422E+03   -0.79453E-08   -0.82043E-07  2744   0.305E-02
   1 F= -.16208901E+03 E0= -.16208901E+03  d E =-.109579E-22
  in kB     -11.49777   -11.43241     0.37664    -0.02323     0.01292     0.03075
  largest force 10.6 meV/Å
point 5
DAV:   9    -0.162089102091E+03    0.12237E-06   -0.77474E-07  2724   0.132E-02
   1 F= -.16208910E+03 E0= -.16208910E+03  d E =-.160418E-22
  in kB     -11.44463   -11.35512     0.35879    -0.03357    -0.01404     0.02760
  largest force 5.8 meV/Å
point 6
DAV:   7    -0.162089123942E+03   -0.43171E-06   -0.30910E-06  4788   0.177E-02
   1 F= -.16208912E+03 E0= -.16208912E+03  d E =-.313277E-22
  in kB     -11.46402   -11.45386     0.32138    -0.04327    -0.00911     0.03479
  largest force 4.3 meV/Å
```

The last point's cell, positions and forces are:

```
  volume of cell :      348.40
      direct lattice vectors                 reciprocal lattice vectors
     3.958267577  0.000191827 -0.001771561     0.252635856  0.000009209  0.000180333
     0.000238780 -6.484044625 -0.003414603     0.000002886 -0.154219326 -0.010251550
     0.009656470  0.902332359-13.574245780    -0.000032972  0.000038793 -0.073666363

 POSITION                                       TOTAL-FORCE (eV/Angst)
 -----------------------------------------------------------------------------------
      2.31561     -4.71390     -1.70274         0.000640     -0.000531      0.000028
      0.34601     -4.07027    -12.19787        -0.000666      0.000578      0.000111
      0.32373     -4.68054     -4.84953         0.003376      0.001290     -0.000394
      2.32050     -0.59855    -13.08378         0.000945      0.000986      0.000244
      2.32696     -4.79781    -13.18835         0.001362     -0.001163     -0.000794
      0.32918     -2.33446     -5.08537         0.001356     -0.001437      0.000458
      2.30103     -2.56119     -8.57823        -0.000984      0.000525      0.001295
      0.33740     -5.49554     -2.70397         0.000398     -0.000721      0.000668
      2.31799     -2.35928     -1.66209         0.000151      0.000743      0.001341
      2.30720     -1.67989     -6.29961        -0.000876      0.000756      0.000909
      0.32273     -1.54015     -9.66414        -0.001842      0.000777     -0.002152
      0.33670     -1.46934     -2.78217         0.000678     -0.000744     -0.000540
      2.30474     -4.89227     -9.34265        -0.000968     -0.001087     -0.003528
      0.32488      0.39983     -7.97058        -0.003570      0.000027      0.002354
 -----------------------------------------------------------------------------------
    total drift:                                0.032123      0.024397      0.003712
```

The levels, in eV, are:

```
on the mesh  k = 0.0000 0.0000 0.5000  highest filled 2.0312  lowest empty 3.8686
at an edge   k = 0.0000 0.0000 0.5000  highest filled 2.0314  lowest empty 3.8687
```

The gap is 3.8686 − 2.0314 = 1.8372 eV.

At a misfit of +3.0% the points were:

```
point 1
DAV:  14    -0.161976921724E+03    0.49515E-06   -0.36782E-07  3284   0.111E-02
   1 F= -.16197692E+03 E0= -.16197692E+03  d E =-.357713E-20
  in kB     -21.06289   -21.81864     1.91434     0.02642    -0.40567     0.03448
  largest force 61.1 meV/Å
point 2
DAV:  10    -0.161978330012E+03   -0.87110E-07   -0.62272E-07  3208   0.212E-02
   1 F= -.16197833E+03 E0= -.16197833E+03  d E =-.122809E-19
  in kB     -22.40893   -22.35602     0.00524    -0.01663    -0.04769     0.02385
  largest force 5.2 meV/Å
```

The last point's cell, positions and forces are:

```
  volume of cell :      353.57
      direct lattice vectors                 reciprocal lattice vectors
     4.016763938  0.000197419  0.000635066     0.248956622  0.000008687  0.000029117
     0.000231285 -6.579857797 -0.014505444     0.000009073 -0.151956600 -0.010146597
     0.001533222  0.893131264-13.375635152     0.000011810  0.000164792 -0.074751800

 POSITION                                       TOTAL-FORCE (eV/Angst)
 -----------------------------------------------------------------------------------
      2.33777     -4.76390     -1.69843         0.000240      0.000345     -0.001086
      0.33193     -4.18682    -12.03178        -0.000200      0.000816     -0.003710
      0.33575     -4.70886     -4.80372        -0.001498     -0.001494     -0.001184
      2.34317     -0.60401    -12.87031        -0.000764      0.002252     -0.002205
      2.33979     -4.89689    -12.99840         0.000920     -0.000394      0.005148
      0.33301     -2.35200     -5.01391         0.001094     -0.001458      0.001619
      2.34492     -2.63822     -8.48224        -0.000601     -0.000365     -0.002987
      0.32824     -5.56628     -2.66927         0.004605     -0.002366     -0.000871
      2.34048     -2.38870     -1.63819         0.000739      0.002476     -0.001364
      2.34208     -1.72145     -6.21037        -0.000171     -0.000785      0.000896
      0.33663     -1.60824     -9.54327        -0.000942     -0.001523      0.004569
      0.33222     -1.46696     -2.71744        -0.001697      0.000772      0.001567
      2.34512     -5.00636     -9.19812        -0.001691      0.000041      0.002836
      0.33675      0.34807     -7.85584        -0.000034      0.001684     -0.003229
 -----------------------------------------------------------------------------------
    total drift:                               -0.004358      0.000442      0.005805
```

The levels, in eV, are:

```
on the mesh  k = 0.0000 0.0000 0.5000  highest filled 1.9010  lowest empty 3.6365
at an edge   k = 0.0000 0.0000 0.5000  highest filled 1.9011  lowest empty 3.6366
```

The gap is 3.6365 − 1.9011 = 1.7354 eV.

The stress that the unstrained cell keeps does work on any strain, which would favour one sign. So the strain energy is the energy less V₀ σ₀:ε, where ε is the whole strain of the relaxed cell. Together, the points are:

| misfit (%) | energy (meV/atom) | strain energy (meV/atom) | from the elastic tensor (meV/atom) | mean tension in the plane (GPa) | strain along the normal (%) | space group | gap (eV) |
| --- | --- | --- | --- | --- | --- | --- | --- |
| -3.0 | 11.97 | 11.86 | 11.12 | -2.652 | 2.94 | Pm | 1.895 |
| -1.5 | 2.94 | 2.88 | 2.78 | -1.285 | 1.38 | P1 | 1.967 |
| 0.0 | 0.00 | 0.00 | 0.00 | 0.000 | 0.00 | Pm | 1.923 |
| 1.5 | 2.69 | 2.75 | 2.78 | 1.156 | -1.52 | P1 | 1.837 |
| 3.0 | 10.61 | 10.71 | 11.12 | 2.249 | -2.95 | P1 | 1.735 |

The elastic tensor gives this plane a biaxial modulus M of 80.7 GPa, an energy of M e² per volume, and a strain along the normal of -1.08 e. The strain energies depart from that as the response stops being linear.

A strain can split a band edge or change which band it is, so the gap's slope is given for each side, from the unstrained point and the nearest other. For each 1% by which the misfit rises it is -30 ± 39 meV when squeezed and -57 ± 5 meV when stretched. The error bar is the change when the further point is used instead.

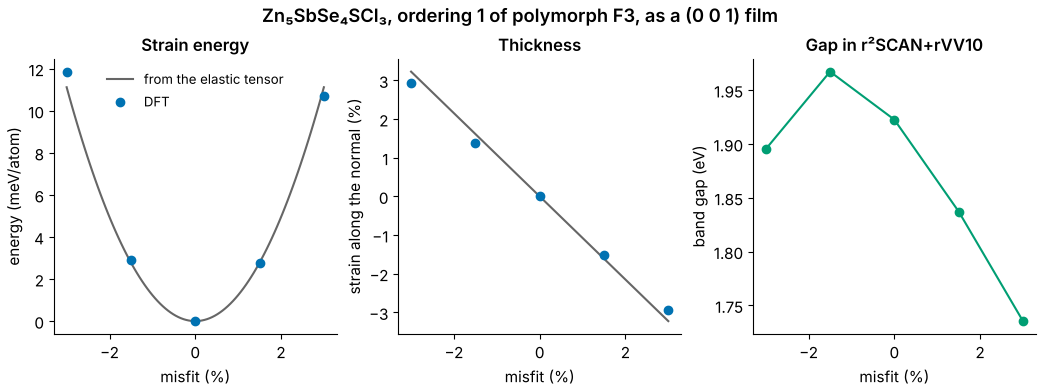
The strain energy of ordering 1 of polymorph F3 when its (0 0 1) plane is stretched or squeezed equally in all directions (left), and its strain along the normal (middle) and its gap in DFT (right). The grey lines are what the elastic tensor predicts.

### Ordering 2 of polymorph F3, which stands for 38% of the weight at 300 K

The settings and the unstrained structure are those of the elastic constants: VASP with plane waves up to 600 eV and r²SCAN+rVV10, in a cell of 28 atoms with a 3×3×2 k-mesh. There is no spin polarisation or spin–orbit coupling. Normal stresses first have the finite basis's offset taken off, which the strained cells put at 0.013 GPa, with tension positive, times the unstrained volume over the cell's own. The unstrained cell keeps a stress of -0.006 -0.006 0.008 0.000 0.001 0.001 GPa, with tension positive and in the order xx, yy, zz, yz, xz, xy. All pressures, stresses and energies here are counted from the unstrained cell's. A gap is the least over the k-mesh and the two k-points at which an earlier k-mesh had its band edges, so an edge that moved elsewhere, or to another k-point that was equivalent before the strain, would be missed. The k-points are in the calculated cell's reciprocal vectors. A relaxation starts from a guess in the open learned potential PET-OMat, as far as that stays near the start, and DFT takes it to forces under 10 meV/Å, or 20 after eight points. One that doesn't get there may end by repeating its best geometry. For each point the listings have VASP's last cycle, its energy in eV and its stress, and then the largest force. The stress is in kbar, in the order xx, yy, zz, xy, yz, zx, and is positive in compression, so a tenth of the mean of the first three is a pressure in GPa. The unstrained cell's last point was:

```
DAV:  14    -0.324185154276E+03   -0.80581E-08   -0.82167E-08  1736   0.453E-03
   1 F= -.32418515E+03 E0= -.32418515E+03  d E =-.256106E-18
  in kB      -0.07321    -0.07373    -0.21454    -0.01335     0.00288    -0.01352
```

The levels, in eV, are:

```
on the mesh  k = 0.0000 0.0000 0.5000  highest filled 2.1586  lowest empty 4.0782
at an edge   k = 0.0000 0.0000 -0.5000  highest filled 2.1585  lowest empty 4.0781
at an edge   k = 0.0000 0.0000 0.5000  highest filled 2.1585  lowest empty 4.0781
```

The gap is 4.0781 − 2.1586 = 1.9195 eV.

### Under pressure

At each pressure the cell and the atoms relax to the least enthalpy, E + PV. The cell keeps its atoms and whatever symmetry it has, so a transition that needs a larger or less symmetric one would not show. Space groups are those found within 0.01 Å.

At a target of -0.75 GPa the points were:

```
point 1
DAV:  16    -0.324140472215E+03    0.26170E-06   -0.10679E-06  2048   0.188E-02
   1 F= -.32414047E+03 E0= -.32414047E+03  d E =-.250095E-20
  in kB      -6.93823    -6.92484    -7.05135    -0.01867     0.08542     0.08629
  largest force 17.9 meV/Å
point 2
DAV:  11    -0.324129640269E+03   -0.76508E-06   -0.17451E-06  2016   0.375E-02
   1 F= -.32412964E+03 E0= -.32412964E+03  d E =-.123559E-19
  in kB      -7.48867    -7.49317    -7.41820    -0.01885     0.01431    -0.01279
  largest force 11.8 meV/Å
point 3
DAV:  11    -0.324110175565E+03    0.56722E-06   -0.32111E-06  2424   0.472E-02
   1 F= -.32411018E+03 E0= -.32411018E+03  d E =-.228563E-19
  in kB      -7.70740    -7.68858    -7.67389    -0.02695    -0.03435    -0.01394
  largest force 25.6 meV/Å
point 4
DAV:  10    -0.324107904204E+03   -0.22375E-06   -0.61537E-06  2680   0.260E-02
   1 F= -.32410790E+03 E0= -.32410790E+03  d E =-.759614E-21
  in kB      -7.78719    -7.77559    -7.88974    -0.02611    -0.01926     0.00263
  largest force 10.8 meV/Å
point 5
DAV:  11    -0.324118160888E+03   -0.10696E-05   -0.36733E-06  2376   0.291E-02
   1 F= -.32411816E+03 E0= -.32411816E+03  d E =-.106595E-20
  in kB      -7.28347    -7.28872    -7.57174     0.00630     0.03301     0.00310
  largest force 27.1 meV/Å
point 6
DAV:  10    -0.324111455676E+03   -0.10327E-06   -0.38606E-06  2384   0.243E-02
   1 F= -.32411146E+03 E0= -.32411146E+03  d E =-.102783E-19
  in kB      -7.56266    -7.56811    -7.75025    -0.00804    -0.00069    -0.00964
  largest force 5.2 meV/Å
```

The last point's cell, positions and forces are:

```
  volume of cell :      717.50
      direct lattice vectors                 reciprocal lattice vectors
     7.533013460  0.011926332  0.006684693     0.132862618 -0.068835092 -0.005227176
     3.467011850  6.691505908  0.004944295    -0.000232213  0.149567322 -0.005164664
     0.816033209  0.493214354 14.246669882    -0.000062260 -0.000019609  0.070196087

 POSITION                                       TOTAL-FORCE (eV/Angst)
 -----------------------------------------------------------------------------------
      3.62779      4.86536     12.41072         0.000396     -0.000115      0.000637
      7.39916      4.87205     11.24196         0.000386      0.000672     -0.001190
      4.09062      2.88584      1.42540        -0.001735     -0.000792      0.004864
      4.65133      3.25127      9.19073         0.000008     -0.000160      0.000555
      7.65035      2.79123      0.28842         0.001043      0.000956      0.000889
      9.62618      6.23259      1.42967        -0.001645     -0.001274      0.004448
     10.10663      6.48088      9.21167         0.001754      0.001018      0.002411
      5.57531      6.01933      0.26827         0.000514      0.000752      0.000836
      3.59847      4.85893      0.28808         0.000084     -0.000199     -0.000397
      2.66876      1.99817      8.91043         0.001151      0.000595      0.000945
      9.29923      3.76458      5.44408         0.000287     -0.000298      0.002479
      5.36332      3.69689     11.33584         0.000334      0.000308      0.000274
      9.11013      3.68972     12.34246         0.000289      0.000136      0.000951
      5.70566      1.57329      0.38411         0.000784      0.000370      0.000316
      8.08072      5.29024      9.01632        -0.000704      0.000285      0.001288
      3.81844      0.39077      5.43168        -0.000321      0.000398     -0.000758
     10.85825      6.92508     11.33352        -0.000219     -0.000291     -0.001909
      7.06966      6.90440     12.34514         0.000267      0.000000      0.000207
      8.56068      3.30520      7.72177        -0.000450     -0.000250     -0.000990
      1.93453      1.54863      4.32517        -0.000270     -0.000021     -0.002273
      1.90661      1.53558     11.20373         0.000732      0.000045     -0.000720
      3.72887      4.94337      4.58083        -0.000226     -0.000244     -0.001222
      6.55518      6.64402      7.72128         0.000397      0.000291     -0.001772
      5.66293      1.53657     12.43586         0.000287      0.000021      0.000253
      7.42907      4.89763      4.28980        -0.000041     -0.000372     -0.002185
      5.77559      1.59107      4.57850         0.000192     -0.000000     -0.002736
      7.79454      0.54147      5.99672        -0.001804     -0.001340     -0.002259
      5.75787      3.88131      5.95812        -0.001490     -0.000491     -0.002940
 -----------------------------------------------------------------------------------
    total drift:                               -0.012243      0.002329     -0.003317
```

The levels, in eV, are:

```
on the mesh  k = 0.0000 0.0000 0.5000  highest filled 1.7382  lowest empty 3.6624
at an edge   k = 0.0000 0.0000 -0.5000  highest filled 1.7382  lowest empty 3.6625
at an edge   k = 0.0000 0.0000 0.5000  highest filled 1.7382  lowest empty 3.6625
```

The gap is 3.6624 − 1.7382 = 1.9242 eV.

At a target of 0.75 GPa the points were:

```
point 1
DAV:  18    -0.324148863432E+03    0.89762E-06   -0.44133E-07  2024   0.132E-02
   1 F= -.32414886E+03 E0= -.32414886E+03  d E =-.358875E-27
  in kB       6.78636     6.78530     6.88526    -0.02716    -0.11328    -0.16123
  largest force 15.1 meV/Å
point 2
DAV:  10    -0.324146034936E+03   -0.13033E-05   -0.50261E-06  2752   0.646E-02
   1 F= -.32414603E+03 E0= -.32414603E+03  d E =-.374606E-20
  in kB       7.33206     7.35197     7.15240    -0.01928    -0.00464    -0.02998
  largest force 6.1 meV/Å
```

The last point's cell, positions and forces are:

```
  volume of cell :      671.57
      direct lattice vectors                 reciprocal lattice vectors
     7.452779856 -0.011753490 -0.010877988     0.134061726 -0.068948794 -0.005247359
     3.409149477  6.629496492 -0.011305319     0.000230053  0.150713799 -0.005229097
     0.773239333  0.469974995 13.579706923     0.000107581  0.000070240  0.073630735

 POSITION                                       TOTAL-FORCE (eV/Angst)
 -----------------------------------------------------------------------------------
      3.57178      4.82433     11.87782         0.000081     -0.000633     -0.001597
      7.30419      4.82013     10.76985        -0.001621     -0.000416      0.000186
      3.96578      2.79832      1.44731        -0.000698     -0.002994     -0.003253
      4.58987      3.21650      8.68659         0.002185      0.002197     -0.004521
      7.61238      2.77156      0.48691        -0.000591     -0.000808     -0.001002
      9.42287      6.10141      1.43369        -0.000086     -0.002402     -0.002752
      9.97759      6.40275      8.68470        -0.000714     -0.000014     -0.003803
      5.54168      5.98685      0.47376        -0.001664     -0.003042      0.003965
      3.58387      4.82688      0.40909         0.000206     -0.002909     -0.003137
      2.61842      1.96721      8.45476         0.002174      0.000623      0.000604
      9.14390      3.67930      4.98877        -0.002437      0.002481      0.004242
      5.28493      3.65716     10.82395         0.000603      0.001552     -0.003047
      8.99289      3.63616     11.86723         0.000481     -0.001773     -0.001749
      5.68358      1.56044      0.50718         0.000706     -0.001131     -0.000802
      7.96055      5.21814      8.54851         0.001913     -0.000828      0.001195
      3.72885      0.34522      4.99227        -0.000698     -0.000870     -0.000350
     10.72052      6.84274     10.79520         0.000722     -0.000835      0.001654
      6.97042      6.83389     11.87965        -0.000304      0.004100      0.001367
      8.41600      3.23045      7.27203        -0.001616     -0.002800      0.003930
      1.84906      1.49466      3.90350        -0.000203      0.001505      0.001339
      1.88830      1.52585     10.74676         0.000236     -0.003384     -0.000739
      3.64890      4.87748      4.20181        -0.002451      0.000771      0.001531
      6.42007      6.54792      7.27084        -0.001555      0.000650     -0.000396
      5.60389      1.51446     11.90093         0.000467     -0.000818      0.002123
      7.27455      4.79908      3.85212         0.000619      0.000325      0.000764
      5.68126      1.54341      4.19731         0.000759      0.001218      0.000996
      7.67863      0.49314      5.61755         0.000971      0.004773      0.002421
      5.65391      3.81304      5.58038         0.002516      0.005464      0.000833
 -----------------------------------------------------------------------------------
    total drift:                                0.000159      0.002797     -0.004085
```

The levels, in eV, are:

```
on the mesh  k = 0.0000 0.0000 0.5000  highest filled 2.4363  lowest empty 4.3654
at an edge   k = 0.0000 0.0000 -0.5000  highest filled 2.4363  lowest empty 4.3654
at an edge   k = 0.0000 0.0000 0.5000  highest filled 2.4363  lowest empty 4.3654
```

The gap is 4.3654 − 2.4363 = 1.9291 eV.

At a target of 1.50 GPa the points were:

```
point 1
DAV:  15    -0.324054660548E+03    0.31693E-06   -0.60218E-07  2104   0.154E-02
   1 F= -.32405466E+03 E0= -.32405466E+03  d E =-.567593E-13
  in kB      13.79136    13.83040    14.15233    -0.05633    -0.10572    -0.18879
  largest force 25.8 meV/Å
point 2
DAV:  12    -0.324048162125E+03   -0.10359E-05   -0.32214E-06  2344   0.375E-02
   1 F= -.32404816E+03 E0= -.32404816E+03  d E =-.551488E-31
  in kB      14.85254    14.87657    14.72335    -0.03457     0.00452     0.00000
  largest force 11.2 meV/Å
point 3
DAV:   8    -0.324048023336E+03    0.13989E-05   -0.15781E-06  2104   0.412E-02
   1 F= -.32404802E+03 E0= -.32404802E+03  d E =-.155796E-25
  in kB      15.05884    15.06099    14.85880    -0.00624     0.00452    -0.00691
  largest force 5.1 meV/Å
```

The last point's cell, positions and forces are:

```
  volume of cell :      657.37
      direct lattice vectors                 reciprocal lattice vectors
     7.415567418 -0.020541728 -0.020255991     0.134645989 -0.069049268 -0.005193453
     3.384261647  6.600859906 -0.020658619     0.000404895  0.151271623 -0.005176373
     0.751403025  0.456788996 13.407738335     0.000204043  0.000128762  0.074567973

 POSITION                                       TOTAL-FORCE (eV/Angst)
 -----------------------------------------------------------------------------------
      3.54688      4.79878     11.72904        -0.000513      0.000758      0.000212
      7.25986      4.79677     10.63927         0.000292     -0.000338      0.000304
      3.90835      2.76282      1.42836         0.000442      0.000657     -0.000215
      4.56194      3.19567      8.54765         0.001321      0.000877     -0.001673
      7.59295      2.76483      0.52324         0.000418      0.000185      0.001391
      9.33532      6.05060      1.40344         0.000216     -0.000785      0.000017
      9.92044      6.36267      8.53766         0.001147      0.000974     -0.002220
      5.52357      5.96742      0.51881         0.000031     -0.000489      0.002174
      3.57112      4.81231      0.43066         0.000678      0.001157      0.004844
      2.59587      1.95036      8.33950        -0.000188      0.001086     -0.000890
      9.07183      3.63994      4.87850        -0.000326     -0.000525     -0.005021
      5.25108      3.63565     10.68005        -0.000441     -0.000613      0.003291
      8.93806      3.61018     11.72924         0.001192      0.000224     -0.000417
      5.66844      1.56238      0.53408         0.000844      0.001090     -0.000412
      7.90811      5.18492      8.42199         0.000204     -0.000984      0.000141
      3.68739      0.32974      4.88547        -0.000331     -0.001362      0.001877
     10.65817      6.79993     10.64526        -0.000341      0.000763      0.000612
      6.92963      6.80073     11.75695         0.000011     -0.000095     -0.002114
      8.34596      3.19186      7.15949        -0.000780     -0.000588     -0.000410
      1.81084      1.47225      3.80189        -0.000223     -0.000838     -0.000308
      1.87992      1.51479     10.62774        -0.000315      0.000881     -0.001023
      3.60621      4.84478      4.10799         0.001725      0.001442     -0.000472
      6.35898      6.50265      7.15273        -0.001630      0.000303      0.001174
      5.57838      1.50379     11.75447        -0.000098     -0.001003      0.000212
      7.20924      4.75875      3.74371        -0.000910     -0.000030     -0.000624
      5.63454      1.52349      4.10038         0.000420      0.000014      0.001117
      7.62033      0.47215      5.52378        -0.001841     -0.001776     -0.001381
      5.60383      3.78400      5.48668        -0.001004     -0.000983     -0.000187
 -----------------------------------------------------------------------------------
    total drift:                                0.006016      0.021840     -0.016809
```

The levels, in eV, are:

```
on the mesh  k = 0.0000 0.0000 0.5000  highest filled 2.6658  lowest empty 4.6100
at an edge   k = 0.0000 0.0000 -0.5000  highest filled 2.6659  lowest empty 4.6100
at an edge   k = 0.0000 0.0000 0.5000  highest filled 2.6659  lowest empty 4.6100
```

The gap is 4.6100 − 2.6659 = 1.9441 eV.

At a target of 3.00 GPa the points were:

```
point 1
DAV:  14    -0.323755764001E+03    0.76597E-06   -0.21037E-06  2336   0.276E-02
   1 F= -.32375576E+03 E0= -.32375576E+03  d E =-.112553E-20
  in kB      27.96183    28.08445    28.76438    -0.11164    -0.15928    -0.32382
  largest force 43.3 meV/Å
point 2
DAV:  14    -0.323737810380E+03    0.13512E-05   -0.74633E-07  2000   0.180E-02
   1 F= -.32373781E+03 E0= -.32373781E+03  d E =-.641873E-23
  in kB      29.82592    29.84756    29.73661    -0.01731    -0.00681    -0.00176
  largest force 10.2 meV/Å
point 3
DAV:   8    -0.323736768429E+03    0.14147E-06   -0.20540E-06  2344   0.346E-02
   1 F= -.32373677E+03 E0= -.32373677E+03  d E =-.658612E-20
  in kB      30.18340    30.18911    29.99835    -0.00728    -0.00179     0.00057
  largest force 4.8 meV/Å
point 4
DAV:  10    -0.323741844715E+03   -0.58231E-06   -0.65782E-07  1904   0.155E-02
   1 F= -.32374184E+03 E0= -.32374184E+03  d E =-.587922E-18
  in kB      29.63922    29.64270    29.49534    -0.00731    -0.00218    -0.00669
  largest force 7.1 meV/Å
```

The last point's cell, positions and forces are:

```
  volume of cell :      635.09
      direct lattice vectors                 reciprocal lattice vectors
     7.348992175 -0.035372259 -0.037902599     0.135713698 -0.069251085 -0.005053126
     3.340539401  6.549335268 -0.037921076     0.000706995  0.152297404 -0.005049931
     0.710853874  0.432988744 13.157730336     0.000392979  0.000239440  0.075971839

 POSITION                                       TOTAL-FORCE (eV/Angst)
 -----------------------------------------------------------------------------------
      3.50190      4.75774     11.50924         0.000461     -0.001044     -0.000355
      7.18333      4.74690     10.44843         0.001091     -0.000059     -0.001293
      3.81313      2.70380      1.38238        -0.000162      0.000015      0.001922
      4.51330      3.17195      8.34808        -0.001990     -0.002376      0.002754
      7.55000      2.74104      0.57027         0.001465      0.000531      0.000316
      9.17892      5.95097      1.34331        -0.000793     -0.001203      0.000512
      9.80872      6.29305      8.31011        -0.003836      0.005268      0.002815
      5.48842      5.94106      0.56748        -0.000641     -0.001516     -0.000251
      3.55151      4.78768      0.46041        -0.000964     -0.000441     -0.001427
      2.56225      1.93079      8.17016         0.001217     -0.000478     -0.000031
      8.94568      3.57741      4.71914         0.002198      0.000370      0.001480
      5.19096      3.59287     10.47865        -0.000117     -0.000461      0.000304
      8.84523      3.55957     11.53462         0.000848     -0.000252      0.000044
      5.63401      1.54746      0.57622         0.000695      0.000051     -0.000440
      7.80413      5.12279      8.24018        -0.000144      0.000279      0.000084
      3.61819      0.30072      4.73313         0.000716      0.000478     -0.000626
     10.53967      6.72454     10.40858         0.000182     -0.001150      0.000189
      6.84742      6.73765     11.55923        -0.000049     -0.000812      0.000654
      8.22306      3.12832      6.99260         0.000904      0.000302     -0.001856
      1.75066      1.43780      3.66057        -0.000149     -0.001337     -0.000024
      1.85838      1.49841     10.44591         0.000683      0.000382     -0.000304
      3.53362      4.78817      3.96680         0.001562      0.000088     -0.001393
      6.25177      6.42821      6.97955         0.001627      0.000201     -0.000546
      5.52767      1.47802     11.53798         0.000505     -0.000063     -0.000832
      7.09383      4.68820      3.58716        -0.001138      0.000115      0.000225
      5.55365      1.48690      3.95418         0.000508     -0.000026     -0.000461
      7.52011      0.43576      5.38641        -0.002643      0.001774     -0.000447
      5.51266      3.72873      5.34922        -0.002036      0.001365     -0.001013
 -----------------------------------------------------------------------------------
    total drift:                               -0.011523      0.001063      0.001118
```

The levels, in eV, are:

```
on the mesh  k = 0.0000 0.0000 0.5000  highest filled 3.0381  lowest empty 5.0151
at an edge   k = 0.0000 0.0000 -0.5000  highest filled 3.0381  lowest empty 5.0150
at an edge   k = 0.0000 0.0000 0.5000  highest filled 3.0381  lowest empty 5.0150
```

The gap is 5.0150 − 3.0381 = 1.9769 eV.

At a target of 4.00 GPa the points were:

```
point 1
DAV:  17    -0.323495555115E+03   -0.48492E-06   -0.72135E-07  2088   0.146E-02
   1 F= -.32349556E+03 E0= -.32349556E+03  d E =-.175433E-12
  in kB      37.59755    37.68881    38.62461    -0.25095    -0.23068    -0.28417
  largest force 57.5 meV/Å
point 2
DAV:  14    -0.323472339285E+03    0.11354E-05   -0.10905E-06  2016   0.238E-02
   1 F= -.32347234E+03 E0= -.32347234E+03  d E =-.114718E-11
  in kB      39.68916    39.76833    39.65938    -0.01155     0.03279     0.02118
  largest force 12.3 meV/Å
point 3
DAV:   9    -0.323467553731E+03    0.27055E-06   -0.19990E-06  2256   0.509E-02
   1 F= -.32346755E+03 E0= -.32346755E+03  d E =-.320512E-11
  in kB      39.30503    39.29500    39.10721    -0.00636     0.00948     0.01163
  largest force 6.2 meV/Å
point 4
DAV:  10    -0.323451112911E+03   -0.59808E-06   -0.73019E-07  1920   0.170E-02
   1 F= -.32345111E+03 E0= -.32345111E+03  d E =-.631935E-11
  in kB      40.48350    40.44536    40.28101    -0.01159    -0.01032    -0.01687
  largest force 5.6 meV/Å
point 5
DAV:   9    -0.323460793996E+03   -0.58530E-06   -0.97167E-07  1920   0.160E-02
   1 F= -.32346079E+03 E0= -.32346079E+03  d E =-.604116E-11
  in kB      40.20027    40.21296    40.05418    -0.01115     0.00014    -0.01388
  largest force 4.4 meV/Å
point 6
DAV:   9    -0.323462371762E+03   -0.73836E-07   -0.20142E-06  2008   0.349E-02
   1 F= -.32346237E+03 E0= -.32346237E+03  d E =-.758885E-11
  in kB      40.28392    40.31158    40.18966    -0.03748    -0.00844    -0.03146
  largest force 4.4 meV/Å
point 7
DAV:   9    -0.323469398605E+03    0.29623E-06   -0.99079E-07  1856   0.144E-02
   1 F= -.32346940E+03 E0= -.32346940E+03  d E =-.955689E-11
  in kB      39.82493    39.81038    39.70964    -0.00496    -0.00660    -0.02370
  largest force 4.7 meV/Å
```

The last point's cell, positions and forces are:

```
  volume of cell :      622.50
      direct lattice vectors                 reciprocal lattice vectors
     7.307620142 -0.045101080 -0.049394880     0.136381874 -0.069387752 -0.004931815
     3.312894947  6.514923909 -0.048076655     0.000910602  0.152993955 -0.004977425
     0.684692851  0.419775671 13.028145656     0.000520438  0.000301504  0.076719828

 POSITION                                       TOTAL-FORCE (eV/Angst)
 -----------------------------------------------------------------------------------
      3.46962      4.73205     11.39108        -0.000454     -0.000418     -0.000823
      7.13141      4.71733     10.34576        -0.000553     -0.000526      0.000204
      3.75634      2.66856      1.35456        -0.003304     -0.000902     -0.000918
      4.47903      3.15293      8.24422         0.001252     -0.001317     -0.000092
      7.52670      2.72452      0.58548        -0.002919     -0.001074     -0.000175
      9.08385      5.88576      1.30328        -0.003020     -0.001508     -0.000954
      9.72821      6.26314      8.19356        -0.001664      0.002119     -0.000266
      5.46273      5.92023      0.58647        -0.003330     -0.001664      0.000035
      3.53510      4.76760      0.47151         0.000416      0.000297     -0.000552
      2.53719      1.91354      8.07825         0.001001      0.001142     -0.000394
      8.87089      3.53871      4.62861         0.001156      0.000156      0.004551
      5.14840      3.56678     10.37172         0.000471     -0.000274      0.000438
      8.78289      3.52738     11.42283         0.000520     -0.000073     -0.000569
      5.61451      1.53879      0.60861         0.001309      0.000292      0.001069
      7.73959      5.08071      8.14520        -0.001561      0.001395      0.000651
      3.57751      0.28161      4.66109         0.001019      0.000971     -0.000692
     10.46419      6.68008     10.28616         0.000208      0.000289     -0.000456
      6.79938      6.70037     11.45605         0.000704      0.000003      0.001818
      8.15215      3.09197      6.89929        -0.000831     -0.000294      0.001182
      1.71577      1.41398      3.59199         0.000959      0.002074      0.001461
      1.84627      1.48778     10.34809         0.000119     -0.000875      0.000052
      3.49200      4.75272      3.88943         0.000162     -0.000546     -0.001019
      6.18119      6.37409      6.88961         0.000174      0.000495     -0.001771
      5.49812      1.46770     11.43171        -0.000272     -0.000398     -0.000998
      7.02153      4.64285      3.50722         0.001944     -0.000437      0.001489
      5.50377      1.46031      3.87604         0.001032      0.000065     -0.001746
      7.45737      0.41051      5.31661         0.003147      0.000809     -0.001770
      5.45481      3.68969      5.27813         0.002314      0.000197      0.000245
 -----------------------------------------------------------------------------------
    total drift:                               -0.001003     -0.003913     -0.022589
```

The levels, in eV, are:

```
on the mesh  k = 0.0000 0.0000 0.5000  highest filled 3.2551  lowest empty 5.2552
on the mesh  k = 0.3333 0.3333 0.0000  highest filled 2.9306  lowest empty 5.2529
at an edge   k = 0.0000 0.0000 -0.5000  highest filled 3.2550  lowest empty 5.2550
at an edge   k = 0.0000 0.0000 0.5000  highest filled 3.2550  lowest empty 5.2550
```

The gap is 5.2529 − 3.2551 = 1.9978 eV.

Together, the points are:

| pressure (GPa) | volume (Å³/atom) | energy (meV/atom) | a, b, c (Å) | space group | gap (eV) | Sb–Se (Å) | Zn–Cl (Å) | Zn–S (Å) | Zn–Se (Å) |
| --- | --- | --- | --- | --- | --- | --- | --- | --- | --- |
| -0.751 | 25.625 | 2.63 | 7.5330, 7.5363, 14.2785 | P1 | 1.924 | 2.6417 | 2.3204 | 2.3478 | 2.4415 |
| 0.000 | 24.610 | 0.00 | 7.4917, 7.4938, 13.8407 | P1 | 1.919 | 2.6353 | 2.3131 | 2.3383 | 2.4336 |
| 0.740 | 23.985 | 1.40 | 7.4528, 7.4547, 13.6098 | P1 | 1.929 | 2.6296 | 2.3066 | 2.3289 | 2.4258 |
| 1.512 | 23.477 | 4.90 | 7.4156, 7.4179, 13.4365 | P1 | 1.944 | 2.6240 | 2.3006 | 2.3200 | 2.4187 |
| 2.972 | 22.682 | 15.83 | 7.3492, 7.3522, 13.1840 | P1 | 1.977 | 2.6141 | 2.2896 | 2.3046 | 2.4061 |
| 3.992 | 22.232 | 25.56 | 7.3079, 7.3090, 13.0529 | P1 | 1.998 | 2.6080 | 2.2831 | 2.2947 | 2.3980 |

By 3.99 GPa the crystal's lengths have changed by -3.33% on average, and its mean bond lengths by -1.04% for Sb–Se, -1.30% for Zn–Cl, -1.87% for Zn–S and -1.46% for Zn–Se. The columns of bonds follow the same pairs of atoms at every pressure, those that at rest are within 1.2 times an atom's nearest distance and under 1 Å longer than the sum of the covalent radii, or else under 1.1 times that sum, counting only a cation's distances to anions. No kind of bond shortens nearly as much as the cell, so the volume is lost largely by bending or from the spaces between the polyhedra.

The Birch–Murnaghan equation of third order is P = (3K/2)(x⁷ − x⁵)[1 + (3/4)(K′ − 4)(x² − 1)], with x = (V₀/V)^(1/3). With V₀ held at 24.610 Å³/atom, a fit to 6 points gives K = 24.5 ± 0.8 GPa and K′ = 10.08 ± 0.92, where the error bars are the standard errors of the fit. It returns the pressures -0.802 0.000 0.716 1.452 2.951 4.023 GPa, and misses none by more than 0.060. The same equation fitted to the energies, with V₀ free, gives V₀ = 24.635 Å³/atom, K = 24.7 GPa and K′ = 9.52. A single crystal under pressure has the same stress everywhere, so K should equal Reuss's bound from the elastic tensor, which is 25.2 GPa.

The parabola through the three points nearest to zero pressure gives the gap a slope of +3.4 ± 4.2 meV/GPa. Against the logarithm of the volume the slope, which is the gap's deformation potential, is -0.18 ± 0.01 eV. The error bar is the largest change as further points join the fit.

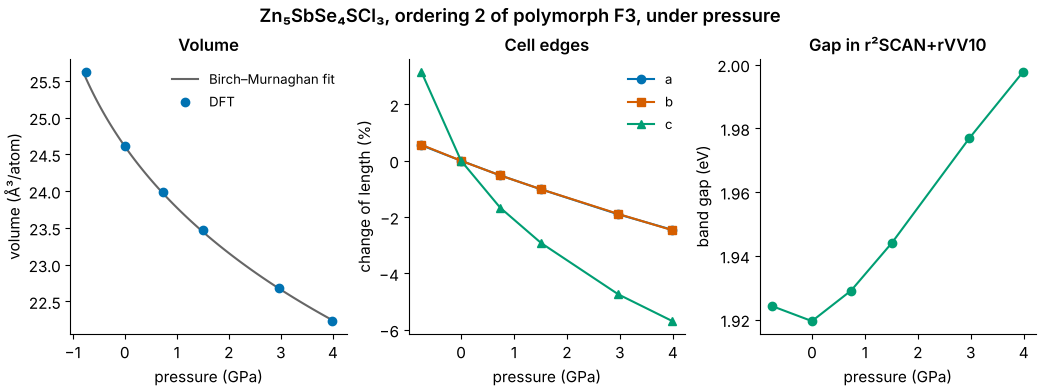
The volume of ordering 2 of polymorph F3 against pressure (left), and the change in its cell's edges (middle) and its gap in DFT (right). That is the conventional P1 cell of these runs, whose a, b and c at rest are 7.49, 7.49 and 13.84 Å. At 3.99 GPa the volume is 9.7% smaller than at rest.

### As a strained film

The (0 0 1) planes are the lattice's most widely spaced, with the normal (0.00, 0.00, 1.00), and are the one orientation tried for a film. That plane is stretched or squeezed equally in all directions, as a substrate would hold it, with a positive misfit for a stretch, while the atoms, the thickness and the tilt of the cell's third axis relax. The cell is bulk crystal, with no surface or interface.

At a misfit of -3.0% the points were:

```
point 1
DAV:  16    -0.323853800537E+03   -0.13854E-05   -0.75625E-07  2096   0.188E-02
   1 F= -.32385380E+03 E0= -.32385380E+03  d E =-.724145E-20
  in kB      24.80552    25.22947    -2.23052    -0.47229     0.27650     0.33364
  largest force 55.3 meV/Å
point 2
DAV:  12    -0.323856895830E+03   -0.79879E-07   -0.21905E-06  2016   0.478E-02
   1 F= -.32385690E+03 E0= -.32385690E+03  d E =-.157885E-14
  in kB      25.70488    26.34118    -0.25607    -0.53438     0.05408     0.14022
  largest force 11.9 meV/Å
point 3
DAV:  13    -0.323857035678E+03   -0.12087E-05   -0.11955E-06  1896   0.193E-02
   1 F= -.32385704E+03 E0= -.32385704E+03  d E =-.270549E-11
  in kB      25.84597    26.41802     0.00957    -0.50622     0.01717     0.02423
  largest force 10.8 meV/Å
point 4
DAV:  16    -0.323856271296E+03   -0.37792E-06   -0.96748E-06  3416   0.468E-02
   1 F= -.32385627E+03 E0= -.32385627E+03  d E =-.411983E-11
  in kB      25.61579    26.28352    -0.23316    -0.41801    -0.03140    -0.01669
  largest force 13.2 meV/Å
point 5
DAV:  12    -0.323856964982E+03    0.38245E-06   -0.65608E-06  2880   0.241E-02
   1 F= -.32385696E+03 E0= -.32385696E+03  d E =-.104605E-10
  in kB      25.64691    26.24663    -0.30379    -0.43431     0.01637     0.00823
  largest force 7.9 meV/Å
```

The last point's cell, positions and forces are:

```
  volume of cell :      667.95
      direct lattice vectors                 reciprocal lattice vectors
     7.267015115 -0.001564750  0.029528312     0.137615292 -0.070978902 -0.005536002
     3.332982224  6.459850573  0.028218410     0.000055598  0.154797594 -0.005479850
     0.832210806  0.503504698 14.231699685    -0.000285638 -0.000159662  0.070288028

 POSITION                                       TOTAL-FORCE (eV/Angst)
 -----------------------------------------------------------------------------------
      3.58120      4.75309     12.49253         0.000594     -0.000975     -0.000507
      7.22840      4.76138     11.26085        -0.000533     -0.000533      0.001217
      3.85344      2.72287      1.54150         0.003501      0.001895     -0.004235
      4.62573      3.19621      9.19511        -0.006478      0.002284     -0.001113
      7.45061      2.71659      0.42441         0.003906      0.002157     -0.004459
      9.17684      5.94224      1.56796         0.003352      0.001909     -0.003113
      9.85793      6.31726      9.23302        -0.005763      0.004867     -0.002387
      5.41864      5.85198      0.40832         0.000858      0.001049     -0.003114
      3.46409      4.68531      0.40029        -0.000649     -0.001005      0.001378
      2.65814      1.98085      8.87076         0.000097     -0.000720      0.000175
      8.92287      3.60342      5.40975         0.000091     -0.000145     -0.002036
      5.23492      3.60325     11.36030         0.000553      0.000743      0.002504
      8.84052      3.58565     12.43920        -0.000505     -0.000307      0.002172
      5.51959      1.51437      0.51140        -0.001093     -0.002216      0.001209
      7.85153      5.14304      9.02236         0.000621      0.000049     -0.000800
      3.64322      0.34284      5.36983         0.000328     -0.000788     -0.001693
     10.53413      6.71884     11.36651         0.000925     -0.000771      0.002502
      6.86517      6.70293     12.45184        -0.000288      0.000084      0.001277
      8.25720      3.18589      7.69603        -0.000439     -0.000774      0.000501
      1.80944      1.46396      4.22185         0.000970      0.000280      0.002483
      1.94654      1.54881     11.17781        -0.000194     -0.000790      0.001012
      3.54957      4.75353      4.44826         0.000009     -0.000712      0.001368
      6.31566      6.41175      7.69104        -0.000153     -0.001121      0.000627
      5.56058      1.53250     12.53331         0.000059     -0.000400      0.000205
      7.09912      4.68360      4.20394         0.001367     -0.000227      0.003053
      5.53240      1.50334      4.44500         0.000196     -0.000908      0.001605
      7.44507      0.46834      5.94696        -0.001509     -0.001037      0.001244
      5.46951      3.69502      5.90314         0.000179     -0.001886     -0.001074
 -----------------------------------------------------------------------------------
    total drift:                                0.000560      0.004298     -0.003775
```

The levels, in eV, are:

```
on the mesh  k = 0.0000 0.0000 0.5000  highest filled 2.5522  lowest empty 4.5447
on the mesh  k = 0.3333 0.3333 0.0000  highest filled 2.3226  lowest empty 4.5310
at an edge   k = 0.0000 0.0000 -0.5000  highest filled 2.5523  lowest empty 4.5447
at an edge   k = 0.0000 0.0000 0.5000  highest filled 2.5523  lowest empty 4.5447
```

The gap is 4.5310 − 2.5523 = 1.9787 eV.

At a misfit of -1.5% the points were:

```
point 1
DAV:  15    -0.324104416142E+03   -0.64339E-06   -0.77224E-07  2096   0.156E-02
   1 F= -.32410442E+03 E0= -.32410442E+03  d E =-.101636E-21
  in kB      11.89399    11.99139    -1.22246    -0.09922     0.01835     0.01641
  largest force 27.0 meV/Å
point 2
DAV:  11    -0.324105282567E+03   -0.10802E-05   -0.10179E-06  2008   0.337E-02
   1 F= -.32410528E+03 E0= -.32410528E+03  d E =-.329087E-20
  in kB      12.35220    12.55228    -0.16382    -0.17297    -0.00677    -0.03187
  largest force 7.4 meV/Å
```

The last point's cell, positions and forces are:

```
  volume of cell :      679.00
      direct lattice vectors                 reciprocal lattice vectors
     7.379350865 -0.001606761  0.011755210     0.135506592 -0.069904950 -0.005360038
     3.384482212  6.559727177  0.011614001     0.000041709  0.152433313 -0.005347667
     0.808603157  0.491880241 14.027175248    -0.000113593 -0.000067627  0.071299110

 POSITION                                       TOTAL-FORCE (eV/Angst)
 -----------------------------------------------------------------------------------
      3.58735      4.79719     12.28297         0.000781      0.000741      0.000582
      7.28754      4.80308     11.10155        -0.001103      0.000291     -0.001773
      3.93890      2.77949      1.49371        -0.000115     -0.000218      0.001392
      4.61683      3.22001      9.03388         0.001426      0.000920      0.002122
      7.54431      2.74895      0.41951         0.000454      0.000343      0.000649
      9.34788      6.05124      1.50394        -0.000071     -0.000244      0.002085
      9.94156      6.38482      9.05451         0.001760      0.000146      0.002353
      5.49190      5.92814      0.40247         0.001849      0.001055      0.000940
      3.53103      4.76501      0.38297         0.000593     -0.001573     -0.003031
      2.64743      1.98214      8.74544        -0.000576     -0.001538      0.002388
      9.06622      3.65931      5.27814        -0.002587      0.000655      0.003689
      5.27843      3.64108     11.18725        -0.002607     -0.003006     -0.002535
      8.94271      3.62258     12.23873         0.000725      0.001246      0.002817
      5.61019      1.54044      0.48610         0.004955      0.001839      0.001259
      7.93211      5.19546      8.86897        -0.007376     -0.000261     -0.000005
      3.70086      0.35469      5.26218         0.001956     -0.001428     -0.000574
     10.66059      6.79797     11.17866         0.000205      0.003008      0.002152
      6.94238      6.78668     12.24950        -0.003827     -0.002849      0.000291
      8.36724      3.22412      7.56340        -0.001387     -0.000416      0.002869
      1.84310      1.48963      4.13704        -0.001737      0.000608     -0.003087
      1.92009      1.53892     11.04596         0.000806     -0.001475     -0.001839
      3.61482      4.82963      4.39260        -0.000203      0.001072     -0.004374
      6.39330      6.50110      7.56473         0.000979     -0.000382     -0.002002
      5.59684      1.52828     12.31329        -0.000989      0.000089      0.001999
      7.21786      4.76441      4.10702        -0.000179     -0.002505     -0.004909
      5.62415      1.53300      4.39021         0.001831      0.000407     -0.003644
      7.58625      0.49023      5.84888         0.000880      0.002277      0.000500
      5.58363      3.76941      5.80919         0.003558      0.001197     -0.000316
 -----------------------------------------------------------------------------------
    total drift:                                0.011922      0.012440      0.006160
```

The levels, in eV, are:

```
on the mesh  k = 0.0000 0.0000 0.5000  highest filled 2.3281  lowest empty 4.3045
at an edge   k = 0.0000 0.0000 -0.5000  highest filled 2.3279  lowest empty 4.3044
at an edge   k = 0.0000 0.0000 0.5000  highest filled 2.3279  lowest empty 4.3044
```

The gap is 4.3044 − 2.3281 = 1.9763 eV.

At a misfit of +1.5% the points were:

```
point 1
DAV:  15    -0.324107541577E+03    0.63071E-06   -0.80559E-07  2088   0.165E-02
   1 F= -.32410754E+03 E0= -.32410754E+03  d E =-.572084E-12
  in kB     -11.25061   -11.28549     0.79019     0.00280    -0.04748    -0.07649
  largest force 30.5 meV/Å
point 2
DAV:  10    -0.324108517256E+03    0.86115E-06   -0.40109E-06  2448   0.289E-02
   1 F= -.32410852E+03 E0= -.32410852E+03  d E =-.770715E-25
  in kB     -11.57065   -11.70868    -0.10671     0.12385     0.05705     0.07685
  largest force 17.2 meV/Å
point 3
DAV:  11    -0.324108009717E+03   -0.52514E-06   -0.86671E-07  1984   0.235E-02
   1 F= -.32410801E+03 E0= -.32410801E+03  d E =-.401832E-24
  in kB     -11.89893   -12.15513    -0.63700     0.23842    -0.09317    -0.16333
  largest force 38.3 meV/Å
point 4
DAV:  13    -0.324108714166E+03    0.56569E-06   -0.53338E-07  1944   0.155E-02
   1 F= -.32410871E+03 E0= -.32410871E+03  d E =-.101641E-21
  in kB     -11.63570   -11.80847    -0.22100     0.14801     0.01231     0.00206
  largest force 3.6 meV/Å
```

The last point's cell, positions and forces are:

```
  volume of cell :      699.56
      direct lattice vectors                 reciprocal lattice vectors
     7.604086848 -0.001659106 -0.010010972     0.131486517 -0.067847924 -0.005247951
     3.487546836  6.759512230 -0.010191987     0.000025376  0.147918676 -0.005239208
     0.791723163  0.481825594 13.607226250     0.000096755  0.000060877  0.073482578

 POSITION                                       TOTAL-FORCE (eV/Angst)
 -----------------------------------------------------------------------------------
      3.61873      4.89562     11.87006        -0.000258      0.000004     -0.000112
      7.42302      4.89693     10.78876         0.000411      0.000423     -0.000203
      4.09919      2.88745      1.42244         0.000120     -0.000706      0.000877
      4.63244      3.25712      8.71039        -0.000985      0.000733      0.000032
      7.71210      2.80859      0.43224         0.001432      0.000904      0.001833
      9.68171      6.26577      1.40911        -0.000620     -0.000260      0.000961
     10.15049      6.50387      8.71228         0.000145     -0.001354     -0.000289
      5.61825      6.06920      0.41694         0.001476      0.001004      0.002638
      3.64558      4.91110      0.36642        -0.000522     -0.000133     -0.000897
      2.64760      1.99346      8.49018         0.002659      0.000660     -0.000773
      9.37834      3.78973      5.03432        -0.000604      0.000368      0.000707
      5.37841      3.71827     10.83943         0.000236      0.000715      0.000691
      9.16101      3.70537     11.85251         0.000274      0.000321      0.000458
      5.77549      1.58637      0.45607        -0.000693      0.000295      0.000005
      8.11673      5.31897      8.57240         0.001461      0.000098     -0.000603
      3.84811      0.38998      5.03415        -0.000699     -0.000884      0.000294
     10.92487      6.96839     10.82039        -0.000064     -0.000312      0.000388
      7.10225      6.95708     11.86051        -0.000072      0.000267      0.000228
      8.61201      3.31554      7.30995         0.000276      0.000004      0.000355
      1.94190      1.56160      3.96546        -0.000458     -0.000104     -0.000642
      1.88605      1.53014     10.77740         0.000354      0.000620     -0.000654
      3.76883      4.99961      4.27729         0.000335      0.000259     -0.000099
      6.58446      6.69729      7.30926        -0.000261     -0.000201      0.000327
      5.68145      1.52615     11.88533        -0.000074     -0.000085     -0.000293
      7.48531      4.93797      3.91749        -0.000293      0.000098     -0.000704
      5.83796      1.60981      4.27172         0.000134      0.000125     -0.000549
      7.88861      0.54883      5.64983        -0.002949      0.000059     -0.002138
      5.82985      3.93080      5.61633        -0.000762     -0.002917     -0.001836
 -----------------------------------------------------------------------------------
    total drift:                               -0.000223     -0.001002      0.002959
```

The levels, in eV, are:

```
on the mesh  k = 0.0000 0.0000 0.5000  highest filled 2.0158  lowest empty 3.8431
at an edge   k = 0.0000 0.0000 -0.5000  highest filled 2.0157  lowest empty 3.8430
at an edge   k = 0.0000 0.0000 0.5000  highest filled 2.0157  lowest empty 3.8430
```

The gap is 3.8430 − 2.0158 = 1.8272 eV.

At a misfit of +3.0% the points were:

```
point 1
DAV:  17    -0.323883538118E+03    0.71130E-07   -0.58281E-07  2008   0.150E-02
   1 F= -.32388354E+03 E0= -.32388354E+03  d E =-.264698E-22
  in kB     -21.52825   -21.36712     1.64106    -0.17254     0.11447     0.18219
  largest force 60.7 meV/Å
point 2
DAV:  11    -0.323886730377E+03   -0.96899E-06   -0.16070E-06  2144   0.303E-02
   1 F= -.32388673E+03 E0= -.32388673E+03  d E =-.856540E-20
  in kB     -22.38941   -22.60642    -0.11297     0.15735     0.04633     0.04468
  largest force 13.4 meV/Å
point 3
DAV:  10    -0.323886933024E+03    0.10148E-05   -0.12838E-06  1976   0.270E-02
   1 F= -.32388693E+03 E0= -.32388693E+03  d E =-.274316E-18
  in kB     -22.44850   -22.65385    -0.29904     0.20898     0.00562    -0.01068
  largest force 9.6 meV/Å
```

The last point's cell, positions and forces are:

```
  volume of cell :      709.61
      direct lattice vectors                 reciprocal lattice vectors
     7.716451573 -0.001687029 -0.018666232     0.129565993 -0.066863135 -0.005222975
     3.539076283  6.859403329 -0.018624824     0.000019232  0.145761170 -0.005223170
     0.788048244  0.480150711 13.402298418     0.000180482  0.000109436  0.074599535

 POSITION                                       TOTAL-FORCE (eV/Angst)
 -----------------------------------------------------------------------------------
      3.63875      4.94919     11.67262        -0.000698      0.000270      0.000205
      7.49612      4.94765     10.63567        -0.000765      0.000418      0.000724
      4.17893      2.94090      1.38864         0.000573      0.001712      0.002332
      4.64624      3.28014      8.55240         0.004259      0.001637      0.001775
      7.79600      2.83802      0.44063        -0.000848      0.001298     -0.001264
      9.84816      6.37479      1.36566         0.002155      0.002103      0.002537
     10.26013      6.56886      8.54592         0.001999      0.000562      0.001775
      5.68085      6.13669      0.42448         0.000138      0.001039     -0.001871
      3.70084      4.98411      0.36304        -0.000002      0.000879     -0.004030
      2.65658      2.00462      8.36645         0.001932      0.007441     -0.000454
      9.53516      3.85400      4.92153        -0.000347     -0.002743     -0.002903
      5.42946      3.75996     10.67060        -0.000440     -0.000466      0.002843
      9.27148      3.74835     11.66578         0.000216      0.000335     -0.001011
      5.85877      1.61162      0.44162         0.000011     -0.000444      0.002638
      8.21719      5.38402      8.42896         0.000527      0.000409      0.001511
      3.92192      0.40882      4.93445        -0.000752     -0.000321     -0.006628
     11.06136      7.05581     10.64721        -0.001064      0.000177      0.001455
      7.18667      7.04481     11.67125        -0.001672     -0.000436      0.002693
      8.73969      3.36286      7.18959        -0.001853     -0.000311      0.000718
      1.99435      1.59776      3.88542        -0.000482     -0.000979      0.000200
      1.87539      1.52966     10.64510         0.000012     -0.000864      0.000985
      3.84527      5.08396      4.22079         0.000473     -0.000031      0.004024
      6.68160      6.79674      7.19231        -0.002334      0.001060      0.000028
      5.73050      1.52879     11.67825         0.000043      0.000105     -0.000096
      7.62145      5.02781      3.83296         0.000401     -0.000517      0.000234
      5.94290      1.64714      4.21482         0.001353      0.000349      0.003870
      8.03675      0.57632      5.55130        -0.002779     -0.007638     -0.004114
      5.94964      4.00947      5.52147        -0.000054     -0.005042     -0.008175
 -----------------------------------------------------------------------------------
    total drift:                                0.007694      0.018097     -0.004041
```

The levels, in eV, are:

```
on the mesh  k = 0.0000 0.0000 0.5000  highest filled 1.8910  lowest empty 3.6120
at an edge   k = 0.0000 0.0000 -0.5000  highest filled 1.8910  lowest empty 3.6119
at an edge   k = 0.0000 0.0000 0.5000  highest filled 1.8910  lowest empty 3.6119
```

The gap is 3.6119 − 1.8910 = 1.7209 eV.

The stress that the unstrained cell keeps does work on any strain, which would favour one sign. So the strain energy is the energy less V₀ σ₀:ε, where ε is the whole strain of the relaxed cell. Together, the points are:

| misfit (%) | energy (meV/atom) | strain energy (meV/atom) | from the elastic tensor (meV/atom) | mean tension in the plane (GPa) | strain along the normal (%) | space group | gap (eV) |
| --- | --- | --- | --- | --- | --- | --- | --- |
| -3.0 | 11.72 | 11.63 | 11.33 | -2.602 | 3.02 | P1 | 1.979 |
| -1.5 | 2.85 | 2.81 | 2.83 | -1.253 | 1.56 | P1 | 1.976 |
| 0.0 | 0.00 | 0.00 | 0.00 | 0.000 | 0.00 | P1 | 1.919 |
| 1.5 | 2.73 | 2.78 | 2.83 | 1.165 | -1.46 | P1 | 1.827 |
| 3.0 | 10.65 | 10.74 | 11.33 | 2.248 | -2.93 | P1 | 1.721 |

The elastic tensor gives this plane a biaxial modulus M of 82.0 GPa, an energy of M e² per volume, and a strain along the normal of -0.90 e. The strain energies depart from that as the response stops being linear.

A strain can split a band edge or change which band it is, so the gap's slope is given for each side, from the unstrained point and the nearest other. For each 1% by which the misfit rises it is -38 ± 18 meV when squeezed and -62 ± 5 meV when stretched. The error bar is the change when the further point is used instead.

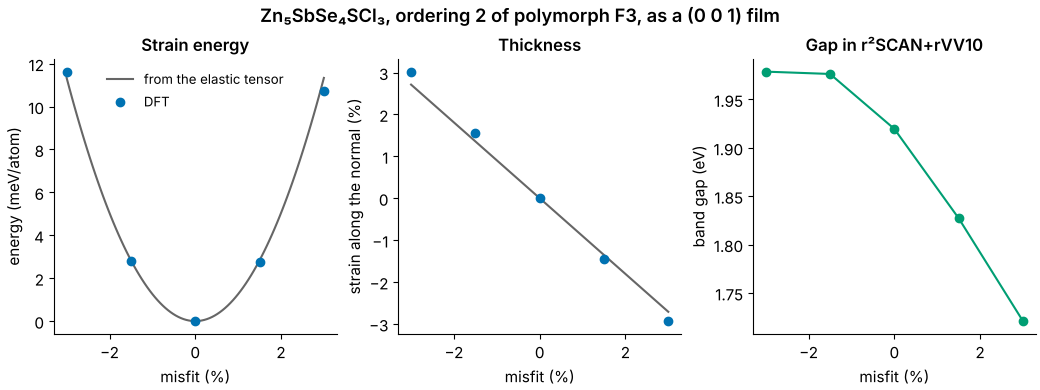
The strain energy of ordering 2 of polymorph F3 when its (0 0 1) plane is stretched or squeezed equally in all directions (left), and its strain along the normal (middle) and its gap in DFT (right). The grey lines are what the elastic tensor predicts.

The gap's slope and its deformation potential come from the same points, yet the deformation potential has a far tighter error bar. That one is probably small by chance.

### The polymorph's average

This polymorph has several orderings. The values are means over 2 of them, weighted by their shares at 300 K: ordering 1, F3-1, 14 atoms in Pm, standing for 54% of the weight; ordering 2, F3-2, 28 atoms in P1, standing for 38% of the weight. Those shares are scaled to add to one, so the other orderings are not covered, and a mean's error bar is the same mean of their bars.

| ordering | share | K (GPa) | K′ | gap's slope (meV/GPa) | deformation potential (eV) |
| --- | --- | --- | --- | --- | --- |
| 1 | 0.545 | 26.2 | 9.18 | 12.4 | -0.36 |
| 2 | 0.383 | 24.5 | 10.08 | 3.4 | -0.18 |
| mean |  | 25.5 ± 0.7 | 9.55 ± 0.79 | 8.7 ± 5.0 | -0.29 ± 0.03 |
| spread |  | 0.8 | 0.44 | 4.4 | 0.09 |

### How far to trust it

The error bars are those of the fits, and leave out the functional's error and the effect of temperature. These runs follow this polymorph alone, in its own cell and symmetry, so they would miss most transitions. These gaps are those of r²SCAN+rVV10, which are usually too small, so their changes mean more than their sizes.

## Ideal strength of Zn5SbSe4SCl3, polymorph F3

The ideal strength is the highest stress that a perfect crystal bears before it gives way. A real one fails at its flaws far sooner, but the ideal strength sets the limit, and shows which bonds go first and whether shear or tension is the easier way to fail.

This polymorph has several orderings, and the values are for one of them: ordering 1, F3-1, 14 atoms in Pm, standing for 54% of the weight at 300 K.

The settings and the unstrained structure are those of the elastic constants: VASP with plane waves up to 600 eV and r²SCAN+rVV10, in a cell of 14 atoms with a 7×4×2 k-mesh. There is no spin polarisation or spin–orbit coupling. A load is applied in steps, each to the last one's relaxed cell. One strain is imposed, and the other five and the atoms relax until those stresses match the unstrained cell's, to forces under 10 meV/Å, or 20 after eight points. A relaxation starts from a guess in the open learned potential PET-OMat, where that stays near the start. That guess could break a bond too soon, so where the stress falls by over 3% straight after its highest, the step is done again without it. A load ends once its stress has fallen by about 2% from its highest, or after twelve steps, or at a step that doesn't settle. So only the first peak is found, which may be a slip or a change of structure rather than a fracture. The first pull is across the most widely spaced planes. The shear slides the most widely spaced planes along their shortest repeat, in one sense only. The cell keeps whatever symmetry the load leaves it, so a weaker way of failing that breaks that symmetry, or needs a larger cell, would be missed. The numbers of k-points and of points in the Fourier grids stay as they were, so along a stretch the k-mesh gets finer and the grids coarser.

For each point the listings have VASP's last cycle, its energy in eV and its stress, and then the largest force. The stress is in kbar, in the order xx, yy, zz, xy, yz, zx, and is positive in compression. In the tables it is multiplied by −0.1 and resolved on the load. It is the true stress, and the strain is the engineering one. Normal stresses first have the finite basis's offset taken off, which is 0.010 GPa, with tension positive, times the unstrained volume over the cell's own. The unstrained cell keeps a stress of -0.022 -0.019 -0.017 0.003 -0.003 -0.001 GPa, with tension positive and in the order xx, yy, zz, yz, xz, xy. Indices are the conventional cell's, and Cartesian directions refer to the frame that has x along b and y along a. The unstrained cell's last point was:

```
DAV:  14    -0.162126850116E+03   -0.22465E-08   -0.86073E-09  2372   0.221E-03
   1 F= -.16212685E+03 E0= -.16212685E+03  d E =-.225835E-27
  in kB       0.11870     0.08634     0.07141     0.00923    -0.03105     0.02625
```

Gaps are followed on the k-mesh alone, whose points are in the calculated cell's reciprocal vectors, so the true one may be smaller.

The levels, in eV, are:

```
on the mesh  k = 0.0000 0.0000 0.5000  highest filled 2.1746  lowest empty 4.0974
```

The gap is 4.0974 − 2.1746 = 1.9228 eV.

### The pull across (0 0 1)

In Cartesian axes the pull is along (0.00, 0.00, 1.00). Each step adds a strain of 3% to the last cell. Step 4, where the stress falls, started without a guess.

Step 1:

```
point 1
DAV:  14    -0.162105029306E+03    0.64880E-06   -0.18516E-07  3260   0.136E-02
   1 F= -.16210503E+03 E0= -.16210503E+03  d E =-.974424E-19
  in kB       0.83744     0.90348    -6.77738     0.00761    -0.24743     0.02678
  largest force 18.2 meV/Å
point 2
DAV:   9    -0.162105681022E+03    0.25265E-06   -0.94222E-07  3276   0.185E-02
   1 F= -.16210568E+03 E0= -.16210568E+03  d E =-.210378E-13
  in kB       0.15988     0.15444    -6.53257     0.01745    -0.03708     0.03364
  largest force 8.3 meV/Å
```

The last point's cell, positions and forces are:

```
  volume of cell :      350.96
      direct lattice vectors                 reciprocal lattice vectors
     3.879856651  0.000038253  0.000722355     0.257741478  0.000019382  0.000017089
     0.000478368 -6.371269092  0.011263949     0.000003436 -0.156972530 -0.010141508
     0.000872469  0.917367623-14.199221454     0.000013115 -0.000124522 -0.070434441

 POSITION                                       TOTAL-FORCE (eV/Angst)
 -----------------------------------------------------------------------------------
      2.25923     -4.65406     -1.76947        -0.000962     -0.000427      0.001536
      0.31882     -3.97730    -12.78789         0.000105      0.000815      0.000989
      0.32644     -4.64501     -4.99914        -0.001426      0.000275      0.001482
      2.26298     -0.58835    -13.83149        -0.002243      0.001492     -0.001901
      2.25781     -4.67142    -13.85871         0.004045     -0.001102      0.007123
      0.32450     -2.31354     -5.30624        -0.000271     -0.000324     -0.001851
      2.26420     -2.46553     -8.84345        -0.001498      0.000923      0.000435
      0.31938     -5.40966     -2.83338         0.000518      0.000374     -0.003498
      2.25627     -2.31633     -1.79827         0.004510      0.000086     -0.001213
      2.26448     -1.63594     -6.55604        -0.000589      0.000619     -0.000936
      0.32479     -1.45595     -9.97455        -0.000878     -0.001615     -0.000441
      0.31756     -1.47217     -2.98757         0.000040     -0.000130     -0.001154
      2.26546     -4.73972     -9.71179        -0.000783      0.001782      0.000507
      0.32505      0.48471     -8.29589        -0.000567     -0.002767     -0.001078
 -----------------------------------------------------------------------------------
    total drift:                               -0.002635      0.004412     -0.013392
```

The levels, in eV, are:

```
on the mesh  k = 0.0000 0.0000 0.5000  highest filled 1.9571  lowest empty 3.9018
```

The gap is 3.9018 − 1.9571 = 1.9447 eV.

Step 2:

```
point 1
DAV:  12    -0.162049803437E+03   -0.37400E-06   -0.19237E-06  4228   0.194E-02
   1 F= -.16204980E+03 E0= -.16204980E+03  d E =-.255080E-15
  in kB       0.69534     0.86761   -11.60196     0.01824    -0.16897     0.01783
  largest force 26.7 meV/Å
point 2
DAV:  12    -0.162051360585E+03   -0.63219E-06   -0.31077E-07  2912   0.153E-02
   1 F= -.16205136E+03 E0= -.16205136E+03  d E =-.993128E-17
  in kB       0.16507     0.11393    -9.99745    -0.00704    -0.06614    -0.01843
  largest force 14.6 meV/Å
point 3
DAV:   9    -0.162051670570E+03    0.64336E-07   -0.13633E-06  3500   0.268E-02
   1 F= -.16205167E+03 E0= -.16205167E+03  d E =-.173204E-16
  in kB       0.14656     0.05585    -9.42686     0.01741    -0.01187     0.04802
  largest force 6.9 meV/Å
```

The last point's cell, positions and forces are:

```
  volume of cell :      360.14
      direct lattice vectors                 reciprocal lattice vectors
     3.868825139 -0.000187956  0.000311724     0.258476399  0.000034486  0.000045993
     0.000847026 -6.365624587  0.012734626    -0.000006837 -0.157113530 -0.009874383
     0.002479802  0.919184686-14.625356472     0.000005503 -0.000136802 -0.068382999

 POSITION                                       TOTAL-FORCE (eV/Angst)
 -----------------------------------------------------------------------------------
      2.25405     -4.64775     -1.87120        -0.002516      0.001148      0.002830
      0.32128     -3.99441    -13.27345        -0.004313      0.000045      0.003897
      0.32468     -4.64188     -5.12163         0.000766      0.001957      0.006220
      2.26107     -0.58038    -14.39055        -0.001452      0.001142      0.005249
      2.25404     -4.65329    -14.37728         0.004634     -0.000363     -0.003892
      0.32344     -2.31201     -5.44217        -0.000477     -0.001204     -0.002424
      2.25850     -2.46708     -8.98427        -0.004675     -0.001587     -0.003646
      0.31954     -5.39997     -2.95029         0.000514     -0.000303     -0.004847
      2.24983     -2.31055     -1.92800         0.006840     -0.000633      0.000324
      2.25806     -1.63513     -6.70277        -0.000553      0.001467      0.002961
      0.32442     -1.46177    -10.12760        -0.000274     -0.003652     -0.004546
      0.31679     -1.46762     -3.12541         0.000243     -0.000084     -0.000211
      2.25978     -4.72752     -9.89218         0.000208      0.001315     -0.001601
      0.32453      0.49256     -8.46859         0.001055      0.000750     -0.000315
 -----------------------------------------------------------------------------------
    total drift:                               -0.009401      0.001968     -0.035694
```

The levels, in eV, are:

```
on the mesh  k = 0.0000 0.0000 0.5000  highest filled 1.7202  lowest empty 3.6787
```

The gap is 3.6787 − 1.7202 = 1.9585 eV.

Step 3:

```
point 1
DAV:  12    -0.161984721125E+03   -0.23501E-06   -0.25827E-06  4856   0.146E-02
   1 F= -.16198472E+03 E0= -.16198472E+03  d E =-.688096E-18
  in kB       0.85931     0.97369   -10.91654     0.01045    -0.00915     0.04095
  largest force 15.3 meV/Å
point 2
DAV:  12    -0.161985715543E+03   -0.10847E-06   -0.33474E-07  2800   0.882E-03
   1 F= -.16198572E+03 E0= -.16198572E+03  d E =-.226039E-16
  in kB       0.15994     0.09387   -10.03738     0.00393    -0.00573    -0.00273
  largest force 15.2 meV/Å
point 3
DAV:   9    -0.161985992664E+03   -0.61349E-06   -0.49669E-07  3336   0.223E-02
   1 F= -.16198599E+03 E0= -.16198599E+03  d E =-.357392E-17
  in kB       0.06020    -0.00582    -9.31669     0.01309    -0.01928     0.04534
  largest force 10.5 meV/Å
point 4
DAV:   7    -0.161986042912E+03    0.69754E-06   -0.26931E-06  4264   0.399E-02
   1 F= -.16198604E+03 E0= -.16198604E+03  d E =-.244686E-17
  in kB      -0.05765    -0.09466    -9.45616     0.01429    -0.04609     0.04005
  largest force 4.2 meV/Å
```

The last point's cell, positions and forces are:

```
  volume of cell :      370.75
      direct lattice vectors                 reciprocal lattice vectors
     3.866412031 -0.000193260  0.000729149     0.258637720  0.000034818  0.000017364
     0.000855985 -6.366314135  0.015614701    -0.000006033 -0.157100427 -0.009648709
     0.000886840  0.925222593-15.064488415     0.000012512 -0.000162837 -0.066391279

 POSITION                                       TOTAL-FORCE (eV/Angst)
 -----------------------------------------------------------------------------------
      2.25370     -4.64172     -2.00027         0.000052     -0.000231      0.000184
      0.31870     -3.99577    -13.83028         0.000415      0.000783      0.002616
      0.32395     -4.63864     -5.25272        -0.000003     -0.000710     -0.000462
      2.25511     -0.56734    -14.96892        -0.000520      0.000108      0.001239
      2.25096     -4.63869    -14.94400         0.004105      0.000175     -0.000601
      0.32148     -2.31074     -5.57639         0.000452      0.000209      0.000342
      2.25386     -2.47247     -9.11371        -0.000093      0.000034      0.001768
      0.32063     -5.39614     -3.07928        -0.000568     -0.000450     -0.003087
      2.25278     -2.30479     -2.06385        -0.003858     -0.000776      0.000106
      2.25504     -1.63150     -6.83777         0.000148      0.000031      0.000104
      0.32158     -1.47027    -10.26159         0.000516     -0.000059     -0.000733
      0.32015     -1.46232     -3.26295        -0.000337      0.000210      0.000200
      2.25670     -4.72846    -10.03414         0.000663      0.000221     -0.000917
      0.32255      0.49105     -8.61174        -0.000971      0.000456     -0.000758
 -----------------------------------------------------------------------------------
    total drift:                               -0.018957     -0.000124     -0.044200
```

The levels, in eV, are:

```
on the mesh  k = 0.0000 0.0000 0.5000  highest filled 1.4704  lowest empty 3.4404
```

The gap is 3.4404 − 1.4704 = 1.9700 eV.

Step 4:

```
point 1
DAV:  12    -0.161825271222E+03   -0.28145E-06   -0.76112E-07  3324   0.230E-02
   1 F= -.16182527E+03 E0= -.16182527E+03  d E =-.748730E-28
  in kB      -8.38356    -7.51015   -35.80010     0.01441    -0.72729     0.02598
  largest force 461.9 meV/Å
point 2
DAV:  14    -0.161924421120E+03    0.75393E-07   -0.89755E-07  3292   0.526E-02
   1 F= -.16192442E+03 E0= -.16192442E+03  d E =-.103067E-17
  in kB       0.61583     0.66112    -8.83990     0.00144     0.30694     0.03170
  largest force 62.3 meV/Å
point 3
DAV:  13    -0.161928430266E+03   -0.36370E-06   -0.22485E-07  2740   0.100E-02
   1 F= -.16192843E+03 E0= -.16192843E+03  d E =-.429984E-19
  in kB       0.46617     0.28848    -8.60972     0.01634     0.04042     0.01443
  largest force 25.0 meV/Å
point 4
DAV:  12    -0.161929079773E+03   -0.50289E-06   -0.44943E-07  3060   0.178E-02
   1 F= -.16192908E+03 E0= -.16192908E+03  d E =-.778099E-20
  in kB       0.17508     0.02469    -6.70201     0.01485    -0.11326     0.03481
  largest force 35.5 meV/Å
point 5
DAV:  10    -0.161929558644E+03   -0.63739E-06   -0.53786E-07  3392   0.168E-02
   1 F= -.16192956E+03 E0= -.16192956E+03  d E =-.570727E-20
  in kB       0.19393     0.15552    -6.94515     0.01017    -0.04952     0.03185
  largest force 7.2 meV/Å
```

The last point's cell, positions and forces are:

```
  volume of cell :      382.57
      direct lattice vectors                 reciprocal lattice vectors
     3.870229161 -0.000167884  0.000797619     0.258382631  0.000033089  0.000013729
     0.000815179 -6.371529342  0.014643799    -0.000004886 -0.156969640 -0.009332334
     0.000706289  0.922486793-15.516207111     0.000013278 -0.000148142 -0.064457547

 POSITION                                       TOTAL-FORCE (eV/Angst)
 -----------------------------------------------------------------------------------
      2.25570     -4.64169     -2.15473        -0.000029     -0.001923      0.003129
      0.31986     -3.99627    -14.44790         0.000011      0.000636      0.002101
      0.32405     -4.64151     -5.39956         0.000122     -0.000901     -0.000777
      2.25558     -1.48939     -0.05513        -0.000046     -0.000263     -0.002885
      2.25385     -5.56621     -0.03385        -0.002150      0.000700      0.006823
      0.32143     -2.31491     -5.71220         0.000262      0.000622     -0.000610
      2.25689     -2.48329     -9.23435        -0.000413     -0.001829      0.006798
      0.32086     -5.39846     -3.22374         0.000189     -0.000328     -0.003642
      2.25285     -2.30494     -2.21160         0.001256      0.001833     -0.000165
      2.25701     -1.62950     -6.96612         0.000043     -0.000104     -0.001842
      0.32255     -1.48290    -10.38228         0.000200      0.001575     -0.001429
      0.31868     -1.45986     -3.40444         0.000109     -0.000238     -0.003096
      2.25935     -4.74058    -10.15060         0.000394     -0.001533     -0.002315
      0.32331      0.47878     -8.73256         0.000051      0.001753     -0.002089
 -----------------------------------------------------------------------------------
    total drift:                               -0.015952     -0.000724      0.008994
```

The levels, in eV, are:

```
on the mesh  k = 0.0000 0.0000 0.5000  highest filled 1.2224  lowest empty 3.2019
```

The gap is 3.2019 − 1.2224 = 1.9795 eV.

The table follows the longest of each kind of bond that the unstrained crystal has, which are the contacts within 1.2 times an atom's nearest distance and under 1 Å longer than the sum of the covalent radii, or else under 1.1 times that sum, counting only a cation's distances to anions. Together, the steps are:

| strain (%) | stress (GPa) | energy (meV/atom) | volume (Å³/atom) | space group | gap on the mesh (eV) | longest Sb–Se (Å) | longest Zn–Cl (Å) | longest Zn–S (Å) | longest Zn–Se (Å) |
| --- | --- | --- | --- | --- | --- | --- | --- | --- | --- |
| 0.00 | -0.017 | 0.00 | 24.528 | Pm | 1.923 | 2.669 | 2.349 | 2.338 | 2.464 |
| 3.00 | 0.643 | 1.51 | 25.069 | P1 | 1.945 | 2.668 | 2.352 | 2.338 | 2.467 |
| 6.09 | 0.933 | 5.37 | 25.724 | P1 | 1.958 | 2.668 | 2.352 | 2.339 | 2.466 |
| 9.27 | 0.936 | 10.06 | 26.482 | Pm | 1.970 | 2.669 | 2.350 | 2.339 | 2.464 |
| 12.55 | 0.685 | 14.09 | 27.326 | Pm | 1.980 | 2.670 | 2.348 | 2.337 | 2.463 |

In the relaxed steps the other five stresses stay within 0.019 GPa of the unstrained cell's. The first step's rise in stress over its strain is 22.0 GPa, where the elastic tensor, calculated separately, gives 24.7 for a very small one. The work of a step is the mean of stress times volume at its two ends, times its logarithmic strain, summed over the components. Up to step 3 that comes to 9.7 meV per atom, against a rise in energy of 10.1.

The highest stress is 0.94 GPa, at step 3, so the peak lies at a strain between 6.1 and 12.6%. If the curve bends downwards, no step rises by more than the one before it, so the peak is at most 2 × 0.933 − 0.643 = 1.22 GPa. The strength is then 0.94 to 1.22 GPa. At step 4 the bond that has stretched most in proportion, which need not be the longest, is Zn–Cl, from 2.29 Å at rest to 2.30.

### The pull along [0 −1 0]

In Cartesian axes the pull is along (1.00, 0.00, 0.00). Each step adds a strain of 3% to the last cell. At step 5 the stress fell when the relaxation started from the guess, so that run is set aside, and from that step on the listings are of runs without one.

Step 1:

```
point 1
DAV:  11    -0.162066966210E+03   -0.51595E-06   -0.57790E-06  5716   0.980E-02
   1 F= -.16206697E+03 E0= -.16206697E+03  d E =-.737710E-29
  in kB     -17.43691     0.39500     0.64473     0.00258    -0.46702     0.02203
  largest force 50.5 meV/Å
point 2
DAV:  11    -0.162067470290E+03   -0.32043E-06   -0.90640E-07  3364   0.132E-02
   1 F= -.16206747E+03 E0= -.16206747E+03  d E =-.226434E-18
  in kB     -18.14069     0.15391     0.18065     0.01352    -0.13915     0.01678
  largest force 11.5 meV/Å
point 3
DAV:   9    -0.162067557407E+03   -0.12663E-06   -0.75327E-07  2780   0.137E-02
   1 F= -.16206756E+03 E0= -.16206756E+03  d E =-.201565E-18
  in kB     -18.19591     0.12779     0.04020     0.01066    -0.01383     0.02536
  largest force 8.6 meV/Å
```

The last point's cell, positions and forces are:

```
  volume of cell :      345.68
      direct lattice vectors                 reciprocal lattice vectors
     4.016764009 -0.000174180  0.000395438     0.248956619  0.000031484  0.000042590
     0.000808486 -6.345478160 -0.035157016    -0.000005901 -0.157540151 -0.009455221
     0.002216493  0.813704106-13.557702612     0.000007277  0.000408525 -0.073734289

 POSITION                                       TOTAL-FORCE (eV/Angst)
 -----------------------------------------------------------------------------------
      2.34121     -4.66883     -1.72691        -0.001074      0.000112     -0.000083
      0.33432     -4.05987    -12.22686         0.000333     -0.003599      0.001631
      0.33626     -4.62282     -4.87169        -0.000927     -0.001847      0.001470
      2.34516     -0.72316    -13.04963        -0.000860     -0.003067     -0.000840
      2.34191     -4.78764    -13.17492         0.000571      0.000437      0.000071
      0.33231     -2.28304     -5.10485         0.001557     -0.002968     -0.003617
      2.34295     -2.50166     -8.58315         0.000284     -0.001046     -0.001022
      0.33244     -5.40062     -2.71481        -0.000758      0.000947     -0.000427
      2.34169     -2.33306     -1.66450        -0.000226      0.001260     -0.001179
      2.34148     -1.63497     -6.29691        -0.000276      0.003006      0.000528
      0.33485     -1.52524     -9.66288        -0.000009      0.000091     -0.001185
      0.33342     -1.49146     -2.77533        -0.000636      0.000643      0.000059
      2.34412     -4.80266     -9.38520        -0.000517     -0.001991      0.002615
      0.33496      0.40560     -7.97456         0.002536      0.008023      0.001979
 -----------------------------------------------------------------------------------
    total drift:                               -0.008979     -0.015719      0.008622
```

The levels, in eV, are:

```
on the mesh  k = 0.0000 0.0000 0.5000  highest filled 2.1406  lowest empty 3.8343
```

The gap is 3.8343 − 2.1406 = 1.6937 eV.

Step 2:

```
point 1
DAV:  12    -0.161893429404E+03    0.67016E-06   -0.14619E-06  3996   0.217E-02
   1 F= -.16189343E+03 E0= -.16189343E+03  d E =-.274205E-20
  in kB     -34.18719     0.65878     1.07101     0.02077     0.15190     0.02189
  largest force 39.3 meV/Å
point 2
DAV:  11    -0.161894185850E+03   -0.30642E-06   -0.58157E-07  2920   0.256E-02
   1 F= -.16189419E+03 E0= -.16189419E+03  d E =-.298010E-20
  in kB     -35.19835    -0.03381    -0.08772     0.00378     0.03306     0.01645
  largest force 5.3 meV/Å
```

The last point's cell, positions and forces are:

```
  volume of cell :      347.75
      direct lattice vectors                 reciprocal lattice vectors
     4.137266856  0.000502768  0.000116586     0.241705462 -0.000008045  0.000059156
    -0.000191716 -6.302274279 -0.073787660     0.000019513 -0.158571937 -0.008621537
     0.003286200  0.724666629-13.328449703     0.000002006  0.000877870 -0.074979750

 POSITION                                       TOTAL-FORCE (eV/Angst)
 -----------------------------------------------------------------------------------
      2.41446     -4.66822     -1.74539        -0.000970     -0.000227     -0.001863
      0.34756     -4.15208    -12.07871        -0.000475     -0.002725     -0.000459
      0.33963     -4.59160     -4.83851        -0.000099      0.000884     -0.002303
      2.41327     -0.83942    -12.79058         0.000040      0.000344     -0.001526
      2.41759     -4.86098    -12.95551         0.003034     -0.003950      0.001724
      0.34351     -2.24809     -5.04216         0.000070      0.000514     -0.000594
      2.41154     -2.51667     -8.48107        -0.001186     -0.000199     -0.001673
      0.34693     -5.37176     -2.68095         0.002065     -0.000234      0.003525
      2.41506     -2.33690     -1.64385        -0.000439      0.001043      0.002295
      2.41176     -1.62952     -6.19743        -0.000788      0.003480      0.001723
      0.34230     -1.58044     -9.52911        -0.000940     -0.000200      0.002272
      0.34567     -1.50561     -2.69575        -0.000428      0.000318     -0.000781
      2.40941     -4.82327     -9.27934         0.001264     -0.002943      0.000184
      0.34034      0.36410     -7.86411        -0.001148      0.003895     -0.002525
 -----------------------------------------------------------------------------------
    total drift:                                0.029125     -0.014451      0.003313
```

The levels, in eV, are:

```
on the mesh  k = 0.0000 0.0000 0.5000  highest filled 2.0830  lowest empty 3.5712
```

The gap is 3.5712 − 2.0830 = 1.4882 eV.

Step 3:

```
point 1
DAV:  13    -0.161621403516E+03    0.47657E-06   -0.58510E-07  3324   0.221E-02
   1 F= -.16162140E+03 E0= -.16162140E+03  d E =-.674924E-22
  in kB     -48.35017    -0.02877     0.74396    -0.01812     0.15248     0.00916
  largest force 32.0 meV/Å
point 2
DAV:  10    -0.161622013749E+03   -0.36047E-06   -0.12253E-06  3480   0.182E-02
   1 F= -.16162201E+03 E0= -.16162201E+03  d E =-.263175E-18
  in kB     -48.66761     0.18507     0.15471     0.02725     0.05829     0.02851
  largest force 11.4 meV/Å
point 3
DAV:   9    -0.161622100107E+03    0.35892E-06   -0.71829E-07  3256   0.154E-02
   1 F= -.16162210E+03 E0= -.16162210E+03  d E =-.119015E-17
  in kB     -48.86669     0.00760    -0.08627     0.01250     0.01108     0.01822
  largest force 6.7 meV/Å
```

The last point's cell, positions and forces are:

```
  volume of cell :      348.38
      direct lattice vectors                 reciprocal lattice vectors
     4.261384861 -0.000257832  0.000438566     0.234665495  0.000033316  0.000042361
     0.000907745 -6.253693898 -0.110153635    -0.000008862 -0.159767727 -0.007821330
     0.002267004  0.639413753-13.061423321     0.000007954  0.001347404 -0.076495372

 POSITION                                       TOTAL-FORCE (eV/Angst)
 -----------------------------------------------------------------------------------
      2.48576     -4.65505     -1.75918        -0.002073     -0.000822      0.000002
      0.35621     -4.21851    -11.90916        -0.000019     -0.002224      0.001213
      0.35685     -4.55283     -4.79798        -0.000792     -0.001202     -0.000501
      2.48837     -0.94335    -12.47850        -0.000751      0.000879      0.000712
      2.48589     -4.91823    -12.69344        -0.000053      0.001920      0.002490
      0.34996     -2.20650     -4.95347         0.004953      0.002518     -0.003798
      2.48417     -2.55174     -8.34663         0.002058      0.000606     -0.000317
      0.35500     -5.32773     -2.63731        -0.005151     -0.000330      0.000047
      2.48402     -2.33214     -1.60410        -0.000103     -0.001131     -0.001349
      2.48212     -1.62201     -6.07819         0.000900     -0.001196      0.002089
      0.35408     -1.65791     -9.36378         0.000218      0.000597     -0.001071
      0.35363     -1.50986     -2.59643        -0.000055      0.000048      0.000623
      2.48654     -4.85310     -9.17049        -0.000520     -0.002142      0.002566
      0.35530      0.31769     -7.74903         0.001389      0.002481     -0.002706
 -----------------------------------------------------------------------------------
    total drift:                               -0.015252     -0.002968      0.006948
```

The levels, in eV, are:

```
on the mesh  k = 0.0000 0.0000 0.0000  highest filled 2.0705  lowest empty 3.3883
on the mesh  k = 0.0000 0.0000 0.5000  highest filled 2.0384  lowest empty 3.3543
```

The gap is 3.3543 − 2.0705 = 1.2838 eV.

Step 4:

```
point 1
DAV:  11    -0.161268922240E+03   -0.31973E-06   -0.11203E-06  3680   0.305E-02
   1 F= -.16126892E+03 E0= -.16126892E+03  d E =-.131892E-14
  in kB     -58.72765    -0.38544     0.06057     0.04137    -0.30050     0.00452
  largest force 37.8 meV/Å
point 2
DAV:  10    -0.161269550375E+03   -0.51398E-06   -0.12506E-06  3664   0.260E-02
   1 F= -.16126955E+03 E0= -.16126955E+03  d E =-.224247E-25
  in kB     -59.55676    -0.07039    -0.13901    -0.01374    -0.00075     0.02529
  largest force 9.4 meV/Å
point 3
DAV:   9    -0.161269635422E+03    0.58640E-06   -0.28096E-06  4356   0.482E-02
   1 F= -.16126964E+03 E0= -.16126964E+03  d E =-.251246E-23
  in kB     -58.77516     0.55960     0.51923     0.00766     0.04338     0.02544
  largest force 4.8 meV/Å
point 4
DAV:   9    -0.161269718466E+03   -0.36802E-06   -0.60201E-07  2696   0.161E-02
   1 F= -.16126972E+03 E0= -.16126972E+03  d E =-.114413E-22
  in kB     -59.29503    -0.06010    -0.05294     0.01533    -0.03035     0.01883
  largest force 5.4 meV/Å
```

The last point's cell, positions and forces are:

```
  volume of cell :      347.16
      direct lattice vectors                 reciprocal lattice vectors
     4.389226410  0.000125633  0.001478919     0.227830584  0.000013638 -0.000011532
     0.000363675 -6.202458520 -0.150534338     0.000006928 -0.161059433 -0.006879131
    -0.000677352  0.544093875-12.738738964     0.000026368  0.001903249 -0.078419416

 POSITION                                       TOTAL-FORCE (eV/Angst)
 -----------------------------------------------------------------------------------
      2.56469     -4.64696     -1.75906        -0.000116     -0.000198     -0.000077
      0.36544     -4.27295    -11.69708        -0.000246      0.003043      0.004443
      0.36513     -4.51658     -4.74297        -0.000545     -0.001427     -0.001709
      2.55643     -1.05085    -12.10816        -0.000679     -0.000490      0.003155
      2.56215     -4.97201    -12.34799         0.001422      0.003366     -0.000162
      0.36118     -2.16954     -4.84352         0.000012     -0.000293     -0.000307
      2.55238     -2.59480     -8.18115        -0.000424     -0.001292     -0.000991
      0.37382     -5.29056     -2.57760        -0.001397      0.000654     -0.001096
      2.56183     -2.33652     -1.55636        -0.000359      0.001031      0.000107
      2.55690     -1.61837     -5.93896         0.000544      0.000714     -0.001463
      0.35817     -1.74737     -9.16491         0.000539     -0.001019     -0.003263
      0.36682     -1.52054     -2.48205        -0.000197     -0.000455     -0.000480
      2.55143     -4.88399     -9.05221        -0.000217     -0.001283      0.001183
      0.35170      0.27021     -7.62063         0.001663     -0.002353      0.000660
 -----------------------------------------------------------------------------------
    total drift:                                0.022859      0.003628     -0.000610
```

The levels, in eV, are:

```
on the mesh  k = 0.0000 0.0000 0.0000  highest filled 2.0772  lowest empty 3.2141
on the mesh  k = 0.0000 0.0000 0.5000  highest filled 1.9917  lowest empty 3.1873
```

The gap is 3.1873 − 2.0772 = 1.1101 eV.

Step 5:

```
point 1
DAV:  12    -0.160811247738E+03   -0.41956E-06   -0.47048E-07  3340   0.212E-02
   1 F= -.16081125E+03 E0= -.16081125E+03  d E =-.247445E-16
  in kB     -80.63000    -8.02006   -10.61222    -0.00551     0.92774    -0.03157
  largest force 275.9 meV/Å
point 2
DAV:  14    -0.160867007664E+03   -0.37355E-07   -0.23702E-07  3024   0.136E-02
   1 F= -.16086701E+03 E0= -.16086701E+03  d E =-.411839E-27
  in kB     -68.55378    -0.64413    -1.79734    -0.00608     0.67988     0.05330
  largest force 57.4 meV/Å
point 3
DAV:  13    -0.160873423221E+03    0.24540E-06   -0.44206E-06  4468   0.905E-02
   1 F= -.16087342E+03 E0= -.16087342E+03  d E =-.141188E-12
  in kB     -60.70668     0.68152     2.48316     0.00691    -0.01831    -0.00146
  largest force 67.0 meV/Å
point 4
DAV:  14    -0.160877251546E+03   -0.47541E-06   -0.30232E-07  2636   0.115E-02
   1 F= -.16087725E+03 E0= -.16087725E+03  d E =-.347078E-30
  in kB     -62.27416     0.15741     0.01914     0.02875    -0.12806     0.06181
  largest force 32.4 meV/Å
point 5
DAV:  10    -0.160878441165E+03    0.24366E-06   -0.25288E-06  4124   0.513E-02
   1 F= -.16087844E+03 E0= -.16087844E+03  d E =-.806797E-30
  in kB     -61.82734     0.09162    -0.01550     0.00801    -0.05297     0.06838
  largest force 22.8 meV/Å
point 6
DAV:  12    -0.160882729472E+03   -0.51813E-06   -0.21300E-06  4272   0.257E-02
   1 F= -.16088273E+03 E0= -.16088273E+03  d E =-.309422E-31
  in kB     -59.38517    -0.39363     0.08526     0.14926    -0.08204     0.02870
  largest force 51.5 meV/Å
point 7
DAV:  13    -0.160881210796E+03   -0.17751E-06   -0.20883E-06  4004   0.491E-02
   1 F= -.16088121E+03 E0= -.16088121E+03  d E =-.174216E-29
  in kB     -55.18144    -0.66509     0.74210     0.60787    -0.46800    -0.20289
  largest force 118.0 meV/Å
point 8
DAV:  13    -0.160885457797E+03    0.29635E-07   -0.71199E-07  3140   0.259E-02
   1 F= -.16088546E+03 E0= -.16088546E+03  d E =-.305202E-27
  in kB     -59.11326    -0.01011     0.11312     0.06849     0.11973    -0.20451
  largest force 50.0 meV/Å
point 9
DAV:  12    -0.160887493774E+03    0.27683E-06   -0.63387E-07  3384   0.112E-02
   1 F= -.16088749E+03 E0= -.16088749E+03  d E =-.511464E-25
  in kB     -58.03156     0.10783    -0.09847    -0.03441     0.09161    -0.16779
  largest force 22.7 meV/Å
point 10
DAV:  12    -0.160887831030E+03   -0.23258E-06   -0.13315E-06  3260   0.278E-02
   1 F= -.16088783E+03 E0= -.16088783E+03  d E =-.252810E-23
  in kB     -57.43414     0.11290    -0.00384     0.04322     0.00694    -0.21504
  largest force 18.8 meV/Å
```

The last point's cell, positions and forces are:

```
  volume of cell :      341.26
      direct lattice vectors                 reciprocal lattice vectors
     4.520913755  0.006683870  0.041303329     0.221213221 -0.000287501 -0.002033016
    -0.009931021 -6.144039630 -0.211733529     0.000289029 -0.162576246 -0.005327323
    -0.112272151  0.401970978-12.273216296     0.000739468  0.002803745 -0.081393171

 POSITION                                       TOTAL-FORCE (eV/Angst)
 -----------------------------------------------------------------------------------
      2.67195     -4.65251     -1.69722         0.003085     -0.001989      0.005579
      0.27239     -4.29004    -11.41263         0.018740      0.001445     -0.000037
      0.52251     -4.49438     -4.65215         0.004886     -0.003811      0.002048
      2.53025     -1.19150    -11.57750         0.003194     -0.000652      0.000828
      2.55116     -5.03493    -11.74158        -0.013319     -0.004205     -0.008724
      0.35659     -2.17087     -4.67634         0.000909      0.004362      0.000972
      2.50896     -2.66779     -7.99078        -0.001856     -0.002423     -0.000224
      0.41525     -5.25071     -2.45136        -0.004500      0.001451     -0.002521
      2.65717     -2.36002     -1.46975         0.000799      0.000805     -0.001830
      2.67155     -1.65351     -5.75581        -0.005019     -0.001634      0.000270
      0.25215     -1.85099     -8.89402        -0.003845      0.004513      0.002682
      0.40362     -1.54201     -2.33843        -0.001069      0.002026      0.002030
      2.40101     -4.94690     -8.88555        -0.009162      0.004197      0.000338
     -0.04267      0.17540     -7.39335         0.007158     -0.004084     -0.001411
 -----------------------------------------------------------------------------------
    total drift:                               -0.003831      0.009193     -0.003072
```

The levels, in eV, are:

```
on the mesh  k = 0.0000 0.0000 0.0000  highest filled 2.1838  lowest empty 3.3626
on the mesh  k = 0.0000 0.0000 0.5000  highest filled 2.0375  lowest empty 3.3401
```

The gap is 3.3401 − 2.1838 = 1.1563 eV.

The table follows the longest of each kind of bond that the unstrained crystal has, which are the contacts within 1.2 times an atom's nearest distance and under 1 Å longer than the sum of the covalent radii, or else under 1.1 times that sum, counting only a cation's distances to anions. Together, the steps are:

| strain (%) | stress (GPa) | energy (meV/atom) | volume (Å³/atom) | space group | gap on the mesh (eV) | longest Sb–Se (Å) | longest Zn–Cl (Å) | longest Zn–S (Å) | longest Zn–Se (Å) |
| --- | --- | --- | --- | --- | --- | --- | --- | --- | --- |
| 0.00 | -0.022 | 0.00 | 24.528 | Pm | 1.923 | 2.669 | 2.349 | 2.338 | 2.464 |
| 3.00 | 1.810 | 4.24 | 24.691 | Pm | 1.694 | 2.687 | 2.351 | 2.355 | 2.480 |
| 6.09 | 3.510 | 16.62 | 24.839 | P1 | 1.488 | 2.706 | 2.357 | 2.378 | 2.501 |
| 9.27 | 4.877 | 36.05 | 24.884 | P1 | 1.284 | 2.727 | 2.377 | 2.401 | 2.525 |
| 12.55 | 5.919 | 61.22 | 24.797 | P1 | 1.110 | 2.753 | 2.395 | 2.432 | 2.550 |
| 15.93 | 5.733 | 88.50 | 24.376 | P1 | 1.156 | 2.950 | 2.420 | 2.453 | 2.606 |

In the relaxed steps the other five stresses stay within 0.024 GPa of the unstrained cell's. The first step's rise in stress over its strain is 61.1 GPa, where the elastic tensor, calculated separately, gives 64.6 for a very small one. The work of a step is the mean of stress times volume at its two ends, times its logarithmic strain, summed over the components. Up to step 4 that comes to 60.3 meV per atom, against a rise in energy of 61.2.

The highest stress is 5.92 GPa, at step 4, so the peak lies at a strain between 9.3 and 15.9%. If the curve bends downwards, no step rises by more than the one before it, so the peak is at most 2 × 5.919 − 4.877 = 6.96 GPa. The strength is then 5.92 to 6.96 GPa. At step 5 the bond that has stretched most in proportion, which need not be the longest, is Sb–Se, from 2.67 Å at rest to 2.95.

### The pull along [−1 0 0]

In Cartesian axes the pull is along (0.00, 1.00, 0.00). Each step adds a strain of 3% to the last cell. Step 5, where the stress falls, started without a guess.

Step 1:

```
point 1
DAV:  11    -0.162066891552E+03   -0.51278E-06   -0.11381E-06  3672   0.411E-02
   1 F= -.16206689E+03 E0= -.16206689E+03  d E =-.725088E-28
  in kB       0.94065   -18.01982     0.69659     0.03146     0.06480     0.04584
  largest force 21.2 meV/Å
point 2
DAV:   9    -0.162067292495E+03    0.38325E-06   -0.95519E-07  3344   0.156E-02
   1 F= -.16206729E+03 E0= -.16206729E+03  d E =-.410891E-20
  in kB       0.13879   -18.35033     0.12315     0.01186    -0.00704     0.00858
  largest force 3.8 meV/Å
```

The last point's cell, positions and forces are:

```
  volume of cell :      348.86
      direct lattice vectors                 reciprocal lattice vectors
     3.878064537 -0.000359732  0.000132372     0.257860590  0.000046181  0.000058435
     0.001172214 -6.579845825  0.027299912    -0.000013730 -0.152024472 -0.010900184
     0.002923491  0.980545033-13.675629539     0.000002469 -0.000303478 -0.073144535

 POSITION                                       TOTAL-FORCE (eV/Angst)
 -----------------------------------------------------------------------------------
      2.26201     -4.74562     -1.68118         0.000173     -0.000655      0.000511
      0.32539     -4.04914    -12.24505        -0.000285      0.001802     -0.002614
      0.32560     -4.73292     -4.84897        -0.000870      0.001223     -0.001044
      2.26591     -0.49254    -13.20443        -0.000594      0.001961     -0.002069
      2.26379     -4.78554    -13.28328        -0.000624     -0.001643      0.002582
      0.32018     -2.38723     -5.09867         0.003531      0.000718      0.001289
      2.25924     -2.58456     -8.61458         0.002986      0.000143      0.000766
      0.32257     -5.57045     -2.70983         0.000475     -0.000124     -0.001303
      2.26272     -2.37622     -1.66489        -0.002753     -0.002392      0.000452
      2.25985     -1.71050     -6.33895         0.000589     -0.000172     -0.000606
      0.32120     -1.52219     -9.72016         0.000357     -0.000813      0.000956
      0.32364     -1.45956     -2.81802        -0.001439      0.000063      0.000848
      2.26334     -4.92946     -9.36925        -0.001027      0.000217      0.000914
      0.32321      0.42082     -8.02052        -0.000519     -0.000328     -0.000682
 -----------------------------------------------------------------------------------
    total drift:                               -0.013707      0.000514      0.007377
```

The levels, in eV, are:

```
on the mesh  k = 0.1429 0.0000 0.0000  highest filled 2.0013  lowest empty 4.7608
on the mesh  k = 0.0000 0.0000 0.5000  highest filled 1.9921  lowest empty 3.9813
```

The gap is 3.9813 − 2.0013 = 1.9800 eV.

Step 2:

```
point 1
DAV:  11    -0.161887581989E+03   -0.37367E-06   -0.55637E-06  5980   0.708E-02
   1 F= -.16188758E+03 E0= -.16188758E+03  d E =-.366295E-21
  in kB       0.71690   -36.00618     0.68268     0.02329     0.09128     0.02532
  largest force 26.8 meV/Å
point 2
DAV:  11    -0.161888055903E+03   -0.49907E-06   -0.37552E-07  2908   0.139E-02
   1 F= -.16188806E+03 E0= -.16188806E+03  d E =-.356580E-25
  in kB       0.26337   -36.44347     0.28484     0.01563     0.03639     0.04348
  largest force 7.7 meV/Å
point 3
DAV:  11    -0.161888176009E+03   -0.61158E-06   -0.38451E-07  2692   0.112E-02
   1 F= -.16188818E+03 E0= -.16188818E+03  d E =-.170083E-21
  in kB      -0.03882   -36.66232    -0.07080    -0.01612    -0.00981     0.00626
  largest force 8.5 meV/Å
```

The last point's cell, positions and forces are:

```
  volume of cell :      354.67
      direct lattice vectors                 reciprocal lattice vectors
     3.861192256 -0.000286315  0.000324241     0.258987362  0.000039255  0.000046298
     0.001020018 -6.777259069  0.040328544    -0.000009998 -0.147619441 -0.011286987
     0.002266853  1.036762121-13.559532109     0.000006163 -0.000439046 -0.073782426

 POSITION                                       TOTAL-FORCE (eV/Angst)
 -----------------------------------------------------------------------------------
      2.25209     -4.84186     -1.66265         0.001179      0.002233     -0.001761
      0.32270     -4.17190    -12.11733         0.003022      0.001610      0.003165
      0.32199     -4.81488     -4.81034         0.000843      0.000092      0.003692
      2.25088     -0.41309    -13.09438         0.003110      0.001123     -0.003805
      2.25343     -4.89793    -13.17564        -0.003927      0.001474     -0.005873
      0.31950     -2.45101     -5.03353         0.002602      0.001172      0.003683
      2.24988     -2.68950     -8.54698         0.003861     -0.006287     -0.004303
      0.32150     -5.71448     -2.69025        -0.003100     -0.001071      0.001328
      2.25186     -2.42941     -1.64664        -0.004893     -0.004389     -0.000711
      2.25056     -1.78495     -6.28349         0.001076     -0.004174     -0.001508
      0.32043     -1.58378     -9.64429         0.001346      0.000606      0.005096
      0.32131     -1.45241     -2.78284        -0.000248      0.003049     -0.001052
      2.25444     -5.09442     -9.24151         0.001374      0.005407      0.006193
      0.32356      0.38265     -7.94442        -0.006247     -0.000844     -0.004142
 -----------------------------------------------------------------------------------
    total drift:                               -0.026372      0.008756      0.007126
```

The levels, in eV, are:

```
on the mesh  k = 0.1429 0.0000 0.0000  highest filled 1.8870  lowest empty 4.5120
on the mesh  k = 0.0000 0.0000 0.5000  highest filled 1.8673  lowest empty 3.8068
```

The gap is 3.8068 − 1.8870 = 1.9198 eV.

Step 3:

```
point 1
DAV:  12    -0.161591139587E+03   -0.52905E-06   -0.67978E-07  3360   0.283E-02
   1 F= -.16159114E+03 E0= -.16159114E+03  d E =-.324321E-11
  in kB       0.48053   -53.30053     0.44156    -0.03673     0.10434     0.00711
  largest force 25.9 meV/Å
point 2
DAV:  12    -0.161591744212E+03   -0.21865E-06   -0.45027E-07  2788   0.154E-02
   1 F= -.16159174E+03 E0= -.16159174E+03  d E =-.192461E-11
  in kB       0.12983   -53.09267     0.05876     0.02568     0.03484     0.04119
  largest force 14.3 meV/Å
point 3
DAV:   9    -0.161591831895E+03    0.37223E-06   -0.16970E-06  3384   0.305E-02
   1 F= -.16159183E+03 E0= -.16159183E+03  d E =-.395806E-11
  in kB      -0.20347   -53.35100    -0.23877     0.00724     0.01875     0.00666
  largest force 7.7 meV/Å
point 4
DAV:  10    -0.161591773514E+03    0.57700E-06   -0.32037E-07  2640   0.149E-02
   1 F= -.16159177E+03 E0= -.16159177E+03  d E =-.362347E-31
  in kB       0.40058   -52.97160     0.34346     0.01054     0.03821     0.02192
  largest force 5.8 meV/Å
```

The last point's cell, positions and forces are:

```
  volume of cell :      360.08
      direct lattice vectors                 reciprocal lattice vectors
     3.845293757 -0.000733386  0.000023416     0.260058168  0.000067961  0.000067028
     0.001809599 -6.980645175  0.056883740    -0.000027268 -0.143349029 -0.011754864
     0.003172144  1.100742794-13.423421974     0.000000338 -0.000607463 -0.074546465

 POSITION                                       TOTAL-FORCE (eV/Angst)
 -----------------------------------------------------------------------------------
      2.24192     -4.94107     -1.63447         0.000906      0.000367     -0.000175
      0.32249     -4.28490    -11.95772         0.001025      0.000255      0.000091
      0.32130     -4.91114     -4.76041         0.000545     -0.001850     -0.001296
      2.24538     -0.31256    -12.95791         0.000688     -0.002070      0.001459
      2.24434     -4.99450    -13.04078         0.000597     -0.000609      0.000669
      0.31918     -2.53026     -4.96215        -0.001070      0.000797     -0.001970
      2.24288     -2.78831     -8.47951         0.000938     -0.000379     -0.000388
      0.31883     -5.85675     -2.65560         0.000146     -0.000692      0.002525
      2.24080     -2.46914     -1.61878        -0.001982      0.005139      0.001707
      2.24244     -1.87559     -6.22219         0.000174     -0.000170     -0.000090
      0.32143     -1.64334     -9.56456         0.000652     -0.000250     -0.000463
      0.31858     -1.45094     -2.74584         0.000756     -0.000627     -0.001107
      2.24824     -5.26685     -9.09881         0.000480      0.000085     -0.000727
      0.32463      0.34708     -7.86254        -0.003854      0.000002     -0.000235
 -----------------------------------------------------------------------------------
    total drift:                               -0.029829      0.012065      0.000054
```

The levels, in eV, are:

```
on the mesh  k = 0.0000 0.0000 0.0000  highest filled 1.8076  lowest empty 3.7373
on the mesh  k = 0.0000 0.0000 0.5000  highest filled 1.8028  lowest empty 3.5833
```

The gap is 3.5833 − 1.8076 = 1.7757 eV.

Step 4:

```
point 1
DAV:  12    -0.161187505132E+03    0.27771E-06   -0.94166E-07  3400   0.210E-02
   1 F= -.16118751E+03 E0= -.16118751E+03  d E =-.238801E-24
  in kB       0.85984   -66.10852     1.06652     0.05676     0.18961     0.03791
  largest force 40.6 meV/Å
point 2
DAV:  10    -0.161189955127E+03    0.41332E-06   -0.48822E-07  3240   0.307E-02
   1 F= -.16118996E+03 E0= -.16118996E+03  d E =-.307561E-22
  in kB       0.16615   -65.87742     0.18541    -0.01245    -0.00730     0.03929
  largest force 28.2 meV/Å
point 3
DAV:  11    -0.161190083647E+03   -0.17093E-06   -0.72796E-07  2872   0.176E-02
   1 F= -.16119008E+03 E0= -.16119008E+03  d E =-.251143E-22
  in kB      -0.10244   -65.67145    -0.12394    -0.01673     0.00686     0.00244
  largest force 26.2 meV/Å
point 4
DAV:  10    -0.161190230939E+03   -0.34224E-07   -0.38102E-07  2692   0.137E-02
   1 F= -.16119023E+03 E0= -.16119023E+03  d E =-.103795E-20
  in kB       0.08281   -65.87363     0.02702     0.00684     0.04761     0.02530
  largest force 15.3 meV/Å
point 5
DAV:  10    -0.161190078940E+03   -0.62954E-06   -0.53596E-07  2864   0.117E-02
   1 F= -.16119008E+03 E0= -.16119008E+03  d E =-.417513E-20
  in kB       0.29345   -65.72458     0.17538     0.00231     0.02960     0.03327
  largest force 18.6 meV/Å
point 6
DAV:  10    -0.161190295356E+03    0.64080E-06   -0.43862E-07  2776   0.130E-02
   1 F= -.16119030E+03 E0= -.16119030E+03  d E =-.639417E-20
  in kB      -0.00688   -65.96446    -0.09260     0.00155     0.05451     0.02679
  largest force 4.8 meV/Å
point 7
DAV:   9    -0.161190249160E+03   -0.66413E-07   -0.66106E-07  2696   0.159E-02
   1 F= -.16119025E+03 E0= -.16119025E+03  d E =-.237092E-19
  in kB       0.47795   -65.69083     0.33220     0.00136     0.05287     0.03405
  largest force 9.0 meV/Å
```

The last point's cell, positions and forces are:

```
  volume of cell :      366.64
      direct lattice vectors                 reciprocal lattice vectors
     3.835912467 -0.000654685  0.000123963     0.260694174  0.000059238  0.000061474
     0.001616644 -7.190161268  0.072901455    -0.000023364 -0.139202475 -0.012183694
     0.002872815  1.164526966-13.305086809     0.000002301 -0.000762720 -0.075225981

 POSITION                                       TOTAL-FORCE (eV/Angst)
 -----------------------------------------------------------------------------------
      2.23626     -5.03817     -1.59236         0.000027      0.003013     -0.001089
      0.32048     -4.41077    -11.80682         0.001878      0.001682     -0.003334
      0.32143     -5.01329     -4.72207        -0.000114     -0.000709      0.002059
      2.24046     -0.20826    -12.83362         0.000183      0.001725     -0.001590
      2.23718     -5.09349    -12.91335         0.002207     -0.002633      0.002510
      0.31872     -2.61661     -4.90435        -0.000165     -0.000760     -0.000903
      2.23788     -2.91315     -8.41854        -0.000490      0.002067     -0.000269
      0.31785     -5.94851     -2.61471        -0.000862     -0.008754     -0.001752
      2.23523     -2.45330     -1.60144        -0.001202      0.000106      0.000914
      2.23726     -1.98329     -6.17447        -0.000037      0.001662      0.000225
      0.32084     -1.73506     -9.49401        -0.000221      0.000249     -0.001705
      0.31781     -1.44158     -2.73032         0.000266      0.000364      0.001811
      2.24156     -5.47827     -8.97494        -0.000735     -0.001318      0.001053
      0.32220      0.29045     -7.79904        -0.000735      0.003306      0.002071
 -----------------------------------------------------------------------------------
    total drift:                               -0.024379     -0.001252      0.005906
```

The levels, in eV, are:

```
on the mesh  k = 0.0000 0.0000 0.0000  highest filled 1.7069  lowest empty 3.4543
on the mesh  k = 0.0000 0.0000 0.5000  highest filled 1.7026  lowest empty 3.3037
```

The gap is 3.3037 − 1.7069 = 1.5968 eV.

Step 5:

```
point 1
DAV:  12    -0.160668666990E+03   -0.12477E-06   -0.45058E-07  3312   0.219E-02
   1 F= -.16066867E+03 E0= -.16066867E+03  d E =-.167814E-20
  in kB      -5.70524   -85.07454    -7.31998     0.01958     0.12145     0.03277
  largest force 314.3 meV/Å
point 2
DAV:  14    -0.160709501371E+03   -0.54127E-06   -0.35827E-06  4980   0.564E-02
   1 F= -.16070950E+03 E0= -.16070950E+03  d E =-.205272E-16
  in kB      -0.20536   -66.89896     1.28011     0.24141     0.70363    -0.12036
  largest force 198.2 meV/Å
point 3
DAV:  13    -0.160716902027E+03    0.12837E-06   -0.59806E-07  3324   0.136E-02
   1 F= -.16071690E+03 E0= -.16071690E+03  d E =-.189332E-18
  in kB       3.50485   -60.78096     2.71741    -0.22384    -0.77418     0.07543
  largest force 203.2 meV/Å
point 4
DAV:  12    -0.160729445728E+03   -0.46246E-06   -0.10860E-06  3400   0.163E-02
   1 F= -.16072945E+03 E0= -.16072945E+03  d E =-.276609E-16
  in kB       0.04399   -66.00227     0.09412    -0.07535    -0.03110     0.05113
  largest force 61.1 meV/Å
point 5
DAV:  10    -0.160730460794E+03   -0.40578E-06   -0.17023E-06  4132   0.167E-02
   1 F= -.16073046E+03 E0= -.16073046E+03  d E =-.214995E-14
  in kB      -0.33967   -65.12395    -0.26212     0.03581     0.30172    -0.04261
  largest force 51.5 meV/Å
point 6
DAV:  11    -0.160732105980E+03   -0.14197E-07   -0.69182E-07  3268   0.156E-02
   1 F= -.16073211E+03 E0= -.16073211E+03  d E =-.106598E-14
  in kB       0.16080   -63.02106     0.07401     0.06751     0.19959     0.02501
  largest force 48.8 meV/Å
point 7
DAV:  11    -0.160735880496E+03   -0.31014E-07   -0.71858E-07  3452   0.235E-02
   1 F= -.16073588E+03 E0= -.16073588E+03  d E =-.133799E-17
  in kB       0.66181   -60.25160     0.55303     0.06099     0.05207     0.05898
  largest force 52.3 meV/Å
point 8
DAV:  16    -0.160746547569E+03    0.42722E-06   -0.28122E-07  2616   0.105E-02
   1 F= -.16074655E+03 E0= -.16074655E+03  d E =-.307583E-27
  in kB       0.50803   -54.28893     0.76984    -0.02616    -0.01006     0.01822
  largest force 80.3 meV/Å
point 9
DAV:  11    -0.160757434978E+03    0.57673E-06   -0.53296E-06  5932   0.681E-02
   1 F= -.16075743E+03 E0= -.16075743E+03  d E =-.100430E-16
  in kB      -0.09198   -49.36731    -0.14817    -0.08537     0.20813     0.03486
  largest force 92.4 meV/Å
point 10
DAV:  14    -0.160756083445E+03    0.16567E-06   -0.42745E-07  3164   0.212E-02
   1 F= -.16075608E+03 E0= -.16075608E+03  d E =-.105313E-27
  in kB      -0.71254   -46.60671    -1.55680    -0.08782     0.79292     0.01344
  largest force 218.6 meV/Å
point 11
DAV:  14    -0.160761448222E+03    0.36380E-06   -0.50194E-07  3084   0.962E-03
   1 F= -.16076145E+03 E0= -.16076145E+03  d E =-.133692E-19
  in kB       0.04840   -47.91724     0.37130    -0.02193     0.21196     0.00363
  largest force 54.9 meV/Å
point 12
DAV:  11    -0.160764258297E+03    0.55886E-06   -0.82183E-07  3216   0.219E-02
   1 F= -.16076426E+03 E0= -.16076426E+03  d E =-.213437E-20
  in kB       0.08039   -46.47252    -0.15440     0.00449     0.14718     0.01056
  largest force 38.6 meV/Å
point 13
DAV:  11    -0.160766741436E+03   -0.13537E-06   -0.31718E-07  3256   0.205E-02
   1 F= -.16076674E+03 E0= -.16076674E+03  d E =-.652564E-24
  in kB      -0.01829   -43.89312     0.21694     0.01933     0.22328    -0.00073
  largest force 47.5 meV/Å
point 14
DAV:  11    -0.160764766174E+03    0.40156E-06   -0.60640E-07  3304   0.246E-02
   1 F= -.16076477E+03 E0= -.16076477E+03  d E =-.146917E-30
  in kB      -0.11603   -40.36345     0.01645     0.03539     0.29390     0.04960
  largest force 111.3 meV/Å
point 15
DAV:  10    -0.160767896827E+03    0.31526E-06   -0.16339E-06  4260   0.291E-02
   1 F= -.16076790E+03 E0= -.16076790E+03  d E =-.141307E-26
  in kB       0.22399   -42.95141     0.01533     0.01324     0.07148     0.06356
  largest force 34.4 meV/Å
point 16
DAV:   9    -0.160768038356E+03    0.81296E-07   -0.62060E-06  6624   0.395E-02
   1 F= -.16076804E+03 E0= -.16076804E+03  d E =-.450979E-26
  in kB      -0.01054   -42.92606     0.06595     0.00209     0.01364     0.01780
  largest force 24.6 meV/Å
point 17
DAV:   9    -0.160768018749E+03   -0.17979E-06   -0.94763E-07  3304   0.154E-02
   1 F= -.16076802E+03 E0= -.16076802E+03  d E =-.721063E-26
  in kB       0.34053   -43.09563     0.27334     0.01610    -0.00265     0.03232
  largest force 4.6 meV/Å
```

The last point's cell, positions and forces are:

```
  volume of cell :      377.73
      direct lattice vectors                 reciprocal lattice vectors
     3.850198822 -0.000923111 -0.000107740     0.259726867  0.000074239  0.000077215
     0.002098592 -7.405778425  0.061312648    -0.000032734 -0.135129206 -0.012018606
     0.003604261  1.179113724-13.257179542    -0.000002262 -0.000624955 -0.075486411

 POSITION                                       TOTAL-FORCE (eV/Angst)
 -----------------------------------------------------------------------------------
      2.24732     -5.49670     -1.62954         0.000472      0.000199      0.000720
      0.32421     -4.56464    -11.68674         0.002390      0.000701      0.000133
      0.31985     -5.24243     -4.75992         0.001914     -0.002312     -0.000278
      2.24843     -0.15142    -12.65081         0.000686      0.003821      0.001509
      2.24873     -5.21066    -12.81449        -0.000068     -0.000474      0.002613
      0.31896     -2.91909     -4.96408         0.000475      0.004253     -0.000164
      2.24594     -2.98240     -8.41052        -0.002293     -0.000279      0.000249
      0.32226     -6.22578     -2.63372        -0.000252     -0.002607     -0.003254
      2.24633     -1.77451     -1.57181        -0.001634      0.000465     -0.004307
      2.24463     -2.15574     -6.14518        -0.000028      0.000779      0.001254
      0.32129     -1.82945     -9.48166        -0.000594     -0.000050     -0.000299
      0.32103     -1.45541     -2.89139         0.000703     -0.003216      0.000491
      2.24940     -5.73020     -8.90038        -0.000986     -0.000634      0.000763
      0.32220      0.22477     -7.77587        -0.000783     -0.000646      0.000569
 -----------------------------------------------------------------------------------
    total drift:                               -0.010745      0.024610     -0.006844
```

The levels, in eV, are:

```
on the mesh  k = 0.0000 0.0000 0.0000  highest filled 1.3420  lowest empty 3.1234
on the mesh  k = 0.0000 0.0000 0.5000  highest filled 1.3377  lowest empty 3.0541
```

The gap is 3.0541 − 1.3420 = 1.7121 eV.

The table follows the longest of each kind of bond that the unstrained crystal has, which are the contacts within 1.2 times an atom's nearest distance and under 1 Å longer than the sum of the covalent radii, or else under 1.1 times that sum, counting only a cation's distances to anions. Together, the steps are:

| strain (%) | stress (GPa) | energy (meV/atom) | volume (Å³/atom) | space group | gap on the mesh (eV) | longest Sb–Se (Å) | longest Zn–Cl (Å) | longest Zn–S (Å) | longest Zn–Se (Å) |
| --- | --- | --- | --- | --- | --- | --- | --- | --- | --- |
| 0.00 | -0.019 | 0.00 | 24.528 | Pm | 1.923 | 2.669 | 2.349 | 2.338 | 2.464 |
| 3.00 | 1.825 | 4.25 | 24.918 | Pm | 1.980 | 2.677 | 2.359 | 2.369 | 2.473 |
| 6.09 | 3.656 | 17.05 | 25.333 | Pm | 1.920 | 2.685 | 2.374 | 2.413 | 2.516 |
| 9.27 | 5.287 | 38.22 | 25.720 | P1 | 1.776 | 2.691 | 2.389 | 2.472 | 2.575 |
| 12.55 | 6.560 | 66.90 | 26.189 | Pm | 1.597 | 2.695 | 2.404 | 2.585 | 2.684 |
| 15.93 | 4.300 | 97.06 | 26.981 | Pm | 1.712 | 2.687 | 2.357 | 3.723 | 2.791 |

In the relaxed steps the other five stresses stay within 0.035 GPa of the unstrained cell's. The first step's rise in stress over its strain is 61.5 GPa, where the elastic tensor, calculated separately, gives 63.2 for a very small one. The work of a step is the mean of stress times volume at its two ends, times its logarithmic strain, summed over the components. Up to step 4 that comes to 66.6 meV per atom, against a rise in energy of 66.9.

The highest stress is 6.56 GPa, at step 4, so the peak lies at a strain between 9.3 and 15.9%. If the curve bends downwards, no step rises by more than the one before it, so the peak is at most 2 × 6.560 − 5.287 = 7.83 GPa. The strength is then 6.56 to 7.83 GPa. At step 5 the bond that has stretched most in proportion, which need not be the longest, is Zn–S, from 2.34 Å at rest to 3.72.

### The shear on (0 0 −1) along [0 −1 0]

In Cartesian axes the plane's normal is (0.00, 0.00, 1.00), and the side that it faces slides along (1.00, 0.00, 0.00). Each step adds a strain of 4% to the last cell. At step 2 the stress fell when the relaxation started from the guess, so that run is set aside, and from that step on the listings are of runs without one.

Step 1:

```
point 1
DAV:  13    -0.162105123068E+03    0.21021E-06   -0.34987E-07  3272   0.189E-02
   1 F= -.16210512E+03 E0= -.16210512E+03  d E =-.230970E-14
  in kB       0.19530     0.13535     0.20122     0.13851    -0.06104    -4.15583
  largest force 16.0 meV/Å
point 2
DAV:  10    -0.162105539785E+03   -0.21948E-06   -0.41888E-06  4852   0.279E-02
   1 F= -.16210554E+03 E0= -.16210554E+03  d E =-.280806E-12
  in kB       0.06749    -0.01437    -0.11933     0.00282     0.00011    -4.63372
  largest force 4.9 meV/Å
```

The last point's cell, positions and forces are:

```
  volume of cell :      344.31
      direct lattice vectors                 reciprocal lattice vectors
     3.896416191  0.017448196  0.000085972     0.256651588 -0.001176599 -0.010166061
    -0.028046434 -6.389862840  0.031491581     0.000701294 -0.156554709 -0.010906017
    -0.543562390  0.961277654-13.833990686     0.000003191 -0.000356387 -0.072310611

 POSITION                                       TOTAL-FORCE (eV/Angst)
 -----------------------------------------------------------------------------------
      2.14432     -4.63312     -1.69892         0.000939     -0.000312      0.000485
     -0.29806     -3.87660    -12.41585         0.000105     -0.001400      0.001720
      0.18446     -4.63659     -4.89502        -0.000062      0.000214     -0.000244
      1.65316     -0.50562    -13.36255        -0.000754     -0.000033     -0.000749
      1.65224     -4.61513    -13.43058        -0.001841     -0.000342      0.001790
      0.10719     -2.30287     -5.16655        -0.000525     -0.004438     -0.001443
      1.99132     -2.47352     -8.68607        -0.000012     -0.000510     -0.000023
      0.19633     -5.40617     -2.73756         0.001860      0.000353     -0.000575
      2.14005     -2.29558     -1.68651         0.000397     -0.000572     -0.000185
      2.04797     -1.62273     -6.40325        -0.001791      0.002139     -0.000183
      0.03791     -1.46807     -9.79956         0.000503     -0.000401      0.001456
      0.18693     -1.45305     -2.85952         0.000818     -0.000616     -0.000698
      1.92855     -4.76860     -9.49348         0.001462      0.004615     -0.000823
      0.00951      0.46313     -8.10785        -0.001098      0.001303     -0.000528
 -----------------------------------------------------------------------------------
    total drift:                                0.007916     -0.000632     -0.005650
```

The levels, in eV, are:

```
on the mesh  k = 0.0000 0.0000 0.5000  highest filled 2.1557  lowest empty 4.0811
```

The gap is 4.0811 − 2.1557 = 1.9254 eV.

Step 2:

```
point 1
DAV:  12    -0.162000009788E+03    0.22751E-06   -0.55921E-07  3360   0.149E-02
   1 F= -.16200001E+03 E0= -.16200001E+03  d E =-.187500E-12
  in kB       0.85186     0.41095     1.56727     3.07530    -0.90702   -19.87003
  largest force 318.1 meV/Å
point 2
DAV:  22    -0.162054322847E+03    0.45848E-06   -0.32610E-06  4344   0.218E-02
   1 F= -.16205432E+03 E0= -.16205432E+03  d E =-.586837E-21
  in kB       0.92058     0.12702     1.11676     0.37388    -0.49744    -7.84668
  largest force 39.3 meV/Å
point 3
DAV:  12    -0.162061970059E+03   -0.26534E-06   -0.56195E-07  3168   0.210E-02
   1 F= -.16206197E+03 E0= -.16206197E+03  d E =-.826099E-21
  in kB       0.52858     0.23778     0.50389    -0.28060    -0.35785    -5.63437
  largest force 22.2 meV/Å
point 4
DAV:  15    -0.162068618661E+03    0.16272E-06   -0.34737E-07  2900   0.167E-02
   1 F= -.16206862E+03 E0= -.16206862E+03  d E =-.280405E-18
  in kB      -0.36986    -0.35089    -0.48472    -0.37293    -0.17883    -2.37844
  largest force 36.3 meV/Å
point 5
DAV:  10    -0.162069830056E+03   -0.48671E-06   -0.16714E-06  3684   0.426E-02
   1 F= -.16206983E+03 E0= -.16206983E+03  d E =-.123334E-17
  in kB      -0.33864    -0.04477    -0.33655    -0.09443    -0.02321    -2.34259
  largest force 13.2 meV/Å
point 6
DAV:  11    -0.162070047070E+03   -0.85174E-07   -0.63880E-06  5288   0.379E-02
   1 F= -.16207005E+03 E0= -.16207005E+03  d E =-.380812E-19
  in kB       0.34361     0.20244     0.17282     0.13725     0.01635    -1.71154
  largest force 11.4 meV/Å
point 7
DAV:   8    -0.162070166717E+03   -0.54131E-07   -0.45421E-06  4868   0.567E-02
   1 F= -.16207017E+03 E0= -.16207017E+03  d E =-.801321E-19
  in kB      -0.00469    -0.05759    -0.04912     0.06198    -0.04430    -1.67788
  largest force 5.0 meV/Å
```

The last point's cell, positions and forces are:

```
  volume of cell :      348.74
      direct lattice vectors                 reciprocal lattice vectors
     3.888724086  0.014936383 -0.000252660     0.257157898 -0.001419554 -0.020154924
    -0.022882429 -6.391131339  0.158182766     0.000601405 -0.156811063 -0.013821592
    -1.095354829  1.235309578-14.062704160     0.000002145 -0.001763846 -0.071265187

 POSITION                                       TOTAL-FORCE (eV/Angst)
 -----------------------------------------------------------------------------------
      1.93448     -4.49818     -1.67103        -0.000107      0.000619     -0.000128
      2.80163     -3.39956    -12.60643        -0.002904      0.003437     -0.000505
     -0.00829     -4.56989     -4.86793         0.001921      0.002049     -0.003358
      0.87023     -0.05438    -13.62277        -0.001379     -0.002615      0.002422
      0.86128     -4.16768    -13.61650         0.004211     -0.000663     -0.002508
     -0.03720     -2.24345     -5.18475        -0.000382      0.000197      0.002753
      1.88867     -2.48299     -8.69270        -0.001749     -0.001252      0.003515
     -0.00920     -5.29527     -2.69438         0.000042     -0.001288      0.000357
      1.93953     -2.15983     -1.70097        -0.003312     -0.001854      0.000961
      1.90285     -1.57798     -6.43288         0.001166      0.000592     -0.001266
     -0.05950     -1.49847     -9.82942         0.001932      0.001187     -0.000091
     -0.00775     -1.34165     -2.89500         0.002428      0.000148     -0.003295
      1.84099     -4.78696     -9.48178         0.001921     -0.000123     -0.001534
     -0.07275      0.47587     -8.19214        -0.003786     -0.000433      0.002677
 -----------------------------------------------------------------------------------
    total drift:                               -0.003475     -0.003072     -0.002257
```

The levels, in eV, are:

```
on the mesh  k = 0.0000 0.0000 0.5000  highest filled 2.0313  lowest empty 3.9707
```

The gap is 3.9707 − 2.0313 = 1.9394 eV.

The table follows the longest of each kind of bond that the unstrained crystal has, which are the contacts within 1.2 times an atom's nearest distance and under 1 Å longer than the sum of the covalent radii, or else under 1.1 times that sum, counting only a cation's distances to anions. Together, the steps are:

| strain (%) | stress (GPa) | energy (meV/atom) | volume (Å³/atom) | space group | gap on the mesh (eV) | longest Sb–Se (Å) | longest Zn–Cl (Å) | longest Zn–S (Å) | longest Zn–Se (Å) |
| --- | --- | --- | --- | --- | --- | --- | --- | --- | --- |
| 0.00 | -0.003 | 0.00 | 24.528 | Pm | 1.923 | 2.669 | 2.349 | 2.338 | 2.464 |
| 4.00 | 0.463 | 1.52 | 24.593 | P1 | 1.925 | 2.672 | 2.351 | 2.339 | 2.463 |
| 7.99 | 0.168 | 4.05 | 24.910 | P1 | 1.939 | 2.673 | 2.348 | 2.339 | 2.461 |

In the relaxed steps the other five stresses stay within 0.019 GPa of the unstrained cell's. The first step's rise in stress over its strain is 11.7 GPa, where the elastic tensor, calculated separately, gives 13.4 for a very small one. The work of a step is the mean of stress times volume at its two ends, times its logarithmic strain, summed over the components. Up to step 1 that comes to 1.4 meV per atom, against a rise in energy of 1.5.

The highest stress is 0.46 GPa, at step 1, so the peak lies at a strain between 0.0 and 8.0%. If the curve bends downwards, no step rises by more than the one before it, so the peak is at most 2 × 0.463 − (-0.003) = 0.93 GPa. The strength is then 0.46 to 0.93 GPa. At step 2 the bond that has stretched most in proportion, which need not be the longest, is Sb–Se, from 2.67 Å at rest to 2.67.

### All the loads

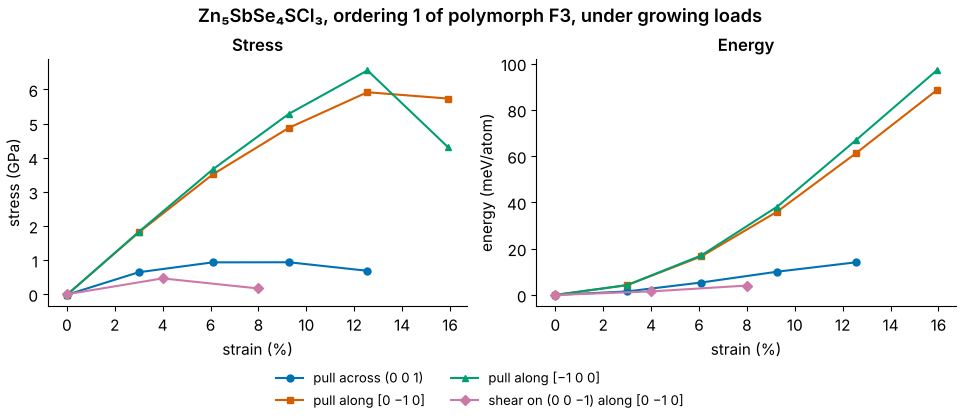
The stress (left) and the energy (right) of ordering 1 of polymorph F3 along each load, with the other strains and the atoms relaxed at every step. A curve's peak, which lies near its highest point, is its ideal strength.

These strengths are for a perfect crystal at 0 K, with its symmetry kept, and along these loads alone. The weakest direction may be another, and vibrations and flaws would lower them all. Their ranges come from the steps' size alone, and leave out the k-mesh and the functional's error.

## Vibrations at the zone centre, in DFT: polymorph F3 of Zn5SbSe4SCl3

Polymorph F3 of Zn5SbSe4SCl3 has several orderings, and each that is calculated stands for those nearest to it. At 300 K, ordering F3-1 (Pm) stands for 54% and ordering F3-2 (P1) stands for 38% of the polymorph. Orderings that stand for the other 7% weren't taken further.

### Ordering F3-1 (Pm)

#### The relaxed cell

Frequencies are curvatures of the energy at its minimum, and a low one moves a lot with a small error in the structure. So the cell and the atoms were relaxed again with the settings that give the forces: r²SCAN+rVV10 in our DFT code, with projector-augmented waves up to 500 eV and a mesh of 8×5×2 k-points through Γ. All the runs here are without spin polarisation or spin–orbit coupling. Our DFT code's steps follow, between which the energy can also shift slightly as the basis follows the cell. The aim was forces under 0.004 eV/Å and stresses under 0.01 GPa.

| Step | Energy above the lowest (meV/atom) | Largest force component (eV/Å) | Pressure (GPa) |
| --- | --- | --- | --- |
| 1 | 0.025 | 0.0242 | -0.093 |
| 2 | 0.023 | 0.0718 | 0.055 |
| 3 | 0.015 | 0.0206 | 0.012 |
| 4 | 0.000 | 0.0044 | 0.006 |
| 5 | 0.000 | 0.0008 | 0.001 |

The volume went from 24.538 to 24.515 Å³ per atom. The total energy at rest is -3513.8272 eV per atom, which compares only with runs of the same build and settings. The space group is Pm and the point group m. The gap on this mesh is 1.93 eV. The primitive cell that it returned, averaged over that symmetry, has these vectors, as rows in Å. They fix the Cartesian axes x, y and z of every tensor below:

```
 3.8984   0.0002   0.0005
-0.0003   6.3863  -0.0037
-0.0018  -0.9033  13.7861
```

The conventional cell, to whose axes a, b and c the modes' labels refer, is:

```
-0.0003   6.3863  -0.0037
-3.8984  -0.0002  -0.0005
-0.0018  -0.9033  13.7861
```

| Atom | Fractional coordinates in the primitive cell |
| --- | --- |
| S1 | 0.58280 0.25159 0.87599 |
| Cl1 | 0.08280 0.25078 0.10198 |
| Cl2 | 0.08280 0.22144 0.64442 |
| Cl3 | 0.58280 0.76824 0.03414 |
| Zn1 | 0.58280 0.12446 0.02824 |
| Zn2 | 0.08280 0.58392 0.62516 |
| Zn3 | 0.58280 0.52241 0.37038 |
| Zn4 | 0.08280 0.12180 0.80069 |
| Zn5 | 0.58280 0.61776 0.87732 |
| Se1 | 0.58280 0.67788 0.53606 |
| Se2 | 0.08280 0.66953 0.28978 |
| Se3 | 0.08280 0.73947 0.79279 |
| Se4 | 0.58280 0.15518 0.31111 |
| Sb1 | 0.08280 0.98833 0.41299 |

#### Displaced cells and force constants

Each atom that symmetry doesn't relate to an earlier one was moved by 0.015 Å, in as many directions as its site's symmetry needs, and in both senses unless symmetry turns one into the other. That takes 56 cells, where there would be 84 without symmetry. Our DFT code returned these energies in eV (at zero smearing) and forces along x, y and z in eV/Å, with the shifts in Å:

```
at rest; energy -49193.581217
S1 0.00000 0.00009 -0.00033
Cl1 0.00000 -0.00016 -0.00020
Cl2 0.00000 -0.00027 0.00046
Cl3 0.00000 0.00035 -0.00042
Zn1 0.00000 -0.00008 0.00036
Zn2 0.00000 0.00060 0.00023
Zn3 0.00000 0.00048 -0.00082
Zn4 0.00000 -0.00030 0.00000
Zn5 0.00000 0.00006 0.00009
Se1 0.00000 0.00015 -0.00019
Se2 0.00000 0.00011 0.00040
Se3 0.00000 -0.00036 -0.00011
Se4 0.00000 -0.00002 -0.00028
Sb1 0.00000 -0.00065 0.00081

S1 moved by 0.00781 0.01280 -0.00001; energy -49193.580173
S1 -0.06035 -0.12660 0.01003
Cl1 0.00639 -0.00134 -0.00092
Cl2 0.00281 0.00163 -0.00222
Cl3 -0.00073 0.01586 -0.00148
Zn1 0.00025 0.01361 -0.02117
Zn2 0.00024 0.00037 -0.00128
Zn3 0.00001 0.00039 -0.00071
Zn4 0.04392 0.01482 0.01337
Zn5 0.00174 0.05199 0.00148
Se1 0.00010 0.00024 -0.00014
Se2 0.00002 -0.00001 0.00030
Se3 0.00557 0.02954 0.00193
Se4 0.00007 0.00002 -0.00028
Sb1 -0.00003 -0.00051 0.00109

S1 moved by -0.00781 -0.01280 0.00001; energy -49193.580179
S1 0.06322 0.12319 -0.00990
Cl1 -0.00648 0.00101 0.00050
Cl2 -0.00281 -0.00222 0.00318
Cl3 0.00073 -0.01519 0.00076
Zn1 -0.00012 -0.01361 0.02234
Zn2 -0.00024 0.00084 0.00178
Zn3 -0.00001 0.00057 -0.00092
Zn4 -0.04648 -0.01579 -0.01463
Zn5 -0.00210 -0.04801 -0.00130
Se1 -0.00010 0.00007 -0.00026
Se2 -0.00002 0.00023 0.00049
Se3 -0.00556 -0.03023 -0.00228
Se4 -0.00007 -0.00005 -0.00028
Sb1 0.00003 -0.00081 0.00053

S1 moved by 0.00000 -0.00098 0.01497; energy -49193.580037
S1 0.00002 0.02313 -0.15674
Cl1 0.00000 -0.00079 0.01821
Cl2 0.00000 -0.00463 0.02132
Cl3 0.00000 -0.00032 0.00171
Zn1 -0.00001 -0.03202 0.07414
Zn2 0.00000 0.00551 -0.00208
Zn3 0.00000 0.00013 -0.00286
Zn4 -0.00001 0.01867 0.03365
Zn5 0.00000 -0.00372 0.01357
Se1 0.00000 -0.00171 0.00290
Se2 0.00000 0.00061 0.00156
Se3 0.00000 -0.00448 -0.00245
Se4 0.00000 -0.00077 0.00055
Sb1 0.00000 0.00038 -0.00349

S1 moved by 0.00000 0.00098 -0.01497; energy -49193.580075
S1 -0.00002 -0.01923 0.15071
Cl1 0.00000 0.00047 -0.01818
Cl2 0.00000 0.00414 -0.02080
Cl3 0.00000 0.00105 -0.00247
Zn1 0.00001 0.02919 -0.06863
Zn2 0.00000 -0.00434 0.00253
Zn3 0.00000 0.00082 0.00122
Zn4 0.00001 -0.01991 -0.03331
Zn5 0.00000 0.00345 -0.01331
Se1 0.00000 0.00202 -0.00328
Se2 0.00000 -0.00040 -0.00078
Se3 0.00000 0.00366 0.00228
Se4 0.00000 0.00074 -0.00112
Sb1 0.00000 -0.00167 0.00513

Cl1 moved by 0.00781 0.01280 -0.00001; energy -49193.580849
S1 0.00643 -0.00109 -0.00095
Cl1 -0.04480 -0.02964 -0.02337
Cl2 0.00033 -0.00039 0.00111
Cl3 0.00378 0.01532 0.00548
Zn1 0.03261 0.01511 0.02069
Zn2 -0.00008 0.00038 -0.00080
Zn3 -0.00006 0.00022 -0.00145
Zn4 -0.00093 0.00019 -0.00056
Zn5 0.00025 -0.00103 -0.00209
Se1 0.00032 -0.00005 0.00046
Se2 0.00005 0.00191 0.00209
Se3 0.00009 -0.00050 0.00090
Se4 0.00257 -0.00016 -0.00230
Sb1 -0.00056 -0.00028 0.00078

Cl1 moved by -0.00781 -0.01280 0.00001; energy -49193.580844
S1 -0.00645 0.00126 0.00030
Cl1 0.04744 0.02977 0.02420
Cl2 -0.00033 -0.00016 -0.00016
Cl3 -0.00390 -0.01478 -0.00643
Zn1 -0.03505 -0.01557 -0.02121
Zn2 0.00008 0.00083 0.00125
Zn3 0.00006 0.00073 -0.00020
Zn4 0.00093 -0.00081 0.00053
Zn5 -0.00026 0.00117 0.00231
Se1 -0.00033 0.00035 -0.00084
Se2 -0.00005 -0.00166 -0.00125
Se3 -0.00009 -0.00023 -0.00111
Se4 -0.00262 0.00013 0.00176
Sb1 0.00055 -0.00103 0.00085

Cl1 moved by 0.00000 -0.00098 0.01497; energy -49193.580768
S1 0.00000 -0.00062 0.01771
Cl1 0.00001 -0.02540 -0.06144
Cl2 0.00000 -0.00193 0.00580
Cl3 0.00000 0.00366 -0.00130
Zn1 -0.00001 0.02330 0.03608
Zn2 0.00000 0.00190 -0.00436
Zn3 0.00000 -0.00029 -0.00243
Zn4 0.00000 -0.00330 -0.00441
Zn5 0.00000 0.00364 0.00092
Se1 0.00000 -0.00132 0.00366
Se2 0.00000 0.00237 0.00249
Se3 0.00000 -0.00066 0.00157
Se4 0.00000 -0.00355 0.00676
Sb1 0.00000 0.00220 -0.00105

Cl1 moved by 0.00000 0.00098 -0.01497; energy -49193.580775
S1 0.00000 0.00084 -0.01866
Cl1 -0.00001 0.02569 0.06082
Cl2 0.00000 0.00137 -0.00483
Cl3 0.00000 -0.00289 0.00055
Zn1 0.00001 -0.02417 -0.03511
Zn2 0.00000 -0.00070 0.00477
Zn3 0.00000 0.00124 0.00078
Zn4 0.00000 0.00271 0.00435
Zn5 0.00000 -0.00351 -0.00082
Se1 0.00000 0.00161 -0.00400
Se2 0.00000 -0.00209 -0.00166
Se3 0.00000 -0.00006 -0.00174
Se4 0.00000 0.00342 -0.00714
Sb1 0.00000 -0.00347 0.00270

Cl2 moved by 0.00781 0.01280 -0.00001; energy -49193.580703
S1 0.00278 0.00203 -0.00401
Cl1 0.00033 -0.00027 -0.00163
Cl2 -0.00309 -0.07871 0.02164
Cl3 -0.00005 0.00008 -0.00076
Zn1 0.00028 -0.00092 0.00254
Zn2 -0.00050 0.04312 -0.00653
Zn3 0.00000 0.00079 -0.00015
Zn4 -0.00107 0.00232 -0.01044
Zn5 0.00008 0.00213 0.00060
Se1 0.00250 0.01329 -0.00540
Se2 0.00012 0.00075 0.00108
Se3 -0.00083 0.01675 -0.00018
Se4 0.00014 0.00004 -0.00038
Sb1 -0.00071 -0.00140 0.00361

Cl2 moved by -0.00781 -0.01280 0.00001; energy -49193.580725
S1 -0.00283 -0.00182 0.00325
Cl1 -0.00033 -0.00005 0.00121
Cl2 0.00331 0.07446 -0.02044
Cl3 0.00005 0.00062 -0.00008
Zn1 -0.00029 0.00074 -0.00179
Zn2 0.00011 -0.03849 0.00649
Zn3 0.00000 0.00016 -0.00148
Zn4 0.00118 -0.00286 0.01069
Zn5 -0.00009 -0.00197 -0.00042
Se1 -0.00242 -0.01284 0.00484
Se2 -0.00012 -0.00053 -0.00029
Se3 0.00084 -0.01747 0.00016
Se4 -0.00013 -0.00007 -0.00020
Sb1 0.00070 0.00010 -0.00196

Cl2 moved by 0.00000 -0.00098 0.01497; energy -49193.580368
S1 0.00000 -0.00322 0.02101
Cl1 0.00000 0.00059 0.00528
Cl2 0.00001 0.03141 -0.11287
Cl3 0.00000 0.00061 0.00106
Zn1 0.00000 0.00277 -0.00799
Zn2 0.00000 -0.00002 0.01281
Zn3 0.00000 0.00048 -0.00080
Zn4 -0.00001 -0.02151 0.07326
Zn5 0.00000 -0.00503 -0.00151
Se1 0.00000 -0.01041 0.00134
Se2 0.00000 0.00303 0.00260
Se3 0.00000 -0.00111 0.00253
Se4 0.00000 -0.00156 0.00013
Sb1 0.00000 0.00396 0.00316

Cl2 moved by 0.00000 0.00098 -0.01497; energy -49193.580383
S1 0.00000 0.00337 -0.02126
Cl1 0.00000 -0.00092 -0.00567
Cl2 -0.00001 -0.02942 0.10807
Cl3 0.00000 0.00008 -0.00194
Zn1 0.00000 -0.00289 0.00873
Zn2 0.00000 0.00125 -0.01237
Zn3 0.00000 0.00048 -0.00089
Zn4 0.00001 0.01861 -0.06780
Zn5 0.00000 0.00513 0.00176
Se1 0.00000 0.01074 -0.00162
Se2 0.00000 -0.00290 -0.00189
Se3 0.00000 0.00031 -0.00272
Se4 0.00000 0.00155 -0.00068
Sb1 0.00000 -0.00538 -0.00174

Cl3 moved by 0.00781 0.01280 -0.00001; energy -49193.580572
S1 -0.00073 0.01560 0.00002
Cl1 0.00392 0.01499 0.00365
Cl2 -0.00005 -0.00054 0.00067
Cl3 -0.00510 -0.09877 -0.01153
Zn1 -0.00087 0.06345 -0.00321
Zn2 0.00036 -0.00026 -0.00165
Zn3 0.00000 0.00003 -0.00159
Zn4 0.00005 0.00165 0.00062
Zn5 -0.00035 0.00301 0.00726
Se1 0.00018 -0.00002 0.00151
Se2 0.00027 -0.00008 0.00073
Se3 0.00232 0.00078 0.00360
Se4 0.00003 -0.00007 0.00002
Sb1 -0.00002 0.00023 -0.00010

Cl3 moved by -0.00781 -0.01280 0.00001; energy -49193.580583
S1 0.00073 -0.01546 -0.00084
Cl1 -0.00377 -0.01510 -0.00392
Cl2 0.00005 0.00000 0.00025
Cl3 0.00546 0.09445 0.01105
Zn1 0.00030 -0.05880 0.00375
Zn2 -0.00036 0.00144 0.00208
Zn3 0.00000 0.00091 -0.00006
Zn4 -0.00006 -0.00223 -0.00060
Zn5 0.00045 -0.00287 -0.00731
Se1 -0.00018 0.00033 -0.00186
Se2 -0.00027 0.00029 0.00006
Se3 -0.00235 -0.00148 -0.00372
Se4 -0.00003 0.00004 -0.00057
Sb1 0.00002 -0.00152 0.00171

Cl3 moved by 0.00000 -0.00098 0.01497; energy -49193.580513
S1 0.00000 -0.00239 0.00162
Cl1 0.00000 0.00560 -0.00100
Cl2 0.00000 -0.00066 0.00194
Cl3 0.00001 -0.00431 -0.09316
Zn1 0.00000 -0.01968 0.01168
Zn2 0.00000 -0.00137 -0.00634
Zn3 0.00000 0.00008 -0.00365
Zn4 0.00000 0.00302 -0.00011
Zn5 -0.00001 0.01815 0.06370
Se1 0.00000 -0.00045 0.00586
Se2 0.00000 -0.00010 0.00326
Se3 0.00000 0.00196 0.01820
Se4 0.00000 -0.00023 0.00081
Sb1 0.00000 0.00037 -0.00282

Cl3 moved by 0.00000 0.00098 -0.01497; energy -49193.580505
S1 0.00000 0.00259 -0.00232
Cl1 0.00000 -0.00601 0.00051
Cl2 0.00000 0.00010 -0.00097
Cl3 -0.00001 0.00746 0.09682
Zn1 0.00000 0.01923 -0.01063
Zn2 0.00000 0.00261 0.00679
Zn3 0.00000 0.00088 0.00200
Zn4 0.00000 -0.00364 0.00005
Zn5 0.00001 -0.02008 -0.06787
Se1 0.00000 0.00075 -0.00623
Se2 0.00000 0.00031 -0.00241
Se3 0.00000 -0.00272 -0.01880
Se4 0.00000 0.00021 -0.00136
Sb1 0.00000 -0.00169 0.00441

Zn1 moved by 0.00781 0.01280 -0.00001; energy -49193.580466
S1 0.00006 0.01362 -0.02579
Cl1 0.03501 0.01534 0.02166
Cl2 0.00029 -0.00110 0.00283
Cl3 -0.00036 0.05908 -0.01298
Zn1 -0.03526 -0.09521 0.00608
Zn2 -0.00003 0.00292 0.00232
Zn3 0.00004 0.00110 -0.00032
Zn4 -0.00003 -0.00596 -0.00150
Zn5 0.00023 0.01173 0.01280
Se1 -0.00003 0.00008 -0.00141
Se2 -0.00007 0.00072 0.00066
Se3 0.00022 -0.00052 -0.00445
Se4 -0.00018 0.00036 -0.00016
Sb1 0.00010 -0.00217 0.00025

Zn1 moved by -0.00781 -0.01280 0.00001; energy -49193.580455
S1 -0.00031 -0.01359 0.02480
Cl1 -0.03263 -0.01534 -0.02095
Cl2 -0.00028 0.00056 -0.00191
Cl3 0.00082 -0.06316 0.01231
Zn1 0.03268 0.09970 -0.00625
Zn2 0.00003 -0.00174 -0.00186
Zn3 -0.00004 -0.00015 -0.00132
Zn4 0.00002 0.00538 0.00152
Zn5 -0.00024 -0.01168 -0.01272
Se1 0.00003 0.00023 0.00102
Se2 0.00007 -0.00050 0.00012
Se3 -0.00022 -0.00019 0.00426
Se4 0.00017 -0.00040 -0.00041
Sb1 -0.00010 0.00088 0.00138

Zn1 moved by 0.00000 -0.00098 0.01497; energy -49193.580356
S1 -0.00001 -0.02510 0.06890
Cl1 -0.00001 0.02344 0.03523
Cl2 0.00000 0.00232 -0.00795
Cl3 0.00000 -0.00808 0.01137
Zn1 0.00001 0.01270 -0.11355
Zn2 0.00000 -0.00208 0.00843
Zn3 0.00000 0.00205 0.00269
Zn4 0.00000 0.00380 0.01230
Zn5 0.00000 -0.00965 -0.01122
Se1 0.00000 0.00216 -0.00736
Se2 0.00000 0.00019 -0.00138
Se3 0.00000 0.00128 -0.00244
Se4 0.00000 0.00086 -0.00165
Sb1 0.00000 -0.00388 0.00664

Zn1 moved by 0.00000 0.00098 -0.01497; energy -49193.580317
S1 0.00001 0.02782 -0.07441
Cl1 0.00001 -0.02320 -0.03590
Cl2 0.00000 -0.00285 0.00880
Cl3 0.00000 0.00940 -0.01235
Zn1 -0.00001 -0.01660 0.11973
Zn2 0.00000 0.00326 -0.00791
Zn3 0.00000 -0.00107 -0.00432
Zn4 0.00000 -0.00437 -0.01239
Zn5 0.00000 0.00976 0.01143
Se1 0.00000 -0.00183 0.00693
Se2 0.00000 0.00003 0.00215
Se3 0.00000 -0.00199 0.00219
Se4 0.00000 -0.00089 0.00101
Sb1 0.00000 0.00253 -0.00497

Zn2 moved by 0.00781 0.01280 -0.00001; energy -49193.580603
S1 0.00024 -0.00013 0.00385
Cl1 -0.00007 -0.00038 0.00089
Cl2 -0.00016 0.03884 0.00279
Cl3 0.00036 -0.00050 -0.00217
Zn1 -0.00003 0.00224 -0.00177
Zn2 -0.05114 -0.06496 0.01445
Zn3 -0.00080 -0.00087 -0.00459
Zn4 0.00035 0.00779 -0.01219
Zn5 -0.00064 -0.00487 -0.00029
Se1 0.05127 0.01346 -0.02027
Se2 -0.00142 -0.00187 0.00160
Se3 0.00108 0.00633 0.01399
Se4 -0.00132 0.00054 -0.00007
Sb1 0.00229 0.00440 0.00378

Zn2 moved by -0.00781 -0.01280 0.00001; energy -49193.580580
S1 -0.00024 0.00034 -0.00455
Cl1 0.00008 0.00006 -0.00130
Cl2 0.00046 -0.04278 -0.00144
Cl3 -0.00035 0.00120 0.00133
Zn1 0.00002 -0.00241 0.00250
Zn2 0.04872 0.06942 -0.01331
Zn3 0.00078 0.00184 0.00293
Zn4 -0.00036 -0.00848 0.01232
Zn5 0.00062 0.00503 0.00047
Se1 -0.04900 -0.01287 0.01870
Se2 0.00143 0.00210 -0.00082
Se3 -0.00116 -0.00715 -0.01418
Se4 0.00135 -0.00055 -0.00050
Sb1 -0.00234 -0.00574 -0.00216

Zn2 moved by 0.00000 -0.00098 0.01497; energy -49193.580307
S1 0.00000 -0.00168 -0.00308
Cl1 0.00000 -0.00134 -0.00492
Cl2 0.00000 -0.01084 0.01229
Cl3 0.00000 -0.00176 -0.00697
Zn1 0.00000 0.00219 0.00885
Zn2 0.00001 0.02053 -0.12087
Zn3 0.00000 -0.00125 0.00550
Zn4 0.00000 0.00725 -0.00753
Zn5 0.00000 -0.00333 0.00994
Se1 -0.00001 -0.02132 0.04648
Se2 0.00000 0.00114 0.00047
Se3 -0.00001 0.01586 0.05595
Se4 0.00000 0.00072 -0.00286
Sb1 0.00000 -0.00618 0.00675

Zn2 moved by 0.00000 0.00098 -0.01497; energy -49193.580314
S1 0.00000 0.00187 0.00240
Cl1 0.00000 0.00103 0.00454
Cl2 0.00000 0.01060 -0.01156
Cl3 0.00000 0.00247 0.00617
Zn1 0.00000 -0.00235 -0.00813
Zn2 -0.00001 -0.02200 0.11850
Zn3 0.00000 0.00221 -0.00723
Zn4 0.00000 -0.00787 0.00753
Zn5 0.00000 0.00348 -0.00965
Se1 0.00001 0.02245 -0.04734
Se2 0.00000 -0.00093 0.00028
Se3 0.00001 -0.01508 -0.05269
Se4 0.00000 -0.00074 0.00227
Sb1 0.00000 0.00487 -0.00509

Zn3 moved by 0.00781 0.01280 -0.00001; energy -49193.580478
S1 0.00001 0.00000 -0.00064
Cl1 -0.00006 -0.00041 -0.00087
Cl2 0.00000 0.00005 0.00048
Cl3 0.00000 -0.00009 -0.00080
Zn1 0.00003 0.00055 0.00173
Zn2 -0.00079 -0.00074 -0.00133
Zn3 -0.03900 -0.09195 -0.01561
Zn4 -0.00001 0.00020 -0.00029
Zn5 -0.00011 -0.00047 0.00048
Se1 0.00176 0.00823 0.02357
Se2 0.03613 0.01553 -0.02416
Se3 0.00043 -0.00042 -0.00123
Se4 0.00013 0.04284 0.02384
Sb1 0.00146 0.02669 -0.00517

Zn3 moved by -0.00781 -0.01280 0.00001; energy -49193.580462
S1 -0.00001 0.00018 -0.00003
Cl1 0.00006 0.00009 0.00048
Cl2 0.00000 -0.00057 0.00044
Cl3 0.00000 0.00079 -0.00005
Zn1 -0.00004 -0.00070 -0.00101
Zn2 0.00078 0.00197 0.00181
Zn3 0.03639 0.09545 0.01630
Zn4 0.00001 -0.00081 0.00030
Zn5 0.00010 0.00060 -0.00029
Se1 -0.00193 -0.00816 -0.02393
Se2 -0.03377 -0.01473 0.02379
Se3 -0.00042 -0.00030 0.00101
Se4 0.00019 -0.04580 -0.02557
Sb1 -0.00137 -0.02799 0.00676

Zn3 moved by 0.00000 -0.00098 0.01497; energy -49193.580418
S1 0.00000 0.00022 -0.00234
Cl1 0.00000 -0.00087 -0.00180
Cl2 0.00000 0.00049 0.00054
Cl3 0.00000 -0.00051 -0.00327
Zn1 0.00000 0.00046 0.00379
Zn2 0.00000 -0.00366 0.00649
Zn3 0.00001 -0.01233 -0.10732
Zn4 0.00000 0.00097 0.00192
Zn5 0.00000 -0.00055 0.00332
Se1 -0.00001 0.01794 0.06424
Se2 0.00000 -0.02379 0.04535
Se3 0.00000 -0.00001 -0.00357
Se4 0.00000 0.02438 0.01938
Sb1 0.00000 -0.00275 -0.02674

Zn3 moved by 0.00000 0.00098 -0.01497; energy -49193.580464
S1 0.00000 -0.00004 0.00167
Cl1 0.00000 0.00055 0.00140
Cl2 0.00000 -0.00101 0.00036
Cl3 0.00000 0.00121 0.00244
Zn1 0.00000 -0.00062 -0.00309
Zn2 0.00000 0.00492 -0.00590
Zn3 -0.00001 0.01078 0.10148
Zn4 0.00000 -0.00160 -0.00190
Zn5 0.00000 0.00068 -0.00315
Se1 0.00001 -0.01592 -0.06073
Se2 0.00000 0.02472 -0.04466
Se3 0.00000 -0.00072 0.00339
Se4 0.00000 -0.02434 -0.01963
Sb1 0.00000 0.00138 0.02832

Zn4 moved by 0.00781 0.01280 -0.00001; energy -49193.580500
S1 0.04646 0.01557 0.01776
Cl1 -0.00093 0.00034 -0.00273
Cl2 -0.00121 0.00221 -0.01655
Cl3 0.00005 0.00228 0.00254
Zn1 -0.00003 -0.00573 0.00346
Zn2 0.00034 0.00871 0.00721
Zn3 -0.00001 0.00098 0.00031
Zn4 -0.04453 -0.08411 -0.00387
Zn5 -0.00173 0.01195 -0.00720
Se1 0.00023 -0.00065 -0.00321
Se2 0.00000 0.00090 0.00040
Se3 0.00138 0.04965 0.00256
Se4 0.00000 -0.00009 -0.00040
Sb1 -0.00002 -0.00201 -0.00029

Zn4 moved by -0.00781 -0.01280 0.00001; energy -49193.580500
S1 -0.04393 -0.01505 -0.01725
Cl1 0.00093 -0.00066 0.00234
Cl2 0.00104 -0.00296 0.01744
Cl3 -0.00005 -0.00160 -0.00341
Zn1 0.00001 0.00561 -0.00277
Zn2 -0.00036 -0.00758 -0.00680
Zn3 0.00001 -0.00003 -0.00195
Zn4 0.04183 0.08713 0.00293
Zn5 0.00181 -0.01190 0.00746
Se1 -0.00023 0.00097 0.00284
Se2 0.00000 -0.00068 0.00039
Se3 -0.00108 -0.05403 -0.00298
Se4 0.00000 0.00006 -0.00016
Sb1 0.00002 0.00071 0.00192

Zn4 moved by 0.00000 -0.00098 0.01497; energy -49193.580358
S1 0.00000 0.01557 0.03284
Cl1 0.00000 -0.00083 -0.00440
Cl2 -0.00001 -0.01170 0.06881
Cl3 0.00000 0.00093 -0.00067
Zn1 0.00000 -0.00139 0.01238
Zn2 0.00000 -0.01434 -0.00878
Zn3 0.00000 0.00009 0.00098
Zn4 0.00001 0.00062 -0.11382
Zn5 0.00000 0.00904 -0.00292
Se1 0.00000 0.00396 -0.00139
Se2 0.00000 -0.00094 -0.00070
Se3 0.00000 -0.00143 0.01159
Se4 0.00000 0.00063 -0.00122
Sb1 0.00000 -0.00020 0.00731

Zn4 moved by 0.00000 0.00098 -0.01497; energy -49193.580330
S1 0.00000 -0.01483 -0.03359
Cl1 0.00000 0.00052 0.00405
Cl2 0.00001 0.01337 -0.07324
Cl3 0.00000 -0.00021 -0.00014
Zn1 0.00000 0.00125 -0.01161
Zn2 0.00000 0.01557 0.00923
Zn3 0.00000 0.00086 -0.00263
Zn4 -0.00002 -0.00452 0.11912
Zn5 0.00000 -0.00900 0.00307
Se1 0.00000 -0.00364 0.00101
Se2 0.00000 0.00115 0.00147
Se3 0.00000 0.00122 -0.01173
Se4 0.00000 -0.00066 0.00066
Sb1 0.00000 -0.00110 -0.00568

Zn5 moved by 0.00781 0.01280 -0.00001; energy -49193.580476
S1 0.00207 0.04814 -0.00012
Cl1 0.00025 -0.00125 0.00278
Cl2 0.00008 0.00177 -0.00374
Cl3 -0.00048 0.00322 0.01610
Zn1 0.00023 0.01159 -0.00714
Zn2 -0.00064 -0.00434 -0.00301
Zn3 -0.00010 -0.00006 -0.00138
Zn4 -0.00174 0.01159 0.00846
Zn5 -0.04566 -0.08754 0.00551
Se1 -0.00047 0.00077 0.00196
Se2 -0.00007 -0.00036 0.00037
Se3 0.04649 0.01610 -0.02098
Se4 -0.00003 -0.00009 -0.00029
Sb1 0.00006 0.00046 0.00147

Zn5 moved by -0.00781 -0.01280 0.00001; energy -49193.580465
S1 -0.00177 -0.05187 -0.00052
Cl1 -0.00025 0.00095 -0.00319
Cl2 -0.00009 -0.00232 0.00469
Cl3 0.00033 -0.00267 -0.01688
Zn1 -0.00025 -0.01180 0.00792
Zn2 0.00062 0.00556 0.00348
Zn3 0.00011 0.00101 -0.00026
Zn4 0.00181 -0.01228 -0.00853
Zn5 0.04303 0.09144 -0.00417
Se1 0.00046 -0.00046 -0.00235
Se2 0.00007 0.00058 0.00042
Se3 -0.04403 -0.01644 0.01954
Se4 0.00003 0.00006 -0.00027
Sb1 -0.00006 -0.00177 0.00014

Zn5 moved by 0.00000 -0.00098 0.01497; energy -49193.580364
S1 0.00000 -0.00184 0.01316
Cl1 0.00000 -0.00264 0.00028
Cl2 0.00000 0.00018 -0.00082
Cl3 -0.00001 0.00968 0.06681
Zn1 0.00000 0.01395 -0.00942
Zn2 0.00000 0.00057 0.01023
Zn3 0.00000 0.00097 0.00249
Zn4 0.00000 -0.00981 -0.00420
Zn5 0.00001 0.01081 -0.11386
Se1 0.00000 0.00145 -0.00647
Se2 0.00000 -0.00014 -0.00142
Se3 0.00000 -0.02157 0.03946
Se4 0.00000 0.00047 -0.00156
Sb1 0.00000 -0.00206 0.00531

Zn5 moved by 0.00000 0.00098 -0.01497; energy -49193.580380
S1 0.00000 0.00256 -0.01390
Cl1 0.00000 0.00233 -0.00067
Cl2 0.00000 -0.00070 0.00172
Cl3 0.00001 -0.00704 -0.06335
Zn1 0.00000 -0.01408 0.01012
Zn2 0.00000 0.00067 -0.00980
Zn3 0.00000 -0.00002 -0.00413
Zn4 0.00000 0.00916 0.00422
Zn5 -0.00001 -0.01402 0.11022
Se1 0.00000 -0.00114 0.00606
Se2 0.00000 0.00036 0.00219
Se3 0.00000 0.02165 -0.03999
Se4 0.00000 -0.00050 0.00099
Sb1 0.00000 0.00075 -0.00368

Se1 moved by 0.00781 0.01280 -0.00001; energy -49193.580692
S1 0.00010 0.00017 -0.00193
Cl1 0.00033 -0.00037 -0.00148
Cl2 0.00243 0.01274 -0.00767
Cl3 0.00018 0.00017 -0.00096
Zn1 -0.00004 -0.00014 0.00208
Zn2 0.04895 0.01364 -0.01700
Zn3 0.00188 0.00879 0.01400
Zn4 0.00023 -0.00110 0.00319
Zn5 -0.00047 0.00067 0.00126
Se1 -0.06376 -0.04288 0.00661
Se2 0.00568 0.00032 -0.00010
Se3 0.00260 -0.00062 0.00148
Se4 0.00540 0.00640 0.00120
Sb1 -0.00352 0.00221 -0.00069

Se1 moved by -0.00781 -0.01280 0.00001; energy -49193.580682
S1 -0.00010 0.00000 0.00125
Cl1 -0.00032 0.00004 0.00105
Cl2 -0.00249 -0.01339 0.00872
Cl3 -0.00018 0.00052 0.00009
Zn1 0.00003 0.00000 -0.00133
Zn2 -0.05132 -0.01268 0.01876
Zn3 -0.00182 -0.00760 -0.01593
Zn4 -0.00023 0.00051 -0.00321
Zn5 0.00046 -0.00056 -0.00104
Se1 0.06593 0.04329 -0.00792
Se2 -0.00570 -0.00012 0.00088
Se3 -0.00258 -0.00013 -0.00175
Se4 -0.00516 -0.00639 -0.00188
Sb1 0.00348 -0.00351 0.00230

Se1 moved by 0.00000 -0.00098 0.01497; energy -49193.580094
S1 0.00000 0.00016 0.00288
Cl1 0.00000 0.00062 0.00378
Cl2 0.00000 -0.00730 0.00217
Cl3 0.00000 0.00233 0.00580
Zn1 0.00000 -0.00150 -0.00701
Zn2 -0.00001 -0.02359 0.04728
Zn3 -0.00001 0.02674 0.06039
Zn4 0.00000 -0.00379 -0.00166
Zn5 0.00000 0.00254 -0.00608
Se1 0.00002 0.01317 -0.14835
Se2 0.00000 -0.00324 0.01192
Se3 0.00000 -0.00065 0.01532
Se4 0.00000 0.00034 0.00323
Sb1 0.00000 -0.00583 0.01033

Se1 moved by 0.00000 0.00098 -0.01497; energy -49193.580084
S1 0.00000 0.00002 -0.00356
Cl1 0.00000 -0.00093 -0.00417
Cl2 0.00000 0.00666 -0.00127
Cl3 0.00000 -0.00164 -0.00663
Zn1 0.00000 0.00134 0.00773
Zn2 0.00001 0.02392 -0.04629
Zn3 0.00001 -0.02765 -0.06591
Zn4 0.00000 0.00317 0.00169
Zn5 0.00000 -0.00240 0.00629
Se1 -0.00002 -0.01020 0.15139
Se2 0.00000 0.00347 -0.01153
Se3 0.00000 -0.00003 -0.01523
Se4 0.00000 -0.00036 -0.00389
Sb1 0.00000 0.00463 -0.00862

Se2 moved by 0.00781 0.01280 -0.00001; energy -49193.580384
S1 0.00002 -0.00003 0.00008
Cl1 0.00005 0.00159 0.00178
Cl2 0.00012 0.00036 0.00304
Cl3 0.00027 0.00016 -0.00062
Zn1 -0.00007 0.00053 0.00047
Zn2 -0.00143 -0.00140 0.00099
Zn3 0.03378 0.01525 -0.01993
Zn4 0.00000 0.00049 -0.00084
Zn5 -0.00007 -0.00041 -0.00015
Se1 0.00567 0.00038 -0.00306
Se2 -0.04874 -0.10039 -0.03075
Se3 0.00046 -0.00018 -0.00050
Se4 0.00677 0.03055 -0.00224
Sb1 0.00316 0.05309 0.05172

Se2 moved by -0.00781 -0.01280 0.00001; energy -49193.580379
S1 -0.00003 0.00021 -0.00076
Cl1 -0.00004 -0.00198 -0.00227
Cl2 -0.00012 -0.00091 -0.00212
Cl3 -0.00027 0.00053 -0.00023
Zn1 0.00007 -0.00068 0.00025
Zn2 0.00142 0.00257 -0.00052
Zn3 -0.03612 -0.01502 0.01963
Zn4 0.00000 -0.00109 0.00084
Zn5 0.00007 0.00053 0.00034
Se1 -0.00571 -0.00006 0.00266
Se2 0.05136 0.09941 0.02814
Se3 -0.00047 -0.00054 0.00028
Se4 -0.00675 -0.03034 0.00189
Sb1 -0.00343 -0.05264 -0.04815

Se2 moved by 0.00000 -0.00098 0.01497; energy -49193.580313
S1 0.00000 -0.00001 0.00079
Cl1 0.00000 0.00163 0.00182
Cl2 0.00000 0.00049 0.00256
Cl3 0.00000 0.00076 0.00242
Zn1 0.00000 0.00020 -0.00140
Zn2 0.00000 0.00217 0.00039
Zn3 0.00000 -0.02909 0.04389
Zn4 0.00000 -0.00036 -0.00102
Zn5 0.00000 0.00007 -0.00169
Se1 0.00000 -0.00043 0.01186
Se2 0.00002 -0.02753 -0.12316
Se3 0.00000 -0.00035 0.00180
Se4 0.00000 -0.00600 -0.01408
Sb1 -0.00001 0.05846 0.07581

Se2 moved by 0.00000 0.00098 -0.01497; energy -49193.580308
S1 0.00000 0.00020 -0.00147
Cl1 0.00000 -0.00200 -0.00227
Cl2 0.00000 -0.00102 -0.00163
Cl3 0.00000 -0.00006 -0.00333
Zn1 0.00000 -0.00035 0.00211
Zn2 0.00000 -0.00095 0.00012
Zn3 0.00000 0.02921 -0.04548
Zn4 0.00000 -0.00025 0.00103
Zn5 0.00000 0.00006 0.00188
Se1 0.00000 0.00075 -0.01195
Se2 -0.00002 0.02616 0.12245
Se3 0.00000 -0.00037 -0.00202
Se4 0.00000 0.00607 0.01339
Sb1 0.00001 -0.05744 -0.07284

Se3 moved by 0.00781 0.01280 -0.00001; energy -49193.580198
S1 0.00557 0.02999 -0.00178
Cl1 0.00009 -0.00029 -0.00046
Cl2 -0.00083 0.01682 0.00089
Cl3 0.00234 0.00146 0.00164
Zn1 0.00022 -0.00024 0.00173
Zn2 0.00114 0.00741 0.01378
Zn3 0.00043 0.00041 -0.00052
Zn4 0.00104 0.05332 0.00238
Zn5 0.04401 0.01614 -0.01668
Se1 0.00257 -0.00009 -0.00046
Se2 0.00046 0.00029 0.00042
Se3 -0.05690 -0.12429 -0.00120
Se4 0.00012 -0.00011 -0.00030
Sb1 -0.00026 -0.00082 0.00058

Se3 moved by -0.00781 -0.01280 0.00001; energy -49193.580214
S1 -0.00555 -0.02978 0.00126
Cl1 -0.00009 -0.00002 0.00007
Cl2 0.00084 -0.01741 -0.00014
Cl3 -0.00234 -0.00081 -0.00250
Zn1 -0.00022 0.00009 -0.00105
Zn2 -0.00110 -0.00607 -0.01348
Zn3 -0.00043 0.00053 -0.00112
Zn4 -0.00142 -0.05036 -0.00214
Zn5 -0.04651 -0.01639 0.01821
Se1 -0.00261 0.00041 0.00012
Se2 -0.00047 -0.00007 0.00038
Se3 0.05976 0.12028 -0.00041
Se4 -0.00013 0.00007 -0.00026
Sb1 0.00027 -0.00048 0.00105

Se3 moved by 0.00000 -0.00098 0.01497; energy -49193.580201
S1 0.00000 0.00018 -0.00245
Cl1 0.00000 0.00103 0.00155
Cl2 0.00000 -0.00174 0.00299
Cl3 0.00000 0.00458 0.01840
Zn1 0.00000 -0.00517 -0.00238
Zn2 -0.00001 0.01581 0.05287
Zn3 0.00000 -0.00083 -0.00441
Zn4 0.00000 -0.00121 0.01167
Zn5 0.00000 -0.02527 0.03964
Se1 0.00000 0.00206 0.01509
Se2 0.00000 -0.00036 0.00226
Se3 0.00002 0.00989 -0.13448
Se4 0.00000 -0.00039 0.00042
Sb1 0.00000 0.00142 -0.00117

Se3 moved by 0.00000 0.00098 -0.01497; energy -49193.580187
S1 0.00000 -0.00016 0.00172
Cl1 0.00000 -0.00134 -0.00195
Cl2 0.00000 0.00127 -0.00216
Cl3 0.00000 -0.00382 -0.01884
Zn1 0.00000 0.00499 0.00313
Zn2 0.00001 -0.01620 -0.05584
Zn3 0.00000 0.00179 0.00277
Zn4 0.00000 0.00023 -0.01173
Zn5 0.00000 0.02453 -0.03938
Se1 0.00000 -0.00177 -0.01576
Se2 0.00000 0.00058 -0.00149
Se3 -0.00002 -0.00772 0.13774
Se4 0.00000 0.00036 -0.00099
Sb1 0.00000 -0.00274 0.00278

Se4 moved by 0.00781 0.01280 -0.00001; energy -49193.580301
S1 0.00007 0.00012 -0.00099
Cl1 0.00261 -0.00032 -0.00324
Cl2 0.00013 -0.00022 -0.00087
Cl3 0.00003 0.00029 -0.00062
Zn1 -0.00018 0.00032 0.00114
Zn2 -0.00132 0.00114 0.00092
Zn3 -0.00020 0.04622 0.02357
Zn4 0.00000 -0.00038 0.00056
Zn5 -0.00003 -0.00002 0.00051
Se1 0.00523 0.00657 0.00054
Se2 0.00670 0.03053 -0.00276
Se3 0.00012 -0.00045 -0.00044
Se4 -0.04535 -0.11544 0.01965
Sb1 0.03218 0.03163 -0.03798

Se4 moved by -0.00781 -0.01280 0.00001; energy -49193.580306
S1 -0.00008 0.00006 0.00030
Cl1 -0.00257 -0.00002 0.00275
Cl2 -0.00014 -0.00032 0.00178
Cl3 -0.00003 0.00040 -0.00024
Zn1 0.00017 -0.00045 -0.00041
Zn2 0.00134 0.00005 -0.00041
Zn3 -0.00014 -0.04241 -0.02390
Zn4 0.00000 -0.00023 -0.00054
Zn5 0.00002 0.00013 -0.00031
Se1 -0.00533 -0.00622 -0.00089
Se2 -0.00682 -0.03036 0.00356
Se3 -0.00013 -0.00027 0.00021
Se4 0.04758 0.11314 -0.02287
Sb1 -0.03390 -0.03351 0.04096

Se4 moved by 0.00000 -0.00098 0.01497; energy -49193.580361
S1 0.00000 0.00009 0.00054
Cl1 0.00000 -0.00248 0.00671
Cl2 0.00000 -0.00038 0.00093
Cl3 0.00000 0.00069 0.00069
Zn1 0.00000 0.00004 -0.00102
Zn2 0.00000 0.00081 -0.00235
Zn3 0.00000 0.02609 0.01852
Zn4 0.00000 -0.00044 -0.00098
Zn5 0.00000 0.00006 -0.00121
Se1 0.00000 0.00149 0.00345
Se2 0.00000 -0.00474 -0.01323
Se3 0.00000 -0.00038 0.00062
Se4 0.00001 0.03427 -0.11188
Sb1 -0.00001 -0.05513 0.09920

Se4 moved by 0.00000 0.00098 -0.01497; energy -49193.580370
S1 0.00000 0.00009 -0.00123
Cl1 0.00000 0.00224 -0.00734
Cl2 0.00000 -0.00015 -0.00006
Cl3 0.00000 -0.00001 -0.00155
Zn1 0.00000 -0.00019 0.00174
Zn2 0.00000 0.00040 0.00284
Zn3 0.00000 -0.02487 -0.02064
Zn4 0.00000 -0.00017 0.00100
Zn5 0.00000 0.00007 0.00141
Se1 0.00000 -0.00114 -0.00379
Se2 0.00000 0.00477 0.01408
Se3 0.00000 -0.00035 -0.00084
Se4 -0.00001 -0.03285 0.11118
Sb1 0.00001 0.05216 -0.09681

Sb1 moved by 0.00781 0.01280 -0.00001; energy -49193.580308
S1 -0.00004 0.00024 0.00054
Cl1 -0.00055 0.00021 0.00222
Cl2 -0.00071 -0.00102 0.00442
Cl3 -0.00002 0.00121 0.00051
Zn1 0.00009 -0.00158 -0.00246
Zn2 0.00229 0.00562 -0.00412
Zn3 0.00138 0.02767 -0.00086
Zn4 -0.00002 -0.00165 0.00030
Zn5 0.00006 0.00116 -0.00102
Se1 -0.00354 0.00297 -0.00440
Se2 0.00342 0.05208 0.05231
Se3 -0.00026 -0.00053 0.00165
Se4 0.03401 0.03286 -0.04484
Sb1 -0.03614 -0.11924 -0.00425

Sb1 moved by -0.00781 -0.01280 0.00001; energy -49193.580323
S1 0.00003 -0.00006 -0.00124
Cl1 0.00056 -0.00054 -0.00268
Cl2 0.00070 0.00047 -0.00347
Cl3 0.00002 -0.00054 -0.00137
Zn1 -0.00010 0.00147 0.00323
Zn2 -0.00234 -0.00451 0.00468
Zn3 -0.00144 -0.02702 -0.00094
Zn4 0.00002 0.00107 -0.00028
Zn5 -0.00006 -0.00106 0.00124
Se1 0.00346 -0.00274 0.00418
Se2 -0.00316 -0.05365 -0.05368
Se3 0.00027 -0.00019 -0.00190
Se4 -0.03207 -0.03227 0.04276
Sb1 0.03411 0.11957 0.00947

Sb1 moved by 0.00000 -0.00098 0.01497; energy -49193.579979
S1 0.00000 0.00041 -0.00472
Cl1 0.00000 -0.00024 -0.00231
Cl2 0.00000 0.00309 0.00293
Cl3 0.00000 -0.00079 -0.00419
Zn1 0.00000 -0.00061 0.00638
Zn2 0.00000 0.00369 0.00675
Zn3 0.00000 -0.00860 -0.02884
Zn4 0.00000 -0.00149 0.00644
Zn5 0.00000 0.00076 0.00475
Se1 0.00000 -0.00185 0.00951
Se2 -0.00001 0.05330 0.07375
Se3 0.00000 -0.00063 -0.00225
Se4 -0.00001 -0.04775 0.09754
Sb1 0.00002 0.00071 -0.16576

Sb1 moved by 0.00000 0.00098 -0.01497; energy -49193.579943
S1 0.00000 -0.00022 0.00399
Cl1 0.00000 -0.00010 0.00182
Cl2 0.00000 -0.00353 -0.00179
Cl3 0.00000 0.00146 0.00332
Zn1 0.00000 0.00048 -0.00558
Zn2 0.00000 -0.00248 -0.00621
Zn3 0.00000 0.00956 0.02714
Zn4 0.00000 0.00087 -0.00634
Zn5 0.00000 -0.00063 -0.00452
Se1 0.00000 0.00207 -0.00987
Se2 0.00001 -0.05544 -0.07443
Se3 0.00000 -0.00010 0.00202
Se4 0.00001 0.04941 -0.09913
Sb1 -0.00002 -0.00135 0.16957
```

The force constants are Φ(iα, jβ) = −ΔF(jβ)/Δu(iα), with the forces at rest taken off. In the first cell the force on S1 changes by -0.13958 eV/Å along its shift, so its spring that way is 0.13958/0.015 = 9.305 eV/Å² from this one sense. The two senses are averaged, and symmetry supplies the other atoms.

An exact Φ is symmetric, and each row sums to zero over the atoms, since moving the whole crystal costs nothing. The raw one is asymmetric by 0.00034 eV/Å² in root mean square and 0.003 at most, and its sums miss zero by up to 0.00017. Both faults were taken out. That repair, weighted by the masses and applied to a mode's eigenvector, measures the mode's noise, which is taken as no less than the root-mean-square asymmetry divided by the mode's mean mass, weighted by the squared displacements. For the lowest mode its size is 6.73e-06 eV/Å²/amu, which is worth 521.47 × √6.73e-06 = 1.4 cm⁻¹. A mode whose frequency is under its own noise can't be told from zero.

Each site's own block of Φ gives the springs that hold it when all other atoms stand still, and the frequencies at which it would rattle alone:

| Site | Atoms | Principal springs (eV/Å²) | Lone frequencies (cm⁻¹) |
| --- | --- | --- | --- |
| S1 | 1 | 7.91 9.18 10.80 | 259 279 303 |
| Cl1 | 1 | 1.18 5.35 5.90 | 95 203 213 |
| Cl2 | 1 | 0.41 4.86 8.39 | 56 193 254 |
| Cl3 | 1 | 0.68 5.92 8.03 | 72 213 248 |
| Zn1 | 1 | 4.35 7.20 8.17 | 134 173 184 |
| Zn2 | 1 | 4.87 6.39 8.31 | 142 163 186 |
| Zn3 | 1 | 4.82 5.93 8.45 | 142 157 187 |
| Zn4 | 1 | 5.53 6.63 7.86 | 152 166 181 |
| Zn5 | 1 | 5.67 6.78 7.67 | 154 168 179 |
| Se1 | 1 | 3.32 8.30 10.02 | 107 169 186 |
| Se2 | 1 | 5.76 6.40 10.40 | 141 149 189 |
| Se3 | 1 | 7.46 9.09 9.55 | 160 177 181 |
| Se4 | 1 | 5.95 6.30 9.97 | 143 147 185 |
| Sb1 | 1 | 4.49 9.18 11.38 | 100 143 159 |

#### The modes

Dividing Φ by the square roots of the two masses gives the dynamical matrix, whose eigenvalues are the squared frequencies. Three are the crystal's rigid translations, which leaves 39 optical modes. The matrix was first split by the point group's representations, so that each mode has a label however close two frequencies lie. By symmetry the optical modes are 26A′ + 13A″, allowed in both Raman and infrared spectra.

For the highest mode the eigenvalue is 0.4084 eV/Å²/amu, and 521.47 × √0.4084 = 333.3 cm⁻¹. These are transverse frequencies, without the field of a long polar wave. The number of atoms that take part is the inverse of the sum of the squares of their shares of the kinetic energy.

| Mode | cm⁻¹ | THz | Symmetry | Allowed in | Atoms taking part | Kinetic energy and motion |
| --- | --- | --- | --- | --- | --- | --- |
| 1 | 28.7 | 0.86 | A′ | Raman and infrared | 10.2 | Zn 37%, Se 33%, Sb 15% |
| 2 | 31.2 | 0.93 | A″ | Raman and infrared | 8.3 | Zn 33%, Se 30%, Sb 24% |
| 3 | 48.2 | 1.44 | A″ | Raman and infrared | 2.7 | Cl 60%, Se 18%, Zn 17% |
| 4 | 53.7 | 1.61 | A′ | Raman and infrared | 8.2 | Zn 49%, Se 31%, Cl 16% |
| 5 | 55.5 | 1.66 | A″ | Raman and infrared | 5.6 | Zn 55%, Se 22%, Cl 20% |
| 6 | 57.1 | 1.71 | A′ | Raman and infrared | 8.2 | Se 29%, Zn 26%, Sb 23% |
| 7 | 62.3 | 1.87 | A′ | Raman and infrared | 10.3 | Zn 36%, Se 25%, Cl 21% |
| 8 | 63.6 | 1.91 | A″ | Raman and infrared | 6.4 | Cl 39%, Zn 34% |
| 9 | 70.3 | 2.11 | A″ | Raman and infrared | 6.4 | Zn 42%, Cl 38% |
| 10 | 74.9 | 2.25 | A″ | Raman and infrared | 3.8 | Zn 44%, Se 38%, Sb 18% |
| 11 | 77.5 | 2.32 | A′ | Raman and infrared | 9.6 | Zn 51%, Se 23%, Cl 19% |
| 12 | 81.2 | 2.43 | A″ | Raman and infrared | 3.7 | Cl 47%, Zn 46% |
| 13 | 84.2 | 2.52 | A′ | Raman and infrared | 8.9 | Zn 45%, Se 35%, Cl 16% |
| 14 | 85.8 | 2.57 | A′ | Raman and infrared | 4.7 | Se 54%, Sb 31% |
| 15 | 104.2 | 3.12 | A′ | Raman and infrared | 5.1 | Zn 46%, Cl 39% |
| 16 | 109.4 | 3.28 | A′ | Raman and infrared | 7.5 | Zn 50%, Cl 31%, Se 16% |
| 17 | 123.3 | 3.70 | A′ | Raman and infrared | 4.8 | Zn 61%, Cl 33% |
| 18 | 151.1 | 4.53 | A′ | Raman and infrared | 6.8 | Se 59%, Zn 31% |
| 19 | 166.2 | 4.98 | A″ | Raman and infrared | 1.9 | Se 68%, Sb 29% |
| 20 | 178.7 | 5.36 | A′ | Raman and infrared | 7.3 | Zn 52%, Se 41% |
| 21 | 186.3 | 5.58 | A′ | Raman and infrared | 2.8 | Zn 57%, Se 39% |
| 22 | 195.7 | 5.87 | A″ | Raman and infrared | 2.1 | Se 54%, Zn 45% |
| 23 | 199.1 | 5.97 | A′ | Raman and infrared | 7.3 | Se 47%, Zn 41% |
| 24 | 208.5 | 6.25 | A′ | Raman and infrared | 3.6 | Se 46%, Zn 43% |
| 25 | 213.3 | 6.40 | A′ | Raman and infrared | 4.2 | Se 57%, Sb 27% |
| 26 | 216.1 | 6.48 | A″ | Raman and infrared | 2.0 | Se 52%, Zn 48% |
| 27 | 220.2 | 6.60 | A′ | Raman and infrared | 5.1 | Se 45%, Zn 39% |
| 28 | 228.8 | 6.86 | A″ | Raman and infrared | 2.1 | Se 53%, Zn 47% |
| 29 | 233.4 | 7.00 | A′ | Raman and infrared | 7.2 | Zn 41%, Cl 40%, Se 18% |
| 30 | 235.4 | 7.06 | A′ | Raman and infrared | 6.1 | Cl 52%, Zn 32%, Se 15%; stretches Zn–Cl |
| 31 | 241.9 | 7.25 | A′ | Raman and infrared | 6.4 | Se 49%, Zn 33% |
| 32 | 242.9 | 7.28 | A″ | Raman and infrared | 1.8 | Cl 71%, Zn 27%; stretches Zn–Cl |
| 33 | 250.0 | 7.49 | A′ | Raman and infrared | 6.0 | Se 42%, Sb 25%, Zn 17% |
| 34 | 258.0 | 7.73 | A′ | Raman and infrared | 3.4 | Cl 49%, Zn 35%; stretches Zn–Cl |
| 35 | 276.1 | 8.28 | A′ | Raman and infrared | 2.2 | Cl 71%, Zn 23%; stretches Zn–Cl |
| 36 | 284.1 | 8.52 | A′ | Raman and infrared | 2.4 | Cl 67%, Zn 28%; stretches Zn–Cl |
| 37 | 295.4 | 8.86 | A″ | Raman and infrared | 1.7 | S 74%, Zn 22%; stretches Zn–S |
| 38 | 305.6 | 9.16 | A′ | Raman and infrared | 1.8 | S 74%; stretches Zn–S |
| 39 | 333.3 | 9.99 | A′ | Raman and infrared | 1.6 | S 77%, Zn 17%; stretches Zn–S |

The eigenvectors of the lowest and highest modes follow, weighted by mass and of unit length, with one partner of any degenerate set:

| Atom | 29 cm⁻¹ (A′) | 31 cm⁻¹ (A″) | 48 cm⁻¹ (A″) | 306 cm⁻¹ (A′) | 333 cm⁻¹ (A′) |
| --- | --- | --- | --- | --- | --- |
| S1 | 0.000 0.196 -0.006 | 0.209 0.000 0.000 | 0.004 0.000 0.000 | 0.000 -0.775 -0.377 | 0.000 0.436 -0.762 |
| Cl1 | 0.000 0.215 0.001 | 0.174 0.000 0.000 | 0.037 0.000 0.000 | 0.000 -0.026 0.041 | 0.000 -0.013 0.047 |
| Cl2 | 0.000 0.072 -0.022 | 0.161 0.000 0.000 | -0.765 0.000 0.000 | 0.000 -0.033 0.038 | 0.000 -0.083 0.210 |
| Cl3 | 0.000 0.225 -0.001 | 0.171 0.000 0.000 | 0.134 0.000 0.000 | 0.000 0.302 -0.082 | 0.000 0.008 -0.045 |
| Zn1 | 0.000 0.311 0.002 | 0.253 0.000 0.000 | 0.048 0.000 0.000 | 0.000 -0.156 0.066 | 0.000 -0.168 0.334 |
| Zn2 | 0.000 0.095 0.045 | -0.043 0.000 0.000 | -0.291 0.000 0.000 | 0.000 0.030 -0.033 | 0.000 0.039 -0.033 |
| Zn3 | 0.000 -0.339 -0.008 | -0.274 0.000 0.000 | -0.002 0.000 0.000 | 0.000 -0.003 -0.013 | 0.000 -0.008 -0.023 |
| Zn4 | 0.000 0.256 0.008 | 0.310 0.000 0.000 | 0.027 0.000 0.000 | 0.000 0.089 0.133 | 0.000 0.072 0.016 |
| Zn5 | 0.000 0.290 0.014 | 0.308 0.000 0.000 | 0.290 0.000 0.000 | 0.000 0.275 0.080 | 0.000 -0.099 0.089 |
| Se1 | 0.000 -0.125 -0.069 | -0.056 0.000 0.000 | -0.306 0.000 0.000 | 0.000 -0.005 0.020 | 0.000 0.002 0.033 |
| Se2 | 0.000 -0.334 0.045 | -0.295 0.000 0.000 | -0.002 0.000 0.000 | 0.000 0.005 0.010 | 0.000 0.003 0.011 |
| Se3 | 0.000 0.271 -0.015 | 0.314 0.000 0.000 | 0.278 0.000 0.000 | 0.000 0.122 0.015 | 0.000 -0.073 -0.030 |
| Se4 | 0.000 -0.353 -0.028 | -0.329 0.000 0.000 | 0.104 0.000 0.000 | 0.000 -0.002 0.006 | 0.000 -0.002 0.010 |
| Sb1 | 0.000 -0.390 0.023 | -0.492 0.000 0.000 | 0.206 0.000 0.000 | 0.000 -0.003 -0.017 | 0.000 0.001 -0.025 |

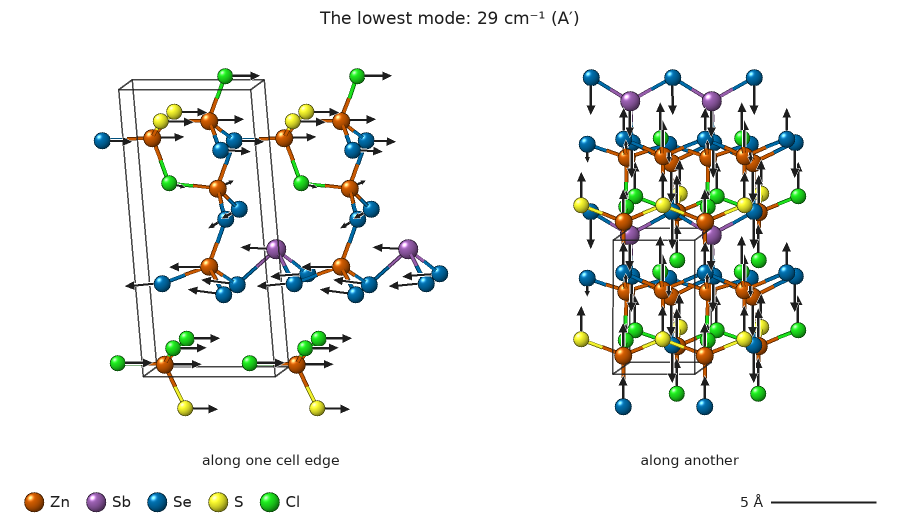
The lowest mode of ordering F3-1 (Pm), at 29 cm⁻¹ (A′). Its kinetic energy and motion: Zn 37%, Se 33%, Sb 15%. The arrows give the atoms' displacements, much enlarged and seen along two edges of the cell. Those under 15% of the largest are left out.

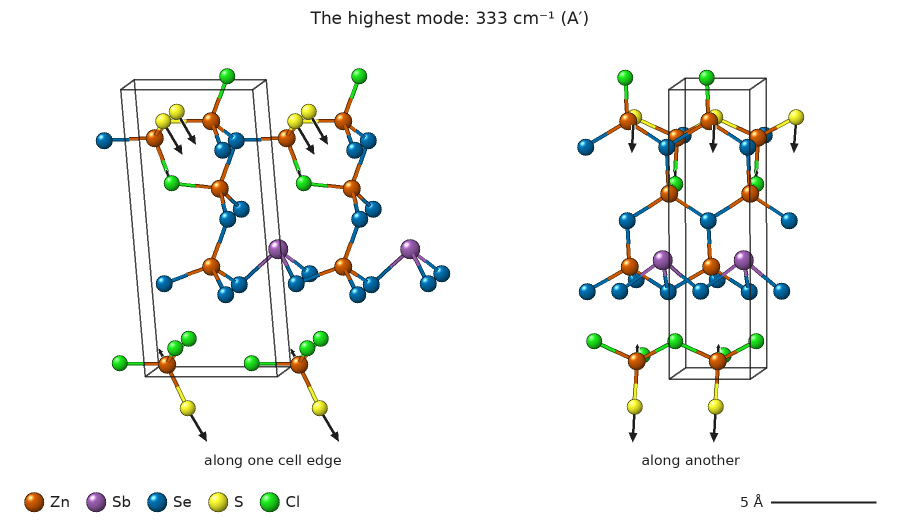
The highest mode of ordering F3-1 (Pm), at 333 cm⁻¹ (A′). Its kinetic energy and motion: S 77%, Zn 17%; stretches Zn–S. The arrows give the atoms' displacements, much enlarged and seen along two edges of the cell. Those under 15% of the largest are left out.

#### Convergence and error bars

To test the settings, a mode was frozen in, by 0.03 Å for the atom that moves most, in both senses. The table has its normal coordinate Q in Å √amu, and the returned forces projected on it, in eV/(Å √amu). The frequency is 521.47 times the root of (F₋ − F₊)/2Q.

| Mode | k-mesh | Cutoff (eV) | Q | F₊ | F₋ | cm⁻¹ |
| --- | --- | --- | --- | --- | --- | --- |
| 166 cm⁻¹ (A″) | 8×5×2 | 500 | 0.32600 | -0.033117 | 0.033117 | 166.21 |
| 166 cm⁻¹ (A″) | 11×7×3 | 500 | 0.32600 | -0.033122 | 0.033122 | 166.22 |
| 166 cm⁻¹ (A″) | 8×5×2 | 650 | 0.32600 | -0.033121 | 0.033121 | 166.22 |
| 333 cm⁻¹ (A′) | 8×5×2 | 500 | 0.19351 | -0.074810 | 0.083627 | 333.65 |
| 333 cm⁻¹ (A′) | 11×7×3 | 500 | 0.19351 | -0.074790 | 0.083645 | 333.64 |
| 333 cm⁻¹ (A′) | 8×5×2 | 650 | 0.19351 | -0.074815 | 0.083621 | 333.64 |

So the mode at 166 cm⁻¹ (A″) moves by 0.01 for the finer mesh, 0.01 for the higher cutoff, 0.00 for freezing the mode in place of single atoms and 0.00 for the noise in the force constants, which add in quadrature to ±0.1 cm⁻¹.

So the mode at 333 cm⁻¹ (A′) moves by 0.00 for the finer mesh, 0.00 for the higher cutoff, 0.37 for freezing the mode in place of single atoms and 0.02 for the noise in the force constants, which add in quadrature to ±0.4 cm⁻¹.

The error bars are numerical, and rounded up. They leave out the functional's own error, which is usually the larger, and all effects of temperature.

#### Against the learned potential

The search for structures calculated the same modes in its learned interatomic potential, which is neither PET-MAD nor PET-OMat, and returned the frequencies in the last column.

| Place | DFT (cm⁻¹) | Potential (cm⁻¹) |
| --- | --- | --- |
| 1 | 29 | 29 |
| 2 | 31 | 32 |
| 3 | 48 | 49 |
| 4 | 54 | 54 |
| 5 | 55 | 56 |
| 6 | 57 | 59 |
| 7 | 62 | 62 |
| 8 | 64 | 63 |
| 9 | 70 | 70 |
| 10 | 75 | 76 |
| 11 | 78 | 78 |
| 12 | 81 | 80 |
| 13 | 84 | 85 |
| 14 | 86 | 88 |
| 15 | 104 | 104 |
| 16 | 109 | 111 |
| 17 | 123 | 125 |
| 18 | 151 | 153 |
| 19 | 166 | 170 |
| 20 | 179 | 181 |
| 21 | 186 | 190 |
| 22 | 196 | 199 |
| 23 | 199 | 202 |
| 24 | 209 | 213 |
| 25 | 213 | 217 |
| 26 | 216 | 222 |
| 27 | 220 | 225 |
| 28 | 229 | 234 |
| 29 | 233 | 238 |
| 30 | 235 | 240 |
| 31 | 242 | 246 |
| 32 | 243 | 249 |
| 33 | 250 | 253 |
| 34 | 258 | 263 |
| 35 | 276 | 282 |
| 36 | 284 | 291 |
| 37 | 295 | 299 |
| 38 | 306 | 310 |
| 39 | 333 | 337 |

Paired in order of frequency, the learned potential's 39 optical modes differ from DFT's by 3 cm⁻¹ in root mean square, and by 6 at most. Above 100 cm⁻¹ the potential is 1.8% higher at the median. Its lowest is 29 cm⁻¹ and its highest 337. Each method is on its own relaxed cell.

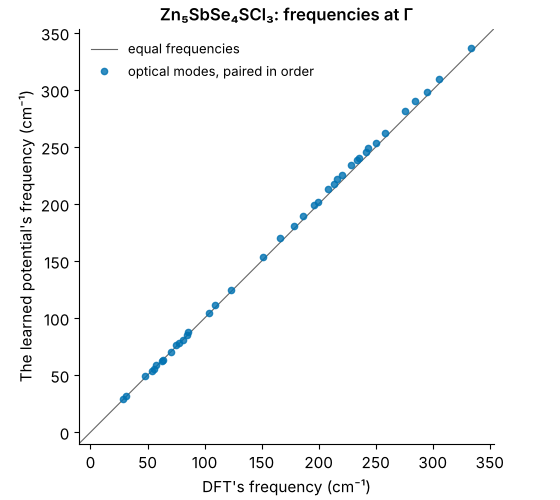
The optical frequencies at Γ of ordering F3-1 (Pm), in the learned potential against DFT, paired in order of frequency and not by symmetry. An imaginary frequency is drawn as negative.

### Ordering F3-2 (P1)

#### The relaxed cell

Frequencies are curvatures of the energy at its minimum, and a low one moves a lot with a small error in the structure. So the cell and the atoms were relaxed again with the settings that give the forces: r²SCAN+rVV10 in our DFT code, with projector-augmented waves up to 500 eV and a mesh of 5×5×2 k-points through Γ. All the runs here are without spin polarisation or spin–orbit coupling. Our DFT code's steps follow, between which the energy can also shift slightly as the basis follows the cell. The aim was forces under 0.004 eV/Å and stresses under 0.01 GPa.

| Step | Energy above the lowest (meV/atom) | Largest force component (eV/Å) | Pressure (GPa) |
| --- | --- | --- | --- |
| 1 | 0.034 | 0.0263 | -0.138 |
| 2 | 0.006 | 0.0115 | 0.022 |
| 3 | 0.001 | 0.0052 | 0.001 |
| 4 | 0.000 | 0.0020 | 0.000 |

The volume went from 24.662 to 24.584 Å³ per atom. The total energy at rest is -3513.8254 eV per atom, which compares only with runs of the same build and settings. The space group is P1 and the point group 1. The gap on this mesh is 1.93 eV. The primitive cell that it returned, averaged over that symmetry, has these vectors, as rows in Å. They fix the Cartesian axes x, y and z of every tensor below:

```
 7.4864  -0.0011  -0.0030
 3.4340   6.6546  -0.0030
 0.7921   0.4823  13.8157
```

| Atom | Fractional coordinates in the primitive cell |
| --- | --- |
| S1 | 0.08328 0.66409 0.87394 |
| S2 | 0.58969 0.67062 0.79201 |
| Cl1 | 0.33399 0.41813 0.10541 |
| Cl2 | 0.34721 0.43926 0.64218 |
| Cl3 | 0.82502 0.41560 0.03058 |
| Cl4 | 0.83846 0.91752 0.10523 |
| Cl5 | 0.84972 0.92090 0.64304 |
| Cl6 | 0.32653 0.89917 0.02948 |
| Zn1 | 0.14422 0.72484 0.02705 |
| Zn2 | 0.17067 0.25282 0.62372 |
| Zn3 | 0.94677 0.53176 0.37321 |
| Zn4 | 0.39946 0.49449 0.79707 |
| Zn5 | 0.89214 0.48694 0.87156 |
| Zn6 | 0.65015 0.23276 0.03406 |
| Zn7 | 0.66245 0.74345 0.63101 |
| Zn8 | 0.45048 0.02847 0.37253 |
| Zn9 | 0.90827 0.97596 0.79608 |
| Zn10 | 0.40048 0.96845 0.87235 |
| Se1 | 0.86816 0.45157 0.53822 |
| Se2 | 0.12557 0.20728 0.29330 |
| Se3 | 0.09067 0.17281 0.78968 |
| Se4 | 0.13085 0.71458 0.31371 |
| Se5 | 0.37185 0.95150 0.53811 |
| Se6 | 0.58350 0.16575 0.87564 |
| Se7 | 0.62557 0.70693 0.29041 |
| Se8 | 0.63330 0.21279 0.31336 |
| Sb1 | 0.96614 0.04755 0.41602 |
| Sb2 | 0.46605 0.54779 0.41335 |

#### Displaced cells and force constants

Each atom that symmetry doesn't relate to an earlier one was moved by 0.015 Å, in as many directions as its site's symmetry needs, and in both senses unless symmetry turns one into the other. That takes 168 cells, where there would be 168 without symmetry. Our DFT code returned these energies in eV (at zero smearing) and forces along x, y and z in eV/Å, with the shifts in Å:

```
at rest; energy -98387.110779
S1 -0.00022 0.00011 0.00071
S2 0.00022 -0.00004 0.00071
Cl1 -0.00024 0.00031 0.00059
Cl2 0.00071 0.00030 0.00056
Cl3 0.00043 -0.00004 0.00032
Cl4 -0.00001 -0.00035 0.00065
Cl5 0.00021 0.00048 0.00021
Cl6 0.00047 0.00027 0.00010
Zn1 -0.00028 -0.00012 -0.00090
Zn2 -0.00048 -0.00016 -0.00015
Zn3 -0.00011 -0.00023 0.00043
Zn4 0.00017 0.00018 -0.00105
Zn5 -0.00031 -0.00025 -0.00115
Zn6 0.00028 0.00008 -0.00133
Zn7 0.00021 -0.00044 -0.00032
Zn8 -0.00010 0.00005 0.00062
Zn9 0.00013 -0.00031 -0.00041
Zn10 -0.00017 -0.00002 -0.00042
Se1 -0.00009 0.00009 -0.00203
Se2 -0.00005 -0.00039 -0.00075
Se3 -0.00005 0.00009 0.00087
Se4 0.00019 0.00011 0.00036
Se5 -0.00006 0.00010 -0.00149
Se6 -0.00019 0.00003 0.00094
Se7 -0.00055 0.00019 -0.00058
Se8 -0.00007 -0.00002 0.00040
Sb1 -0.00015 0.00012 0.00149
Sb2 0.00011 -0.00015 0.00162

S1 moved by 0.01500 0.00000 -0.00001; energy -98387.109715
S1 -0.14144 0.00226 -0.00672
S2 0.02091 0.00122 -0.00015
Cl1 0.00093 -0.00250 0.00412
Cl2 0.00173 -0.00069 -0.00099
Cl3 0.00710 0.00444 -0.00274
Cl4 0.00105 -0.00301 -0.00229
Cl5 0.00198 -0.00040 0.00413
Cl6 0.00810 0.00546 0.00374
Zn1 0.01386 0.00620 0.02015
Zn2 -0.00032 0.00031 0.00048
Zn3 -0.00014 -0.00026 0.00052
Zn4 0.03648 -0.02127 -0.02054
Zn5 0.03883 0.01878 -0.00336
Zn6 -0.00259 0.00015 -0.00161
Zn7 0.00001 -0.00110 0.00036
Zn8 -0.00014 0.00003 0.00048
Zn9 0.00307 -0.00679 0.00415
Zn10 -0.00200 -0.00094 0.00175
Se1 -0.00009 0.00016 -0.00231
Se2 -0.00013 -0.00048 -0.00067
Se3 0.00652 0.00991 -0.00013
Se4 0.00017 0.00015 0.00034
Se5 0.00001 -0.00002 -0.00133
Se6 0.00659 -0.01180 -0.00011
Se7 -0.00056 0.00021 -0.00059
Se8 0.00001 -0.00011 0.00040
Sb1 -0.00011 0.00018 0.00125
Sb2 0.00020 -0.00009 0.00168

S1 moved by -0.01500 0.00000 0.00001; energy -98387.109716
S1 0.14223 0.00210 0.00922
S2 -0.02045 -0.00127 0.00141
Cl1 -0.00143 0.00312 -0.00292
Cl2 -0.00030 0.00131 0.00218
Cl3 -0.00633 -0.00460 0.00347
Cl4 -0.00101 0.00224 0.00353
Cl5 -0.00154 0.00137 -0.00375
Cl6 -0.00705 -0.00482 -0.00346
Zn1 -0.01461 -0.00644 -0.02153
Zn2 -0.00066 -0.00063 -0.00079
Zn3 -0.00007 -0.00020 0.00035
Zn4 -0.03433 0.01996 0.01694
Zn5 -0.04246 -0.02134 0.00094
Zn6 0.00316 0.00003 -0.00105
Zn7 0.00043 0.00022 -0.00097
Zn8 -0.00006 0.00006 0.00075
Zn9 -0.00273 0.00582 -0.00489
Zn10 0.00166 0.00087 -0.00259
Se1 -0.00008 0.00001 -0.00176
Se2 0.00002 -0.00030 -0.00084
Se3 -0.00664 -0.00975 0.00190
Se4 0.00021 0.00007 0.00039
Se5 -0.00013 0.00022 -0.00164
Se6 -0.00697 0.01186 0.00199
Se7 -0.00054 0.00016 -0.00057
Se8 -0.00016 0.00007 0.00040
Sb1 -0.00019 0.00006 0.00175
Sb2 0.00003 -0.00020 0.00155

S1 moved by 0.00688 0.01333 -0.00001; energy -98387.109719
S1 -0.06307 -0.12636 -0.00494
S2 0.01112 0.00185 -0.00041
Cl1 -0.00210 0.00254 -0.00242
Cl2 0.00075 0.00194 0.00394
Cl3 0.00693 0.00369 -0.00247
Cl4 -0.00197 0.00187 0.00413
Cl5 0.00023 0.00178 -0.00070
Cl6 0.00840 0.00434 0.00366
Zn1 0.01192 0.00931 0.02069
Zn2 -0.00096 0.00021 0.00078
Zn3 -0.00016 -0.00024 0.00053
Zn4 -0.00330 0.00550 0.00300
Zn5 0.03620 0.02295 -0.00312
Zn6 -0.00074 -0.00237 -0.00161
Zn7 0.00040 -0.00065 0.00028
Zn8 -0.00013 0.00002 0.00048
Zn9 -0.00492 0.04473 -0.02184
Zn10 -0.00175 -0.00128 0.00161
Se1 -0.00006 0.00010 -0.00236
Se2 -0.00006 -0.00042 -0.00074
Se3 0.01057 0.01882 -0.00009
Se4 0.00019 0.00011 0.00033
Se5 -0.00013 0.00018 -0.00133
Se6 -0.00672 0.01109 -0.00024
Se7 -0.00065 0.00018 -0.00051
Se8 -0.00010 0.00007 0.00040
Sb1 -0.00006 0.00018 0.00146
Sb2 0.00019 -0.00014 0.00149

S1 moved by -0.00688 -0.01333 0.00001; energy -98387.109714
S1 0.06690 0.12555 0.00749
S2 -0.01072 -0.00194 0.00186
Cl1 0.00160 -0.00183 0.00354
Cl2 0.00069 -0.00132 -0.00284
Cl3 -0.00619 -0.00381 0.00319
Cl4 0.00192 -0.00259 -0.00282
Cl5 0.00020 -0.00082 0.00117
Cl6 -0.00732 -0.00375 -0.00338
Zn1 -0.01257 -0.00974 -0.02208
Zn2 0.00000 -0.00052 -0.00104
Zn3 -0.00005 -0.00022 0.00034
Zn4 0.00336 -0.00492 -0.00505
Zn5 -0.03995 -0.02484 0.00070
Zn6 0.00133 0.00251 -0.00106
Zn7 0.00002 -0.00023 -0.00093
Zn8 -0.00006 0.00007 0.00075
Zn9 0.00441 -0.04305 0.01950
Zn10 0.00138 0.00125 -0.00245
Se1 -0.00011 0.00008 -0.00172
Se2 -0.00005 -0.00036 -0.00076
Se3 -0.01063 -0.01864 0.00167
Se4 0.00018 0.00012 0.00040
Se5 0.00002 0.00001 -0.00164
Se6 0.00634 -0.01103 0.00212
Se7 -0.00045 0.00020 -0.00065
Se8 -0.00004 -0.00011 0.00040
Sb1 -0.00024 0.00007 0.00153
Sb2 0.00004 -0.00015 0.00175

S1 moved by 0.00086 0.00052 0.01497; energy -98387.109626
S1 -0.01795 -0.00877 -0.15439
S2 0.00206 0.00099 -0.00072
Cl1 0.00458 -0.00636 0.00907
Cl2 -0.00039 0.00645 0.01128
Cl3 -0.00365 -0.00260 0.00165
Cl4 -0.00376 0.00708 0.00917
Cl5 0.00548 -0.00335 0.01100
Cl6 0.00535 0.00319 0.00137
Zn1 0.02530 0.01569 0.06791
Zn2 -0.00253 -0.00161 -0.00120
Zn3 0.00000 -0.00016 -0.00052
Zn4 -0.01883 0.01107 0.01613
Zn5 0.00319 0.00215 0.00851
Zn6 0.00028 0.00008 0.00274
Zn7 -0.00201 -0.00157 -0.00127
Zn8 0.00009 0.00015 -0.00044
Zn9 0.00175 -0.02407 0.01768
Zn10 0.00035 0.00015 0.00397
Se1 0.00055 0.00051 -0.00057
Se2 -0.00028 -0.00054 -0.00014
Se3 0.00184 0.00147 -0.00028
Se4 0.00040 0.00026 0.00058
Se5 0.00089 0.00063 0.00010
Se6 -0.00143 -0.00061 -0.00132
Se7 -0.00079 0.00005 0.00003
Se8 0.00038 0.00023 0.00104
Sb1 -0.00067 0.00004 -0.00077
Sb2 -0.00017 -0.00055 -0.00056

S1 moved by -0.00086 -0.00052 -0.01497; energy -98387.109632
S1 0.01438 0.00697 0.15058
S2 -0.00160 -0.00104 0.00217
Cl1 -0.00496 0.00685 -0.00770
Cl2 0.00184 -0.00596 -0.01037
Cl3 0.00446 0.00250 -0.00099
Cl4 0.00364 -0.00763 -0.00768
Cl5 -0.00516 0.00439 -0.01081
Cl6 -0.00437 -0.00262 -0.00110
Zn1 -0.02366 -0.01459 -0.06484
Zn2 0.00158 0.00130 0.00089
Zn3 -0.00021 -0.00030 0.00139
Zn4 0.01986 -0.01106 -0.01813
Zn5 -0.00352 -0.00247 -0.01068
Zn6 0.00030 0.00008 -0.00537
Zn7 0.00245 0.00071 0.00061
Zn8 -0.00028 -0.00006 0.00167
Zn9 -0.00152 0.02431 -0.01842
Zn10 -0.00072 -0.00020 -0.00483
Se1 -0.00072 -0.00033 -0.00349
Se2 0.00018 -0.00024 -0.00137
Se3 -0.00189 -0.00128 0.00205
Se4 -0.00003 -0.00004 0.00015
Se5 -0.00102 -0.00043 -0.00306
Se6 0.00104 0.00065 0.00319
Se7 -0.00030 0.00033 -0.00120
Se8 -0.00053 -0.00027 -0.00024
Sb1 0.00036 0.00020 0.00377
Sb2 0.00039 0.00025 0.00381

S2 moved by 0.01500 0.00000 -0.00001; energy -98387.109738
S1 0.02047 0.00174 0.00138
S2 -0.13876 0.00112 0.00068
Cl1 -0.00033 0.00039 0.00087
Cl2 0.00721 0.00479 0.00408
Cl3 0.00157 -0.00100 0.00164
Cl4 0.00001 -0.00052 0.00055
Cl5 0.00801 0.00553 -0.00392
Cl6 0.00196 -0.00045 -0.00300
Zn1 -0.00048 -0.00083 -0.00148
Zn2 -0.00277 -0.00072 -0.00004
Zn3 -0.00019 -0.00060 0.00097
Zn4 0.04473 0.02211 -0.00041
Zn5 0.03269 -0.02091 0.01826
Zn6 0.00055 0.00067 -0.00199
Zn7 0.00968 0.00214 -0.01259
Zn8 0.00013 -0.00001 -0.00024
Zn9 -0.00147 -0.00096 -0.00218
Zn10 0.00321 -0.00728 -0.00581
Se1 0.00048 -0.00086 -0.00501
Se2 0.00049 -0.00075 -0.00092
Se3 0.00662 -0.01204 0.00192
Se4 0.00029 -0.00020 0.00021
Se5 0.00065 -0.00132 0.00173
Se6 0.00638 0.00948 0.00189
Se7 -0.00069 0.00022 -0.00047
Se8 -0.00019 0.00012 0.00058
Sb1 -0.00052 0.00051 0.00247
Sb2 0.00024 -0.00034 0.00082

S2 moved by -0.01500 0.00000 0.00001; energy -98387.109723
S1 -0.02089 -0.00150 0.00019
S2 0.14081 0.00307 -0.00063
Cl1 -0.00015 0.00023 0.00031
Cl2 -0.00589 -0.00428 -0.00304
Cl3 -0.00070 0.00093 -0.00105
Cl4 -0.00004 -0.00017 0.00074
Cl5 -0.00748 -0.00447 0.00425
Cl6 -0.00099 0.00101 0.00324
Zn1 -0.00006 0.00059 -0.00035
Zn2 0.00181 0.00042 -0.00025
Zn3 -0.00002 0.00014 -0.00010
Zn4 -0.04765 -0.02401 -0.00151
Zn5 -0.03169 0.01883 -0.01913
Zn6 0.00000 -0.00051 -0.00067
Zn7 -0.00939 -0.00307 0.01179
Zn8 -0.00032 0.00010 0.00146
Zn9 0.00174 0.00031 0.00136
Zn10 -0.00347 0.00691 0.00491
Se1 -0.00067 0.00101 0.00093
Se2 -0.00059 -0.00003 -0.00058
Se3 -0.00671 0.01222 -0.00018
Se4 0.00009 0.00043 0.00051
Se5 -0.00075 0.00150 -0.00464
Se6 -0.00679 -0.00945 -0.00004
Se7 -0.00041 0.00015 -0.00069
Se8 0.00005 -0.00016 0.00023
Sb1 0.00020 -0.00026 0.00053
Sb2 -0.00002 0.00004 0.00242

S2 moved by 0.00688 0.01333 -0.00001; energy -98387.109738
S1 0.01035 0.00217 0.00176
S2 -0.06250 -0.12381 -0.00130
Cl1 -0.00030 0.00032 0.00092
Cl2 0.00714 0.00389 0.00376
Cl3 0.00050 0.00131 -0.00233
Cl4 -0.00018 -0.00027 0.00055
Cl5 0.00813 0.00473 -0.00381
Cl6 0.00054 0.00171 0.00093
Zn1 0.00005 -0.00033 -0.00153
Zn2 -0.00180 -0.00185 -0.00004
Zn3 -0.00004 0.00001 -0.00041
Zn4 0.04173 0.02650 -0.00063
Zn5 -0.00420 0.00574 -0.00597
Zn6 -0.00020 0.00051 -0.00218
Zn7 0.00689 0.00664 -0.01313
Zn8 -0.00045 0.00013 0.00116
Zn9 -0.00109 -0.00150 -0.00205
Zn10 -0.00611 0.04180 0.02096
Se1 -0.00101 0.00140 0.00122
Se2 -0.00014 0.00024 -0.00090
Se3 -0.00687 0.01117 0.00208
Se4 0.00025 -0.00003 0.00054
Se5 -0.00066 0.00097 -0.00444
Se6 0.01083 0.01867 0.00179
Se7 -0.00057 0.00005 -0.00048
Se8 -0.00029 0.00020 0.00025
Sb1 0.00000 -0.00041 0.00240
Sb2 -0.00001 0.00004 0.00089

S2 moved by -0.00688 -0.01333 0.00001; energy -98387.109729
S1 -0.01082 -0.00197 -0.00037
S2 0.06748 0.12295 0.00131
Cl1 -0.00018 0.00032 0.00026
Cl2 -0.00583 -0.00332 -0.00272
Cl3 0.00038 -0.00137 0.00299
Cl4 0.00015 -0.00045 0.00075
Cl5 -0.00757 -0.00372 0.00414
Cl6 0.00041 -0.00116 -0.00076
Zn1 -0.00060 0.00008 -0.00026
Zn2 0.00085 0.00153 -0.00026
Zn3 -0.00017 -0.00046 0.00127
Zn4 -0.04479 -0.02764 -0.00129
Zn5 0.00331 -0.00601 0.00361
Zn6 0.00076 -0.00035 -0.00052
Zn7 -0.00658 -0.00761 0.01233
Zn8 0.00025 -0.00004 0.00008
Zn9 0.00133 0.00089 0.00123
Zn10 0.00499 -0.03973 -0.02033
Se1 0.00083 -0.00119 -0.00523
Se2 0.00003 -0.00102 -0.00060
Se3 0.00677 -0.01098 -0.00034
Se4 0.00012 0.00026 0.00019
Se5 0.00052 -0.00077 0.00146
Se6 -0.01118 -0.01862 0.00025
Se7 -0.00053 0.00032 -0.00068
Se8 0.00014 -0.00023 0.00055
Sb1 -0.00031 0.00064 0.00059
Sb2 0.00023 -0.00034 0.00236

S2 moved by 0.00086 0.00052 0.01497; energy -98387.109782
S1 0.00027 -0.00061 -0.00061
S2 -0.00844 -0.00755 -0.13269
Cl1 -0.00076 -0.00009 0.00169
Cl2 0.00576 0.00349 0.00232
Cl3 0.00158 -0.00581 0.00971
Cl4 -0.00067 -0.00064 0.00166
Cl5 -0.00415 -0.00211 0.00036
Cl6 -0.00441 0.00404 0.00956
Zn1 0.00243 0.00111 -0.00249
Zn2 -0.00140 -0.00074 0.00358
Zn3 -0.00005 0.00104 -0.00159
Zn4 0.00248 0.00097 0.00932
Zn5 0.02016 -0.01246 0.01795
Zn6 0.00262 0.00191 -0.00315
Zn7 -0.01009 -0.00708 0.04854
Zn8 0.00106 -0.00050 -0.00145
Zn9 -0.00050 -0.00054 0.00390
Zn10 -0.00256 0.02607 0.01976
Se1 -0.00215 0.00123 0.00568
Se2 0.00037 -0.00015 0.00113
Se3 0.00121 0.00062 -0.00155
Se4 0.00029 0.00034 0.00071
Se5 -0.00001 -0.00227 0.00630
Se6 -0.00071 0.00076 -0.00005
Se7 -0.00052 0.00020 -0.00039
Se8 0.00017 -0.00003 0.00084
Sb1 -0.00164 -0.00079 0.00033
Sb2 -0.00033 -0.00042 0.00061

S2 moved by -0.00086 -0.00052 -0.01497; energy -98387.109743
S1 -0.00063 0.00086 0.00200
S2 0.00636 0.00582 0.13778
Cl1 0.00028 0.00072 -0.00051
Cl2 -0.00443 -0.00294 -0.00125
Cl3 -0.00069 0.00562 -0.00887
Cl4 0.00064 -0.00007 -0.00038
Cl5 0.00459 0.00308 0.00003
Cl6 0.00526 -0.00342 -0.00914
Zn1 -0.00297 -0.00134 0.00071
Zn2 0.00046 0.00044 -0.00391
Zn3 -0.00016 -0.00152 0.00245
Zn4 -0.00178 -0.00040 -0.01150
Zn5 -0.01990 0.01140 -0.02017
Zn6 -0.00204 -0.00174 0.00051
Zn7 0.01190 0.00705 -0.05300
Zn8 -0.00127 0.00060 0.00268
Zn9 0.00073 -0.00010 -0.00471
Zn10 0.00206 -0.02496 -0.02048
Se1 0.00203 -0.00112 -0.00989
Se2 -0.00048 -0.00064 -0.00266
Se3 -0.00130 -0.00044 0.00332
Se4 0.00008 -0.00011 0.00002
Se5 -0.00013 0.00254 -0.00941
Se6 0.00039 -0.00065 0.00190
Se7 -0.00058 0.00017 -0.00077
Se8 -0.00031 -0.00001 -0.00004
Sb1 0.00135 0.00104 0.00265
Sb2 0.00056 0.00012 0.00263

Cl1 moved by 0.01500 0.00000 -0.00001; energy -98387.110364
S1 0.00098 -0.00258 0.00551
S2 0.00013 -0.00006 0.00020
Cl1 -0.05538 0.03391 0.02471
Cl2 0.00047 0.00052 0.00034
Cl3 0.01273 0.00140 -0.00532
Cl4 0.00478 -0.00902 0.00020
Cl5 0.00053 -0.00012 -0.00031
Cl6 0.00173 0.00327 -0.00055
Zn1 0.00238 -0.00138 -0.00170
Zn2 -0.00041 -0.00037 0.00034
Zn3 -0.00052 -0.00014 0.00075
Zn4 0.00138 -0.00113 -0.00086
Zn5 -0.00188 -0.00127 0.00116
Zn6 0.03053 -0.02068 -0.02086
Zn7 -0.00003 -0.00024 0.00022
Zn8 0.00011 -0.00010 0.00093
Zn9 -0.00118 0.00209 -0.00019
Zn10 0.00078 0.00038 -0.00068
Se1 -0.00018 -0.00024 -0.00251
Se2 0.00154 0.00055 -0.00231
Se3 -0.00003 -0.00004 0.00038
Se4 -0.00035 -0.00082 -0.00039
Se5 0.00003 0.00002 -0.00166
Se6 0.00089 -0.00322 -0.00330
Se7 -0.00059 0.00014 -0.00064
Se8 0.00168 -0.00148 0.00333
Sb1 -0.00074 0.00104 0.00146
Sb2 0.00065 -0.00041 0.00173

Cl1 moved by -0.01500 0.00000 0.00001; energy -98387.110381
S1 -0.00138 0.00279 -0.00409
S2 0.00031 -0.00001 0.00123
Cl1 0.05306 -0.03129 -0.02229
Cl2 0.00095 0.00009 0.00079
Cl3 -0.01165 -0.00145 0.00583
Cl4 -0.00481 0.00833 0.00108
Cl5 -0.00011 0.00109 0.00074
Cl6 -0.00084 -0.00276 0.00078
Zn1 -0.00288 0.00104 0.00000
Zn2 -0.00056 0.00005 -0.00064
Zn3 0.00031 -0.00032 0.00011
Zn4 -0.00104 0.00150 -0.00127
Zn5 0.00125 0.00077 -0.00342
Zn6 -0.02837 0.01902 0.01687
Zn7 0.00045 -0.00064 -0.00087
Zn8 -0.00031 0.00019 0.00030
Zn9 0.00147 -0.00271 -0.00064
Zn10 -0.00113 -0.00042 -0.00019
Se1 0.00001 0.00042 -0.00155
Se2 -0.00167 -0.00135 0.00085
Se3 -0.00006 0.00022 0.00136
Se4 0.00073 0.00101 0.00108
Se5 -0.00014 0.00018 -0.00130
Se6 -0.00130 0.00328 0.00521
Se7 -0.00051 0.00023 -0.00052
Se8 -0.00182 0.00142 -0.00248
Sb1 0.00044 -0.00079 0.00153
Sb2 -0.00042 0.00011 0.00150

Cl1 moved by 0.00688 0.01333 -0.00001; energy -98387.110385
S1 -0.00218 0.00234 -0.00293
S2 0.00025 -0.00008 0.00012
Cl1 0.00436 -0.06184 0.02595
Cl2 0.00079 0.00001 0.00038
Cl3 0.00373 -0.00001 -0.00043
Cl4 -0.00503 0.00765 0.00064
Cl5 -0.00013 0.00104 -0.00012
Cl6 0.00796 0.01158 -0.00608
Zn1 -0.00627 0.03374 -0.02206
Zn2 -0.00067 -0.00003 0.00035
Zn3 -0.00019 -0.00001 0.00073
Zn4 -0.00036 0.00170 -0.00066
Zn5 0.00031 0.00032 -0.00115
Zn6 0.00031 0.00228 -0.00270
Zn7 0.00019 -0.00078 0.00023
Zn8 -0.00022 -0.00037 0.00090
Zn9 0.00170 -0.00236 0.00000
Zn10 -0.00181 -0.00087 0.00230
Se1 -0.00011 0.00020 -0.00222
Se2 0.00150 0.00055 -0.00231
Se3 -0.00017 0.00020 0.00029
Se4 -0.00027 0.00234 0.00313
Se5 -0.00037 0.00018 -0.00194
Se6 -0.00213 0.00234 0.00555
Se7 -0.00062 0.00017 -0.00063
Se8 -0.00118 -0.00002 -0.00048
Sb1 0.00041 -0.00072 0.00141
Sb2 0.00018 0.00043 0.00174

Cl1 moved by -0.00688 -0.01333 0.00001; energy -98387.110388
S1 0.00174 -0.00214 0.00439
S2 0.00019 0.00001 0.00131
Cl1 -0.00383 0.06020 -0.02356
Cl2 0.00063 0.00059 0.00075
Cl3 -0.00292 -0.00009 0.00109
Cl4 0.00501 -0.00837 0.00065
Cl5 0.00055 -0.00008 0.00055
Cl6 -0.00687 -0.01080 0.00614
Zn1 0.00481 -0.03209 0.01895
Zn2 -0.00030 -0.00029 -0.00066
Zn3 -0.00002 -0.00045 0.00013
Zn4 0.00071 -0.00135 -0.00146
Zn5 -0.00095 -0.00082 -0.00117
Zn6 0.00010 -0.00201 0.00014
Zn7 0.00024 -0.00010 -0.00088
Zn8 0.00002 0.00046 0.00033
Zn9 -0.00142 0.00176 -0.00082
Zn10 0.00145 0.00084 -0.00310
Se1 -0.00006 -0.00003 -0.00184
Se2 -0.00164 -0.00135 0.00085
Se3 0.00008 -0.00002 0.00145
Se4 0.00063 -0.00210 -0.00236
Se5 0.00025 0.00002 -0.00102
Se6 0.00175 -0.00224 -0.00367
Se7 -0.00048 0.00020 -0.00052
Se8 0.00101 0.00000 0.00125
Sb1 -0.00072 0.00097 0.00158
Sb2 0.00004 -0.00072 0.00150

Cl1 moved by 0.00086 0.00052 0.01497; energy -98387.110339
S1 0.00323 -0.00503 0.00906
S2 0.00050 0.00019 0.00176
Cl1 0.02097 0.01462 -0.06114
Cl2 0.00123 0.00063 0.00224
Cl3 -0.00137 0.00042 -0.00014
Cl4 -0.00001 -0.00087 -0.00005
Cl5 0.00117 0.00115 0.00403
Cl6 -0.00059 -0.00261 -0.00006
Zn1 0.00292 -0.02666 0.01880
Zn2 -0.00097 -0.00046 -0.00240
Zn3 0.00037 -0.00030 -0.00038
Zn4 0.00086 0.00056 -0.00347
Zn5 -0.00187 -0.00111 -0.00068
Zn6 -0.02209 0.01380 0.01632
Zn7 -0.00044 -0.00084 -0.00272
Zn8 0.00008 0.00051 -0.00021
Zn9 0.00216 0.00059 -0.00241
Zn10 -0.00158 -0.00093 -0.00016
Se1 0.00034 0.00085 -0.00005
Se2 -0.00193 -0.00155 0.00091
Se3 -0.00014 0.00003 0.00175
Se4 0.00004 0.00386 0.00394
Se5 0.00078 0.00015 0.00049
Se6 -0.00367 0.00620 0.00968
Se7 -0.00060 0.00016 -0.00015
Se8 0.00313 -0.00187 0.00400
Sb1 -0.00173 -0.00079 0.00138
Sb2 -0.00077 -0.00070 -0.00035

Cl1 moved by -0.00086 -0.00052 -0.01497; energy -98387.110323
S1 -0.00374 0.00532 -0.00776
S2 -0.00006 -0.00026 -0.00031
Cl1 -0.02191 -0.01450 0.06215
Cl2 0.00020 -0.00002 -0.00108
Cl3 0.00219 -0.00050 0.00082
Cl4 -0.00001 0.00016 0.00134
Cl5 -0.00074 -0.00019 -0.00360
Cl6 0.00151 0.00313 0.00032
Zn1 -0.00362 0.02744 -0.02057
Zn2 0.00000 0.00014 0.00207
Zn3 -0.00057 -0.00017 0.00124
Zn4 -0.00052 -0.00019 0.00133
Zn5 0.00124 0.00062 -0.00167
Zn6 0.02334 -0.01408 -0.01886
Zn7 0.00088 -0.00003 0.00204
Zn8 -0.00029 -0.00042 0.00144
Zn9 -0.00192 -0.00122 0.00157
Zn10 0.00124 0.00089 -0.00073
Se1 -0.00051 -0.00066 -0.00399
Se2 0.00178 0.00074 -0.00238
Se3 0.00006 0.00015 0.00002
Se4 0.00033 -0.00352 -0.00312
Se5 -0.00088 0.00004 -0.00344
Se6 0.00335 -0.00627 -0.00793
Se7 -0.00050 0.00021 -0.00100
Se8 -0.00319 0.00177 -0.00311
Sb1 0.00139 0.00101 0.00165
Sb2 0.00098 0.00040 0.00358

Cl2 moved by 0.01500 0.00000 -0.00001; energy -98387.110303
S1 0.00082 -0.00041 -0.00049
S2 0.00683 0.00393 0.00535
Cl1 -0.00048 0.00053 0.00111
Cl2 -0.06368 -0.03245 -0.01814
Cl3 0.00070 -0.00027 0.00048
Cl4 0.00033 -0.00095 0.00161
Cl5 0.00140 -0.00212 -0.00067
Cl6 -0.00004 0.00043 0.00021
Zn1 -0.00023 -0.00025 -0.00124
Zn2 0.03110 0.01936 0.00204
Zn3 0.00011 -0.00019 -0.00011
Zn4 0.00573 0.00386 0.01005
Zn5 -0.00191 0.00296 -0.00119
Zn6 -0.00034 -0.00053 -0.00308
Zn7 -0.00078 -0.00035 0.00319
Zn8 -0.00008 0.00015 0.00050
Zn9 -0.00316 -0.00116 -0.00053
Zn10 0.00296 -0.00226 -0.00058
Se1 0.01011 0.00052 0.00141
Se2 -0.00010 -0.00037 -0.00101
Se3 0.00731 0.00532 -0.00338
Se4 0.00050 -0.00020 0.00047
Se5 0.00255 0.00456 -0.00060
Se6 0.00134 -0.00103 0.00555
Se7 0.00012 0.00042 -0.00109
Se8 -0.00029 0.00020 0.00032
Sb1 -0.00024 -0.00022 0.00157
Sb2 -0.00056 0.00054 -0.00174

Cl2 moved by -0.01500 0.00000 0.00001; energy -98387.110268
S1 -0.00122 0.00058 0.00183
S2 -0.00628 -0.00390 -0.00384
Cl1 0.00000 0.00010 0.00006
Cl2 0.06794 0.03509 0.01945
Cl3 0.00016 0.00019 0.00016
Cl4 -0.00036 0.00024 -0.00034
Cl5 -0.00098 0.00310 0.00110
Cl6 0.00098 0.00011 0.00001
Zn1 -0.00031 0.00002 -0.00053
Zn2 -0.03460 -0.02173 -0.00280
Zn3 -0.00031 -0.00027 0.00100
Zn4 -0.00549 -0.00344 -0.01185
Zn5 0.00125 -0.00346 -0.00113
Zn6 0.00091 0.00069 0.00042
Zn7 0.00119 -0.00054 -0.00384
Zn8 -0.00012 -0.00005 0.00073
Zn9 0.00344 0.00056 -0.00028
Zn10 -0.00331 0.00220 -0.00027
Se1 -0.01043 -0.00033 -0.00564
Se2 -0.00001 -0.00042 -0.00050
Se3 -0.00751 -0.00524 0.00523
Se4 -0.00014 0.00044 0.00024
Se5 -0.00268 -0.00437 -0.00237
Se6 -0.00175 0.00108 -0.00369
Se7 -0.00123 -0.00005 -0.00006
Se8 0.00014 -0.00024 0.00049
Sb1 -0.00008 0.00048 0.00141
Sb2 0.00078 -0.00085 0.00501

Cl2 moved by 0.00688 0.01333 -0.00001; energy -98387.110291
S1 -0.00065 0.00195 0.00567
S2 0.00732 0.00331 0.00544
Cl1 -0.00016 0.00002 0.00111
Cl2 -0.05789 -0.04346 -0.01812
Cl3 0.00029 -0.00060 0.00052
Cl4 -0.00033 0.00017 0.00153
Cl5 -0.00171 0.00272 -0.00066
Cl6 0.00037 0.00063 0.00026
Zn1 -0.00108 -0.00046 -0.00271
Zn2 0.03115 0.02051 0.00216
Zn3 -0.00001 -0.00028 0.00026
Zn4 0.00573 0.00400 0.00974
Zn5 -0.00088 0.00373 -0.00148
Zn6 0.00023 0.00024 -0.00172
Zn7 -0.00008 -0.00117 0.00331
Zn8 0.00004 0.00025 0.00015
Zn9 -0.00211 -0.00318 -0.00073
Zn10 0.00194 -0.00288 -0.00049
Se1 0.00546 0.00036 -0.00082
Se2 -0.00005 -0.00043 -0.00103
Se3 0.00780 0.00481 -0.00345
Se4 0.00035 -0.00022 0.00032
Se5 0.00484 0.00879 0.00156
Se6 -0.00015 0.00111 -0.00026
Se7 -0.00007 0.00064 -0.00105
Se8 -0.00021 0.00036 0.00047
Sb1 -0.00047 0.00016 0.00166
Sb2 0.00031 -0.00108 -0.00163

Cl2 moved by -0.00688 -0.01333 0.00001; energy -98387.110258
S1 0.00019 -0.00176 -0.00427
S2 -0.00674 -0.00333 -0.00393
Cl1 -0.00032 0.00060 0.00006
Cl2 0.06251 0.04582 0.01941
Cl3 0.00057 0.00052 0.00012
Cl4 0.00030 -0.00087 -0.00026
Cl5 0.00212 -0.00175 0.00109
Cl6 0.00058 -0.00008 -0.00004
Zn1 0.00053 0.00022 0.00093
Zn2 -0.03518 -0.02234 -0.00295
Zn3 -0.00020 -0.00018 0.00060
Zn4 -0.00538 -0.00374 -0.01151
Zn5 0.00023 -0.00422 -0.00083
Zn6 0.00034 -0.00006 -0.00092
Zn7 0.00048 0.00029 -0.00396
Zn8 -0.00024 -0.00016 0.00110
Zn9 0.00240 0.00256 -0.00009
Zn10 -0.00230 0.00282 -0.00037
Se1 -0.00565 -0.00018 -0.00326
Se2 -0.00006 -0.00035 -0.00047
Se3 -0.00803 -0.00469 0.00530
Se4 0.00002 0.00046 0.00041
Se5 -0.00501 -0.00873 -0.00469
Se6 -0.00025 -0.00101 0.00207
Se7 -0.00104 -0.00027 -0.00010
Se8 0.00007 -0.00041 0.00032
Sb1 0.00017 0.00008 0.00132
Sb2 -0.00010 0.00079 0.00491

Cl2 moved by 0.00086 0.00052 0.01497; energy -98387.109973
S1 -0.00181 0.00486 0.01172
S2 0.00433 0.00207 0.00262
Cl1 -0.00047 0.00022 0.00230
Cl2 -0.02416 -0.01490 -0.10735
Cl3 0.00037 -0.00016 0.00108
Cl4 -0.00032 -0.00076 0.00459
Cl5 -0.00083 -0.00015 -0.00351
Cl6 0.00029 0.00026 0.00081
Zn1 -0.00197 -0.00012 -0.00507
Zn2 -0.00122 -0.00049 0.00669
Zn3 0.00045 -0.00113 0.00048
Zn4 0.01930 0.01236 0.06434
Zn5 0.00115 0.00210 -0.00168
Zn6 -0.00053 -0.00151 -0.00563
Zn7 0.00077 -0.00007 0.00554
Zn8 -0.00063 0.00097 0.00072
Zn9 0.00005 -0.00048 0.00461
Zn10 0.00246 0.00023 -0.00085
Se1 0.00613 -0.00018 -0.00144
Se2 0.00000 -0.00035 -0.00129
Se3 -0.00318 -0.00190 0.00086
Se4 0.00161 -0.00064 0.00043
Se5 0.00241 0.00559 -0.00099
Se6 0.00364 -0.00337 0.01158
Se7 -0.00332 -0.00150 0.00243
Se8 -0.00009 0.00163 0.00062
Sb1 0.00026 0.00037 0.00230
Sb2 -0.00468 -0.00292 0.00410

Cl2 moved by -0.00086 -0.00052 -0.01497; energy -98387.109983
S1 0.00130 -0.00450 -0.01009
S2 -0.00385 -0.00211 -0.00114
Cl1 -0.00001 0.00041 -0.00113
Cl2 0.02335 0.01412 0.10300
Cl3 0.00050 0.00009 -0.00046
Cl4 0.00030 0.00006 -0.00329
Cl5 0.00126 0.00110 0.00394
Cl6 0.00067 0.00029 -0.00062
Zn1 0.00139 -0.00011 0.00329
Zn2 0.00022 0.00015 -0.00702
Zn3 -0.00068 0.00069 0.00035
Zn4 -0.01693 -0.01072 -0.06122
Zn5 -0.00178 -0.00258 -0.00059
Zn6 0.00109 0.00164 0.00299
Zn7 -0.00036 -0.00081 -0.00621
Zn8 0.00044 -0.00090 0.00048
Zn9 0.00020 -0.00015 -0.00540
Zn10 -0.00279 -0.00026 0.00003
Se1 -0.00631 0.00037 -0.00257
Se2 -0.00011 -0.00043 -0.00020
Se3 0.00311 0.00210 0.00085
Se4 -0.00126 0.00087 0.00031
Se5 -0.00251 -0.00541 -0.00192
Se6 -0.00393 0.00330 -0.00949
Se7 0.00231 0.00193 -0.00369
Se8 -0.00006 -0.00169 0.00020
Sb1 -0.00058 -0.00013 0.00065
Sb2 0.00503 0.00269 -0.00105

Cl3 moved by 0.01500 0.00000 -0.00001; energy -98387.110169
S1 0.00655 0.00407 -0.00393
S2 0.00138 -0.00057 0.00184
Cl1 0.01185 -0.00221 -0.00175
Cl2 0.00098 0.00001 0.00049
Cl3 -0.08113 -0.04131 0.01177
Cl4 0.00146 0.00614 0.00006
Cl5 -0.00031 0.00070 0.00020
Cl6 0.00163 -0.00233 0.00065
Zn1 -0.00135 0.00072 -0.00448
Zn2 -0.00105 -0.00080 0.00132
Zn3 -0.00028 -0.00023 0.00069
Zn4 -0.00151 0.00358 -0.00127
Zn5 0.00414 0.00203 -0.00638
Zn6 0.04994 0.03021 0.00159
Zn7 0.00024 -0.00053 -0.00018
Zn8 -0.00026 -0.00016 0.00104
Zn9 0.00340 -0.00271 -0.00045
Zn10 -0.00374 -0.00109 -0.00001
Se1 -0.00019 0.00006 -0.00261
Se2 -0.00005 -0.00044 -0.00079
Se3 0.00126 -0.00079 -0.00338
Se4 0.00008 0.00007 0.00028
Se5 0.00000 -0.00010 -0.00247
Se6 0.00694 0.00533 0.00455
Se7 -0.00058 -0.00001 -0.00095
Se8 -0.00001 -0.00003 0.00024
Sb1 0.00017 0.00027 0.00184
Sb2 0.00044 0.00012 0.00206

Cl3 moved by -0.01500 0.00000 0.00001; energy -98387.110137
S1 -0.00688 -0.00376 0.00525
S2 -0.00090 0.00046 -0.00034
Cl1 -0.01253 0.00288 0.00304
Cl2 0.00044 0.00059 0.00063
Cl3 0.08587 0.04413 -0.01118
Cl4 -0.00150 -0.00685 0.00123
Cl5 0.00072 0.00026 0.00021
Cl6 -0.00068 0.00288 -0.00045
Zn1 0.00077 -0.00101 0.00270
Zn2 0.00008 0.00049 -0.00163
Zn3 0.00007 -0.00022 0.00017
Zn4 0.00182 -0.00321 -0.00083
Zn5 -0.00483 -0.00249 0.00394
Zn6 -0.05297 -0.03296 -0.00412
Zn7 0.00021 -0.00034 -0.00049
Zn8 0.00006 0.00026 0.00019
Zn9 -0.00314 0.00206 -0.00036
Zn10 0.00340 0.00107 -0.00083
Se1 0.00002 0.00011 -0.00145
Se2 -0.00006 -0.00034 -0.00071
Se3 -0.00138 0.00097 0.00515
Se4 0.00029 0.00016 0.00045
Se5 -0.00012 0.00030 -0.00048
Se6 -0.00740 -0.00536 -0.00275
Se7 -0.00052 0.00038 -0.00020
Se8 -0.00013 -0.00001 0.00057
Sb1 -0.00048 -0.00003 0.00114
Sb2 -0.00022 -0.00042 0.00117

Cl3 moved by 0.00688 0.01333 -0.00001; energy -98387.110152
S1 0.00695 0.00360 -0.00400
S2 -0.00012 0.00149 -0.00388
Cl1 0.00661 -0.00146 -0.00015
Cl2 0.00062 -0.00028 0.00045
Cl3 -0.07360 -0.05555 0.01165
Cl4 0.00311 0.01137 -0.00148
Cl5 0.00006 0.00087 0.00015
Cl6 -0.00142 0.00248 0.00062
Zn1 0.00002 -0.00121 -0.00459
Zn2 -0.00050 -0.00005 0.00000
Zn3 -0.00020 -0.00036 0.00070
Zn4 -0.00047 0.00436 -0.00095
Zn5 0.00351 0.00322 -0.00624
Zn6 0.04961 0.03225 0.00153
Zn7 -0.00059 -0.00068 0.00124
Zn8 -0.00034 -0.00002 0.00102
Zn9 0.00237 -0.00333 -0.00058
Zn10 -0.00272 -0.00303 0.00018
Se1 -0.00015 0.00001 -0.00260
Se2 -0.00021 -0.00033 -0.00109
Se3 0.00005 0.00127 0.00198
Se4 0.00010 0.00004 0.00028
Se5 -0.00020 0.00023 -0.00238
Se6 0.00759 0.00451 0.00459
Se7 -0.00062 0.00024 -0.00058
Se8 -0.00005 0.00004 0.00024
Sb1 0.00023 0.00029 0.00193
Sb2 0.00038 0.00007 0.00197

Cl3 moved by -0.00688 -0.01333 0.00001; energy -98387.110126
S1 -0.00725 -0.00334 0.00533
S2 0.00055 -0.00159 0.00533
Cl1 -0.00710 0.00209 0.00133
Cl2 0.00079 0.00088 0.00068
Cl3 0.07892 0.05779 -0.01103
Cl4 -0.00319 -0.01226 0.00288
Cl5 0.00036 0.00010 0.00027
Cl6 0.00236 -0.00192 -0.00042
Zn1 -0.00063 0.00098 0.00280
Zn2 -0.00046 -0.00025 -0.00032
Zn3 -0.00001 -0.00009 0.00016
Zn4 0.00079 -0.00398 -0.00116
Zn5 -0.00413 -0.00378 0.00377
Zn6 -0.05336 -0.03419 -0.00405
Zn7 0.00103 -0.00019 -0.00190
Zn8 0.00014 0.00012 0.00020
Zn9 -0.00211 0.00268 -0.00022
Zn10 0.00238 0.00299 -0.00101
Se1 -0.00002 0.00017 -0.00145
Se2 0.00011 -0.00045 -0.00041
Se3 -0.00016 -0.00104 -0.00017
Se4 0.00027 0.00019 0.00045
Se5 0.00008 -0.00004 -0.00057
Se6 -0.00808 -0.00450 -0.00280
Se7 -0.00048 0.00013 -0.00058
Se8 -0.00010 -0.00009 0.00057
Sb1 -0.00054 -0.00005 0.00104
Sb2 -0.00016 -0.00037 0.00127

Cl3 moved by 0.00086 0.00052 0.01497; energy -98387.110126
S1 -0.00277 -0.00118 0.00188
S2 0.00157 -0.00362 0.00982
Cl1 -0.00503 0.00217 0.00021
Cl2 0.00088 0.00041 0.00132
Cl3 0.00463 0.00226 -0.08716
Cl4 -0.00048 -0.00542 0.00027
Cl5 0.00044 0.00061 0.00095
Cl6 0.00106 0.00064 -0.00241
Zn1 -0.00110 -0.00063 0.00341
Zn2 -0.00006 0.00106 -0.00341
Zn3 -0.00006 -0.00019 -0.00092
Zn4 -0.00121 -0.00113 -0.00129
Zn5 -0.01238 -0.00820 0.05647
Zn6 0.01506 0.00922 0.00502
Zn7 0.00139 -0.00062 -0.00358
Zn8 0.00021 0.00022 -0.00087
Zn9 -0.00159 -0.00096 -0.00058
Zn10 -0.00055 -0.00020 0.00399
Se1 0.00021 0.00025 0.00000
Se2 0.00021 -0.00077 0.00045
Se3 -0.00293 0.00287 0.00980
Se4 0.00033 0.00021 0.00072
Se5 0.00013 0.00029 0.00250
Se6 0.00372 0.00252 0.00205
Se7 -0.00078 0.00073 0.00082
Se8 0.00001 0.00001 0.00109
Sb1 -0.00073 0.00003 -0.00036
Sb2 -0.00018 -0.00057 -0.00019

Cl3 moved by -0.00086 -0.00052 -0.01497; energy -98387.110093
S1 0.00234 0.00141 -0.00049
S2 -0.00119 0.00366 -0.00859
Cl1 0.00460 -0.00153 0.00092
Cl2 0.00054 0.00020 -0.00018
Cl3 -0.00572 -0.00357 0.09250
Cl4 0.00048 0.00475 0.00099
Cl5 -0.00001 0.00035 -0.00051
Cl6 -0.00011 -0.00011 0.00262
Zn1 0.00053 0.00039 -0.00518
Zn2 -0.00091 -0.00140 0.00310
Zn3 -0.00016 -0.00027 0.00178
Zn4 0.00156 0.00150 -0.00085
Zn5 0.01331 0.00870 -0.06325
Zn6 -0.01420 -0.00887 -0.00746
Zn7 -0.00098 -0.00024 0.00292
Zn8 -0.00041 -0.00013 0.00210
Zn9 0.00186 0.00034 -0.00026
Zn10 0.00019 0.00016 -0.00485
Se1 -0.00037 -0.00008 -0.00405
Se2 -0.00031 -0.00002 -0.00192
Se3 0.00291 -0.00279 -0.00824
Se4 0.00004 0.00001 0.00001
Se5 -0.00025 -0.00010 -0.00547
Se6 -0.00411 -0.00247 -0.00017
Se7 -0.00032 -0.00034 -0.00194
Se8 -0.00016 -0.00005 -0.00028
Sb1 0.00042 0.00022 0.00333
Sb2 0.00041 0.00028 0.00341

Cl4 moved by 0.01500 0.00000 -0.00001; energy -98387.110388
S1 0.00080 -0.00261 -0.00295
S2 0.00025 -0.00024 0.00006
Cl1 0.00455 -0.00780 0.00059
Cl2 0.00105 -0.00023 0.00026
Cl3 0.00189 0.00272 -0.00033
Cl4 -0.05235 0.03388 0.02534
Cl5 -0.00002 0.00069 0.00004
Cl6 0.01367 0.00136 -0.00595
Zn1 0.02668 -0.02119 -0.02202
Zn2 -0.00082 -0.00003 0.00038
Zn3 0.00005 -0.00039 0.00073
Zn4 -0.00088 0.00251 -0.00063
Zn5 0.00046 0.00004 -0.00119
Zn6 0.00231 -0.00172 -0.00232
Zn7 0.00024 -0.00066 0.00017
Zn8 -0.00051 0.00011 0.00089
Zn9 0.00126 -0.00152 -0.00005
Zn10 -0.00168 -0.00113 0.00226
Se1 -0.00001 0.00002 -0.00222
Se2 -0.00009 -0.00045 -0.00080
Se3 -0.00006 0.00013 0.00038
Se4 0.00197 -0.00137 0.00323
Se5 -0.00013 -0.00021 -0.00192
Se6 0.00088 -0.00272 0.00562
Se7 0.00106 0.00117 -0.00218
Se8 -0.00061 -0.00101 -0.00051
Sb1 0.00039 -0.00008 0.00161
Sb2 -0.00035 0.00073 0.00150

Cl4 moved by -0.01500 0.00000 0.00001; energy -98387.110396
S1 -0.00126 0.00284 0.00441
S2 0.00020 0.00016 0.00136
Cl1 -0.00504 0.00845 0.00058
Cl2 0.00037 0.00083 0.00089
Cl3 -0.00107 -0.00283 0.00099
Cl4 0.05083 -0.03265 -0.02287
Cl5 0.00044 0.00027 0.00039
Cl6 -0.01246 -0.00080 0.00602
Zn1 -0.02603 0.01928 0.01893
Zn2 -0.00015 -0.00029 -0.00069
Zn3 -0.00026 -0.00006 0.00014
Zn4 0.00125 -0.00215 -0.00149
Zn5 -0.00110 -0.00054 -0.00113
Zn6 -0.00170 0.00170 -0.00024
Zn7 0.00019 -0.00022 -0.00083
Zn8 0.00031 -0.00002 0.00033
Zn9 -0.00099 0.00091 -0.00077
Zn10 0.00133 0.00109 -0.00305
Se1 -0.00016 0.00015 -0.00184
Se2 -0.00002 -0.00033 -0.00070
Se3 -0.00003 0.00005 0.00136
Se4 -0.00159 0.00158 -0.00246
Se5 0.00001 0.00040 -0.00104
Se6 -0.00122 0.00276 -0.00374
Se7 -0.00219 -0.00082 0.00106
Se8 0.00047 0.00094 0.00129
Sb1 -0.00070 0.00033 0.00137
Sb2 0.00058 -0.00102 0.00174

Cl4 moved by 0.00688 0.01333 -0.00001; energy -98387.110368
S1 -0.00207 0.00232 0.00558
S2 0.00007 0.00004 0.00016
Cl1 -0.00574 0.00857 0.00015
Cl2 0.00034 0.00085 0.00007
Cl3 0.00693 0.01016 -0.00522
Cl4 0.00635 -0.06495 0.02406
Cl5 0.00029 0.00016 0.00000
Cl6 0.00346 0.00000 -0.00042
Zn1 -0.00088 0.00329 -0.00126
Zn2 -0.00043 -0.00048 0.00037
Zn3 -0.00023 -0.00063 0.00074
Zn4 0.00172 -0.00204 -0.00082
Zn5 -0.00200 -0.00114 0.00112
Zn6 -0.00463 0.03627 -0.02080
Zn7 0.00006 -0.00028 0.00016
Zn8 -0.00012 0.00028 0.00093
Zn9 -0.00050 0.00140 -0.00024
Zn10 0.00060 0.00064 -0.00072
Se1 -0.00042 0.00016 -0.00249
Se2 -0.00011 -0.00040 -0.00081
Se3 -0.00012 0.00004 0.00045
Se4 -0.00092 0.00004 -0.00042
Se5 -0.00009 0.00020 -0.00165
Se6 -0.00255 0.00238 -0.00334
Se7 0.00107 0.00120 -0.00217
Se8 -0.00060 0.00224 0.00341
Sb1 -0.00014 0.00073 0.00161
Sb2 0.00065 -0.00106 0.00155

Cl4 moved by -0.00688 -0.01333 0.00001; energy -98387.110386
S1 0.00164 -0.00206 -0.00417
S2 0.00036 -0.00011 0.00126
Cl1 0.00528 -0.00796 0.00101
Cl2 0.00108 -0.00025 0.00108
Cl3 -0.00596 -0.01005 0.00572
Cl4 -0.00543 0.06175 -0.02155
Cl5 0.00013 0.00080 0.00042
Cl6 -0.00258 0.00051 0.00066
Zn1 0.00027 -0.00343 -0.00046
Zn2 -0.00054 0.00016 -0.00067
Zn3 0.00001 0.00017 0.00011
Zn4 -0.00137 0.00242 -0.00130
Zn5 0.00136 0.00065 -0.00337
Zn6 0.00429 -0.03390 0.01684
Zn7 0.00037 -0.00059 -0.00081
Zn8 -0.00008 -0.00019 0.00030
Zn9 0.00078 -0.00203 -0.00059
Zn10 -0.00095 -0.00068 -0.00015
Se1 0.00025 0.00002 -0.00157
Se2 0.00001 -0.00038 -0.00069
Se3 0.00003 0.00014 0.00129
Se4 0.00127 0.00021 0.00112
Se5 -0.00003 0.00000 -0.00131
Se6 0.00217 -0.00236 0.00525
Se7 -0.00221 -0.00085 0.00106
Se8 0.00044 -0.00227 -0.00257
Sb1 -0.00017 -0.00048 0.00137
Sb2 -0.00042 0.00077 0.00169

Cl4 moved by 0.00086 0.00052 0.01497; energy -98387.110334
S1 -0.00314 0.00544 0.00910
S2 0.00012 -0.00010 0.00171
Cl1 -0.00070 0.00054 -0.00011
Cl2 0.00168 0.00081 0.00441
Cl3 0.00015 -0.00169 -0.00015
Cl4 0.02188 0.01155 -0.06174
Cl5 0.00080 0.00083 0.00184
Cl6 -0.00237 0.00073 -0.00006
Zn1 -0.02256 0.01538 0.01897
Zn2 -0.00115 -0.00057 -0.00252
Zn3 0.00006 0.00021 -0.00039
Zn4 0.00199 0.00162 -0.00305
Zn5 -0.00176 -0.00126 -0.00068
Zn6 0.00252 -0.02644 0.01643
Zn7 -0.00026 -0.00072 -0.00258
Zn8 0.00039 0.00001 -0.00022
Zn9 0.00071 0.00009 -0.00282
Zn10 -0.00164 -0.00081 -0.00016
Se1 0.00077 0.00010 -0.00008
Se2 -0.00009 -0.00042 -0.00033
Se3 0.00029 0.00024 0.00177
Se4 0.00351 -0.00186 0.00407
Se5 0.00036 0.00081 0.00046
Se6 0.00362 -0.00583 0.00974
Se7 -0.00246 -0.00096 0.00109
Se8 -0.00031 0.00378 0.00412
Sb1 -0.00107 -0.00041 -0.00051
Sb2 -0.00134 -0.00109 0.00172

Cl4 moved by -0.00086 -0.00052 -0.01497; energy -98387.110317
S1 0.00273 -0.00532 -0.00780
S2 0.00032 0.00004 -0.00026
Cl1 0.00022 0.00009 0.00128
Cl2 -0.00026 -0.00020 -0.00326
Cl3 0.00069 0.00159 0.00083
Cl4 -0.02257 -0.01242 0.06285
Cl5 -0.00037 0.00014 -0.00139
Cl6 0.00328 -0.00020 0.00032
Zn1 0.02284 -0.01623 -0.02073
Zn2 0.00019 0.00025 0.00219
Zn3 -0.00028 -0.00066 0.00125
Zn4 -0.00166 -0.00127 0.00091
Zn5 0.00114 0.00076 -0.00166
Zn6 -0.00205 0.02740 -0.01896
Zn7 0.00068 -0.00016 0.00190
Zn8 -0.00059 0.00008 0.00145
Zn9 -0.00044 -0.00071 0.00198
Zn10 0.00129 0.00078 -0.00072
Se1 -0.00093 0.00007 -0.00396
Se2 -0.00002 -0.00037 -0.00116
Se3 -0.00039 -0.00007 -0.00001
Se4 -0.00304 0.00202 -0.00324
Se5 -0.00047 -0.00060 -0.00341
Se6 -0.00408 0.00598 -0.00799
Se7 0.00132 0.00130 -0.00222
Se8 0.00016 -0.00371 -0.00322
Sb1 0.00075 0.00065 0.00348
Sb2 0.00154 0.00077 0.00156

Cl5 moved by 0.01500 0.00000 -0.00001; energy -98387.110262
S1 0.00153 -0.00078 0.00596
S2 0.00791 0.00475 -0.00422
Cl1 0.00008 -0.00023 0.00153
Cl2 0.00190 -0.00248 -0.00045
Cl3 -0.00009 0.00006 0.00057
Cl4 -0.00024 -0.00014 0.00123
Cl5 -0.06869 -0.03335 -0.02145
Cl6 0.00074 0.00006 0.00030
Zn1 -0.00093 -0.00069 -0.00288
Zn2 -0.00091 0.00025 0.00355
Zn3 -0.00007 -0.00013 0.00021
Zn4 -0.00330 -0.00046 -0.00126
Zn5 0.00305 -0.00251 -0.00144
Zn6 0.00039 -0.00003 -0.00184
Zn7 0.03429 0.01896 0.00028
Zn8 0.00017 0.00012 0.00000
Zn9 0.00702 0.00363 0.01345
Zn10 -0.00163 0.00318 -0.00036
Se1 0.00254 0.00526 -0.00017
Se2 0.00073 -0.00012 -0.00125
Se3 0.00568 0.00460 0.00537
Se4 -0.00006 0.00045 0.00034
Se5 0.01044 0.00012 0.00292
Se6 0.00091 -0.00053 -0.00012
Se7 -0.00056 0.00023 -0.00084
Se8 0.00027 -0.00040 0.00056
Sb1 -0.00118 0.00070 -0.00186
Sb2 -0.00001 -0.00050 0.00186

Cl5 moved by -0.01500 0.00000 0.00001; energy -98387.110240
S1 -0.00199 0.00100 -0.00456
S2 -0.00759 -0.00492 0.00576
Cl1 -0.00056 0.00085 -0.00038
Cl2 -0.00047 0.00306 0.00159
Cl3 0.00094 -0.00014 0.00007
Cl4 0.00021 -0.00056 0.00005
Cl5 0.07226 0.03641 0.02182
Cl6 0.00021 0.00049 -0.00009
Zn1 0.00038 0.00046 0.00110
Zn2 -0.00008 -0.00059 -0.00385
Zn3 -0.00014 -0.00032 0.00065
Zn4 0.00365 0.00085 -0.00085
Zn5 -0.00368 0.00199 -0.00087
Zn6 0.00019 0.00019 -0.00080
Zn7 -0.03669 -0.02191 -0.00125
Zn8 -0.00036 -0.00003 0.00124
Zn9 -0.00686 -0.00416 -0.01385
Zn10 0.00126 -0.00322 -0.00049
Se1 -0.00272 -0.00511 -0.00390
Se2 -0.00084 -0.00066 -0.00025
Se3 -0.00567 -0.00432 -0.00355
Se4 0.00044 -0.00023 0.00039
Se5 -0.01075 0.00010 -0.00607
Se6 -0.00126 0.00054 0.00193
Se7 -0.00054 0.00014 -0.00032
Se8 -0.00043 0.00037 0.00022
Sb1 0.00087 -0.00047 0.00489
Sb2 0.00023 0.00022 0.00136

Cl5 moved by 0.00688 0.01333 -0.00001; energy -98387.110278
S1 -0.00021 0.00144 -0.00038
S2 0.00815 0.00409 -0.00416
Cl1 -0.00063 0.00090 0.00162
Cl2 -0.00106 0.00247 -0.00044
Cl3 0.00039 0.00029 0.00053
Cl4 0.00007 -0.00067 0.00123
Cl5 -0.06150 -0.04343 -0.02139
Cl6 0.00036 -0.00020 0.00025
Zn1 -0.00037 -0.00003 -0.00135
Zn2 -0.00042 -0.00090 0.00343
Zn3 0.00007 -0.00006 -0.00024
Zn4 -0.00201 -0.00229 -0.00107
Zn5 0.00188 -0.00307 -0.00105
Zn6 -0.00055 -0.00018 -0.00325
Zn7 0.03328 0.01935 0.00019
Zn8 0.00001 0.00005 0.00044
Zn9 0.00704 0.00338 0.01365
Zn10 -0.00062 0.00381 -0.00054
Se1 0.00496 0.00960 0.00277
Se2 0.00058 0.00021 -0.00129
Se3 0.00604 0.00385 0.00530
Se4 0.00001 0.00065 0.00057
Se5 0.00531 0.00006 0.00002
Se6 -0.00001 0.00196 0.00584
Se7 -0.00052 0.00015 -0.00082
Se8 0.00004 -0.00034 0.00034
Sb1 0.00001 -0.00105 -0.00196
Sb2 -0.00028 -0.00005 0.00177

Cl5 moved by -0.00688 -0.01333 0.00001; energy -98387.110248
S1 -0.00025 -0.00116 0.00172
S2 -0.00785 -0.00421 0.00569
Cl1 0.00015 -0.00027 -0.00046
Cl2 0.00249 -0.00186 0.00158
Cl3 0.00047 -0.00037 0.00011
Cl4 -0.00009 -0.00003 0.00006
Cl5 0.06514 0.04606 0.02179
Cl6 0.00058 0.00074 -0.00003
Zn1 -0.00017 -0.00019 -0.00042
Zn2 -0.00058 0.00058 -0.00374
Zn3 -0.00029 -0.00039 0.00112
Zn4 0.00237 0.00265 -0.00104
Zn5 -0.00252 0.00255 -0.00126
Zn6 0.00113 0.00033 0.00060
Zn7 -0.03593 -0.02158 -0.00115
Zn8 -0.00020 0.00003 0.00079
Zn9 -0.00676 -0.00414 -0.01408
Zn10 0.00025 -0.00384 -0.00031
Se1 -0.00520 -0.00961 -0.00702
Se2 -0.00068 -0.00100 -0.00021
Se3 -0.00600 -0.00362 -0.00348
Se4 0.00037 -0.00044 0.00014
Se5 -0.00545 0.00014 -0.00300
Se6 -0.00039 -0.00194 -0.00398
Se7 -0.00058 0.00023 -0.00034
Se8 -0.00019 0.00031 0.00046
Sb1 -0.00033 0.00131 0.00499
Sb2 0.00051 -0.00026 0.00145

Cl5 moved by 0.00086 0.00052 0.01497; energy -98387.109947
S1 0.00383 -0.00301 0.01177
S2 -0.00323 -0.00204 0.00079
Cl1 -0.00076 0.00021 0.00452
Cl2 -0.00020 -0.00025 -0.00317
Cl3 0.00040 -0.00008 0.00106
Cl4 -0.00019 -0.00051 0.00232
Cl5 -0.02792 -0.01651 -0.11018
Cl6 0.00038 0.00024 0.00078
Zn1 -0.00102 -0.00165 -0.00507
Zn2 0.00009 0.00017 0.00541
Zn3 -0.00065 0.00067 0.00044
Zn4 -0.00006 0.00014 0.00407
Zn5 0.00224 0.00022 -0.00173
Zn6 -0.00150 0.00013 -0.00564
Zn7 -0.00081 -0.00116 0.00595
Zn8 0.00047 -0.00085 0.00067
Zn9 0.02198 0.01239 0.06857
Zn10 0.00137 0.00189 -0.00090
Se1 0.00260 0.00625 -0.00116
Se2 -0.00269 -0.00200 0.00216
Se3 0.00327 0.00250 0.00279
Se4 0.00014 0.00169 0.00046
Se5 0.00644 -0.00042 -0.00071
Se6 -0.00077 0.00525 0.01161
Se7 -0.00049 0.00022 -0.00112
Se8 0.00132 -0.00080 0.00065
Sb1 -0.00480 -0.00285 0.00322
Sb2 0.00055 0.00012 0.00242

Cl5 moved by -0.00086 -0.00052 -0.01497; energy -98387.109969
S1 -0.00417 0.00311 -0.01014
S2 0.00369 0.00198 0.00060
Cl1 0.00028 0.00042 -0.00333
Cl2 0.00162 0.00086 0.00431
Cl3 0.00046 0.00001 -0.00044
Cl4 0.00017 -0.00020 -0.00104
Cl5 0.02587 0.01601 0.10497
Cl6 0.00057 0.00031 -0.00059
Zn1 0.00046 0.00139 0.00329
Zn2 -0.00107 -0.00050 -0.00574
Zn3 0.00045 -0.00115 0.00040
Zn4 0.00039 0.00021 -0.00617
Zn5 -0.00286 -0.00071 -0.00054
Zn6 0.00204 0.00004 0.00299
Zn7 0.00126 0.00030 -0.00664
Zn8 -0.00069 0.00096 0.00054
Zn9 -0.01949 -0.01170 -0.06406
Zn10 -0.00171 -0.00192 0.00008
Se1 -0.00277 -0.00609 -0.00284
Se2 0.00267 0.00127 -0.00375
Se3 -0.00332 -0.00230 -0.00101
Se4 0.00023 -0.00148 0.00028
Se5 -0.00657 0.00062 -0.00219
Se6 0.00033 -0.00506 -0.00952
Se7 -0.00061 0.00015 -0.00002
Se8 -0.00149 0.00076 0.00017
Sb1 0.00460 0.00316 -0.00039
Sb2 -0.00033 -0.00042 0.00079

Cl6 moved by 0.01500 0.00000 -0.00001; energy -98387.110134
S1 0.00731 0.00501 0.00493
S2 0.00168 -0.00073 -0.00419
Cl1 0.00104 0.00798 -0.00080
Cl2 0.00019 0.00045 0.00039
Cl3 0.00159 -0.00277 0.00093
Cl4 0.01292 -0.00367 -0.00275
Cl5 0.00048 0.00022 0.00011
Cl6 -0.08581 -0.04169 0.01353
Zn1 0.05171 0.02941 0.00481
Zn2 -0.00039 -0.00021 0.00007
Zn3 -0.00026 -0.00042 0.00088
Zn4 0.00367 -0.00221 -0.00104
Zn5 -0.00406 -0.00108 -0.00067
Zn6 0.00002 0.00142 -0.00518
Zn7 -0.00037 -0.00106 0.00139
Zn8 -0.00029 0.00002 0.00093
Zn9 -0.00140 0.00306 -0.00076
Zn10 0.00517 0.00230 -0.00882
Se1 -0.00005 -0.00011 -0.00298
Se2 -0.00008 -0.00054 -0.00108
Se3 0.00119 -0.00050 0.00191
Se4 0.00024 0.00008 0.00029
Se5 -0.00017 0.00006 -0.00214
Se6 0.00574 0.00454 -0.00344
Se7 -0.00052 0.00010 -0.00059
Se8 -0.00020 -0.00007 0.00027
Sb1 0.00023 0.00038 0.00199
Sb2 0.00043 0.00004 0.00200

Cl6 moved by -0.01500 0.00000 0.00001; energy -98387.110098
S1 -0.00784 -0.00487 -0.00360
S2 -0.00127 0.00066 0.00563
Cl1 -0.00153 -0.00738 0.00198
Cl2 0.00122 0.00016 0.00073
Cl3 -0.00072 0.00268 -0.00030
Cl4 -0.01321 0.00302 0.00417
Cl5 -0.00006 0.00074 0.00031
Cl6 0.09099 0.04517 -0.01310
Zn1 -0.05614 -0.03256 -0.00668
Zn2 -0.00056 -0.00010 -0.00039
Zn3 0.00006 -0.00004 -0.00002
Zn4 -0.00333 0.00254 -0.00107
Zn5 0.00343 0.00060 -0.00162
Zn6 0.00053 -0.00131 0.00252
Zn7 0.00080 0.00019 -0.00205
Zn8 0.00009 0.00007 0.00030
Zn9 0.00163 -0.00367 -0.00005
Zn10 -0.00560 -0.00229 0.00776
Se1 -0.00012 0.00028 -0.00106
Se2 -0.00003 -0.00024 -0.00043
Se3 -0.00125 0.00064 -0.00010
Se4 0.00013 0.00014 0.00045
Se5 0.00005 0.00013 -0.00083
Se6 -0.00602 -0.00439 0.00524
Se7 -0.00057 0.00027 -0.00056
Se8 0.00005 0.00003 0.00054
Sb1 -0.00054 -0.00014 0.00099
Sb2 -0.00021 -0.00034 0.00123

Cl6 moved by 0.00688 0.01333 -0.00001; energy -98387.110148
S1 0.00777 0.00404 0.00489
S2 0.00024 0.00144 0.00179
Cl1 0.00299 0.01352 -0.00303
Cl2 0.00061 0.00065 0.00045
Cl3 -0.00135 0.00211 0.00095
Cl4 0.00693 -0.00264 -0.00055
Cl5 0.00014 -0.00001 0.00016
Cl6 -0.07644 -0.05498 0.01356
Zn1 0.05003 0.03065 0.00482
Zn2 -0.00133 -0.00036 0.00147
Zn3 -0.00037 -0.00026 0.00090
Zn4 0.00248 -0.00278 -0.00145
Zn5 -0.00281 -0.00287 -0.00085
Zn6 0.00130 -0.00100 -0.00507
Zn7 0.00015 -0.00038 -0.00011
Zn8 -0.00020 -0.00013 0.00092
Zn9 -0.00036 0.00369 -0.00054
Zn10 0.00459 0.00305 -0.00884
Se1 -0.00026 0.00022 -0.00307
Se2 -0.00010 -0.00035 -0.00080
Se3 0.00015 0.00172 -0.00369
Se4 0.00018 0.00017 0.00028
Se5 -0.00014 0.00001 -0.00214
Se6 0.00600 0.00397 -0.00338
Se7 -0.00072 0.00023 -0.00093
Se8 -0.00018 -0.00010 0.00027
Sb1 0.00017 0.00032 0.00188
Sb2 0.00052 0.00006 0.00211

Cl6 moved by -0.00688 -0.01333 0.00001; energy -98387.110114
S1 -0.00832 -0.00386 -0.00355
S2 0.00018 -0.00146 -0.00029
Cl1 -0.00355 -0.01315 0.00435
Cl2 0.00080 -0.00005 0.00067
Cl3 0.00222 -0.00218 -0.00032
Cl4 -0.00698 0.00193 0.00185
Cl5 0.00028 0.00097 0.00026
Cl6 0.08184 0.05772 -0.01317
Zn1 -0.05487 -0.03277 -0.00669
Zn2 0.00037 0.00004 -0.00178
Zn3 0.00016 -0.00020 -0.00004
Zn4 -0.00215 0.00312 -0.00065
Zn5 0.00220 0.00237 -0.00144
Zn6 -0.00078 0.00116 0.00241
Zn7 0.00029 -0.00048 -0.00056
Zn8 0.00000 0.00022 0.00030
Zn9 0.00061 -0.00430 -0.00027
Zn10 -0.00494 -0.00318 0.00781
Se1 0.00009 -0.00005 -0.00098
Se2 -0.00001 -0.00043 -0.00070
Se3 -0.00026 -0.00156 0.00545
Se4 0.00019 0.00006 0.00045
Se5 0.00003 0.00018 -0.00083
Se6 -0.00625 -0.00387 0.00518
Se7 -0.00038 0.00014 -0.00023
Se8 0.00003 0.00006 0.00054
Sb1 -0.00048 -0.00008 0.00110
Sb2 -0.00030 -0.00036 0.00112

Cl6 moved by 0.00086 0.00052 0.01497; energy -98387.110088
S1 0.00398 0.00255 0.00200
S2 -0.00279 0.00250 0.00990
Cl1 -0.00072 -0.00535 0.00044
Cl2 0.00079 0.00044 0.00127
Cl3 0.00095 0.00024 -0.00219
Cl4 -0.00518 0.00190 0.00050
Cl5 0.00041 0.00051 0.00089
Cl6 0.00611 0.00388 -0.09223
Zn1 0.01605 0.00966 0.00551
Zn2 0.00081 -0.00036 -0.00337
Zn3 0.00019 -0.00004 -0.00102
Zn4 -0.00147 -0.00061 -0.00132
Zn5 -0.00060 -0.00045 0.00334
Zn6 -0.00045 -0.00036 0.00270
Zn7 0.00058 0.00072 -0.00354
Zn8 -0.00004 0.00008 -0.00069
Zn9 -0.00131 -0.00130 -0.00061
Zn10 -0.01497 -0.00834 0.06174
Se1 0.00017 0.00017 0.00186
Se2 -0.00024 -0.00002 0.00034
Se3 0.00061 -0.00399 0.00986
Se4 0.00028 0.00019 0.00089
Se5 0.00021 0.00027 0.00048
Se6 -0.00234 -0.00155 0.00222
Se7 -0.00021 -0.00022 0.00070
Se8 0.00008 0.00006 0.00079
Sb1 -0.00051 -0.00033 -0.00031
Sb2 -0.00040 -0.00023 -0.00015

Cl6 moved by -0.00086 -0.00052 -0.01497; energy -98387.110060
S1 -0.00443 -0.00234 -0.00058
S2 0.00331 -0.00267 -0.00867
Cl1 0.00025 0.00603 0.00069
Cl2 0.00064 0.00017 -0.00012
Cl3 -0.00010 -0.00031 0.00282
Cl4 0.00520 -0.00261 0.00074
Cl5 0.00001 0.00045 -0.00045
Cl6 -0.00731 -0.00458 0.09730
Zn1 -0.01632 -0.00973 -0.00703
Zn2 -0.00180 0.00005 0.00306
Zn3 -0.00040 -0.00042 0.00188
Zn4 0.00181 0.00098 -0.00082
Zn5 -0.00004 -0.00005 -0.00566
Zn6 0.00100 0.00051 -0.00534
Zn7 -0.00015 -0.00162 0.00288
Zn8 -0.00016 0.00001 0.00192
Zn9 0.00158 0.00069 -0.00023
Zn10 0.01639 0.00933 -0.06723
Se1 -0.00034 0.00001 -0.00592
Se2 0.00013 -0.00075 -0.00182
Se3 -0.00075 0.00429 -0.00830
Se4 0.00009 0.00004 -0.00015
Se5 -0.00032 -0.00007 -0.00344
Se6 0.00197 0.00160 -0.00037
Se7 -0.00088 0.00058 -0.00182
Se8 -0.00023 -0.00010 0.00001
Sb1 0.00021 0.00058 0.00328
Sb2 0.00063 -0.00006 0.00337

Zn1 moved by 0.01500 0.00000 -0.00001; energy -98387.109980
S1 0.01413 0.00649 0.02403
S2 0.00001 0.00044 0.00342
Cl1 0.00229 -0.00714 0.00388
Cl2 0.00075 -0.00062 -0.00109
Cl3 -0.00062 0.00089 -0.00046
Cl4 0.02571 -0.01388 -0.02251
Cl5 -0.00045 0.00071 -0.00051
Cl6 0.05634 0.03286 0.01217
Zn1 -0.10674 -0.00827 -0.01099
Zn2 0.00089 0.00018 -0.00105
Zn3 -0.00009 0.00009 -0.00009
Zn4 -0.00550 0.00141 -0.00207
Zn5 0.00343 0.00159 0.00153
Zn6 0.00598 -0.01361 0.00496
Zn7 0.00078 0.00041 -0.00162
Zn8 0.00044 0.00000 0.00067
Zn9 0.00075 -0.00467 0.00153
Zn10 0.00592 0.00369 -0.01618
Se1 -0.00003 -0.00010 -0.00133
Se2 0.00009 -0.00019 -0.00062
Se3 -0.00027 -0.00066 0.00292
Se4 0.00008 0.00031 0.00005
Se5 -0.00018 0.00026 -0.00096
Se6 -0.00246 0.00020 0.00091
Se7 -0.00023 0.00034 -0.00099
Se8 0.00022 0.00018 0.00071
Sb1 -0.00084 -0.00009 0.00118
Sb2 -0.00040 -0.00080 0.00251

Zn1 moved by -0.01500 0.00000 0.00001; energy -98387.110002
S1 -0.01434 -0.00637 -0.02284
S2 0.00042 -0.00051 -0.00198
Cl1 -0.00296 0.00800 -0.00289
Cl2 0.00067 0.00123 0.00221
Cl3 0.00149 -0.00094 0.00112
Cl4 -0.02699 0.01466 0.02507
Cl5 0.00086 0.00025 0.00091
Cl6 -0.05151 -0.02952 -0.01191
Zn1 0.10352 0.00360 0.00835
Zn2 -0.00185 -0.00050 0.00075
Zn3 -0.00011 -0.00055 0.00096
Zn4 0.00583 -0.00105 -0.00003
Zn5 -0.00404 -0.00210 -0.00391
Zn6 -0.00552 0.01375 -0.00760
Zn7 -0.00034 -0.00128 0.00097
Zn8 -0.00063 0.00009 0.00056
Zn9 -0.00048 0.00404 -0.00233
Zn10 -0.00623 -0.00368 0.01530
Se1 -0.00014 0.00028 -0.00273
Se2 -0.00019 -0.00059 -0.00089
Se3 0.00017 0.00083 -0.00117
Se4 0.00030 -0.00008 0.00068
Se5 0.00006 -0.00007 -0.00201
Se6 0.00210 -0.00015 0.00096
Se7 -0.00087 0.00004 -0.00018
Se8 -0.00037 -0.00022 0.00009
Sb1 0.00053 0.00033 0.00181
Sb2 0.00062 0.00050 0.00073

Zn1 moved by 0.00688 0.01333 -0.00001; energy -98387.109993
S1 0.01194 0.00981 0.02425
S2 -0.00051 0.00030 0.00307
Cl1 0.00024 0.02939 -0.02243
Cl2 0.00061 -0.00040 -0.00019
Cl3 0.00073 -0.00111 -0.00048
Cl4 -0.00584 0.00561 0.00431
Cl5 -0.00060 0.00093 -0.00145
Cl6 0.05483 0.03305 0.01210
Zn1 -0.05629 -0.08906 -0.01165
Zn2 0.00058 -0.00003 -0.00142
Zn3 0.00022 -0.00043 -0.00009
Zn4 -0.00360 0.00259 0.00079
Zn5 0.00321 0.00195 0.00148
Zn6 -0.00952 0.01155 0.00489
Zn7 0.00113 0.00059 -0.00125
Zn8 0.00008 0.00058 0.00067
Zn9 -0.00121 -0.00578 -0.00121
Zn10 0.00586 0.00360 -0.01600
Se1 -0.00020 0.00018 -0.00132
Se2 0.00021 -0.00020 -0.00119
Se3 0.00012 -0.00020 0.00313
Se4 0.00032 -0.00007 0.00009
Se5 0.00002 -0.00007 -0.00095
Se6 -0.00088 -0.00247 0.00092
Se7 -0.00031 0.00022 -0.00042
Se8 0.00024 0.00015 0.00074
Sb1 -0.00097 -0.00004 0.00231
Sb2 -0.00040 -0.00066 0.00128

Zn1 moved by -0.00688 -0.01333 0.00001; energy -98387.110012
S1 -0.01236 -0.00934 -0.02305
S2 0.00094 -0.00037 -0.00165
Cl1 0.00001 -0.03060 0.02490
Cl2 0.00081 0.00100 0.00130
Cl3 0.00016 0.00104 0.00114
Cl4 0.00590 -0.00658 -0.00319
Cl5 0.00102 0.00003 0.00187
Cl6 -0.04970 -0.03056 -0.01184
Zn1 0.05070 0.08874 0.00897
Zn2 -0.00154 -0.00028 0.00111
Zn3 -0.00043 -0.00003 0.00095
Zn4 0.00393 -0.00222 -0.00289
Zn5 -0.00384 -0.00242 -0.00386
Zn6 0.01003 -0.01149 -0.00753
Zn7 -0.00070 -0.00146 0.00060
Zn8 -0.00027 -0.00049 0.00056
Zn9 0.00146 0.00515 0.00040
Zn10 -0.00615 -0.00363 0.01512
Se1 0.00003 0.00000 -0.00274
Se2 -0.00032 -0.00059 -0.00032
Se3 -0.00022 0.00038 -0.00137
Se4 0.00005 0.00030 0.00063
Se5 -0.00014 0.00027 -0.00202
Se6 0.00050 0.00254 0.00095
Se7 -0.00079 0.00016 -0.00074
Se8 -0.00039 -0.00018 0.00006
Sb1 0.00066 0.00028 0.00068
Sb2 0.00062 0.00036 0.00196

Zn1 moved by 0.00086 0.00052 0.01497; energy -98387.109963
S1 0.02060 0.01340 0.06479
S2 -0.00039 -0.00043 -0.00065
Cl1 -0.00091 -0.02174 0.02032
Cl2 0.00035 -0.00163 -0.00364
Cl3 -0.00318 -0.00234 0.00483
Cl4 -0.01991 0.00964 0.02053
Cl5 -0.00184 0.00101 -0.00398
Cl6 0.01008 0.00608 0.00681
Zn1 -0.01465 -0.00953 -0.10600
Zn2 0.00062 0.00057 0.00386
Zn3 -0.00105 -0.00079 0.00211
Zn4 -0.00714 0.00764 0.00545
Zn5 0.01026 0.00604 -0.00678
Zn6 0.00669 0.00407 -0.01387
Zn7 0.00138 0.00021 0.00369
Zn8 -0.00042 -0.00016 0.00249
Zn9 0.00360 -0.01019 0.00606
Zn10 -0.00253 -0.00150 -0.00506
Se1 -0.00097 -0.00047 -0.00580
Se2 -0.00006 -0.00040 -0.00165
Se3 -0.00070 -0.00040 -0.00038
Se4 -0.00038 -0.00028 -0.00027
Se5 -0.00086 -0.00038 -0.00482
Se6 -0.00030 -0.00006 0.00456
Se7 -0.00057 0.00018 -0.00150
Se8 -0.00026 -0.00009 -0.00010
Sb1 0.00076 0.00161 0.00450
Sb2 0.00178 -0.00005 0.00451

Zn1 moved by -0.00086 -0.00052 -0.01497; energy -98387.109963
S1 -0.02317 -0.01447 -0.06834
S2 0.00082 0.00036 0.00206
Cl1 0.00056 0.02165 -0.01914
Cl2 0.00106 0.00222 0.00473
Cl3 0.00405 0.00227 -0.00420
Cl4 0.01930 -0.00990 -0.01924
Cl5 0.00224 -0.00005 0.00437
Cl6 -0.00970 -0.00587 -0.00671
Zn1 0.01725 0.01120 0.10947
Zn2 -0.00158 -0.00088 -0.00414
Zn3 0.00082 0.00032 -0.00124
Zn4 0.00747 -0.00729 -0.00761
Zn5 -0.01090 -0.00653 0.00447
Zn6 -0.00610 -0.00389 0.01122
Zn7 -0.00094 -0.00107 -0.00432
Zn8 0.00022 0.00025 -0.00125
Zn9 -0.00335 0.00957 -0.00693
Zn10 0.00220 0.00147 0.00423
Se1 0.00079 0.00064 0.00171
Se2 -0.00005 -0.00038 0.00014
Se3 0.00061 0.00058 0.00211
Se4 0.00075 0.00050 0.00097
Se5 0.00074 0.00057 0.00184
Se6 -0.00009 0.00011 -0.00267
Se7 -0.00053 0.00020 0.00033
Se8 0.00012 0.00006 0.00090
Sb1 -0.00107 -0.00133 -0.00150
Sb2 -0.00153 -0.00026 -0.00125

Zn2 moved by 0.01500 0.00000 -0.00001; energy -98387.110116
S1 -0.00006 -0.00052 -0.00135
S2 -0.00206 -0.00034 -0.00008
Cl1 -0.00017 0.00007 0.00010
Cl2 0.03482 0.02163 -0.00255
Cl3 -0.00014 0.00023 0.00077
Cl4 -0.00035 -0.00012 -0.00002
Cl5 -0.00021 0.00079 0.00079
Cl6 0.00055 -0.00072 0.00144
Zn1 0.00109 0.00037 0.00011
Zn2 -0.08809 0.01261 -0.00740
Zn3 -0.00217 0.00071 0.00616
Zn4 0.00466 0.00264 0.01280
Zn5 0.00022 -0.00413 -0.00187
Zn6 0.00090 0.00084 -0.00028
Zn7 0.00370 -0.00640 -0.00493
Zn8 0.00033 -0.00109 -0.00148
Zn9 0.00301 0.00138 -0.00202
Zn10 -0.00512 0.00195 0.00036
Se1 0.03612 -0.02887 0.01996
Se2 0.00032 -0.00114 -0.00093
Se3 0.00809 0.00303 -0.01412
Se4 0.00025 -0.00037 -0.00155
Se5 0.00227 -0.00673 -0.00383
Se6 -0.00009 0.00033 -0.00090
Se7 -0.00332 0.00101 -0.00155
Se8 -0.00046 0.00177 0.00202
Sb1 0.00055 0.00353 0.00429
Sb2 0.00532 -0.00245 -0.00397

Zn2 moved by -0.01500 0.00000 0.00001; energy -98387.110135
S1 -0.00039 0.00073 0.00275
S2 0.00251 0.00027 0.00150
Cl1 -0.00031 0.00056 0.00107
Cl2 -0.03087 -0.01909 0.00407
Cl3 0.00099 -0.00030 -0.00013
Cl4 0.00032 -0.00059 0.00130
Cl5 0.00063 0.00018 -0.00039
Cl6 0.00039 0.00127 -0.00123
Zn1 -0.00165 -0.00060 -0.00190
Zn2 0.08614 -0.01674 0.00789
Zn3 0.00196 -0.00118 -0.00533
Zn4 -0.00428 -0.00225 -0.01485
Zn5 -0.00085 0.00362 -0.00043
Zn6 -0.00033 -0.00069 -0.00238
Zn7 -0.00333 0.00549 0.00426
Zn8 -0.00053 0.00118 0.00271
Zn9 -0.00272 -0.00200 0.00127
Zn10 0.00477 -0.00200 -0.00121
Se1 -0.03773 0.03063 -0.02547
Se2 -0.00043 0.00036 -0.00057
Se3 -0.00804 -0.00287 0.01589
Se4 0.00008 0.00062 0.00226
Se5 -0.00267 0.00729 0.00107
Se6 -0.00030 -0.00028 0.00276
Se7 0.00222 -0.00063 0.00038
Se8 0.00031 -0.00183 -0.00122
Sb1 -0.00087 -0.00331 -0.00137
Sb2 -0.00502 0.00216 0.00729

Zn2 moved by 0.00688 0.01333 -0.00001; energy -98387.110110
S1 0.00027 -0.00004 -0.00157
S2 -0.00133 -0.00160 -0.00010
Cl1 -0.00040 0.00043 0.00010
Cl2 0.03551 0.02242 -0.00250
Cl3 -0.00040 0.00048 0.00164
Cl4 -0.00005 -0.00063 -0.00002
Cl5 0.00040 -0.00031 0.00078
Cl6 0.00046 -0.00036 0.00055
Zn1 0.00066 0.00007 0.00020
Zn2 -0.02938 -0.08506 -0.00818
Zn3 -0.00099 0.00067 -0.00156
Zn4 0.00451 0.00303 0.01299
Zn5 -0.00097 -0.00569 -0.00021
Zn6 0.00136 0.00111 -0.00028
Zn7 -0.00335 0.00532 -0.00498
Zn8 -0.00016 -0.00221 0.00632
Zn9 0.00280 0.00173 -0.00204
Zn10 -0.00326 0.00235 -0.00124
Se1 -0.00482 0.00480 -0.00416
Se2 -0.00054 0.00026 -0.00093
Se3 0.00637 0.00606 -0.01382
Se4 0.00162 -0.00108 0.00194
Se5 -0.00972 0.04563 0.02075
Se6 -0.00072 0.00026 -0.00080
Se7 -0.00117 -0.00261 -0.00157
Se8 -0.00047 0.00036 -0.00149
Sb1 0.00316 -0.00068 0.00432
Sb2 0.00062 0.00528 -0.00415

Zn2 moved by -0.00688 -0.01333 0.00001; energy -98387.110127
S1 -0.00071 0.00024 0.00297
S2 0.00178 0.00154 0.00152
Cl1 -0.00008 0.00020 0.00107
Cl2 -0.03113 -0.02027 0.00404
Cl3 0.00127 -0.00055 -0.00100
Cl4 0.00002 -0.00008 0.00130
Cl5 0.00003 0.00127 -0.00038
Cl6 0.00048 0.00090 -0.00033
Zn1 -0.00121 -0.00030 -0.00198
Zn2 0.02446 0.08540 0.00863
Zn3 0.00077 -0.00113 0.00243
Zn4 -0.00412 -0.00264 -0.01505
Zn5 0.00032 0.00519 -0.00209
Zn6 -0.00079 -0.00095 -0.00238
Zn7 0.00372 -0.00624 0.00432
Zn8 -0.00006 0.00231 -0.00513
Zn9 -0.00252 -0.00233 0.00130
Zn10 0.00289 -0.00238 0.00039
Se1 0.00486 -0.00504 0.00031
Se2 0.00044 -0.00105 -0.00057
Se3 -0.00642 -0.00575 0.01559
Se4 -0.00126 0.00131 -0.00121
Se5 0.01037 -0.04739 -0.02515
Se6 0.00033 -0.00021 0.00266
Se7 0.00007 0.00299 0.00040
Se8 0.00032 -0.00044 0.00228
Sb1 -0.00348 0.00093 -0.00140
Sb2 -0.00035 -0.00552 0.00746

Zn2 moved by 0.00086 0.00052 0.01497; energy -98387.109966
S1 0.00044 0.00077 -0.00057
S2 0.00018 -0.00004 0.00438
Cl1 0.00024 0.00062 -0.00172
Cl2 0.00559 0.00347 0.00691
Cl3 0.00184 -0.00059 -0.00292
Cl4 0.00050 -0.00004 -0.00180
Cl5 0.00390 0.00258 0.00554
Cl6 0.00070 0.00190 -0.00311
Zn1 -0.00108 -0.00104 0.00327
Zn2 -0.01147 -0.00774 -0.10799
Zn3 0.00122 -0.00073 0.00369
Zn4 0.00231 0.00144 -0.00315
Zn5 -0.00301 0.00729 0.00346
Zn6 -0.00085 -0.00019 0.00299
Zn7 -0.00456 -0.00328 -0.01323
Zn8 0.00008 0.00144 0.00378
Zn9 -0.00865 -0.00576 -0.00638
Zn10 0.00526 -0.00603 0.00417
Se1 0.02602 -0.02090 0.02017
Se2 -0.00064 -0.00075 -0.00091
Se3 -0.01487 -0.00831 0.05566
Se4 -0.00051 0.00050 -0.00082
Se5 -0.00716 0.03317 0.02114
Se6 0.00083 0.00024 -0.00023
Se7 -0.00088 -0.00001 -0.00023
Se8 -0.00005 -0.00076 -0.00089
Sb1 0.00224 0.00160 0.00349
Sb2 0.00238 0.00116 0.00531

Zn2 moved by -0.00086 -0.00052 -0.01497; energy -98387.109986
S1 -0.00088 -0.00055 0.00198
S2 0.00027 -0.00003 -0.00297
Cl1 -0.00072 0.00001 0.00290
Cl2 -0.00442 -0.00303 -0.00590
Cl3 -0.00099 0.00052 0.00358
Cl4 -0.00053 -0.00066 0.00309
Cl5 -0.00348 -0.00162 -0.00513
Cl6 0.00024 -0.00137 0.00334
Zn1 0.00053 0.00081 -0.00506
Zn2 0.01274 0.00880 0.10459
Zn3 -0.00147 0.00031 -0.00286
Zn4 -0.00195 -0.00107 0.00102
Zn5 0.00238 -0.00779 -0.00570
Zn6 0.00143 0.00035 -0.00565
Zn7 0.00503 0.00244 0.01262
Zn8 -0.00026 -0.00140 -0.00259
Zn9 0.00890 0.00513 0.00558
Zn10 -0.00561 0.00599 -0.00496
Se1 -0.02705 0.02176 -0.02441
Se2 0.00054 -0.00002 -0.00059
Se3 0.01340 0.00766 -0.05037
Se4 0.00087 -0.00027 0.00154
Se5 0.00728 -0.03405 -0.02429
Se6 -0.00121 -0.00019 0.00210
Se7 -0.00022 0.00038 -0.00096
Se8 -0.00009 0.00070 0.00168
Sb1 -0.00259 -0.00138 -0.00053
Sb2 -0.00211 -0.00143 -0.00203

Zn3 moved by 0.01500 0.00000 -0.00001; energy -98387.110021
S1 -0.00026 0.00007 0.00081
S2 0.00013 0.00008 0.00077
Cl1 -0.00066 0.00043 0.00108
Cl2 0.00091 0.00030 0.00111
Cl3 0.00026 -0.00005 0.00038
Cl4 0.00014 -0.00057 0.00082
Cl5 0.00024 0.00066 -0.00035
Cl6 0.00031 0.00006 0.00041
Zn1 -0.00026 0.00024 -0.00185
Zn2 -0.00255 -0.00009 0.00132
Zn3 -0.10108 -0.01035 0.02058
Zn4 0.00014 0.00024 -0.00103
Zn5 -0.00034 -0.00061 -0.00133
Zn6 0.00082 0.00005 -0.00166
Zn7 0.00072 -0.00078 -0.00005
Zn8 0.00163 -0.00816 -0.00286
Zn9 0.00064 -0.00007 -0.00006
Zn10 -0.00068 0.00017 -0.00061
Se1 0.00856 0.00206 -0.02621
Se2 0.00204 -0.00356 -0.00234
Se3 0.00023 -0.00049 0.00197
Se4 0.03865 0.02384 -0.02549
Se5 -0.00052 0.00110 -0.00101
Se6 -0.00023 0.00002 0.00109
Se7 0.02680 -0.01747 0.02451
Se8 -0.00011 -0.00008 0.00088
Sb1 -0.00127 0.01402 0.00873
Sb2 0.02572 -0.00105 0.00038

Zn3 moved by -0.01500 0.00000 0.00001; energy -98387.110028
S1 -0.00018 0.00015 0.00060
S2 0.00031 -0.00015 0.00066
Cl1 0.00018 0.00020 0.00009
Cl2 0.00049 0.00030 0.00000
Cl3 0.00060 -0.00002 0.00026
Cl4 -0.00017 -0.00014 0.00048
Cl5 0.00017 0.00029 0.00076
Cl6 0.00063 0.00048 -0.00021
Zn1 -0.00028 -0.00048 0.00006
Zn2 0.00158 -0.00025 -0.00161
Zn3 0.10011 0.00639 -0.01741
Zn4 0.00021 0.00013 -0.00107
Zn5 -0.00029 0.00012 -0.00098
Zn6 -0.00026 0.00011 -0.00100
Zn7 -0.00030 -0.00010 -0.00059
Zn8 -0.00186 0.00824 0.00410
Zn9 -0.00038 -0.00055 -0.00075
Zn10 0.00033 -0.00021 -0.00024
Se1 -0.00845 -0.00190 0.02218
Se2 -0.00222 0.00319 0.00104
Se3 -0.00032 0.00067 -0.00024
Se4 -0.03593 -0.02187 0.02504
Se5 0.00041 -0.00091 -0.00196
Se6 -0.00015 0.00004 0.00078
Se7 -0.02957 0.01913 -0.02702
Se8 -0.00005 0.00004 -0.00009
Sb1 0.00102 -0.01379 -0.00572
Sb2 -0.02561 0.00088 0.00280

Zn3 moved by 0.00688 0.01333 -0.00001; energy -98387.110019
S1 -0.00026 0.00009 0.00082
S2 -0.00015 0.00042 0.00188
Cl1 -0.00035 0.00055 0.00075
Cl2 0.00084 0.00023 0.00001
Cl3 0.00035 -0.00018 0.00038
Cl4 -0.00009 -0.00077 0.00113
Cl5 0.00031 0.00068 0.00075
Cl6 0.00023 0.00023 0.00042
Zn1 0.00002 -0.00030 -0.00183
Zn2 -0.00060 0.00035 -0.00001
Zn3 -0.05542 -0.08529 0.02170
Zn4 0.00063 0.00052 -0.00074
Zn5 -0.00065 -0.00010 -0.00137
Zn6 0.00047 0.00057 -0.00165
Zn7 -0.00046 -0.00251 0.00090
Zn8 -0.00672 0.00542 -0.00279
Zn9 0.00015 -0.00037 -0.00043
Zn10 -0.00024 -0.00051 -0.00065
Se1 0.00556 0.00746 -0.02641
Se2 -0.00329 0.03231 0.02372
Se3 0.00003 -0.00006 0.00095
Se4 0.03865 0.02349 -0.02546
Se5 0.00062 -0.00084 -0.00095
Se6 -0.00022 -0.00001 0.00110
Se7 -0.00225 0.00321 -0.00207
Se8 -0.00013 0.00007 0.00087
Sb1 0.01087 0.02295 0.00030
Sb2 0.01211 -0.00761 0.00868

Zn3 moved by -0.00688 -0.01333 0.00001; energy -98387.110030
S1 -0.00018 0.00013 0.00060
S2 0.00059 -0.00050 -0.00046
Cl1 -0.00013 0.00008 0.00043
Cl2 0.00057 0.00037 0.00112
Cl3 0.00051 0.00010 0.00025
Cl4 0.00006 0.00007 0.00016
Cl5 0.00010 0.00027 -0.00035
Cl6 0.00071 0.00031 -0.00022
Zn1 -0.00057 0.00007 0.00004
Zn2 -0.00038 -0.00067 -0.00029
Zn3 0.05174 0.08579 -0.01861
Zn4 -0.00029 -0.00016 -0.00137
Zn5 0.00002 -0.00040 -0.00093
Zn6 0.00009 -0.00042 -0.00102
Zn7 0.00087 0.00164 -0.00154
Zn8 0.00650 -0.00535 0.00404
Zn9 0.00012 -0.00024 -0.00038
Zn10 -0.00011 0.00047 -0.00019
Se1 -0.00562 -0.00702 0.02240
Se2 0.00359 -0.03521 -0.02652
Se3 -0.00012 0.00024 0.00080
Se4 -0.03566 -0.02200 0.02501
Se5 -0.00074 0.00104 -0.00202
Se6 -0.00016 0.00006 0.00078
Se7 0.00149 -0.00309 0.00112
Se8 -0.00003 -0.00011 -0.00008
Sb1 -0.01112 -0.02286 0.00264
Sb2 -0.01188 0.00738 -0.00541

Zn3 moved by 0.00086 0.00052 0.01497; energy -98387.110059
S1 -0.00014 0.00017 -0.00024
S2 0.00074 -0.00123 -0.00124
Cl1 0.00006 0.00050 -0.00022
Cl2 0.00016 0.00039 0.00065
Cl3 0.00068 0.00012 -0.00104
Cl4 0.00028 -0.00018 -0.00017
Cl5 -0.00001 -0.00017 0.00026
Cl6 0.00090 0.00055 -0.00135
Zn1 -0.00078 -0.00042 0.00075
Zn2 0.00515 -0.00534 0.00308
Zn3 0.01383 0.00953 -0.09836
Zn4 -0.00057 0.00005 -0.00005
Zn5 -0.00024 -0.00023 0.00080
Zn6 0.00036 0.00013 0.00053
Zn7 -0.00173 0.00714 0.00274
Zn8 -0.00371 -0.00223 -0.00582
Zn9 -0.00029 -0.00086 0.00057
Zn10 0.00032 0.00021 0.00085
Se1 -0.01594 -0.01002 0.05657
Se2 -0.00271 0.02642 0.02134
Se3 -0.00084 0.00114 -0.00077
Se4 -0.02060 -0.01226 0.01852
Se5 0.00099 0.00069 0.00283
Se6 -0.00034 -0.00007 0.00003
Se7 0.02255 -0.01482 0.02262
Se8 -0.00021 -0.00015 0.00189
Sb1 0.00439 -0.00556 -0.01259
Sb2 -0.00232 0.00649 -0.01218

Zn3 moved by -0.00086 -0.00052 -0.01497; energy -98387.110066
S1 -0.00030 0.00005 0.00166
S2 -0.00030 0.00117 0.00268
Cl1 -0.00054 0.00013 0.00140
Cl2 0.00124 0.00021 0.00046
Cl3 0.00018 -0.00020 0.00169
Cl4 -0.00031 -0.00053 0.00147
Cl5 0.00042 0.00111 0.00014
Cl6 0.00004 -0.00001 0.00157
Zn1 0.00024 0.00019 -0.00255
Zn2 -0.00614 0.00501 -0.00331
Zn3 -0.01193 -0.00877 0.09521
Zn4 0.00092 0.00031 -0.00206
Zn5 -0.00039 -0.00027 -0.00311
Zn6 0.00020 0.00003 -0.00320
Zn7 0.00214 -0.00804 -0.00333
Zn8 0.00353 0.00233 0.00704
Zn9 0.00056 0.00025 -0.00138
Zn10 -0.00068 -0.00025 -0.00169
Se1 0.01431 0.00932 -0.05679
Se2 0.00270 -0.02797 -0.02291
Se3 0.00075 -0.00097 0.00252
Se4 0.02092 0.01246 -0.01751
Se5 -0.00111 -0.00050 -0.00582
Se6 -0.00004 0.00012 0.00185
Se7 -0.02436 0.01567 -0.02389
Se8 0.00007 0.00011 -0.00106
Sb1 -0.00472 0.00588 0.01554
Sb2 0.00261 -0.00683 0.01538

Zn4 moved by 0.01500 0.00000 -0.00001; energy -98387.110010
S1 0.03429 -0.02114 -0.01923
S2 0.04808 0.02592 -0.00076
Cl1 0.00097 -0.00091 0.00125
Cl2 0.00643 0.00363 0.01819
Cl3 -0.00124 0.00011 -0.00098
Cl4 -0.00108 0.00193 0.00246
Cl5 -0.00325 -0.00019 0.00020
Cl6 0.00398 0.00108 -0.00177
Zn1 -0.00595 -0.00145 -0.00784
Zn2 0.00400 0.00239 0.00161
Zn3 -0.00014 0.00031 -0.00033
Zn4 -0.10298 -0.00264 -0.00302
Zn5 0.01580 -0.00168 0.00305
Zn6 0.00073 -0.00154 0.00177
Zn7 0.00369 0.00153 -0.01035
Zn8 0.00041 -0.00020 0.00014
Zn9 0.00395 -0.00867 0.00466
Zn10 -0.00601 0.00927 0.00396
Se1 -0.00069 0.00028 -0.00023
Se2 0.00008 -0.00028 -0.00021
Se3 -0.00138 -0.00034 0.00028
Se4 -0.00007 0.00037 0.00043
Se5 -0.00023 -0.00082 -0.00006
Se6 0.00178 -0.00640 0.00302
Se7 0.00005 0.00053 -0.00113
Se8 0.00010 -0.00031 0.00049
Sb1 -0.00092 -0.00035 0.00095
Sb2 -0.00038 -0.00043 0.00345

Zn4 moved by -0.01500 0.00000 0.00001; energy -98387.110013
S1 -0.03653 0.02294 0.02211
S2 -0.04431 -0.02377 0.00201
Cl1 -0.00145 0.00154 -0.00008
Cl2 -0.00479 -0.00309 -0.01713
Cl3 0.00209 -0.00019 0.00162
Cl4 0.00105 -0.00264 -0.00116
Cl5 0.00370 0.00115 0.00021
Cl6 -0.00302 -0.00053 0.00197
Zn1 0.00539 0.00119 0.00606
Zn2 -0.00494 -0.00270 -0.00196
Zn3 -0.00007 -0.00076 0.00119
Zn4 0.10170 -0.00126 -0.00013
Zn5 -0.01641 0.00130 -0.00531
Zn6 -0.00017 0.00169 -0.00444
Zn7 -0.00323 -0.00238 0.00970
Zn8 -0.00060 0.00029 0.00109
Zn9 -0.00374 0.00802 -0.00547
Zn10 0.00567 -0.00931 -0.00478
Se1 0.00051 -0.00011 -0.00382
Se2 -0.00019 -0.00050 -0.00129
Se3 0.00129 0.00052 0.00146
Se4 0.00045 -0.00014 0.00030
Se5 0.00011 0.00101 -0.00290
Se6 -0.00231 0.00690 -0.00136
Se7 -0.00114 -0.00016 -0.00003
Se8 -0.00025 0.00027 0.00032
Sb1 0.00061 0.00060 0.00203
Sb2 0.00059 0.00013 -0.00020

Zn4 moved by 0.00688 0.01333 -0.00001; energy -98387.110019
S1 -0.00210 0.00450 0.00151
S2 0.04358 0.02866 -0.00115
Cl1 -0.00086 0.00188 0.00122
Cl2 0.00654 0.00415 0.01860
Cl3 0.00269 0.00264 -0.00172
Cl4 0.00157 -0.00260 0.00276
Cl5 -0.00196 -0.00198 0.00028
Cl6 -0.00004 -0.00122 -0.00128
Zn1 -0.00179 0.00112 0.00243
Zn2 0.00375 0.00273 0.00158
Zn3 -0.00007 0.00033 -0.00004
Zn4 -0.04963 -0.08895 -0.00190
Zn5 0.00555 -0.00970 0.00354
Zn6 -0.00317 -0.00430 -0.00738
Zn7 0.00340 0.00163 -0.01021
Zn8 0.00036 -0.00023 -0.00019
Zn9 -0.00552 0.00682 0.00471
Zn10 0.00566 0.01421 0.00416
Se1 -0.00093 0.00038 -0.00058
Se2 0.00010 -0.00033 -0.00020
Se3 -0.00094 -0.00092 0.00013
Se4 0.00002 0.00041 0.00043
Se5 -0.00015 -0.00051 0.00035
Se6 -0.00480 0.04191 -0.02074
Se7 0.00003 0.00056 -0.00112
Se8 0.00003 -0.00037 0.00047
Sb1 -0.00092 -0.00036 0.00089
Sb2 -0.00040 -0.00044 0.00343

Zn4 moved by -0.00688 -0.01333 0.00001; energy -98387.110019
S1 0.00203 -0.00461 -0.00032
S2 -0.03977 -0.02713 0.00240
Cl1 0.00038 -0.00125 -0.00004
Cl2 -0.00509 -0.00333 -0.01758
Cl3 -0.00182 -0.00272 0.00234
Cl4 -0.00159 0.00190 -0.00146
Cl5 0.00239 0.00297 0.00013
Cl6 0.00097 0.00176 0.00149
Zn1 0.00122 -0.00137 -0.00423
Zn2 -0.00470 -0.00303 -0.00193
Zn3 -0.00014 -0.00079 0.00091
Zn4 0.04548 0.08997 -0.00108
Zn5 -0.00617 0.00923 -0.00582
Zn6 0.00372 0.00446 0.00472
Zn7 -0.00294 -0.00248 0.00955
Zn8 -0.00055 0.00033 0.00141
Zn9 0.00572 -0.00748 -0.00552
Zn10 -0.00589 -0.01426 -0.00495
Se1 0.00075 -0.00020 -0.00348
Se2 -0.00021 -0.00046 -0.00130
Se3 0.00085 0.00110 0.00161
Se4 0.00035 -0.00019 0.00029
Se5 0.00003 0.00070 -0.00331
Se6 0.00506 -0.04401 0.02396
Se7 -0.00112 -0.00018 -0.00004
Se8 -0.00018 0.00033 0.00033
Sb1 0.00062 0.00060 0.00209
Sb2 0.00062 0.00014 -0.00018

Zn4 moved by 0.00086 0.00052 0.01497; energy -98387.109986
S1 -0.01785 0.01376 0.01766
S2 0.00400 0.00200 0.01100
Cl1 -0.00001 0.00067 -0.00178
Cl2 0.01117 0.00630 0.06133
Cl3 0.00023 0.00030 -0.00002
Cl4 0.00044 -0.00031 -0.00118
Cl5 -0.00021 0.00045 0.00534
Cl6 0.00060 -0.00021 -0.00025
Zn1 -0.00160 0.00250 0.00547
Zn2 0.01363 0.00866 -0.00319
Zn3 -0.00009 0.00016 0.00137
Zn4 -0.00582 -0.00228 -0.10365
Zn5 -0.00362 -0.00369 -0.00262
Zn6 0.00173 -0.00191 0.00391
Zn7 -0.00209 -0.00179 -0.00690
Zn8 0.00024 -0.00014 0.00156
Zn9 0.00513 0.00263 -0.01018
Zn10 -0.00408 -0.00060 -0.00200
Se1 -0.00230 0.00018 -0.00262
Se2 -0.00014 -0.00045 -0.00063
Se3 -0.00163 -0.00102 0.00462
Se4 -0.00047 0.00059 -0.00004
Se5 -0.00098 -0.00189 -0.00208
Se6 0.00377 -0.02359 0.01706
Se7 0.00044 0.00079 -0.00186
Se8 0.00004 -0.00082 -0.00012
Sb1 -0.00022 0.00005 0.00172
Sb2 -0.00030 -0.00035 0.00807

Zn4 moved by -0.00086 -0.00052 -0.01497; energy -98387.109992
S1 0.01689 -0.01321 -0.01620
S2 -0.00400 -0.00233 -0.00951
Cl1 -0.00047 -0.00004 0.00297
Cl2 -0.01168 -0.00690 -0.06533
Cl3 0.00062 -0.00038 0.00067
Cl4 -0.00046 -0.00040 0.00251
Cl5 0.00063 0.00051 -0.00493
Cl6 0.00034 0.00075 0.00047
Zn1 0.00099 -0.00268 -0.00724
Zn2 -0.01465 -0.00901 0.00288
Zn3 -0.00012 -0.00062 -0.00051
Zn4 0.00898 0.00432 0.10648
Zn5 0.00301 0.00322 0.00030
Zn6 -0.00114 0.00199 -0.00656
Zn7 0.00253 0.00092 0.00626
Zn8 -0.00044 0.00022 -0.00033
Zn9 -0.00483 -0.00324 0.00940
Zn10 0.00376 0.00057 0.00113
Se1 0.00212 0.00000 -0.00143
Se2 0.00004 -0.00034 -0.00087
Se3 0.00155 0.00121 -0.00290
Se4 0.00084 -0.00036 0.00076
Se5 0.00086 0.00208 -0.00088
Se6 -0.00408 0.02310 -0.01521
Se7 -0.00153 -0.00041 0.00069
Se8 -0.00018 0.00078 0.00093
Sb1 -0.00009 0.00019 0.00125
Sb2 0.00052 0.00005 -0.00482

Zn5 moved by 0.01500 0.00000 -0.00001; energy -98387.110059
S1 0.04197 0.02300 0.00102
S2 0.03159 -0.02013 0.01897
Cl1 -0.00181 0.00183 -0.00094
Cl2 -0.00088 0.00049 0.00212
Cl3 0.00501 0.00192 -0.01292
Cl4 0.00076 -0.00265 -0.00078
Cl5 0.00358 0.00122 0.00256
Cl6 -0.00326 -0.00061 0.00007
Zn1 0.00348 0.00194 0.00942
Zn2 0.00005 -0.00117 -0.00284
Zn3 -0.00013 -0.00060 0.00052
Zn4 0.01627 -0.00148 -0.00527
Zn5 -0.09589 0.00013 -0.00114
Zn6 0.00587 0.00348 -0.00406
Zn7 -0.00501 -0.00158 0.00640
Zn8 -0.00058 0.00020 0.00112
Zn9 -0.00568 0.00914 -0.00470
Zn10 0.00389 -0.00810 -0.00559
Se1 0.00043 -0.00002 -0.00245
Se2 -0.00037 -0.00047 -0.00098
Se3 0.00236 -0.00741 -0.00186
Se4 0.00023 0.00006 0.00045
Se5 -0.00018 0.00090 -0.00320
Se6 -0.00177 -0.00070 0.00170
Se7 -0.00067 0.00007 -0.00036
Se8 -0.00018 0.00001 0.00032
Sb1 0.00062 0.00041 0.00116
Sb2 0.00031 0.00010 0.00126

Zn5 moved by -0.01500 0.00000 0.00001; energy -98387.110076
S1 -0.03933 -0.02074 0.00049
S2 -0.03280 0.02155 -0.01895
Cl1 0.00132 -0.00120 0.00210
Cl2 0.00229 0.00010 -0.00099
Cl3 -0.00396 -0.00204 0.01348
Cl4 -0.00079 0.00193 0.00206
Cl5 -0.00315 -0.00026 -0.00212
Cl6 0.00423 0.00116 0.00015
Zn1 -0.00399 -0.00215 -0.01121
Zn2 -0.00102 0.00084 0.00256
Zn3 -0.00008 0.00014 0.00035
Zn4 -0.01592 0.00196 0.00311
Zn5 0.09377 -0.00459 0.00005
Zn6 -0.00528 -0.00334 0.00146
Zn7 0.00543 0.00070 -0.00705
Zn8 0.00038 -0.00011 0.00012
Zn9 0.00596 -0.00976 0.00386
Zn10 -0.00430 0.00804 0.00474
Se1 -0.00060 0.00019 -0.00162
Se2 0.00026 -0.00032 -0.00053
Se3 -0.00261 0.00799 0.00380
Se4 0.00015 0.00016 0.00028
Se5 0.00007 -0.00070 0.00022
Se6 0.00139 0.00075 0.00018
Se7 -0.00043 0.00030 -0.00080
Se8 0.00004 -0.00005 0.00049
Sb1 -0.00092 -0.00016 0.00182
Sb2 -0.00008 -0.00040 0.00198

Zn5 moved by 0.00688 0.01333 -0.00001; energy -98387.110068
S1 0.03780 0.02558 0.00140
S2 -0.00251 0.00524 -0.00063
Cl1 -0.00187 0.00205 -0.00087
Cl2 0.00284 0.00290 0.00312
Cl3 0.00451 0.00341 -0.01348
Cl4 0.00060 -0.00243 -0.00089
Cl5 -0.00025 -0.00096 0.00188
Cl6 -0.00199 -0.00235 0.00003
Zn1 0.00310 0.00217 0.00929
Zn2 -0.00368 -0.00428 0.00565
Zn3 -0.00044 -0.00008 0.00050
Zn4 0.00623 -0.00938 -0.00569
Zn5 -0.04379 -0.08402 -0.00236
Zn6 0.00580 0.00362 -0.00401
Zn7 -0.00064 0.00056 -0.00317
Zn8 -0.00018 -0.00050 0.00119
Zn9 0.00573 0.01393 -0.00498
Zn10 -0.00544 0.00720 -0.00565
Se1 -0.00001 0.00056 -0.00244
Se2 -0.00023 -0.00043 -0.00053
Se3 -0.00495 0.03822 0.02090
Se4 0.00016 0.00017 0.00044
Se5 0.00059 -0.00051 -0.00351
Se6 -0.00147 -0.00108 0.00183
Se7 -0.00076 -0.00008 -0.00081
Se8 -0.00010 -0.00014 0.00029
Sb1 0.00021 0.00019 0.00117
Sb2 0.00074 0.00045 0.00133

Zn5 moved by -0.00688 -0.01333 0.00001; energy -98387.110085
S1 -0.03514 -0.02387 0.00011
S2 0.00328 -0.00563 0.00227
Cl1 0.00138 -0.00142 0.00203
Cl2 -0.00142 -0.00229 -0.00198
Cl3 -0.00361 -0.00332 0.01408
Cl4 -0.00063 0.00172 0.00217
Cl5 0.00066 0.00192 -0.00146
Cl6 0.00295 0.00292 0.00019
Zn1 -0.00361 -0.00239 -0.01108
Zn2 0.00270 0.00396 -0.00596
Zn3 0.00023 -0.00038 0.00037
Zn4 -0.00587 0.00976 0.00355
Zn5 0.03901 0.08412 0.00108
Zn6 -0.00523 -0.00343 0.00142
Zn7 0.00105 -0.00144 0.00254
Zn8 -0.00002 0.00059 0.00005
Zn9 -0.00536 -0.01457 0.00411
Zn10 0.00502 -0.00728 0.00480
Se1 -0.00017 -0.00039 -0.00163
Se2 0.00012 -0.00035 -0.00097
Se3 0.00549 -0.03999 -0.02043
Se4 0.00022 0.00006 0.00029
Se5 -0.00071 0.00070 0.00053
Se6 0.00108 0.00113 0.00005
Se7 -0.00034 0.00045 -0.00034
Se8 -0.00005 0.00010 0.00052
Sb1 -0.00051 0.00006 0.00182
Sb2 -0.00051 -0.00074 0.00191

Zn5 moved by 0.00086 0.00052 0.01497; energy -98387.109998
S1 0.00047 0.00079 0.01044
S2 0.01965 -0.01536 0.01982
Cl1 0.00192 -0.00073 0.00088
Cl2 0.00070 0.00005 0.00018
Cl3 -0.00512 -0.00327 0.06174
Cl4 0.00001 0.00200 0.00094
Cl5 0.00003 0.00071 -0.00023
Cl6 0.00070 0.00023 0.00457
Zn1 0.00273 0.00165 -0.00594
Zn2 -0.00129 0.00104 0.00454
Zn3 -0.00029 -0.00039 0.00241
Zn4 0.00521 0.00285 -0.00320
Zn5 -0.00503 -0.00435 -0.10338
Zn6 -0.01506 -0.00946 -0.00493
Zn7 0.00103 -0.00204 0.00554
Zn8 -0.00035 -0.00005 0.00198
Zn9 0.00412 0.00210 -0.00266
Zn10 -0.00537 -0.00311 -0.01080
Se1 -0.00058 -0.00027 -0.00548
Se2 0.00008 -0.00037 -0.00171
Se3 -0.00493 0.02604 0.01947
Se4 -0.00001 -0.00004 -0.00021
Se5 -0.00058 -0.00016 -0.00435
Se6 0.00160 0.00127 0.00459
Se7 -0.00047 0.00028 -0.00149
Se8 -0.00028 -0.00011 -0.00029
Sb1 0.00047 0.00053 0.00380
Sb2 0.00066 0.00017 0.00379

Zn5 moved by -0.00086 -0.00052 -0.01497; energy -98387.110052
S1 -0.00129 -0.00079 -0.00913
S2 -0.01995 0.01583 -0.01859
Cl1 -0.00240 0.00136 0.00030
Cl2 0.00071 0.00054 0.00093
Cl3 0.00449 0.00224 -0.05666
Cl4 -0.00004 -0.00272 0.00036
Cl5 0.00038 0.00024 0.00063
Cl6 0.00025 0.00032 -0.00436
Zn1 -0.00326 -0.00187 0.00413
Zn2 0.00034 -0.00141 -0.00485
Zn3 0.00008 -0.00007 -0.00154
Zn4 -0.00486 -0.00247 0.00111
Zn5 0.00685 0.00530 0.09712
Zn6 0.01557 0.00958 0.00227
Zn7 -0.00066 0.00121 -0.00620
Zn8 0.00015 0.00014 -0.00074
Zn9 -0.00384 -0.00272 0.00187
Zn10 0.00506 0.00308 0.00994
Se1 0.00041 0.00045 0.00143
Se2 -0.00019 -0.00040 0.00020
Se3 0.00500 -0.02667 -0.01785
Se4 0.00038 0.00027 0.00094
Se5 0.00046 0.00036 0.00134
Se6 -0.00197 -0.00121 -0.00270
Se7 -0.00063 0.00009 0.00033
Se8 0.00014 0.00008 0.00109
Sb1 -0.00078 -0.00028 -0.00080
Sb2 -0.00043 -0.00046 -0.00055

Zn6 moved by 0.01500 0.00000 -0.00001; energy -98387.109999
S1 -0.00308 0.00043 0.00085
S2 0.00050 -0.00073 0.00306
Cl1 0.02839 -0.01396 -0.02270
Cl2 0.00009 0.00056 -0.00023
Cl3 0.05370 0.03274 0.01087
Cl4 0.00190 -0.00623 0.00293
Cl5 0.00031 -0.00052 -0.00154
Cl6 0.00022 0.00158 -0.00065
Zn1 0.00542 -0.01409 0.00568
Zn2 0.00013 0.00073 -0.00136
Zn3 0.00044 -0.00030 0.00048
Zn4 0.00062 -0.00393 0.00050
Zn5 0.00527 0.00310 -0.01695
Zn6 -0.10469 -0.00974 -0.01012
Zn7 0.00158 -0.00008 -0.00121
Zn8 -0.00012 0.00040 0.00007
Zn9 -0.00516 0.00120 -0.00103
Zn10 0.00287 0.00169 0.00149
Se1 -0.00020 0.00024 -0.00151
Se2 0.00024 -0.00023 -0.00123
Se3 0.00011 0.00056 0.00309
Se4 0.00050 0.00024 0.00053
Se5 -0.00004 -0.00003 -0.00081
Se6 0.01280 0.00667 0.02649
Se7 -0.00040 0.00039 -0.00043
Se8 -0.00009 0.00020 0.00003
Sb1 -0.00071 -0.00052 0.00237
Sb2 -0.00058 -0.00037 0.00132

Zn6 moved by -0.01500 0.00000 0.00001; energy -98387.110000
S1 0.00267 -0.00021 0.00057
S2 -0.00006 0.00064 -0.00163
Cl1 -0.03050 0.01624 0.02520
Cl2 0.00133 0.00004 0.00134
Cl3 -0.04922 -0.03002 -0.01037
Cl4 -0.00211 0.00584 -0.00184
Cl5 0.00011 0.00148 0.00195
Cl6 0.00073 -0.00102 0.00088
Zn1 -0.00608 0.01385 -0.00746
Zn2 -0.00109 -0.00105 0.00106
Zn3 -0.00065 -0.00016 0.00038
Zn4 -0.00028 0.00428 -0.00261
Zn5 -0.00587 -0.00355 0.01461
Zn6 0.10325 0.00522 0.00679
Zn7 -0.00115 -0.00079 0.00057
Zn8 -0.00007 -0.00030 0.00117
Zn9 0.00542 -0.00183 0.00023
Zn10 -0.00320 -0.00172 -0.00240
Se1 0.00003 -0.00006 -0.00256
Se2 -0.00034 -0.00055 -0.00028
Se3 -0.00021 -0.00038 -0.00133
Se4 -0.00012 -0.00002 0.00019
Se5 -0.00008 0.00023 -0.00216
Se6 -0.01295 -0.00673 -0.02488
Se7 -0.00070 -0.00002 -0.00074
Se8 -0.00005 -0.00024 0.00077
Sb1 0.00039 0.00076 0.00062
Sb2 0.00081 0.00007 0.00192

Zn6 moved by 0.00688 0.01333 -0.00001; energy -98387.109984
S1 -0.00148 -0.00220 0.00085
S2 0.00087 -0.00020 0.00338
Cl1 -0.00424 0.00449 0.00254
Cl2 -0.00012 0.00085 -0.00118
Cl3 0.05422 0.03416 0.01091
Cl4 -0.00025 0.03166 -0.02276
Cl5 0.00015 -0.00019 -0.00054
Cl6 0.00158 -0.00084 -0.00063
Zn1 -0.00982 0.01123 0.00575
Zn2 0.00048 0.00093 -0.00101
Zn3 0.00012 0.00025 0.00048
Zn4 -0.00106 -0.00534 -0.00187
Zn5 0.00529 0.00325 -0.01712
Zn6 -0.05666 -0.09065 -0.00951
Zn7 0.00124 -0.00031 -0.00157
Zn8 0.00017 -0.00007 0.00006
Zn9 -0.00316 0.00209 0.00122
Zn10 0.00256 0.00217 0.00152
Se1 0.00000 -0.00009 -0.00152
Se2 0.00019 -0.00035 -0.00063
Se3 -0.00059 0.00046 0.00290
Se4 0.00044 0.00033 0.00049
Se5 -0.00020 0.00022 -0.00082
Se6 0.01180 0.00865 0.02632
Se7 -0.00025 0.00039 -0.00103
Se8 0.00010 -0.00014 -0.00002
Sb1 -0.00066 -0.00040 0.00122
Sb2 -0.00071 -0.00035 0.00257

Zn6 moved by -0.00688 -0.01333 0.00001; energy -98387.109990
S1 0.00105 0.00244 0.00056
S2 -0.00044 0.00011 -0.00195
Cl1 0.00398 -0.00416 -0.00157
Cl2 0.00154 -0.00025 0.00231
Cl3 -0.04913 -0.03209 -0.01041
Cl4 0.00098 -0.03453 0.02536
Cl5 0.00026 0.00114 0.00095
Cl6 -0.00061 0.00138 0.00086
Zn1 0.00921 -0.01155 -0.00752
Zn2 -0.00144 -0.00125 0.00071
Zn3 -0.00032 -0.00071 0.00038
Zn4 0.00139 0.00570 -0.00024
Zn5 -0.00587 -0.00373 0.01478
Zn6 0.05202 0.09091 0.00622
Zn7 -0.00080 -0.00055 0.00092
Zn8 -0.00037 0.00017 0.00117
Zn9 0.00342 -0.00271 -0.00203
Zn10 -0.00290 -0.00218 -0.00243
Se1 -0.00017 0.00027 -0.00255
Se2 -0.00030 -0.00043 -0.00088
Se3 0.00048 -0.00028 -0.00115
Se4 -0.00007 -0.00010 0.00023
Se5 0.00008 -0.00003 -0.00215
Se6 -0.01217 -0.00836 -0.02471
Se7 -0.00084 -0.00002 -0.00014
Se8 -0.00025 0.00011 0.00082
Sb1 0.00035 0.00064 0.00177
Sb2 0.00093 0.00005 0.00067

Zn6 moved by 0.00086 0.00052 0.01497; energy -98387.110016
S1 -0.00066 -0.00013 0.00480
S2 -0.00041 -0.00066 -0.00087
Cl1 -0.01826 0.00816 0.01806
Cl2 -0.00110 0.00078 -0.00378
Cl3 0.00704 0.00398 0.00714
Cl4 -0.00096 -0.02013 0.01821
Cl5 -0.00031 -0.00149 -0.00413
Cl6 -0.00333 -0.00194 0.00436
Zn1 0.00585 0.00352 -0.01340
Zn2 0.00063 0.00056 0.00402
Zn3 -0.00040 -0.00040 0.00233
Zn4 0.00323 -0.00859 0.00430
Zn5 -0.00263 -0.00160 -0.00577
Zn6 -0.01295 -0.00738 -0.09881
Zn7 0.00137 0.00024 0.00386
Zn8 -0.00122 -0.00065 0.00227
Zn9 -0.00619 0.00658 0.00492
Zn10 0.00945 0.00596 -0.00602
Se1 -0.00087 -0.00040 -0.00542
Se2 -0.00007 -0.00040 -0.00169
Se3 -0.00102 -0.00012 -0.00059
Se4 0.00010 0.00002 -0.00002
Se5 -0.00097 -0.00043 -0.00545
Se6 0.02227 0.01308 0.06484
Se7 -0.00058 0.00016 -0.00154
Se8 -0.00072 -0.00036 -0.00084
Sb1 0.00183 0.00008 0.00460
Sb2 0.00091 0.00158 0.00461

Zn6 moved by -0.00086 -0.00052 -0.01497; energy -98387.110030
S1 0.00022 0.00035 -0.00337
S2 0.00084 0.00058 0.00228
Cl1 0.01735 -0.00724 -0.01699
Cl2 0.00251 -0.00018 0.00487
Cl3 -0.00675 -0.00441 -0.00657
Cl4 0.00100 0.01891 -0.01703
Cl5 0.00073 0.00243 0.00450
Cl6 0.00428 0.00249 -0.00416
Zn1 -0.00638 -0.00375 0.01164
Zn2 -0.00159 -0.00087 -0.00430
Zn3 0.00019 -0.00006 -0.00146
Zn4 -0.00290 0.00894 -0.00646
Zn5 0.00201 0.00112 0.00349
Zn6 0.01649 0.00937 0.10105
Zn7 -0.00092 -0.00111 -0.00448
Zn8 0.00100 0.00073 -0.00104
Zn9 0.00645 -0.00721 -0.00578
Zn10 -0.00980 -0.00600 0.00516
Se1 0.00070 0.00057 0.00134
Se2 -0.00003 -0.00038 0.00018
Se3 0.00093 0.00030 0.00232
Se4 0.00028 0.00021 0.00074
Se5 0.00084 0.00062 0.00245
Se6 -0.02468 -0.01427 -0.06741
Se7 -0.00052 0.00021 0.00038
Se8 0.00056 0.00032 0.00158
Sb1 -0.00210 0.00015 -0.00159
Sb2 -0.00069 -0.00184 -0.00135

Zn7 moved by 0.01500 0.00000 -0.00001; energy -98387.110136
S1 -0.00044 0.00043 -0.00154
S2 0.00981 0.00261 -0.01095
Cl1 -0.00048 0.00041 -0.00007
Cl2 -0.00028 0.00050 0.00117
Cl3 0.00045 -0.00096 0.00153
Cl4 0.00001 -0.00054 0.00018
Cl5 0.03710 0.02209 -0.00344
Cl6 -0.00012 0.00050 0.00050
Zn1 0.00029 0.00063 0.00021
Zn2 0.00300 -0.00597 -0.00496
Zn3 0.00040 -0.00125 -0.00150
Zn4 0.00365 0.00197 -0.00359
Zn5 -0.00554 0.00149 -0.00007
Zn6 0.00165 0.00052 -0.00028
Zn7 -0.08620 0.01054 -0.00668
Zn8 -0.00221 0.00112 0.00654
Zn9 0.00501 0.00249 0.01335
Zn10 0.00050 -0.00405 -0.00148
Se1 0.00304 -0.00766 -0.00544
Se2 -0.00299 0.00054 -0.00178
Se3 -0.00182 -0.00036 0.00033
Se4 -0.00024 0.00208 0.00195
Se5 0.03043 -0.02594 0.01914
Se6 -0.00048 -0.00063 -0.00077
Se7 -0.00017 -0.00054 -0.00077
Se8 0.00014 -0.00043 -0.00138
Sb1 0.00475 -0.00232 -0.00454
Sb2 0.00073 0.00272 0.00431

Zn7 moved by -0.01500 0.00000 0.00001; energy -98387.110138
S1 -0.00001 -0.00021 0.00293
S2 -0.00926 -0.00270 0.01236
Cl1 0.00000 0.00022 0.00123
Cl2 0.00170 0.00012 -0.00006
Cl3 0.00042 0.00088 -0.00090
Cl4 -0.00004 -0.00017 0.00111
Cl5 -0.03388 -0.01915 0.00414
Cl6 0.00105 0.00005 -0.00029
Zn1 -0.00083 -0.00086 -0.00199
Zn2 -0.00403 0.00562 0.00464
Zn3 -0.00061 0.00078 0.00237
Zn4 -0.00328 -0.00161 0.00156
Zn5 0.00490 -0.00200 -0.00223
Zn6 -0.00108 -0.00036 -0.00238
Zn7 0.08494 -0.01490 0.00684
Zn8 0.00200 -0.00104 -0.00535
Zn9 -0.00470 -0.00308 -0.01411
Zn10 -0.00085 0.00399 0.00063
Se1 -0.00349 0.00809 0.00153
Se2 0.00288 -0.00132 0.00026
Se3 0.00174 0.00055 0.00142
Se4 0.00062 -0.00187 -0.00123
Se5 -0.03154 0.02744 -0.02338
Se6 0.00009 0.00067 0.00263
Se7 -0.00094 0.00092 -0.00038
Se8 -0.00032 0.00041 0.00217
Sb1 -0.00498 0.00258 0.00761
Sb2 -0.00051 -0.00303 -0.00113

Zn7 moved by 0.00688 0.01333 -0.00001; energy -98387.110137
S1 -0.00091 0.00035 -0.00131
S2 0.00693 0.00718 -0.01127
Cl1 -0.00017 -0.00008 -0.00007
Cl2 0.00035 -0.00039 0.00119
Cl3 0.00035 -0.00067 0.00073
Cl4 -0.00020 -0.00018 0.00018
Cl5 0.03613 0.02173 -0.00347
Cl6 -0.00035 0.00071 0.00134
Zn1 0.00073 0.00086 0.00012
Zn2 -0.00419 0.00567 -0.00490
Zn3 -0.00018 -0.00261 0.00637
Zn4 0.00350 0.00217 -0.00354
Zn5 -0.00373 0.00208 -0.00210
Zn6 0.00123 0.00024 -0.00026
Zn7 -0.02961 -0.08105 -0.00590
Zn8 -0.00070 0.00096 -0.00143
Zn9 0.00478 0.00272 0.01316
Zn10 -0.00087 -0.00531 0.00048
Se1 -0.00874 0.03912 0.01838
Se2 -0.00048 -0.00348 -0.00176
Se3 -0.00106 -0.00161 0.00033
Se4 -0.00009 0.00040 -0.00144
Se5 -0.00575 0.00694 -0.00513
Se6 -0.00016 -0.00020 -0.00088
Se7 -0.00103 0.00089 -0.00077
Se8 0.00146 -0.00128 0.00203
Sb1 -0.00022 0.00586 -0.00438
Sb2 0.00299 -0.00103 0.00430

Zn7 moved by -0.00688 -0.01333 0.00001; energy -98387.110153
S1 0.00046 -0.00013 0.00271
S2 -0.00645 -0.00713 0.01269
Cl1 -0.00030 0.00070 0.00123
Cl2 0.00109 0.00099 -0.00008
Cl3 0.00051 0.00058 -0.00008
Cl4 0.00017 -0.00052 0.00110
Cl5 -0.03274 -0.01937 0.00415
Cl6 0.00130 -0.00017 -0.00114
Zn1 -0.00128 -0.00110 -0.00190
Zn2 0.00316 -0.00603 0.00458
Zn3 -0.00004 0.00215 -0.00554
Zn4 -0.00315 -0.00178 0.00151
Zn5 0.00308 -0.00256 -0.00021
Zn6 -0.00066 -0.00008 -0.00239
Zn7 0.02628 0.08049 0.00611
Zn8 0.00049 -0.00086 0.00267
Zn9 -0.00447 -0.00332 -0.01392
Zn10 0.00051 0.00527 -0.00133
Se1 0.00926 -0.04048 -0.02373
Se2 0.00037 0.00269 0.00024
Se3 0.00098 0.00180 0.00141
Se4 0.00047 -0.00022 0.00215
Se5 0.00572 -0.00710 0.00231
Se6 -0.00023 0.00024 0.00274
Se7 -0.00008 -0.00052 -0.00038
Se8 -0.00162 0.00125 -0.00124
Sb1 -0.00003 -0.00555 0.00744
Sb2 -0.00278 0.00074 -0.00112

Zn7 moved by 0.00086 0.00052 0.01497; energy -98387.109944
S1 0.00041 0.00047 -0.00045
S2 -0.01199 -0.00808 0.05347
Cl1 0.00029 0.00065 -0.00188
Cl2 0.00416 0.00255 0.00620
Cl3 0.00058 0.00158 -0.00292
Cl4 0.00048 -0.00007 -0.00167
Cl5 0.00354 0.00235 0.00610
Cl6 0.00213 -0.00033 -0.00311
Zn1 -0.00150 -0.00042 0.00328
Zn2 -0.00506 -0.00300 -0.01307
Zn3 0.00019 0.00085 0.00355
Zn4 -0.00958 -0.00561 -0.00705
Zn5 0.00606 -0.00676 0.00460
Zn6 -0.00051 -0.00084 0.00301
Zn7 -0.00983 -0.00568 -0.11104
Zn8 0.00098 -0.00017 0.00365
Zn9 0.00227 0.00102 -0.00260
Zn10 -0.00322 0.00864 0.00530
Se1 -0.00797 0.03306 0.02203
Se2 -0.00046 -0.00064 -0.00067
Se3 -0.00030 -0.00009 0.00393
Se4 0.00028 -0.00081 -0.00089
Se5 0.02563 -0.02257 0.02304
Se6 0.00044 0.00056 -0.00012
Se7 -0.00111 -0.00015 -0.00073
Se8 -0.00080 0.00045 -0.00096
Sb1 0.00269 0.00194 0.00548
Sb2 0.00219 0.00110 0.00352

Zn7 moved by -0.00086 -0.00052 -0.01497; energy -98387.109968
S1 -0.00085 -0.00025 0.00187
S2 0.01106 0.00717 -0.04817
Cl1 -0.00077 -0.00002 0.00306
Cl2 -0.00275 -0.00195 -0.00509
Cl3 0.00028 -0.00167 0.00358
Cl4 -0.00051 -0.00064 0.00296
Cl5 -0.00346 -0.00158 -0.00579
Cl6 -0.00119 0.00088 0.00334
Zn1 0.00096 0.00018 -0.00507
Zn2 0.00413 0.00271 0.01281
Zn3 -0.00039 -0.00135 -0.00272
Zn4 0.00990 0.00596 0.00495
Zn5 -0.00669 0.00626 -0.00684
Zn6 0.00108 0.00100 -0.00567
Zn7 0.01259 0.00620 0.10722
Zn8 -0.00122 0.00029 -0.00245
Zn9 -0.00199 -0.00163 0.00177
Zn10 0.00286 -0.00868 -0.00608
Se1 0.00810 -0.03409 -0.02642
Se2 0.00034 -0.00014 -0.00088
Se3 0.00021 0.00027 -0.00221
Se4 0.00009 0.00103 0.00161
Se5 -0.02668 0.02361 -0.02634
Se6 -0.00082 -0.00051 0.00199
Se7 0.00002 0.00053 -0.00043
Se8 0.00065 -0.00049 0.00176
Sb1 -0.00296 -0.00167 -0.00246
Sb2 -0.00201 -0.00142 -0.00031

Zn8 moved by 0.01500 0.00000 -0.00001; energy -98387.110020
S1 -0.00026 0.00009 0.00090
S2 0.00045 -0.00054 0.00188
Cl1 -0.00003 0.00007 0.00077
Cl2 0.00073 0.00045 0.00002
Cl3 0.00027 -0.00023 0.00064
Cl4 -0.00043 -0.00017 0.00115
Cl5 0.00047 0.00046 0.00077
Cl6 0.00028 0.00026 0.00018
Zn1 0.00026 -0.00020 -0.00124
Zn2 -0.00006 -0.00044 0.00000
Zn3 0.00163 -0.00857 -0.00299
Zn4 0.00068 0.00043 -0.00075
Zn5 -0.00079 -0.00009 -0.00138
Zn6 0.00026 0.00039 -0.00246
Zn7 -0.00189 -0.00003 0.00089
Zn8 -0.10116 -0.00960 0.02125
Zn9 0.00008 -0.00027 -0.00044
Zn10 -0.00018 -0.00038 -0.00065
Se1 -0.00061 0.00110 -0.00149
Se2 0.02806 -0.01862 0.02390
Se3 -0.00014 0.00021 0.00094
Se4 0.00024 0.00001 0.00085
Se5 0.00866 0.00148 -0.02543
Se6 -0.00023 -0.00001 0.00104
Se7 0.00135 -0.00272 -0.00209
Se8 0.03845 0.02356 -0.02515
Sb1 0.02499 -0.00044 0.00026
Sb2 -0.00105 0.01378 0.00864

Zn8 moved by -0.01500 0.00000 0.00001; energy -98387.110027
S1 -0.00018 0.00013 0.00052
S2 -0.00001 0.00047 -0.00046
Cl1 -0.00045 0.00056 0.00041
Cl2 0.00069 0.00015 0.00111
Cl3 0.00059 0.00015 -0.00001
Cl4 0.00040 -0.00054 0.00014
Cl5 -0.00007 0.00050 -0.00036
Cl6 0.00067 0.00029 0.00003
Zn1 -0.00081 -0.00004 -0.00055
Zn2 -0.00092 0.00012 -0.00030
Zn3 -0.00187 0.00811 0.00387
Zn4 -0.00033 -0.00007 -0.00136
Zn5 0.00016 -0.00041 -0.00092
Zn6 0.00031 -0.00024 -0.00021
Zn7 0.00232 -0.00087 -0.00153
Zn8 0.10025 0.00612 -0.01776
Zn9 0.00019 -0.00034 -0.00036
Zn10 -0.00017 0.00035 -0.00020
Se1 0.00044 -0.00093 -0.00258
Se2 -0.02989 0.01919 -0.02671
Se3 0.00005 -0.00003 0.00080
Se4 0.00012 0.00020 -0.00013
Se5 -0.00848 -0.00129 0.02248
Se6 -0.00015 0.00006 0.00084
Se7 -0.00252 0.00351 0.00115
Se8 -0.03627 -0.02185 0.02478
Sb1 -0.02540 0.00080 0.00268
Sb2 0.00134 -0.01409 -0.00538

Zn8 moved by 0.00688 0.01333 -0.00001; energy -98387.110022
S1 -0.00025 0.00008 0.00089
S2 0.00028 -0.00016 0.00076
Cl1 -0.00027 -0.00014 0.00110
Cl2 0.00080 0.00052 0.00113
Cl3 0.00017 -0.00010 0.00063
Cl4 -0.00015 -0.00006 0.00084
Cl5 0.00039 0.00045 -0.00034
Cl6 0.00036 0.00010 0.00018
Zn1 -0.00007 0.00040 -0.00126
Zn2 -0.00130 -0.00203 0.00130
Zn3 -0.00660 0.00508 -0.00306
Zn4 0.00019 0.00013 -0.00105
Zn5 -0.00039 -0.00079 -0.00133
Zn6 0.00058 -0.00006 -0.00247
Zn7 0.00020 0.00017 -0.00004
Zn8 -0.05502 -0.08539 0.02015
Zn9 0.00058 0.00002 -0.00007
Zn10 -0.00050 0.00014 -0.00061
Se1 0.00058 -0.00078 -0.00154
Se2 -0.00197 0.00294 -0.00239
Se3 -0.00041 0.00058 0.00198
Se4 0.00011 0.00012 0.00086
Se5 0.00524 0.00664 -0.02522
Se6 -0.00025 0.00002 0.00104
Se7 -0.00372 0.03321 0.02471
Se8 0.03884 0.02335 -0.02519
Sb1 0.01153 -0.00722 0.00868
Sb2 0.01106 0.02277 0.00034

Zn8 moved by -0.00688 -0.01333 0.00001; energy -98387.110025
S1 -0.00019 0.00014 0.00052
S2 0.00017 0.00008 0.00067
Cl1 -0.00021 0.00077 0.00007
Cl2 0.00061 0.00007 -0.00001
Cl3 0.00069 0.00002 0.00000
Cl4 0.00012 -0.00065 0.00046
Cl5 0.00001 0.00051 0.00075
Cl6 0.00058 0.00044 0.00003
Zn1 -0.00048 -0.00063 -0.00053
Zn2 0.00032 0.00172 -0.00160
Zn3 0.00637 -0.00556 0.00394
Zn4 0.00016 0.00024 -0.00105
Zn5 -0.00024 0.00030 -0.00097
Zn6 -0.00002 0.00022 -0.00019
Zn7 0.00021 -0.00105 -0.00060
Zn8 0.05134 0.08644 -0.01658
Zn9 -0.00031 -0.00064 -0.00074
Zn10 0.00015 -0.00018 -0.00024
Se1 -0.00075 0.00096 -0.00252
Se2 0.00221 -0.00398 0.00109
Se3 0.00032 -0.00040 -0.00025
Se4 0.00025 0.00010 -0.00014
Se5 -0.00523 -0.00619 0.02226
Se6 -0.00012 0.00004 0.00084
Se7 0.00301 -0.03496 -0.02722
Se8 -0.03636 -0.02210 0.02482
Sb1 -0.01182 0.00752 -0.00567
Sb2 -0.01078 -0.02322 0.00285

Zn8 moved by 0.00086 0.00052 0.01497; energy -98387.110061
S1 -0.00036 0.00003 -0.00032
S2 -0.00062 0.00098 -0.00128
Cl1 0.00008 0.00044 -0.00023
Cl2 0.00059 -0.00016 0.00070
Cl3 0.00084 0.00019 -0.00117
Cl4 0.00024 -0.00012 -0.00019
Cl5 -0.00040 0.00060 0.00030
Cl6 0.00078 0.00045 -0.00121
Zn1 -0.00020 -0.00007 0.00094
Zn2 -0.00260 0.00726 0.00299
Zn3 -0.00376 -0.00238 -0.00601
Zn4 -0.00028 -0.00046 -0.00004
Zn5 0.00016 0.00012 0.00015
Zn6 -0.00025 -0.00025 0.00027
Zn7 0.00605 -0.00576 0.00267
Zn8 0.01432 0.00758 -0.09831
Zn9 -0.00059 -0.00041 0.00058
Zn10 -0.00014 0.00002 0.00150
Se1 0.00095 0.00076 0.00235
Se2 0.02274 -0.01517 0.02128
Se3 0.00051 -0.00111 -0.00081
Se4 0.00001 0.00005 0.00186
Se5 -0.01607 -0.00917 0.05752
Se6 -0.00011 0.00006 0.00013
Se7 -0.00329 0.02781 0.02256
Se8 -0.02036 -0.01267 0.01848
Sb1 -0.00314 0.00677 -0.01256
Sb2 0.00490 -0.00538 -0.01214

Zn8 moved by -0.00086 -0.00052 -0.01497; energy -98387.110062
S1 -0.00008 0.00020 0.00174
S2 0.00106 -0.00106 0.00273
Cl1 -0.00057 0.00019 0.00141
Cl2 0.00082 0.00075 0.00041
Cl3 0.00002 -0.00027 0.00181
Cl4 -0.00027 -0.00058 0.00148
Cl5 0.00080 0.00036 0.00010
Cl6 0.00017 0.00010 0.00143
Zn1 -0.00036 -0.00017 -0.00274
Zn2 0.00161 -0.00759 -0.00322
Zn3 0.00357 0.00194 0.00686
Zn4 0.00063 0.00083 -0.00206
Zn5 -0.00080 -0.00062 -0.00245
Zn6 0.00083 0.00042 -0.00294
Zn7 -0.00565 0.00488 -0.00325
Zn8 -0.01250 -0.00619 0.09546
Zn9 0.00086 -0.00021 -0.00138
Zn10 -0.00021 -0.00006 -0.00236
Se1 -0.00113 -0.00059 -0.00643
Se2 -0.02347 0.01483 -0.02284
Se3 -0.00061 0.00131 0.00257
Se4 0.00037 0.00018 -0.00111
Se5 0.01453 0.00850 -0.05659
Se6 -0.00027 -0.00001 0.00175
Se7 0.00229 -0.02827 -0.02383
Se8 0.02016 0.01259 -0.01740
Sb1 0.00289 -0.00658 0.01551
Sb2 -0.00469 0.00516 0.01534

Zn9 moved by 0.01500 0.00000 -0.00001; energy -98387.109973
S1 0.00261 -0.00640 0.00230
S2 -0.00138 -0.00057 0.00020
Cl1 -0.00156 0.00275 0.00263
Cl2 -0.00257 -0.00053 0.00070
Cl3 0.00370 0.00080 -0.00163
Cl4 0.00111 -0.00165 0.00121
Cl5 0.00726 0.00462 0.02030
Cl6 -0.00104 0.00050 -0.00126
Zn1 0.00033 -0.00194 0.00261
Zn2 0.00239 0.00136 -0.00915
Zn3 0.00040 -0.00047 -0.00001
Zn4 0.00398 -0.00815 0.00401
Zn5 -0.00612 0.00899 0.00286
Zn6 -0.00501 -0.00091 -0.00733
Zn7 0.00508 0.00226 0.00141
Zn8 -0.00016 0.00058 -0.00013
Zn9 -0.10794 -0.00444 -0.00286
Zn10 0.01415 -0.00134 0.00314
Se1 -0.00012 -0.00085 -0.00060
Se2 0.00054 -0.00005 -0.00132
Se3 0.05095 0.03021 -0.00092
Se4 0.00039 -0.00019 0.00044
Se5 -0.00061 0.00038 0.00030
Se6 0.03576 -0.02466 -0.02165
Se7 -0.00043 0.00028 -0.00003
Se8 -0.00033 0.00023 0.00048
Sb1 -0.00072 -0.00022 0.00333
Sb2 -0.00065 -0.00058 0.00098

Zn9 moved by -0.01500 0.00000 0.00001; energy -98387.109976
S1 -0.00320 0.00707 -0.00111
S2 0.00182 0.00050 0.00122
Cl1 0.00109 -0.00212 -0.00144
Cl2 0.00402 0.00114 0.00042
Cl3 -0.00283 -0.00087 0.00225
Cl4 -0.00114 0.00095 0.00009
Cl5 -0.00663 -0.00375 -0.02006
Cl6 0.00199 0.00004 0.00147
Zn1 -0.00090 0.00169 -0.00441
Zn2 -0.00333 -0.00166 0.00886
Zn3 -0.00061 0.00001 0.00088
Zn4 -0.00370 0.00847 -0.00612
Zn5 0.00551 -0.00949 -0.00514
Zn6 0.00557 0.00104 0.00467
Zn7 -0.00463 -0.00313 -0.00212
Zn8 -0.00004 -0.00048 0.00136
Zn9 0.10665 -0.00046 0.00128
Zn10 -0.01448 0.00141 -0.00393
Se1 -0.00005 0.00102 -0.00346
Se2 -0.00064 -0.00073 -0.00018
Se3 -0.04810 -0.02774 0.00245
Se4 -0.00001 0.00041 0.00029
Se5 0.00048 -0.00018 -0.00326
Se6 -0.03761 0.02630 0.02488
Se7 -0.00067 0.00009 -0.00113
Se8 0.00018 -0.00027 0.00033
Sb1 0.00040 0.00046 -0.00034
Sb2 0.00087 0.00029 0.00226

Zn9 moved by 0.00688 0.01333 -0.00001; energy -98387.109951
S1 -0.00416 0.04268 -0.02064
S2 -0.00108 -0.00119 0.00034
Cl1 0.00129 -0.00173 0.00232
Cl2 -0.00156 -0.00254 0.00060
Cl3 -0.00020 -0.00157 -0.00097
Cl4 -0.00058 0.00132 0.00124
Cl5 0.00688 0.00450 0.01982
Cl6 0.00277 0.00284 -0.00167
Zn1 -0.00388 -0.00442 -0.00774
Zn2 0.00234 0.00180 -0.00926
Zn3 0.00034 -0.00052 -0.00027
Zn4 -0.00551 0.00733 0.00393
Zn5 0.00547 0.01388 0.00202
Zn6 -0.00080 0.00133 0.00191
Zn7 0.00491 0.00255 0.00143
Zn8 -0.00010 0.00060 0.00018
Zn9 -0.05314 -0.09687 -0.00344
Zn10 0.00499 -0.00925 0.00329
Se1 -0.00010 -0.00054 -0.00027
Se2 0.00052 -0.00003 -0.00133
Se3 0.05167 0.03390 -0.00054
Se4 0.00029 -0.00023 0.00043
Se5 -0.00096 0.00048 -0.00009
Se6 -0.00746 0.00595 0.00383
Se7 -0.00040 0.00026 -0.00004
Se8 -0.00026 0.00029 0.00049
Sb1 -0.00068 -0.00024 0.00335
Sb2 -0.00062 -0.00060 0.00105

Zn9 moved by -0.00688 -0.01333 0.00001; energy -98387.109966
S1 0.00441 -0.04470 0.02355
S2 0.00152 0.00111 0.00108
Cl1 -0.00177 0.00236 -0.00114
Cl2 0.00300 0.00317 0.00051
Cl3 0.00105 0.00149 0.00160
Cl4 0.00055 -0.00203 0.00005
Cl5 -0.00642 -0.00329 -0.01954
Cl6 -0.00182 -0.00229 0.00187
Zn1 0.00331 0.00418 0.00595
Zn2 -0.00328 -0.00210 0.00896
Zn3 -0.00055 0.00006 0.00114
Zn4 0.00580 -0.00700 -0.00604
Zn5 -0.00600 -0.01443 -0.00428
Zn6 0.00135 -0.00118 -0.00458
Zn7 -0.00448 -0.00340 -0.00214
Zn8 -0.00010 -0.00051 0.00106
Zn9 0.04883 0.09671 0.00165
Zn10 -0.00533 0.00921 -0.00412
Se1 -0.00008 0.00071 -0.00378
Se2 -0.00062 -0.00076 -0.00017
Se3 -0.04825 -0.03182 0.00208
Se4 0.00008 0.00045 0.00030
Se5 0.00083 -0.00028 -0.00288
Se6 0.00735 -0.00624 -0.00216
Se7 -0.00070 0.00012 -0.00112
Se8 0.00011 -0.00033 0.00031
Sb1 0.00036 0.00048 -0.00035
Sb2 0.00085 0.00030 0.00219

Zn9 moved by 0.00086 0.00052 0.01497; energy -98387.109978
S1 0.00429 -0.02431 0.01862
S2 -0.00166 -0.00103 0.00511
Cl1 -0.00001 0.00068 -0.00126
Cl2 0.00037 -0.00014 0.00559
Cl3 0.00049 -0.00025 0.00005
Cl4 0.00037 -0.00033 -0.00172
Cl5 0.01335 0.00874 0.06439
Cl6 0.00014 0.00041 -0.00018
Zn1 0.00155 -0.00229 0.00543
Zn2 -0.00190 -0.00105 -0.00671
Zn3 0.00028 -0.00046 0.00135
Zn4 0.00516 0.00329 -0.01083
Zn5 -0.00458 -0.00222 -0.00280
Zn6 -0.00062 0.00227 0.00388
Zn7 0.01426 0.00790 -0.00345
Zn8 -0.00014 0.00048 0.00153
Zn9 -0.00672 -0.00508 -0.10520
Zn10 -0.00290 -0.00267 -0.00212
Se1 -0.00093 -0.00216 -0.00272
Se2 0.00089 0.00018 -0.00205
Se3 0.00322 0.00242 0.00839
Se4 0.00035 -0.00074 -0.00004
Se5 -0.00242 0.00038 -0.00219
Se6 -0.02091 0.01567 0.01782
Se7 -0.00063 0.00014 -0.00040
Se8 -0.00076 0.00050 -0.00013
Sb1 -0.00045 -0.00010 0.00791
Sb2 -0.00007 -0.00023 0.00172

Zn9 moved by -0.00086 -0.00052 -0.01497; energy -98387.109964
S1 -0.00464 0.02383 -0.01714
S2 0.00210 0.00096 -0.00370
Cl1 -0.00047 -0.00004 0.00247
Cl2 0.00105 0.00074 -0.00447
Cl3 0.00037 0.00016 0.00060
Cl4 -0.00040 -0.00038 0.00303
Cl5 -0.01506 -0.00903 -0.06921
Cl6 0.00079 0.00013 0.00040
Zn1 -0.00207 0.00197 -0.00720
Zn2 0.00094 0.00074 0.00641
Zn3 -0.00048 -0.00001 -0.00048
Zn4 -0.00480 -0.00290 0.00876
Zn5 0.00398 0.00174 0.00048
Zn6 0.00113 -0.00206 -0.00652
Zn7 -0.01388 -0.00881 0.00279
Zn8 -0.00006 -0.00039 -0.00031
Zn9 0.00999 0.00635 0.10941
Zn10 0.00258 0.00265 0.00126
Se1 0.00076 0.00233 -0.00133
Se2 -0.00098 -0.00096 0.00053
Se3 -0.00378 -0.00253 -0.00659
Se4 0.00003 0.00096 0.00077
Se5 0.00230 -0.00018 -0.00078
Se6 0.02003 -0.01526 -0.01595
Se7 -0.00047 0.00024 -0.00076
Se8 0.00061 -0.00054 0.00093
Sb1 0.00013 0.00034 -0.00492
Sb2 0.00029 -0.00006 0.00151

Zn10 moved by 0.01500 0.00000 -0.00001; energy -98387.110020
S1 -0.00205 -0.00070 0.00138
S2 0.00348 -0.00781 -0.00143
Cl1 0.00071 -0.00202 -0.00080
Cl2 0.00385 0.00107 0.00300
Cl3 -0.00313 -0.00106 0.00019
Cl4 -0.00153 0.00130 -0.00080
Cl5 -0.00123 0.00073 0.00183
Cl6 0.00595 0.00282 -0.01600
Zn1 0.00582 0.00350 -0.00371
Zn2 -0.00543 -0.00107 0.00561
Zn3 -0.00061 -0.00004 0.00096
Zn4 -0.00566 0.00969 -0.00500
Zn5 0.00375 -0.00827 -0.00633
Zn6 0.00334 0.00159 0.00809
Zn7 0.00088 -0.00156 -0.00337
Zn8 -0.00011 -0.00032 0.00066
Zn9 0.01445 -0.00184 -0.00394
Zn10 -0.10133 -0.00138 0.00045
Se1 -0.00037 0.00094 -0.00396
Se2 -0.00016 -0.00052 -0.00051
Se3 0.03244 -0.02321 0.02192
Se4 0.00007 0.00015 0.00029
Se5 0.00039 -0.00006 -0.00182
Se6 0.04643 0.02751 0.00117
Se7 -0.00087 0.00013 -0.00081
Se8 -0.00003 -0.00007 0.00046
Sb1 0.00005 0.00040 0.00115
Sb2 0.00091 0.00011 0.00133

Zn10 moved by -0.01500 0.00000 0.00001; energy -98387.110032
S1 0.00161 0.00092 0.00004
S2 -0.00321 0.00815 0.00305
Cl1 -0.00119 0.00264 0.00197
Cl2 -0.00243 -0.00046 -0.00185
Cl3 0.00401 0.00099 0.00045
Cl4 0.00149 -0.00200 0.00208
Cl5 0.00165 0.00023 -0.00141
Cl6 -0.00481 -0.00233 0.01622
Zn1 -0.00635 -0.00375 0.00199
Zn2 0.00445 0.00074 -0.00591
Zn3 0.00040 -0.00042 -0.00009
Zn4 0.00603 -0.00932 0.00286
Zn5 -0.00444 0.00773 0.00403
Zn6 -0.00274 -0.00142 -0.01076
Zn7 -0.00047 0.00068 0.00274
Zn8 -0.00009 0.00041 0.00057
Zn9 -0.01417 0.00132 0.00308
Zn10 0.09948 -0.00267 -0.00033
Se1 0.00020 -0.00077 -0.00011
Se2 0.00005 -0.00027 -0.00099
Se3 -0.03384 0.02488 -0.02146
Se4 0.00031 0.00007 0.00044
Se5 -0.00051 0.00026 -0.00115
Se6 -0.04404 -0.02532 0.00083
Se7 -0.00023 0.00024 -0.00035
Se8 -0.00011 0.00003 0.00034
Sb1 -0.00035 -0.00015 0.00183
Sb2 -0.00068 -0.00040 0.00190

Zn10 moved by 0.00688 0.01333 -0.00001; energy -98387.110004
S1 -0.00187 -0.00111 0.00125
S2 -0.00420 0.03929 0.02052
Cl1 0.00055 -0.00180 -0.00085
Cl2 0.00016 -0.00117 0.00207
Cl3 -0.00216 -0.00302 0.00024
Cl4 -0.00170 0.00158 -0.00071
Cl5 0.00240 0.00295 0.00241
Cl6 0.00501 0.00362 -0.01537
Zn1 0.00579 0.00348 -0.00374
Zn2 -0.00100 0.00088 -0.00301
Zn3 -0.00017 -0.00072 0.00089
Zn4 0.00579 0.01448 -0.00422
Zn5 -0.00564 0.00700 -0.00626
Zn6 0.00321 0.00217 0.00817
Zn7 -0.00306 -0.00440 0.00631
Zn8 -0.00043 0.00020 0.00068
Zn9 0.00548 -0.00963 -0.00403
Zn10 -0.04782 -0.09187 0.00107
Se1 0.00055 -0.00043 -0.00365
Se2 -0.00025 -0.00063 -0.00097
Se3 -0.00812 0.00696 -0.00266
Se4 0.00017 0.00000 0.00032
Se5 0.00007 0.00061 -0.00184
Se6 0.04720 0.03080 0.00081
Se7 -0.00070 0.00014 -0.00034
Se8 -0.00010 0.00005 0.00047
Sb1 0.00042 0.00067 0.00117
Sb2 0.00040 -0.00010 0.00124

Zn10 moved by -0.00688 -0.01333 0.00001; energy -98387.110015
S1 0.00143 0.00133 0.00017
S2 0.00533 -0.04143 -0.02054
Cl1 -0.00103 0.00242 0.00202
Cl2 0.00125 0.00177 -0.00094
Cl3 0.00304 0.00296 0.00040
Cl4 0.00166 -0.00228 0.00199
Cl5 -0.00197 -0.00199 -0.00198
Cl6 -0.00400 -0.00286 0.01554
Zn1 -0.00635 -0.00369 0.00202
Zn2 0.00002 -0.00120 0.00272
Zn3 -0.00004 0.00026 -0.00002
Zn4 -0.00537 -0.01418 0.00206
Zn5 0.00495 -0.00754 0.00395
Zn6 -0.00261 -0.00200 -0.01085
Zn7 0.00347 0.00352 -0.00696
Zn8 0.00023 -0.00011 0.00055
Zn9 -0.00520 0.00902 0.00319
Zn10 0.04315 0.09225 -0.00073
Se1 -0.00072 0.00061 -0.00043
Se2 0.00014 -0.00016 -0.00053
Se3 0.00825 -0.00711 0.00458
Se4 0.00021 0.00023 0.00041
Se5 -0.00019 -0.00041 -0.00114
Se6 -0.04429 -0.02895 0.00119
Se7 -0.00041 0.00024 -0.00082
Se8 -0.00005 -0.00008 0.00033
Sb1 -0.00073 -0.00042 0.00181
Sb2 -0.00017 -0.00019 0.00199

Zn10 moved by 0.00086 0.00052 0.01497; energy -98387.109982
S1 0.00181 0.00119 0.00500
S2 -0.00508 0.02667 0.02085
Cl1 -0.00042 0.00329 0.00067
Cl2 0.00065 0.00029 0.00028
Cl3 0.00060 0.00026 0.00469
Cl4 0.00251 -0.00190 0.00073
Cl5 0.00030 0.00042 -0.00014
Cl6 -0.00825 -0.00507 0.06631
Zn1 -0.01553 -0.00922 -0.00454
Zn2 0.00006 -0.00145 0.00452
Zn3 -0.00031 -0.00041 0.00176
Zn4 0.00453 0.00398 -0.00324
Zn5 -0.00551 -0.00347 -0.01152
Zn6 0.00247 0.00144 -0.00634
Zn7 -0.00093 0.00089 0.00551
Zn8 -0.00034 -0.00006 0.00256
Zn9 0.00444 0.00161 -0.00266
Zn10 -0.00421 -0.00197 -0.10648
Se1 -0.00053 -0.00024 -0.00484
Se2 0.00001 -0.00028 -0.00167
Se3 0.02213 -0.01748 0.02022
Se4 -0.00001 -0.00003 -0.00017
Se5 -0.00057 -0.00016 -0.00491
Se6 0.00175 0.00092 0.00771
Se7 -0.00044 0.00020 -0.00146
Se8 -0.00030 -0.00012 -0.00024
Sb1 0.00051 0.00049 0.00370
Sb2 0.00065 0.00021 0.00371

Zn10 moved by -0.00086 -0.00052 -0.01497; energy -98387.110014
S1 -0.00225 -0.00097 -0.00357
S2 0.00571 -0.02773 -0.01963
Cl1 -0.00006 -0.00267 0.00051
Cl2 0.00076 0.00031 0.00084
Cl3 0.00026 -0.00033 -0.00405
Cl4 -0.00254 0.00120 0.00057
Cl5 0.00011 0.00054 0.00054
Cl6 0.00751 0.00463 -0.06149
Zn1 0.01493 0.00895 0.00274
Zn2 -0.00107 0.00117 -0.00483
Zn3 0.00010 -0.00005 -0.00088
Zn4 -0.00417 -0.00362 0.00114
Zn5 0.00491 0.00300 0.00920
Zn6 -0.00188 -0.00127 0.00366
Zn7 0.00138 -0.00183 -0.00617
Zn8 0.00014 0.00015 -0.00133
Zn9 -0.00416 -0.00221 0.00185
Zn10 0.00646 0.00358 0.10154
Se1 0.00036 0.00041 0.00073
Se2 -0.00011 -0.00050 0.00017
Se3 -0.02291 0.01823 -0.01861
Se4 0.00038 0.00026 0.00090
Se5 0.00045 0.00035 0.00195
Se6 -0.00254 -0.00112 -0.00594
Se7 -0.00066 0.00018 0.00030
Se8 0.00015 0.00008 0.00104
Sb1 -0.00082 -0.00024 -0.00071
Sb2 -0.00042 -0.00050 -0.00047

Se1 moved by 0.01500 0.00000 -0.00001; energy -98387.110175
S1 -0.00022 0.00014 0.00134
S2 0.00080 -0.00137 -0.00137
Cl1 -0.00033 0.00034 0.00101
Cl2 0.01106 0.00127 0.00624
Cl3 0.00033 -0.00006 0.00061
Cl4 0.00006 -0.00076 0.00150
Cl5 0.00282 0.00482 0.00259
Cl6 0.00051 0.00006 0.00036
Zn1 -0.00023 -0.00028 -0.00176
Zn2 0.03716 -0.02554 0.02594
Zn3 0.00829 0.00164 -0.01542
Zn4 -0.00043 -0.00046 -0.00323
Zn5 0.00020 -0.00041 -0.00166
Zn6 0.00017 0.00023 -0.00211
Zn7 0.00358 -0.01235 -0.00821
Zn8 -0.00062 0.00107 0.00164
Zn9 0.00009 -0.00030 -0.00125
Zn10 -0.00044 0.00084 -0.00088
Se1 -0.08069 0.04743 -0.00990
Se2 -0.00003 -0.00248 -0.00398
Se3 0.00065 -0.00116 0.00146
Se4 0.00927 -0.00119 0.00024
Se5 0.00583 -0.01354 -0.00141
Se6 -0.00012 -0.00005 0.00174
Se7 0.00254 -0.00252 0.00289
Se8 -0.00098 0.00017 -0.00110
Sb1 0.00132 0.00355 0.00472
Sb2 -0.00058 0.00092 -0.00002

Se1 moved by -0.01500 0.00000 0.00001; energy -98387.110185
S1 -0.00021 0.00008 0.00007
S2 -0.00035 0.00130 0.00280
Cl1 -0.00015 0.00030 0.00016
Cl2 -0.00947 -0.00063 -0.00498
Cl3 0.00053 -0.00002 0.00002
Cl4 -0.00009 0.00006 -0.00023
Cl5 -0.00244 -0.00388 -0.00218
Cl6 0.00043 0.00049 -0.00017
Zn1 -0.00033 0.00004 -0.00001
Zn2 -0.03669 0.02347 -0.02473
Zn3 -0.00872 -0.00216 0.01601
Zn4 0.00077 0.00081 0.00109
Zn5 -0.00083 -0.00006 -0.00062
Zn6 0.00039 -0.00009 -0.00054
Zn7 -0.00295 0.01129 0.00747
Zn8 0.00043 -0.00097 -0.00043
Zn9 0.00016 -0.00032 0.00044
Zn10 0.00013 -0.00089 0.00004
Se1 0.07908 -0.04544 0.00477
Se2 -0.00008 0.00168 0.00246
Se3 -0.00075 0.00138 0.00021
Se4 -0.00907 0.00160 0.00037
Se5 -0.00595 0.01373 -0.00155
Se6 -0.00025 0.00010 0.00014
Se7 -0.00360 0.00290 -0.00403
Se8 0.00083 -0.00024 0.00189
Sb1 -0.00157 -0.00329 -0.00179
Sb2 0.00076 -0.00124 0.00333

Se1 moved by 0.00688 0.01333 -0.00001; energy -98387.110217
S1 -0.00015 0.00010 0.00137
S2 -0.00034 0.00106 0.00075
Cl1 -0.00057 0.00059 0.00145
Cl2 0.00578 0.00080 0.00287
Cl3 0.00036 -0.00011 0.00060
Cl4 -0.00004 -0.00044 0.00105
Cl5 0.00609 0.00979 0.00635
Cl6 0.00032 0.00040 0.00029
Zn1 -0.00042 -0.00002 -0.00178
Zn2 -0.01007 0.00732 -0.00674
Zn3 0.00548 0.00687 -0.01586
Zn4 0.00006 0.00008 -0.00198
Zn5 -0.00017 0.00019 -0.00171
Zn6 0.00036 -0.00010 -0.00212
Zn7 -0.00572 0.03836 0.02556
Zn8 0.00057 -0.00082 0.00167
Zn9 -0.00072 -0.00050 -0.00275
Zn10 0.00046 -0.00052 -0.00093
Se1 0.00503 -0.08716 -0.01015
Se2 -0.00106 0.00368 0.00272
Se3 -0.00098 0.00120 -0.00125
Se4 0.00318 0.00894 0.00033
Se5 -0.00890 0.01132 -0.00201
Se6 -0.00022 0.00015 0.00178
Se7 -0.00217 0.00088 -0.00350
Se8 -0.00039 -0.00086 -0.00108
Sb1 0.00072 -0.00050 0.00004
Sb2 0.00351 -0.00071 0.00502

Se1 moved by -0.00688 -0.01333 0.00001; energy -98387.110221
S1 -0.00028 0.00012 0.00004
S2 0.00080 -0.00116 0.00060
Cl1 0.00010 0.00004 -0.00030
Cl2 -0.00440 -0.00022 -0.00174
Cl3 0.00050 0.00004 0.00003
Cl4 0.00001 -0.00026 0.00023
Cl5 -0.00555 -0.00866 -0.00579
Cl6 0.00063 0.00015 -0.00010
Zn1 -0.00013 -0.00023 0.00001
Zn2 0.00894 -0.00734 0.00631
Zn3 -0.00585 -0.00753 0.01643
Zn4 0.00026 0.00026 -0.00013
Zn5 -0.00045 -0.00070 -0.00057
Zn6 0.00020 0.00026 -0.00053
Zn7 0.00526 -0.03762 -0.02484
Zn8 -0.00076 0.00092 -0.00047
Zn9 0.00098 -0.00011 0.00191
Zn10 -0.00080 0.00051 0.00010
Se1 -0.00420 0.08571 0.00524
Se2 0.00098 -0.00446 -0.00422
Se3 0.00089 -0.00100 0.00299
Se4 -0.00274 -0.00893 0.00028
Se5 0.00878 -0.01114 -0.00095
Se6 -0.00015 -0.00010 0.00010
Se7 0.00107 -0.00050 0.00234
Se8 0.00022 0.00082 0.00187
Sb1 -0.00107 0.00067 0.00297
Sb2 -0.00323 0.00045 -0.00181

Se1 moved by 0.00086 0.00052 0.01497; energy -98387.109674
S1 -0.00049 -0.00011 0.00224
S2 -0.00277 0.00514 0.00848
Cl1 -0.00074 0.00036 0.00264
Cl2 0.00485 -0.00008 0.00124
Cl3 -0.00015 -0.00039 0.00241
Cl4 -0.00020 -0.00080 0.00266
Cl5 0.00241 0.00557 0.00110
Cl6 -0.00049 -0.00041 0.00410
Zn1 0.00042 0.00032 -0.00477
Zn2 0.02378 -0.01542 0.02222
Zn3 -0.02291 -0.01433 0.05587
Zn4 0.00194 0.00086 -0.00189
Zn5 -0.00071 -0.00047 -0.00462
Zn6 0.00080 0.00038 -0.00482
Zn7 -0.00349 0.02674 0.02412
Zn8 0.00046 0.00032 0.00502
Zn9 0.00153 0.00092 -0.00134
Zn10 -0.00209 -0.00083 -0.00310
Se1 -0.01151 -0.00715 -0.14421
Se2 -0.00168 0.00551 0.00506
Se3 0.00338 -0.00557 0.00906
Se4 0.00054 0.00071 0.00585
Se5 -0.00071 0.00037 -0.00617
Se6 -0.00003 0.00014 0.00234
Se7 0.00369 -0.00359 0.00495
Se8 -0.00078 -0.00036 -0.00171
Sb1 0.00138 0.00229 0.00638
Sb2 0.00355 -0.00011 0.00687

Se1 moved by -0.00086 -0.00052 -0.01497; energy -98387.109720
S1 0.00005 0.00033 -0.00083
S2 0.00314 -0.00514 -0.00691
Cl1 0.00026 0.00027 -0.00146
Cl2 -0.00339 0.00069 -0.00014
Cl3 0.00101 0.00031 -0.00177
Cl4 0.00017 0.00009 -0.00137
Cl5 -0.00198 -0.00456 -0.00071
Cl6 0.00143 0.00096 -0.00387
Zn1 -0.00097 -0.00055 0.00298
Zn2 -0.02369 0.01432 -0.02222
Zn3 0.02426 0.01483 -0.05880
Zn4 -0.00159 -0.00049 -0.00020
Zn5 0.00008 -0.00002 0.00231
Zn6 -0.00024 -0.00023 0.00215
Zn7 0.00362 -0.02618 -0.02431
Zn8 -0.00065 -0.00023 -0.00385
Zn9 -0.00126 -0.00153 0.00055
Zn10 0.00172 0.00078 0.00227
Se1 0.00908 0.00576 0.14330
Se2 0.00165 -0.00644 -0.00676
Se3 -0.00344 0.00565 -0.00716
Se4 -0.00019 -0.00049 -0.00522
Se5 0.00060 -0.00017 0.00325
Se6 -0.00035 -0.00008 -0.00047
Se7 -0.00488 0.00409 -0.00630
Se8 0.00063 0.00031 0.00251
Sb1 -0.00175 -0.00203 -0.00338
Sb2 -0.00334 -0.00025 -0.00359

Se2 moved by 0.01500 0.00000 -0.00001; energy -98387.109898
S1 -0.00030 0.00015 0.00048
S2 0.00076 -0.00041 0.00112
Cl1 0.00139 0.00128 -0.00144
Cl2 0.00066 0.00033 0.00062
Cl3 0.00044 -0.00022 0.00058
Cl4 -0.00005 -0.00040 0.00061
Cl5 0.00099 0.00079 -0.00254
Cl6 0.00045 0.00024 -0.00008
Zn1 -0.00013 0.00010 -0.00092
Zn2 -0.00010 -0.00090 -0.00073
Zn3 0.00206 -0.00531 -0.00226
Zn4 0.00031 0.00028 -0.00115
Zn5 -0.00062 -0.00028 -0.00100
Zn6 0.00056 0.00021 -0.00137
Zn7 -0.00271 0.00060 -0.00059
Zn8 0.02977 -0.01795 0.02343
Zn9 0.00072 0.00003 0.00049
Zn10 -0.00028 -0.00018 -0.00035
Se1 -0.00005 -0.00109 -0.00368
Se2 -0.11749 0.00279 0.02686
Se3 -0.00016 0.00016 0.00088
Se4 0.00344 0.01159 0.00279
Se5 0.00313 -0.00363 0.00303
Se6 -0.00024 -0.00009 0.00073
Se7 0.00530 -0.01052 0.00008
Se8 0.02611 -0.00136 0.00015
Sb1 0.04504 0.02275 -0.04784
Sb2 0.00101 0.00106 0.00210

Se2 moved by -0.01500 0.00000 0.00001; energy -98387.109902
S1 -0.00014 0.00008 0.00094
S2 -0.00032 0.00033 0.00030
Cl1 -0.00182 -0.00060 0.00252
Cl2 0.00075 0.00027 0.00050
Cl3 0.00043 0.00015 0.00005
Cl4 0.00002 -0.00030 0.00068
Cl5 -0.00057 0.00018 0.00295
Cl6 0.00050 0.00031 0.00029
Zn1 -0.00041 -0.00035 -0.00087
Zn2 -0.00086 0.00059 0.00044
Zn3 -0.00220 0.00465 0.00308
Zn4 0.00003 0.00008 -0.00095
Zn5 0.00000 -0.00021 -0.00131
Zn6 -0.00002 -0.00005 -0.00129
Zn7 0.00316 -0.00147 -0.00005
Zn8 -0.02818 0.01665 -0.02079
Zn9 -0.00046 -0.00065 -0.00130
Zn10 -0.00007 0.00015 -0.00049
Se1 -0.00011 0.00124 -0.00041
Se2 0.11697 -0.00069 -0.03172
Se3 0.00007 0.00002 0.00086
Se4 -0.00311 -0.01141 -0.00204
Se5 -0.00326 0.00382 -0.00600
Se6 -0.00014 0.00014 0.00114
Se7 -0.00638 0.01089 -0.00127
Se8 -0.02643 0.00124 0.00084
Sb1 -0.04664 -0.02362 0.05275
Sb2 -0.00084 -0.00140 0.00115

Se2 moved by 0.00688 0.01333 -0.00001; energy -98387.109898
S1 -0.00033 0.00014 0.00047
S2 0.00014 0.00059 0.00110
Cl1 0.00137 0.00128 -0.00146
Cl2 0.00071 0.00026 0.00062
Cl3 0.00039 -0.00004 0.00010
Cl4 -0.00008 -0.00035 0.00061
Cl5 0.00081 0.00110 -0.00254
Cl6 0.00033 0.00036 0.00034
Zn1 -0.00004 0.00008 -0.00092
Zn2 -0.00098 0.00050 -0.00074
Zn3 -0.00233 0.03389 0.02308
Zn4 0.00033 0.00024 -0.00115
Zn5 -0.00052 -0.00027 -0.00106
Zn6 0.00056 0.00011 -0.00137
Zn7 -0.00030 -0.00347 -0.00059
Zn8 -0.00369 0.00432 -0.00210
Zn9 0.00070 0.00006 0.00049
Zn10 -0.00033 -0.00027 -0.00028
Se1 -0.00192 0.00458 0.00247
Se2 -0.05110 -0.10541 0.02708
Se3 -0.00003 -0.00006 0.00088
Se4 0.01094 0.02393 0.00019
Se5 -0.00104 0.00065 -0.00310
Se6 -0.00021 -0.00006 0.00075
Se7 -0.00737 0.01031 0.00007
Se8 0.01165 -0.00237 0.00281
Sb1 0.04076 0.02981 -0.04788
Sb2 0.00159 0.00008 0.00211

Se2 moved by -0.00688 -0.01333 0.00001; energy -98387.109911
S1 -0.00010 0.00008 0.00095
S2 0.00029 -0.00066 0.00031
Cl1 -0.00178 -0.00062 0.00254
Cl2 0.00071 0.00034 0.00050
Cl3 0.00048 -0.00004 0.00053
Cl4 0.00005 -0.00035 0.00068
Cl5 -0.00039 -0.00014 0.00295
Cl6 0.00062 0.00018 -0.00014
Zn1 -0.00051 -0.00034 -0.00086
Zn2 0.00001 -0.00081 0.00044
Zn3 0.00170 -0.03216 -0.02081
Zn4 0.00001 0.00012 -0.00095
Zn5 -0.00010 -0.00022 -0.00124
Zn6 0.00000 0.00006 -0.00130
Zn7 0.00074 0.00261 -0.00005
Zn8 0.00334 -0.00406 0.00328
Zn9 -0.00044 -0.00068 -0.00130
Zn10 -0.00001 0.00024 -0.00057
Se1 0.00174 -0.00441 -0.00653
Se2 0.05336 0.10297 -0.03194
Se3 -0.00007 0.00024 0.00086
Se4 -0.01071 -0.02381 0.00072
Se5 0.00091 -0.00043 0.00010
Se6 -0.00017 0.00011 0.00113
Se7 0.00628 -0.00991 -0.00125
Se8 -0.01186 0.00232 -0.00199
Sb1 -0.04265 -0.03021 0.05279
Sb2 -0.00144 -0.00040 0.00113

Se2 moved by 0.00086 0.00052 0.01497; energy -98387.109895
S1 -0.00014 0.00008 0.00130
S2 0.00007 -0.00011 0.00266
Cl1 -0.00167 -0.00056 0.00218
Cl2 0.00045 0.00012 0.00003
Cl3 0.00039 -0.00040 0.00151
Cl4 -0.00007 -0.00039 0.00106
Cl5 -0.00024 0.00016 0.00299
Cl6 0.00014 0.00038 0.00120
Zn1 -0.00013 -0.00066 -0.00178
Zn2 -0.00067 -0.00027 -0.00033
Zn3 -0.00183 0.03042 0.02240
Zn4 0.00073 0.00053 -0.00098
Zn5 -0.00056 0.00012 -0.00209
Zn6 -0.00017 0.00047 -0.00226
Zn7 -0.00095 -0.00112 -0.00015
Zn8 0.02654 -0.01571 0.02251
Zn9 -0.00040 -0.00064 -0.00158
Zn10 0.00006 -0.00041 -0.00134
Se1 -0.00341 0.00582 0.00405
Se2 0.02316 0.01402 -0.11942
Se3 0.00005 0.00016 0.00093
Se4 0.00343 0.00056 -0.00657
Se5 0.00353 -0.00550 0.00462
Se6 -0.00016 0.00010 0.00144
Se7 0.00008 0.00059 -0.00352
Se8 0.00176 0.00263 -0.00658
Sb1 -0.05022 -0.03031 0.07153
Sb2 0.00022 -0.00009 0.00618

Se2 moved by -0.00086 -0.00052 -0.01497; energy -98387.109925
S1 -0.00030 0.00014 0.00011
S2 0.00037 0.00004 -0.00122
Cl1 0.00123 0.00122 -0.00105
Cl2 0.00096 0.00048 0.00108
Cl3 0.00047 0.00033 -0.00089
Cl4 0.00003 -0.00031 0.00023
Cl5 0.00065 0.00080 -0.00257
Cl6 0.00081 0.00015 -0.00101
Zn1 -0.00042 0.00042 -0.00001
Zn2 -0.00030 -0.00005 0.00005
Zn3 0.00151 -0.02991 -0.02152
Zn4 -0.00038 -0.00016 -0.00112
Zn5 -0.00007 -0.00061 -0.00021
Zn6 0.00073 -0.00031 -0.00041
Zn7 0.00136 0.00024 -0.00048
Zn8 -0.02593 0.01526 -0.02128
Zn9 0.00065 0.00002 0.00077
Zn10 -0.00040 0.00036 0.00049
Se1 0.00316 -0.00554 -0.00797
Se2 -0.02193 -0.01400 0.11645
Se3 -0.00014 0.00002 0.00079
Se4 -0.00305 -0.00046 0.00723
Se5 -0.00359 0.00558 -0.00744
Se6 -0.00022 -0.00005 0.00044
Se7 -0.00118 -0.00021 0.00237
Se8 -0.00201 -0.00261 0.00732
Sb1 0.04799 0.02939 -0.06725
Sb2 0.00000 -0.00021 -0.00290

Se3 moved by 0.01500 0.00000 -0.00001; energy -98387.109711
S1 0.00633 0.00863 0.00189
S2 0.00689 -0.01115 0.00198
Cl1 -0.00023 0.00017 0.00049
Cl2 0.00818 0.00544 -0.00324
Cl3 0.00176 -0.00060 -0.00266
Cl4 -0.00003 -0.00043 0.00099
Cl5 0.00584 0.00428 0.00301
Cl6 0.00169 -0.00012 0.00071
Zn1 -0.00050 0.00019 -0.00155
Zn2 0.00750 0.00285 -0.01498
Zn3 0.00018 -0.00029 -0.00038
Zn4 -0.00116 -0.00014 -0.00257
Zn5 0.00221 -0.00756 -0.00606
Zn6 0.00045 -0.00061 -0.00231
Zn7 -0.00156 -0.00066 -0.00047
Zn8 -0.00019 -0.00031 0.00120
Zn9 0.04823 0.02917 -0.00070
Zn10 0.03360 -0.02712 0.02183
Se1 0.00063 -0.00134 0.00142
Se2 -0.00017 -0.00031 -0.00065
Se3 -0.14209 -0.00061 0.00145
Se4 0.00009 0.00024 0.00054
Se5 0.00041 -0.00108 -0.00486
Se6 0.02226 0.00175 0.00200
Se7 -0.00004 -0.00021 -0.00071
Se8 0.00001 -0.00031 0.00023
Sb1 -0.00004 -0.00012 0.00088
Sb2 -0.00027 0.00026 0.00253

Se3 moved by -0.01500 0.00000 0.00001; energy -98387.109705
S1 -0.00682 -0.00843 -0.00050
S2 -0.00644 0.01108 -0.00056
Cl1 -0.00025 0.00047 0.00068
Cl2 -0.00665 -0.00473 0.00428
Cl3 -0.00087 0.00053 0.00332
Cl4 0.00000 -0.00028 0.00030
Cl5 -0.00551 -0.00340 -0.00267
Cl6 -0.00074 0.00067 -0.00054
Zn1 -0.00006 -0.00042 -0.00024
Zn2 -0.00863 -0.00321 0.01449
Zn3 -0.00038 -0.00017 0.00124
Zn4 0.00151 0.00050 0.00045
Zn5 -0.00274 0.00677 0.00370
Zn6 0.00013 0.00076 -0.00039
Zn7 0.00199 -0.00020 -0.00017
Zn8 -0.00001 0.00041 0.00004
Zn9 -0.05082 -0.03213 0.00012
Zn10 -0.03267 0.02550 -0.02136
Se1 -0.00077 0.00149 -0.00543
Se2 0.00006 -0.00047 -0.00085
Se3 0.14356 0.00505 -0.00100
Se4 0.00029 -0.00001 0.00019
Se5 -0.00054 0.00125 0.00187
Se6 -0.02263 -0.00167 0.00005
Se7 -0.00106 0.00058 -0.00044
Se8 -0.00015 0.00027 0.00057
Sb1 -0.00027 0.00036 0.00211
Sb2 0.00049 -0.00055 0.00072

Se3 moved by 0.00688 0.01333 -0.00001; energy -98387.109701
S1 0.01155 0.01825 0.00157
S2 -0.00750 0.01150 0.00180
Cl1 -0.00035 0.00041 0.00049
Cl2 0.00887 0.00499 -0.00333
Cl3 0.00026 0.00126 0.00144
Cl4 0.00001 -0.00045 0.00094
Cl5 0.00671 0.00392 0.00332
Cl6 0.00053 0.00200 -0.00332
Zn1 -0.00104 0.00008 -0.00161
Zn2 0.00578 0.00573 -0.01443
Zn3 -0.00049 -0.00014 0.00103
Zn4 -0.00083 -0.00077 -0.00269
Zn5 -0.00638 0.04008 0.01965
Zn6 0.00077 -0.00009 -0.00199
Zn7 -0.00100 -0.00204 -0.00048
Zn8 -0.00003 0.00032 -0.00022
Zn9 0.04685 0.03241 -0.00043
Zn10 -0.00644 0.00609 -0.00586
Se1 -0.00091 0.00112 -0.00546
Se2 -0.00004 -0.00054 -0.00064
Se3 -0.06583 -0.12750 0.00283
Se4 -0.00005 0.00034 0.00019
Se5 -0.00101 0.00136 0.00196
Se6 0.01121 0.00132 0.00198
Se7 -0.00066 0.00084 -0.00073
Se8 0.00000 -0.00019 0.00058
Sb1 -0.00031 0.00035 0.00082
Sb2 0.00032 -0.00065 0.00260

Se3 moved by -0.00688 -0.01333 0.00001; energy -98387.109690
S1 -0.01196 -0.01802 0.00002
S2 0.00795 -0.01158 -0.00038
Cl1 -0.00013 0.00021 0.00068
Cl2 -0.00731 -0.00433 0.00437
Cl3 0.00061 -0.00134 -0.00085
Cl4 -0.00004 -0.00025 0.00035
Cl5 -0.00641 -0.00300 -0.00298
Cl6 0.00044 -0.00144 0.00356
Zn1 0.00049 -0.00030 -0.00021
Zn2 -0.00686 -0.00616 0.01393
Zn3 0.00028 -0.00032 -0.00016
Zn4 0.00116 0.00115 0.00057
Zn5 0.00502 -0.03862 -0.02064
Zn6 -0.00021 0.00023 -0.00067
Zn7 0.00144 0.00116 -0.00017
Zn8 -0.00016 -0.00022 0.00145
Zn9 -0.05009 -0.03485 -0.00014
Zn10 0.00590 -0.00590 0.00497
Se1 0.00071 -0.00095 0.00138
Se2 -0.00006 -0.00025 -0.00086
Se3 0.07024 0.12736 -0.00237
Se4 0.00043 -0.00012 0.00054
Se5 0.00088 -0.00112 -0.00487
Se6 -0.01164 -0.00130 -0.00013
Se7 -0.00044 -0.00046 -0.00043
Se8 -0.00014 0.00015 0.00023
Sb1 0.00000 -0.00010 0.00217
Sb2 -0.00010 0.00034 0.00064

Se3 moved by 0.00086 0.00052 0.01497; energy -98387.109797
S1 -0.00049 0.00071 -0.00032
S2 0.00123 0.00080 -0.00170
Cl1 -0.00074 -0.00009 0.00148
Cl2 -0.00298 -0.00200 0.00060
Cl3 -0.00382 0.00343 0.00948
Cl4 -0.00051 -0.00058 0.00159
Cl5 0.00510 0.00337 0.00197
Cl6 0.00154 -0.00537 0.00931
Zn1 0.00173 0.00138 -0.00236
Zn2 -0.01418 -0.00816 0.05115
Zn3 0.00099 -0.00071 -0.00127
Zn4 -0.00053 -0.00041 0.00264
Zn5 -0.00331 0.02615 0.01741
Zn6 0.00252 0.00119 -0.00301
Zn7 -0.00044 -0.00082 0.00277
Zn8 -0.00003 0.00125 -0.00113
Zn9 0.00248 0.00173 0.00716
Zn10 0.02294 -0.01635 0.01894
Se1 0.00052 -0.00259 0.00606
Se2 -0.00004 -0.00039 -0.00067
Se3 -0.00840 -0.00347 -0.13090
Se4 0.00041 0.00013 0.00066
Se5 -0.00217 0.00185 0.00669
Se6 0.00015 -0.00052 0.00027
Se7 -0.00014 0.00045 0.00115
Se8 0.00004 0.00017 0.00078
Sb1 -0.00063 -0.00016 0.00059
Sb2 -0.00125 -0.00098 0.00065

Se3 moved by -0.00086 -0.00052 -0.01497; energy -98387.109755
S1 0.00010 -0.00045 0.00171
S2 -0.00078 -0.00087 0.00316
Cl1 0.00025 0.00071 -0.00031
Cl2 0.00441 0.00262 0.00051
Cl3 0.00460 -0.00343 -0.00865
Cl4 0.00048 -0.00013 -0.00031
Cl5 -0.00476 -0.00246 -0.00160
Cl6 -0.00056 0.00581 -0.00890
Zn1 -0.00227 -0.00160 0.00058
Zn2 0.01463 0.00870 -0.05494
Zn3 -0.00121 0.00026 0.00213
Zn4 0.00084 0.00075 -0.00475
Zn5 0.00256 -0.02568 -0.01970
Zn6 -0.00194 -0.00102 0.00036
Zn7 0.00089 -0.00004 -0.00343
Zn8 -0.00017 -0.00117 0.00236
Zn9 -0.00185 -0.00211 -0.00801
Zn10 -0.02245 0.01569 -0.01975
Se1 -0.00073 0.00284 -0.01028
Se2 -0.00006 -0.00039 -0.00083
Se3 0.00576 0.00219 0.13617
Se4 -0.00004 0.00010 0.00007
Se5 0.00211 -0.00173 -0.00982
Se6 -0.00046 0.00060 0.00157
Se7 -0.00097 -0.00008 -0.00233
Se8 -0.00019 -0.00021 0.00002
Sb1 0.00032 0.00041 0.00239
Sb2 0.00150 0.00069 0.00258

Se4 moved by 0.01500 0.00000 -0.00001; energy -98387.109865
S1 -0.00024 0.00013 0.00092
S2 0.00032 -0.00001 0.00080
Cl1 -0.00078 0.00009 0.00048
Cl2 0.00103 0.00032 0.00198
Cl3 0.00033 -0.00008 0.00047
Cl4 0.00176 -0.00247 0.00386
Cl5 -0.00005 0.00041 0.00016
Cl6 0.00053 0.00024 0.00020
Zn1 -0.00039 0.00009 -0.00146
Zn2 -0.00038 0.00141 -0.00089
Zn3 0.03602 0.02146 -0.02268
Zn4 -0.00009 0.00013 -0.00170
Zn5 -0.00027 -0.00030 -0.00135
Zn6 0.00059 0.00020 -0.00144
Zn7 -0.00023 -0.00051 -0.00019
Zn8 -0.00001 -0.00007 0.00044
Zn9 0.00033 -0.00029 -0.00025
Zn10 -0.00029 0.00002 -0.00061
Se1 0.00908 -0.00138 -0.00213
Se2 0.00320 0.01011 0.00194
Se3 -0.00014 -0.00013 0.00111
Se4 -0.12200 -0.00885 -0.01715
Se5 -0.00094 0.00023 -0.00206
Se6 -0.00014 -0.00004 0.00130
Se7 0.02550 -0.00006 0.00008
Se8 -0.00039 -0.00863 -0.00599
Sb1 0.00960 0.00409 0.00614
Sb2 0.03806 -0.01609 0.03800

Se4 moved by -0.01500 0.00000 0.00001; energy -98387.109857
S1 -0.00020 0.00009 0.00049
S2 0.00012 -0.00006 0.00061
Cl1 0.00030 0.00055 0.00070
Cl2 0.00039 0.00029 -0.00085
Cl3 0.00054 0.00001 0.00016
Cl4 -0.00179 0.00182 -0.00266
Cl5 0.00046 0.00054 0.00022
Cl6 0.00042 0.00030 0.00001
Zn1 -0.00017 -0.00033 -0.00032
Zn2 -0.00055 -0.00174 0.00060
Zn3 -0.03856 -0.02368 0.02482
Zn4 0.00043 0.00023 -0.00041
Zn5 -0.00035 -0.00019 -0.00095
Zn6 -0.00003 -0.00005 -0.00122
Zn7 0.00063 -0.00032 -0.00043
Zn8 -0.00014 0.00015 0.00081
Zn9 -0.00007 -0.00032 -0.00054
Zn10 -0.00005 -0.00005 -0.00024
Se1 -0.00926 0.00142 -0.00191
Se2 -0.00335 -0.01086 -0.00346
Se3 0.00005 0.00031 0.00063
Se4 0.12288 0.01227 0.01520
Se5 0.00084 -0.00002 -0.00088
Se6 -0.00024 0.00009 0.00056
Se7 -0.02646 0.00036 -0.00121
Se8 0.00030 0.00862 0.00688
Sb1 -0.01002 -0.00411 -0.00329
Sb2 -0.03612 0.01469 -0.03332

Se4 moved by 0.00688 0.01333 -0.00001; energy -98387.109880
S1 -0.00019 0.00009 0.00094
S2 -0.00002 -0.00003 0.00097
Cl1 -0.00128 0.00284 0.00373
Cl2 0.00057 0.00012 0.00055
Cl3 0.00035 -0.00011 0.00048
Cl4 -0.00050 -0.00075 0.00046
Cl5 0.00040 0.00083 0.00158
Cl6 0.00047 0.00033 0.00021
Zn1 -0.00016 -0.00030 -0.00150
Zn2 -0.00088 -0.00043 -0.00008
Zn3 0.03600 0.02177 -0.02244
Zn4 0.00028 0.00034 -0.00094
Zn5 -0.00034 -0.00019 -0.00138
Zn6 0.00053 0.00030 -0.00147
Zn7 0.00177 -0.00106 -0.00116
Zn8 -0.00014 0.00007 0.00049
Zn9 -0.00004 -0.00051 -0.00107
Zn10 -0.00019 -0.00013 -0.00064
Se1 0.00282 0.00905 -0.00180
Se2 0.01167 0.02309 -0.00028
Se3 0.00002 0.00016 0.00098
Se4 -0.06383 -0.10204 -0.01604
Se5 -0.00040 -0.00072 -0.00214
Se6 -0.00021 0.00011 0.00132
Se7 0.00998 -0.00178 0.00217
Se8 -0.00758 0.00350 -0.00596
Sb1 0.00299 0.03858 0.03700
Sb2 0.00792 0.00685 0.00602

Se4 moved by -0.00688 -0.01333 0.00001; energy -98387.109872
S1 -0.00024 0.00013 0.00047
S2 0.00045 -0.00005 0.00045
Cl1 0.00084 -0.00224 -0.00265
Cl2 0.00084 0.00049 0.00055
Cl3 0.00052 0.00003 0.00015
Cl4 0.00049 0.00004 0.00082
Cl5 0.00002 0.00012 -0.00115
Cl6 0.00048 0.00022 -0.00001
Zn1 -0.00041 0.00006 -0.00028
Zn2 -0.00007 0.00006 -0.00020
Zn3 -0.03883 -0.02346 0.02457
Zn4 0.00007 0.00002 -0.00116
Zn5 -0.00029 -0.00030 -0.00092
Zn6 0.00002 -0.00014 -0.00118
Zn7 -0.00134 0.00022 0.00052
Zn8 -0.00003 0.00007 0.00076
Zn9 0.00030 -0.00011 0.00026
Zn10 -0.00015 0.00010 -0.00021
Se1 -0.00312 -0.00882 -0.00224
Se2 -0.01178 -0.02372 -0.00119
Se3 -0.00011 0.00002 0.00076
Se4 0.06726 0.10135 0.01414
Se5 0.00031 0.00093 -0.00081
Se6 -0.00017 -0.00006 0.00054
Se7 -0.01108 0.00210 -0.00335
Se8 0.00749 -0.00350 0.00686
Sb1 -0.00346 -0.03643 -0.03260
Sb2 -0.00800 -0.00712 -0.00293

Se4 moved by 0.00086 0.00052 0.01497; energy -98387.110019
S1 -0.00025 0.00009 0.00094
S2 0.00006 0.00024 0.00107
Cl1 -0.00102 0.00381 0.00410
Cl2 0.00083 0.00018 0.00066
Cl3 0.00034 -0.00009 0.00069
Cl4 0.00282 -0.00274 0.00428
Cl5 0.00018 0.00074 0.00034
Cl6 0.00040 0.00022 0.00063
Zn1 -0.00059 -0.00026 -0.00155
Zn2 -0.00239 0.00263 -0.00134
Zn3 -0.02249 -0.01384 0.01836
Zn4 0.00023 0.00023 -0.00148
Zn5 -0.00023 -0.00020 -0.00175
Zn6 0.00047 0.00015 -0.00173
Zn7 0.00184 -0.00329 -0.00159
Zn8 0.00040 0.00035 0.00203
Zn9 0.00021 -0.00028 -0.00084
Zn10 -0.00025 -0.00004 -0.00097
Se1 0.00032 0.00044 0.00353
Se2 0.00298 -0.00057 -0.00760
Se3 0.00013 -0.00020 0.00118
Se4 -0.02386 -0.01324 -0.10012
Se5 -0.00159 -0.00085 -0.00357
Se6 -0.00016 0.00005 0.00138
Se7 0.00076 0.00301 -0.00738
Se8 -0.00668 -0.00409 -0.01018
Sb1 0.00296 0.04714 0.05040
Sb2 0.04459 -0.01959 0.05050

Se4 moved by -0.00086 -0.00052 -0.01497; energy -98387.110008
S1 -0.00019 0.00013 0.00047
S2 0.00038 -0.00031 0.00035
Cl1 0.00057 -0.00330 -0.00304
Cl2 0.00058 0.00042 0.00044
Cl3 0.00052 0.00002 -0.00006
Cl4 -0.00295 0.00211 -0.00311
Cl5 0.00024 0.00021 0.00006
Cl6 0.00055 0.00033 -0.00043
Zn1 0.00004 0.00002 -0.00026
Zn2 0.00143 -0.00296 0.00105
Zn3 0.02203 0.01323 -0.01792
Zn4 0.00012 0.00013 -0.00063
Zn5 -0.00040 -0.00029 -0.00055
Zn6 0.00009 0.00000 -0.00093
Zn7 -0.00142 0.00243 0.00096
Zn8 -0.00058 -0.00025 -0.00083
Zn9 0.00006 -0.00034 0.00003
Zn10 -0.00009 0.00000 0.00013
Se1 -0.00051 -0.00028 -0.00755
Se2 -0.00301 -0.00014 0.00613
Se3 -0.00022 0.00038 0.00056
Se4 0.02325 0.01284 0.10088
Se5 0.00146 0.00104 0.00061
Se6 -0.00022 0.00001 0.00049
Se7 -0.00177 -0.00259 0.00626
Se8 0.00649 0.00402 0.01095
Sb1 -0.00328 -0.04552 -0.04707
Sb2 -0.04317 0.01866 -0.04698

Se5 moved by 0.01500 0.00000 -0.00001; energy -98387.110225
S1 -0.00015 -0.00001 0.00166
S2 0.00091 -0.00104 0.00073
Cl1 -0.00016 -0.00007 0.00142
Cl2 0.00331 0.00448 0.00273
Cl3 0.00049 -0.00022 0.00050
Cl4 -0.00008 -0.00035 0.00106
Cl5 0.01090 0.00108 0.00617
Cl6 0.00036 0.00024 0.00037
Zn1 -0.00040 0.00003 -0.00168
Zn2 0.00209 -0.01287 -0.00716
Zn3 -0.00057 0.00077 0.00146
Zn4 -0.00001 0.00016 -0.00197
Zn5 -0.00043 0.00055 -0.00169
Zn6 0.00030 -0.00009 -0.00223
Zn7 0.03168 -0.02364 0.02557
Zn8 0.00834 0.00148 -0.01540
Zn9 -0.00041 -0.00104 -0.00273
Zn10 0.00028 -0.00010 -0.00094
Se1 0.00579 -0.01289 -0.00257
Se2 0.00315 -0.00312 0.00273
Se3 0.00044 -0.00122 -0.00125
Se4 -0.00070 0.00016 -0.00112
Se5 -0.07393 0.04620 -0.00882
Se6 -0.00016 0.00009 0.00148
Se7 -0.00068 -0.00158 -0.00350
Se8 0.00888 -0.00127 0.00034
Sb1 -0.00049 0.00126 -0.00005
Sb2 0.00123 0.00302 0.00488

Se5 moved by -0.01500 0.00000 0.00001; energy -98387.110232
S1 -0.00029 0.00023 -0.00025
S2 -0.00048 0.00100 0.00062
Cl1 -0.00032 0.00071 -0.00026
Cl2 -0.00192 -0.00390 -0.00161
Cl3 0.00037 0.00015 0.00012
Cl4 0.00005 -0.00035 0.00022
Cl5 -0.01029 -0.00009 -0.00562
Cl6 0.00059 0.00031 -0.00017
Zn1 -0.00015 -0.00028 -0.00009
Zn2 -0.00285 0.01230 0.00674
Zn3 0.00036 -0.00122 -0.00062
Zn4 0.00033 0.00020 -0.00014
Zn5 -0.00018 -0.00105 -0.00060
Zn6 0.00026 0.00024 -0.00042
Zn7 -0.03029 0.02125 -0.02487
Zn8 -0.00880 -0.00145 0.01636
Zn9 0.00068 0.00041 0.00189
Zn10 -0.00063 0.00008 0.00011
Se1 -0.00598 0.01308 -0.00149
Se2 -0.00323 0.00236 -0.00423
Se3 -0.00051 0.00140 0.00300
Se4 0.00107 0.00004 0.00184
Se5 0.07289 -0.04437 0.00499
Se6 -0.00022 -0.00003 0.00039
Se7 -0.00042 0.00195 0.00233
Se8 -0.00919 0.00138 0.00035
Sb1 0.00011 -0.00103 0.00307
Sb2 -0.00095 -0.00329 -0.00168

Se5 moved by 0.00688 0.01333 -0.00001; energy -98387.110185
S1 -0.00029 0.00020 0.00162
S2 -0.00071 0.00102 -0.00138
Cl1 -0.00027 0.00025 0.00102
Cl2 0.00593 0.00900 0.00606
Cl3 0.00028 0.00010 0.00057
Cl4 -0.00031 -0.00012 0.00146
Cl5 0.00506 0.00069 0.00245
Cl6 0.00039 0.00019 0.00038
Zn1 -0.00019 -0.00029 -0.00167
Zn2 -0.00604 0.04481 0.02597
Zn3 0.00058 -0.00117 0.00143
Zn4 -0.00072 -0.00001 -0.00320
Zn5 0.00034 -0.00084 -0.00163
Zn6 0.00017 0.00018 -0.00221
Zn7 -0.00932 0.00866 -0.00868
Zn8 0.00498 0.00642 -0.01493
Zn9 0.00012 -0.00040 -0.00124
Zn10 -0.00010 0.00052 -0.00090
Se1 -0.00950 0.01161 -0.00195
Se2 -0.00191 0.00060 -0.00399
Se3 -0.00085 0.00125 0.00145
Se4 -0.00012 -0.00073 -0.00114
Se5 0.00700 -0.09300 -0.00857
Se6 -0.00016 0.00002 0.00146
Se7 -0.00150 0.00420 0.00292
Se8 0.00297 0.00832 0.00024
Sb1 0.00347 -0.00004 0.00455
Sb2 0.00073 -0.00144 -0.00007

Se5 moved by -0.00688 -0.01333 0.00001; energy -98387.110191
S1 -0.00014 0.00002 -0.00020
S2 0.00116 -0.00108 0.00282
Cl1 -0.00021 0.00038 0.00015
Cl2 -0.00441 -0.00827 -0.00480
Cl3 0.00058 -0.00018 0.00005
Cl4 0.00029 -0.00059 -0.00019
Cl5 -0.00468 0.00025 -0.00203
Cl6 0.00056 0.00036 -0.00018
Zn1 -0.00037 0.00006 -0.00010
Zn2 0.00414 -0.04309 -0.02478
Zn3 -0.00078 0.00071 -0.00059
Zn4 0.00106 0.00038 0.00106
Zn5 -0.00097 0.00037 -0.00066
Zn6 0.00039 -0.00003 -0.00044
Zn7 0.00970 -0.00927 0.00796
Zn8 -0.00535 -0.00650 0.01592
Zn9 0.00013 -0.00023 0.00043
Zn10 -0.00023 -0.00057 0.00007
Se1 0.00933 -0.01144 -0.00211
Se2 0.00179 -0.00138 0.00247
Se3 0.00078 -0.00110 0.00022
Se4 0.00047 0.00098 0.00186
Se5 -0.00614 0.09113 0.00451
Se6 -0.00021 0.00004 0.00041
Se7 0.00042 -0.00381 -0.00406
Se8 -0.00303 -0.00859 0.00045
Sb1 -0.00375 0.00033 -0.00162
Sb2 -0.00054 0.00112 0.00339

Se5 moved by 0.00086 0.00052 0.01497; energy -98387.109677
S1 -0.00006 0.00020 0.00235
S2 0.00340 -0.00503 0.00855
Cl1 -0.00042 -0.00013 0.00263
Cl2 0.00190 0.00387 0.00116
Cl3 -0.00056 -0.00055 0.00440
Cl4 -0.00047 -0.00031 0.00265
Cl5 0.00532 -0.00010 0.00102
Cl6 -0.00019 -0.00013 0.00214
Zn1 0.00025 0.00021 -0.00433
Zn2 -0.00313 0.02875 0.02263
Zn3 0.00038 0.00013 0.00477
Zn4 0.00155 0.00150 -0.00189
Zn5 -0.00201 -0.00164 -0.00388
Zn6 0.00096 0.00048 -0.00541
Zn7 0.02284 -0.01656 0.02457
Zn8 -0.02269 -0.01350 0.05639
Zn9 0.00190 0.00031 -0.00135
Zn10 -0.00049 -0.00022 -0.00387
Se1 -0.00015 -0.00060 -0.00671
Se2 0.00446 -0.00451 0.00508
Se3 -0.00345 0.00569 0.00915
Se4 -0.00045 -0.00036 -0.00180
Se5 -0.01080 -0.00616 -0.14448
Se6 -0.00052 -0.00012 0.00223
Se7 -0.00193 0.00569 0.00497
Se8 0.00046 -0.00009 0.00604
Sb1 0.00224 0.00054 0.00626
Sb2 0.00166 0.00264 0.00674

Se5 moved by -0.00086 -0.00052 -0.01497; energy -98387.109706
S1 -0.00037 0.00002 -0.00094
S2 -0.00294 0.00487 -0.00697
Cl1 -0.00006 0.00076 -0.00146
Cl2 -0.00047 -0.00324 -0.00006
Cl3 0.00142 0.00047 -0.00375
Cl4 0.00044 -0.00040 -0.00136
Cl5 -0.00486 0.00106 -0.00063
Cl6 0.00113 0.00068 -0.00193
Zn1 -0.00080 -0.00045 0.00254
Zn2 0.00194 -0.02776 -0.02263
Zn3 -0.00058 -0.00059 -0.00396
Zn4 -0.00120 -0.00113 -0.00019
Zn5 0.00136 0.00113 0.00160
Zn6 -0.00038 -0.00032 0.00274
Zn7 -0.02128 0.01474 -0.02476
Zn8 0.02403 0.01452 -0.05901
Zn9 -0.00162 -0.00092 0.00056
Zn10 0.00014 0.00018 0.00302
Se1 -0.00001 0.00078 0.00270
Se2 -0.00466 0.00387 -0.00678
Se3 0.00329 -0.00544 -0.00724
Se4 0.00082 0.00059 0.00252
Se5 0.00829 0.00510 0.14470
Se6 0.00013 0.00017 -0.00036
Se7 0.00090 -0.00545 -0.00631
Se8 -0.00061 0.00003 -0.00533
Sb1 -0.00255 -0.00035 -0.00325
Sb2 -0.00149 -0.00291 -0.00346

Se6 moved by 0.01500 0.00000 -0.00001; energy -98387.109680
S1 0.00657 -0.01074 -0.00054
S2 0.00678 0.00893 -0.00052
Cl1 0.00089 -0.00246 -0.00293
Cl2 0.00227 -0.00043 0.00428
Cl3 0.00766 0.00512 0.00368
Cl4 0.00102 -0.00355 0.00456
Cl5 0.00130 0.00014 -0.00037
Cl6 0.00632 0.00409 -0.00249
Zn1 -0.00256 0.00029 -0.00089
Zn2 -0.00037 -0.00080 0.00091
Zn3 -0.00015 -0.00024 0.00028
Zn4 0.00226 -0.00656 0.00302
Zn5 -0.00189 -0.00087 0.00076
Zn6 0.01306 0.00692 0.02138
Zn7 -0.00007 -0.00025 0.00032
Zn8 -0.00014 -0.00001 0.00070
Zn9 0.03754 -0.02844 -0.02277
Zn10 0.04372 0.02701 -0.00192
Se1 -0.00002 0.00002 -0.00187
Se2 -0.00011 -0.00039 -0.00072
Se3 0.02241 0.00137 -0.00025
Se4 0.00024 0.00007 0.00039
Se5 -0.00003 0.00011 -0.00182
Se6 -0.14614 0.00052 -0.00587
Se7 -0.00061 0.00009 -0.00051
Se8 -0.00007 -0.00001 0.00038
Sb1 -0.00005 0.00017 0.00136
Sb2 0.00017 -0.00007 0.00146

Se6 moved by -0.01500 0.00000 0.00001; energy -98387.109680
S1 -0.00700 0.01096 0.00196
S2 -0.00639 -0.00903 0.00196
Cl1 -0.00129 0.00304 0.00405
Cl2 -0.00082 0.00105 -0.00317
Cl3 -0.00669 -0.00510 -0.00298
Cl4 -0.00107 0.00283 -0.00325
Cl5 -0.00088 0.00084 0.00084
Cl6 -0.00545 -0.00363 0.00278
Zn1 0.00200 -0.00051 -0.00091
Zn2 -0.00059 0.00048 -0.00117
Zn3 -0.00006 -0.00022 0.00058
Zn4 -0.00182 0.00661 -0.00507
Zn5 0.00126 0.00037 -0.00305
Zn6 -0.01269 -0.00676 -0.02362
Zn7 0.00049 -0.00062 -0.00097
Zn8 -0.00006 0.00010 0.00053
Zn9 -0.03582 0.02614 0.02059
Zn10 -0.04675 -0.02924 0.00093
Se1 -0.00015 0.00016 -0.00219
Se2 0.00000 -0.00039 -0.00078
Se3 -0.02248 -0.00117 0.00181
Se4 0.00013 0.00016 0.00034
Se5 -0.00009 0.00009 -0.00116
Se6 0.14699 0.00373 0.00876
Se7 -0.00049 0.00028 -0.00065
Se8 -0.00007 -0.00003 0.00043
Sb1 -0.00026 0.00008 0.00162
Sb2 0.00006 -0.00023 0.00179

Se6 moved by 0.00688 0.01333 -0.00001; energy -98387.109672
S1 -0.00762 0.01162 -0.00040
S2 0.01168 0.01839 -0.00030
Cl1 -0.00263 0.00283 0.00459
Cl2 0.00048 0.00150 -0.00067
Cl3 0.00854 0.00438 0.00376
Cl4 -0.00198 0.00186 -0.00284
Cl5 0.00025 0.00252 0.00445
Cl6 0.00708 0.00390 -0.00276
Zn1 -0.00115 -0.00253 -0.00089
Zn2 -0.00016 -0.00036 0.00050
Zn3 -0.00013 -0.00026 0.00028
Zn4 -0.00518 0.04425 -0.02195
Zn5 -0.00168 -0.00129 0.00090
Zn6 0.01210 0.00856 0.02082
Zn7 -0.00049 -0.00027 0.00050
Zn8 -0.00015 0.00003 0.00069
Zn9 -0.00578 0.00507 0.00413
Zn10 0.04241 0.02979 -0.00220
Se1 -0.00012 0.00021 -0.00187
Se2 -0.00018 -0.00042 -0.00066
Se3 0.01174 0.00119 -0.00019
Se4 0.00015 0.00021 0.00039
Se5 0.00001 0.00007 -0.00177
Se6 -0.06671 -0.13138 -0.00711
Se7 -0.00055 0.00015 -0.00057
Se8 -0.00005 -0.00005 0.00038
Sb1 -0.00006 0.00014 0.00121
Sb2 0.00020 -0.00008 0.00158

Se6 moved by -0.00688 -0.01333 0.00001; energy -98387.109667
S1 0.00719 -0.01141 0.00181
S2 -0.01120 -0.01845 0.00154
Cl1 0.00213 -0.00221 -0.00339
Cl2 0.00095 -0.00090 0.00186
Cl3 -0.00754 -0.00441 -0.00305
Cl4 0.00193 -0.00246 0.00407
Cl5 0.00019 -0.00155 -0.00407
Cl6 -0.00625 -0.00339 0.00305
Zn1 0.00062 0.00228 -0.00091
Zn2 -0.00080 0.00003 -0.00080
Zn3 -0.00008 -0.00020 0.00059
Zn4 0.00479 -0.04172 0.01849
Zn5 0.00104 0.00081 -0.00319
Zn6 -0.01162 -0.00858 -0.02305
Zn7 0.00092 -0.00060 -0.00111
Zn8 -0.00005 0.00007 0.00055
Zn9 0.00582 -0.00546 -0.00489
Zn10 -0.04604 -0.03153 0.00122
Se1 -0.00005 -0.00004 -0.00220
Se2 0.00007 -0.00036 -0.00084
Se3 -0.01188 -0.00104 0.00196
Se4 0.00022 0.00002 0.00033
Se5 -0.00013 0.00013 -0.00121
Se6 0.07062 0.13082 0.00997
Se7 -0.00055 0.00022 -0.00059
Se8 -0.00010 0.00001 0.00042
Sb1 -0.00024 0.00011 0.00178
Sb2 0.00003 -0.00021 0.00165

Se6 moved by 0.00086 0.00052 0.01497; energy -98387.109670
S1 -0.00130 -0.00065 -0.00156
S2 0.00191 0.00141 -0.00041
Cl1 -0.00458 0.00776 0.00950
Cl2 0.00534 -0.00332 0.01096
Cl3 0.00469 0.00261 0.00143
Cl4 0.00467 -0.00770 0.00961
Cl5 -0.00075 0.00653 0.01066
Cl6 -0.00339 -0.00202 0.00153
Zn1 -0.00042 -0.00020 0.00273
Zn2 -0.00229 -0.00119 -0.00112
Zn3 0.00005 -0.00013 -0.00050
Zn4 0.00224 -0.02425 0.01532
Zn5 0.00032 0.00029 0.00258
Zn6 0.02799 0.01677 0.06670
Zn7 -0.00152 -0.00157 -0.00119
Zn8 0.00000 0.00010 -0.00020
Zn9 -0.02152 0.01397 0.01667
Zn10 0.00366 0.00208 0.00633
Se1 0.00072 0.00062 -0.00067
Se2 -0.00027 -0.00050 -0.00023
Se3 0.00228 0.00088 0.00007
Se4 0.00056 0.00036 0.00078
Se5 0.00049 0.00040 -0.00026
Se6 -0.01755 -0.01194 -0.14860
Se7 -0.00074 0.00004 -0.00006
Se8 0.00013 0.00009 0.00065
Sb1 -0.00042 -0.00023 -0.00047
Sb2 -0.00030 -0.00021 -0.00027

Se6 moved by -0.00086 -0.00052 -0.01497; energy -98387.109668
S1 0.00085 0.00087 0.00296
S2 -0.00144 -0.00147 0.00185
Cl1 0.00400 -0.00696 -0.00812
Cl2 -0.00400 0.00401 -0.01003
Cl3 -0.00379 -0.00267 -0.00075
Cl4 -0.00460 0.00684 -0.00812
Cl5 0.00120 -0.00569 -0.01045
Cl6 0.00429 0.00253 -0.00130
Zn1 -0.00012 -0.00003 -0.00450
Zn2 0.00133 0.00088 0.00081
Zn3 -0.00026 -0.00033 0.00136
Zn4 -0.00191 0.02532 -0.01726
Zn5 -0.00097 -0.00080 -0.00489
Zn6 -0.02532 -0.01533 -0.06501
Zn7 0.00195 0.00070 0.00053
Zn8 -0.00020 -0.00001 0.00143
Zn9 0.02245 -0.01499 -0.01733
Zn10 -0.00369 -0.00192 -0.00707
Se1 -0.00089 -0.00045 -0.00338
Se2 0.00016 -0.00029 -0.00128
Se3 -0.00235 -0.00067 0.00170
Se4 -0.00018 -0.00013 -0.00006
Se5 -0.00061 -0.00021 -0.00271
Se6 0.01411 0.01021 0.14559
Se7 -0.00036 0.00033 -0.00111
Se8 -0.00027 -0.00013 0.00015
Sb1 0.00011 0.00047 0.00346
Sb2 0.00051 -0.00009 0.00352

Se7 moved by 0.01500 0.00000 -0.00001; energy -98387.109903
S1 -0.00023 0.00000 0.00047
S2 0.00008 0.00001 0.00074
Cl1 -0.00028 0.00026 0.00055
Cl2 0.00138 0.00050 -0.00230
Cl3 0.00040 -0.00009 0.00009
Cl4 0.00164 0.00067 -0.00142
Cl5 0.00020 0.00052 0.00027
Cl6 0.00050 0.00007 0.00045
Zn1 0.00004 -0.00001 -0.00094
Zn2 -0.00324 0.00058 -0.00034
Zn3 0.02895 -0.01755 0.02364
Zn4 0.00077 0.00052 -0.00011
Zn5 -0.00044 -0.00042 -0.00106
Zn6 0.00044 0.00033 -0.00138
Zn7 0.00060 -0.00117 -0.00088
Zn8 0.00187 -0.00486 -0.00217
Zn9 0.00026 -0.00020 -0.00050
Zn10 -0.00049 -0.00001 -0.00030
Se1 0.00298 -0.00332 0.00220
Se2 0.00580 -0.01109 -0.00010
Se3 0.00047 -0.00030 0.00127
Se4 0.02609 -0.00148 0.00030
Se5 -0.00018 -0.00093 -0.00287
Se6 -0.00025 0.00006 0.00075
Se7 -0.11631 0.00236 0.02652
Se8 0.00304 0.01154 0.00289
Sb1 0.00084 0.00138 0.00199
Sb2 0.04511 0.02265 -0.04773

Se7 moved by -0.01500 0.00000 0.00001; energy -98387.109921
S1 -0.00021 0.00022 0.00095
S2 0.00036 -0.00009 0.00068
Cl1 -0.00020 0.00037 0.00063
Cl2 0.00004 0.00011 0.00343
Cl3 0.00046 0.00002 0.00055
Cl4 -0.00161 -0.00133 0.00262
Cl5 0.00022 0.00044 0.00014
Cl6 0.00045 0.00048 -0.00024
Zn1 -0.00061 -0.00021 -0.00085
Zn2 0.00229 -0.00089 0.00005
Zn3 -0.02742 0.01575 -0.02132
Zn4 -0.00043 -0.00016 -0.00200
Zn5 -0.00019 -0.00007 -0.00124
Zn6 0.00014 -0.00019 -0.00128
Zn7 -0.00017 0.00030 0.00024
Zn8 -0.00199 0.00473 0.00334
Zn9 0.00001 -0.00042 -0.00031
Zn10 0.00015 -0.00002 -0.00055
Se1 -0.00316 0.00349 -0.00627
Se2 -0.00588 0.01030 -0.00143
Se3 -0.00055 0.00048 0.00047
Se4 -0.02587 0.00163 0.00063
Se5 0.00008 0.00110 -0.00012
Se6 -0.00013 0.00000 0.00113
Se7 0.11483 0.00084 -0.03106
Se8 -0.00323 -0.01163 -0.00206
Sb1 -0.00120 -0.00119 0.00100
Sb2 -0.04617 -0.02405 0.05290

Se7 moved by 0.00688 0.01333 -0.00001; energy -98387.109905
S1 -0.00020 0.00004 0.00047
S2 0.00019 -0.00016 0.00074
Cl1 -0.00030 0.00029 0.00055
Cl2 0.00123 0.00074 -0.00231
Cl3 0.00024 0.00008 0.00070
Cl4 0.00165 0.00069 -0.00141
Cl5 0.00025 0.00044 0.00027
Cl6 0.00041 0.00026 -0.00009
Zn1 0.00001 -0.00011 -0.00093
Zn2 -0.00102 -0.00299 -0.00034
Zn3 -0.00353 0.00376 -0.00234
Zn4 0.00075 0.00055 -0.00011
Zn5 -0.00047 -0.00054 -0.00101
Zn6 0.00053 0.00030 -0.00139
Zn7 -0.00025 0.00027 -0.00088
Zn8 -0.00217 0.03445 0.02398
Zn9 0.00027 -0.00023 -0.00050
Zn10 -0.00037 -0.00004 -0.00035
Se1 -0.00110 0.00047 -0.00345
Se2 -0.00689 0.00974 -0.00008
Se3 -0.00016 0.00074 0.00128
Se4 0.01188 -0.00245 0.00287
Se5 -0.00169 0.00444 0.00277
Se6 -0.00031 0.00005 0.00073
Se7 -0.05172 -0.10441 0.02628
Se8 0.01041 0.02372 0.00025
Sb1 0.00142 0.00043 0.00198
Sb2 0.04093 0.02949 -0.04768

Se7 moved by -0.00688 -0.01333 0.00001; energy -98387.109910
S1 -0.00024 0.00018 0.00094
S2 0.00025 0.00009 0.00067
Cl1 -0.00018 0.00033 0.00063
Cl2 0.00019 -0.00014 0.00343
Cl3 0.00062 -0.00015 -0.00006
Cl4 -0.00162 -0.00137 0.00260
Cl5 0.00017 0.00052 0.00015
Cl6 0.00054 0.00028 0.00030
Zn1 -0.00056 -0.00011 -0.00086
Zn2 0.00006 0.00269 0.00004
Zn3 0.00316 -0.00405 0.00315
Zn4 -0.00041 -0.00019 -0.00200
Zn5 -0.00015 0.00005 -0.00129
Zn6 0.00004 -0.00016 -0.00127
Zn7 0.00069 -0.00114 0.00024
Zn8 0.00158 -0.03217 -0.02129
Zn9 -0.00001 -0.00039 -0.00031
Zn10 0.00002 0.00001 -0.00049
Se1 0.00091 -0.00027 -0.00064
Se2 0.00678 -0.01049 -0.00145
Se3 0.00007 -0.00056 0.00045
Se4 -0.01157 0.00266 -0.00212
Se5 0.00156 -0.00425 -0.00574
Se6 -0.00007 0.00001 0.00115
Se7 0.05296 0.10311 -0.03083
Se8 -0.01070 -0.02387 0.00074
Sb1 -0.00180 -0.00021 0.00101
Sb2 -0.04228 -0.03041 0.05284

Se7 moved by 0.00086 0.00052 0.01497; energy -98387.109873
S1 -0.00023 0.00018 0.00130
S2 0.00033 0.00002 0.00089
Cl1 -0.00031 0.00028 0.00102
Cl2 0.00024 0.00006 0.00344
Cl3 0.00005 0.00015 0.00171
Cl4 -0.00148 -0.00124 0.00224
Cl5 -0.00005 0.00034 -0.00033
Cl6 0.00046 -0.00012 0.00137
Zn1 -0.00066 0.00027 -0.00180
Zn2 -0.00159 -0.00086 0.00029
Zn3 0.02701 -0.01606 0.02355
Zn4 -0.00033 -0.00012 -0.00221
Zn5 -0.00010 -0.00065 -0.00205
Zn6 0.00045 -0.00048 -0.00228
Zn7 0.00002 -0.00056 -0.00049
Zn8 -0.00175 0.03166 0.02366
Zn9 0.00069 0.00002 -0.00027
Zn10 -0.00043 0.00038 -0.00129
Se1 0.00348 -0.00515 0.00376
Se2 0.00058 -0.00002 -0.00370
Se3 -0.00016 0.00000 0.00266
Se4 0.00225 0.00275 -0.00653
Se5 -0.00307 0.00570 0.00432
Se6 -0.00013 0.00000 0.00144
Se7 0.02219 0.01375 -0.12244
Se8 0.00316 0.00055 -0.00654
Sb1 0.00009 0.00028 0.00616
Sb2 -0.05071 -0.03116 0.07213

Se7 moved by -0.00086 -0.00052 -0.01497; energy -98387.109899
S1 -0.00021 0.00004 0.00011
S2 0.00012 -0.00009 0.00052
Cl1 -0.00018 0.00034 0.00016
Cl2 0.00117 0.00054 -0.00230
Cl3 0.00081 -0.00024 -0.00110
Cl4 0.00150 0.00056 -0.00101
Cl5 0.00046 0.00061 0.00073
Cl6 0.00048 0.00067 -0.00119
Zn1 0.00010 -0.00051 0.00001
Zn2 0.00060 0.00053 -0.00056
Zn3 -0.02634 0.01503 -0.02261
Zn4 0.00067 0.00048 0.00010
Zn5 -0.00052 0.00015 -0.00025
Zn6 0.00011 0.00063 -0.00038
Zn7 0.00041 -0.00031 -0.00014
Zn8 0.00145 -0.03053 -0.02237
Zn9 -0.00042 -0.00064 -0.00053
Zn10 0.00007 -0.00040 0.00045
Se1 -0.00359 0.00521 -0.00767
Se2 -0.00069 -0.00076 0.00220
Se3 0.00007 0.00018 -0.00091
Se4 -0.00198 -0.00246 0.00719
Se5 0.00288 -0.00540 -0.00714
Se6 -0.00025 0.00005 0.00043
Se7 -0.02202 -0.01260 0.11968
Se8 -0.00330 -0.00071 0.00727
Sb1 -0.00041 -0.00005 -0.00313
Sb2 0.04899 0.02968 -0.06757

Se8 moved by 0.01500 0.00000 -0.00001; energy -98387.109878
S1 -0.00014 0.00003 0.00115
S2 0.00010 -0.00022 0.00096
Cl1 0.00151 -0.00179 0.00369
Cl2 0.00049 0.00025 0.00055
Cl3 0.00049 -0.00004 0.00040
Cl4 -0.00056 -0.00066 0.00045
Cl5 0.00056 0.00043 0.00160
Cl6 0.00035 0.00022 0.00027
Zn1 0.00001 0.00007 -0.00110
Zn2 -0.00088 -0.00038 -0.00009
Zn3 -0.00011 -0.00027 0.00031
Zn4 0.00035 0.00021 -0.00095
Zn5 -0.00042 -0.00022 -0.00136
Zn6 0.00025 0.00028 -0.00198
Zn7 0.00046 0.00116 -0.00111
Zn8 0.03611 0.02219 -0.02202
Zn9 -0.00013 -0.00038 -0.00107
Zn10 -0.00013 -0.00007 -0.00065
Se1 -0.00098 0.00022 -0.00268
Se2 0.02628 -0.00076 -0.00034
Se3 0.00004 0.00013 0.00098
Se4 -0.00013 -0.00816 -0.00587
Se5 0.00897 -0.00126 -0.00141
Se6 -0.00019 0.00006 0.00113
Se7 0.00256 0.01046 0.00211
Se8 -0.12003 -0.01017 -0.01565
Sb1 0.03529 -0.01465 0.03677
Sb2 0.00986 0.00332 0.00591

Se8 moved by -0.01500 0.00000 0.00001; energy -98387.109877
S1 -0.00030 0.00019 0.00025
S2 0.00034 0.00015 0.00046
Cl1 -0.00199 0.00247 -0.00260
Cl2 0.00092 0.00035 0.00055
Cl3 0.00037 -0.00003 0.00023
Cl4 0.00053 -0.00004 0.00084
Cl5 -0.00014 0.00053 -0.00118
Cl6 0.00060 0.00033 -0.00006
Zn1 -0.00057 -0.00032 -0.00068
Zn2 -0.00011 0.00011 -0.00019
Zn3 -0.00005 -0.00019 0.00058
Zn4 -0.00001 0.00016 -0.00114
Zn5 -0.00020 -0.00027 -0.00095
Zn6 0.00030 -0.00014 -0.00068
Zn7 0.00000 -0.00205 0.00048
Zn8 -0.03861 -0.02387 0.02451
Zn9 0.00039 -0.00024 0.00026
Zn10 -0.00021 0.00003 -0.00019
Se1 0.00083 -0.00003 -0.00136
Se2 -0.02625 -0.00010 -0.00113
Se3 -0.00012 0.00005 0.00076
Se4 0.00056 0.00843 0.00670
Se5 -0.00910 0.00132 -0.00153
Se6 -0.00019 0.00000 0.00074
Se7 -0.00370 -0.01006 -0.00329
Se8 0.12049 0.01326 0.01383
Sb1 -0.03400 0.01387 -0.03238
Sb2 -0.00975 -0.00391 -0.00281

Se8 moved by 0.00688 0.01333 -0.00001; energy -98387.109864
S1 -0.00026 0.00020 0.00114
S2 0.00029 0.00003 0.00080
Cl1 -0.00072 -0.00001 0.00046
Cl2 0.00081 0.00056 0.00202
Cl3 0.00045 0.00003 0.00038
Cl4 -0.00111 0.00220 0.00380
Cl5 0.00002 0.00031 0.00016
Cl6 0.00037 0.00019 0.00026
Zn1 0.00003 0.00005 -0.00107
Zn2 0.00093 -0.00067 -0.00085
Zn3 -0.00016 -0.00011 0.00026
Zn4 -0.00001 -0.00003 -0.00170
Zn5 -0.00034 -0.00037 -0.00133
Zn6 0.00046 -0.00006 -0.00193
Zn7 -0.00004 -0.00079 -0.00020
Zn8 0.03589 0.02229 -0.02227
Zn9 0.00024 -0.00015 -0.00026
Zn10 -0.00020 0.00005 -0.00062
Se1 -0.00031 -0.00078 -0.00260
Se2 0.01084 -0.00232 0.00188
Se3 -0.00027 0.00007 0.00110
Se4 -0.00761 0.00378 -0.00590
Se5 0.00285 0.00859 -0.00175
Se6 -0.00018 0.00001 0.00112
Se7 0.01119 0.02345 0.00000
Se8 -0.06411 -0.10413 -0.01667
Sb1 0.00757 0.00703 0.00603
Sb2 0.00338 0.04058 0.03771

Se8 moved by -0.00688 -0.01333 0.00001; energy -98387.109862
S1 -0.00017 0.00001 0.00027
S2 0.00015 -0.00010 0.00061
Cl1 0.00025 0.00064 0.00071
Cl2 0.00061 0.00004 -0.00089
Cl3 0.00041 -0.00010 0.00025
Cl4 0.00112 -0.00292 -0.00260
Cl5 0.00038 0.00065 0.00022
Cl6 0.00058 0.00036 -0.00005
Zn1 -0.00059 -0.00029 -0.00071
Zn2 -0.00190 0.00039 0.00056
Zn3 -0.00003 -0.00031 0.00063
Zn4 0.00034 0.00039 -0.00041
Zn5 -0.00028 -0.00013 -0.00098
Zn6 0.00009 0.00020 -0.00073
Zn7 0.00049 -0.00012 -0.00043
Zn8 -0.03873 -0.02346 0.02476
Zn9 0.00003 -0.00047 -0.00053
Zn10 -0.00015 -0.00008 -0.00022
Se1 0.00016 0.00097 -0.00144
Se2 -0.01094 0.00149 -0.00340
Se3 0.00018 0.00011 0.00063
Se4 0.00804 -0.00352 0.00673
Se5 -0.00309 -0.00834 -0.00120
Se6 -0.00020 0.00005 0.00075
Se7 -0.01229 -0.02292 -0.00113
Se8 0.06704 0.10311 0.01481
Sb1 -0.00817 -0.00677 -0.00317
Sb2 -0.00335 -0.03887 -0.03304

Se8 moved by 0.00086 0.00052 0.01497; energy -98387.110022
S1 -0.00021 0.00011 0.00138
S2 0.00039 -0.00030 0.00116
Cl1 0.00266 -0.00221 0.00412
Cl2 0.00062 0.00043 0.00082
Cl3 0.00027 -0.00013 0.00101
Cl4 -0.00096 0.00350 0.00429
Cl5 0.00038 0.00032 0.00048
Cl6 0.00033 0.00018 0.00052
Zn1 0.00005 0.00012 -0.00144
Zn2 0.00117 -0.00313 -0.00145
Zn3 0.00038 0.00007 0.00184
Zn4 0.00026 0.00021 -0.00160
Zn5 -0.00041 -0.00034 -0.00184
Zn6 -0.00008 -0.00019 -0.00257
Zn7 -0.00156 0.00236 -0.00170
Zn8 -0.02219 -0.01344 0.01847
Zn9 0.00020 -0.00024 -0.00096
Zn10 -0.00011 0.00003 -0.00108
Se1 -0.00163 -0.00083 -0.00407
Se2 0.00111 0.00241 -0.00765
Se3 -0.00022 0.00038 0.00126
Se4 -0.00658 -0.00397 -0.01021
Se5 0.00040 0.00025 0.00422
Se6 -0.00021 0.00002 0.00120
Se7 0.00254 -0.00002 -0.00742
Se8 -0.02263 -0.01495 -0.09976
Sb1 0.04275 -0.01853 0.05043
Sb2 0.00327 0.04791 0.05053

Se8 moved by -0.00086 -0.00052 -0.01497; energy -98387.110011
S1 -0.00023 0.00011 0.00003
S2 0.00004 0.00023 0.00026
Cl1 -0.00324 0.00292 -0.00307
Cl2 0.00080 0.00017 0.00028
Cl3 0.00059 0.00006 -0.00039
Cl4 0.00096 -0.00433 -0.00312
Cl5 0.00003 0.00065 -0.00009
Cl6 0.00062 0.00036 -0.00031
Zn1 -0.00061 -0.00036 -0.00035
Zn2 -0.00214 0.00283 0.00116
Zn3 -0.00057 -0.00051 -0.00100
Zn4 0.00009 0.00016 -0.00050
Zn5 -0.00022 -0.00016 -0.00045
Zn6 0.00065 0.00035 -0.00010
Zn7 0.00199 -0.00324 0.00107
Zn8 0.02174 0.01338 -0.01765
Zn9 0.00007 -0.00037 0.00015
Zn10 -0.00024 -0.00006 0.00024
Se1 0.00145 0.00100 0.00002
Se2 -0.00112 -0.00315 0.00617
Se3 0.00013 -0.00020 0.00048
Se4 0.00691 0.00417 0.01090
Se5 -0.00054 -0.00008 -0.00714
Se6 -0.00016 0.00003 0.00067
Se7 -0.00356 0.00046 0.00630
Se8 0.02145 0.01432 0.10054
Sb1 -0.04183 0.01813 -0.04709
Sb2 -0.00306 -0.04684 -0.04699

Sb1 moved by 0.01500 0.00000 -0.00001; energy -98387.109891
S1 -0.00018 0.00019 0.00018
S2 -0.00015 0.00033 -0.00080
Cl1 -0.00083 0.00127 -0.00100
Cl2 0.00063 -0.00003 0.00099
Cl3 0.00076 0.00023 -0.00029
Cl4 0.00053 -0.00061 -0.00029
Cl5 -0.00081 0.00120 -0.00444
Cl6 0.00086 0.00044 -0.00029
Zn1 -0.00096 -0.00070 0.00010
Zn2 0.00021 0.00327 0.00214
Zn3 -0.00121 0.01277 0.00463
Zn4 -0.00059 -0.00029 -0.00105
Zn5 0.00046 -0.00023 -0.00056
Zn6 -0.00028 -0.00020 0.00069
Zn7 0.00516 -0.00311 0.00234
Zn8 0.02520 0.00021 -0.00394
Zn9 -0.00044 -0.00061 -0.00066
Zn10 0.00003 0.00053 0.00022
Se1 0.00134 0.00036 -0.00053
Se2 0.04645 0.02346 -0.05447
Se3 0.00007 -0.00015 0.00038
Se4 0.01003 -0.00123 0.00303
Se5 -0.00025 0.00428 0.00083
Se6 -0.00008 0.00007 0.00066
Se7 0.00047 0.00145 -0.00045
Se8 0.03363 -0.00846 0.04030
Sb1 -0.11828 -0.00745 0.02540
Sb2 -0.00174 -0.02699 -0.01313

Sb1 moved by -0.01500 0.00000 0.00001; energy -98387.109895
S1 -0.00026 0.00003 0.00123
S2 0.00057 -0.00039 0.00219
Cl1 0.00035 -0.00061 0.00212
Cl2 0.00079 0.00061 0.00012
Cl3 0.00011 -0.00030 0.00091
Cl4 -0.00056 -0.00008 0.00157
Cl5 0.00124 -0.00023 0.00492
Cl6 0.00010 0.00011 0.00048
Zn1 0.00041 0.00043 -0.00186
Zn2 -0.00122 -0.00347 -0.00238
Zn3 0.00108 -0.01316 -0.00374
Zn4 0.00093 0.00065 -0.00104
Zn5 -0.00108 -0.00025 -0.00173
Zn6 0.00082 0.00037 -0.00333
Zn7 -0.00457 0.00212 -0.00293
Zn8 -0.02519 -0.00007 0.00498
Zn9 0.00068 -0.00002 -0.00016
Zn10 -0.00037 -0.00056 -0.00105
Se1 -0.00154 -0.00017 -0.00348
Se2 -0.04523 -0.02307 0.05089
Se3 -0.00015 0.00031 0.00134
Se4 -0.00959 0.00166 -0.00214
Se5 0.00033 -0.00413 -0.00371
Se6 -0.00029 -0.00002 0.00120
Se7 -0.00157 -0.00111 -0.00073
Se8 -0.03566 0.00957 -0.04111
Sb1 0.11805 0.00519 -0.01885
Sb2 0.00181 0.02661 0.01628

Sb1 moved by 0.00688 0.01333 -0.00001; energy -98387.109888
S1 -0.00015 0.00018 0.00039
S2 0.00040 -0.00058 -0.00080
Cl1 0.00031 -0.00052 -0.00096
Cl2 0.00035 0.00036 0.00098
Cl3 0.00072 0.00019 -0.00006
Cl4 0.00006 0.00022 -0.00027
Cl5 0.00026 -0.00064 -0.00456
Cl6 0.00088 0.00044 -0.00050
Zn1 -0.00078 -0.00046 0.00089
Zn2 0.00293 -0.00104 0.00215
Zn3 0.01180 0.02232 -0.00412
Zn4 -0.00060 -0.00030 -0.00107
Zn5 0.00029 -0.00030 -0.00053
Zn6 -0.00055 -0.00027 -0.00039
Zn7 0.00026 0.00529 0.00241
Zn8 0.01095 -0.00696 0.00481
Zn9 -0.00044 -0.00065 -0.00070
Zn10 0.00017 0.00066 0.00017
Se1 0.00364 -0.00184 0.00052
Se2 0.04241 0.02999 -0.05441
Se3 -0.00021 0.00033 0.00039
Se4 0.00842 0.03396 0.04056
Se5 0.00083 0.00130 -0.00006
Se6 -0.00010 0.00004 0.00050
Se7 0.00104 0.00051 -0.00044
Se8 0.00323 0.00927 0.00306
Sb1 -0.06107 -0.10225 0.02529
Sb2 -0.02503 0.01077 -0.01325

Sb1 moved by -0.00688 -0.01333 0.00001; energy -98387.109886
S1 -0.00029 0.00005 0.00102
S2 0.00005 0.00049 0.00219
Cl1 -0.00077 0.00115 0.00208
Cl2 0.00105 0.00025 0.00012
Cl3 0.00015 -0.00026 0.00068
Cl4 -0.00008 -0.00093 0.00156
Cl5 0.00016 0.00161 0.00504
Cl6 0.00007 0.00012 0.00070
Zn1 0.00022 0.00018 -0.00265
Zn2 -0.00380 0.00062 -0.00239
Zn3 -0.01187 -0.02262 0.00479
Zn4 0.00094 0.00066 -0.00101
Zn5 -0.00092 -0.00019 -0.00176
Zn6 0.00109 0.00044 -0.00225
Zn7 0.00014 -0.00597 -0.00300
Zn8 -0.01106 0.00709 -0.00356
Zn9 0.00068 0.00002 -0.00012
Zn10 -0.00050 -0.00068 -0.00100
Se1 -0.00376 0.00222 -0.00448
Se2 -0.04085 -0.03011 0.05082
Se3 0.00011 -0.00013 0.00133
Se4 -0.00790 -0.03596 -0.04144
Se5 -0.00094 -0.00114 -0.00286
Se6 -0.00028 0.00001 0.00137
Se7 -0.00217 -0.00013 -0.00074
Se8 -0.00318 -0.00934 -0.00211
Sb1 0.05857 0.10372 -0.01875
Sb2 0.02511 -0.01117 0.01641

Sb1 moved by 0.00086 0.00052 0.01497; energy -98387.109764
S1 -0.00047 0.00021 -0.00161
S2 0.00119 0.00048 -0.00065
Cl1 -0.00026 0.00025 0.00028
Cl2 0.00077 0.00044 0.00141
Cl3 0.00081 0.00030 -0.00161
Cl4 0.00013 -0.00026 -0.00144
Cl5 -0.00323 -0.00173 0.00198
Cl6 0.00101 0.00047 -0.00178
Zn1 -0.00063 0.00090 0.00223
Zn2 0.00253 0.00171 0.00185
Zn3 0.00752 -0.00387 -0.01394
Zn4 -0.00043 -0.00025 -0.00076
Zn5 -0.00059 -0.00044 0.00124
Zn6 0.00108 -0.00069 0.00189
Zn7 -0.00570 -0.00385 0.00436
Zn8 0.00011 0.00845 -0.01372
Zn9 0.00193 0.00080 0.00590
Zn10 -0.00049 -0.00015 0.00188
Se1 0.00336 -0.00333 0.00295
Se2 -0.04577 -0.02828 0.06771
Se3 -0.00066 -0.00036 -0.00003
Se4 0.00563 0.03732 0.04897
Se5 -0.00161 0.00458 0.00337
Se6 -0.00031 -0.00023 -0.00106
Se7 0.00005 0.00054 0.00407
Se8 0.03525 -0.01227 0.04903
Sb1 0.01461 0.00897 -0.13790
Sb2 -0.01582 -0.00969 -0.02461

Sb1 moved by -0.00086 -0.00052 -0.01497; energy -98387.109706
S1 0.00002 0.00002 0.00298
S2 -0.00073 -0.00054 0.00205
Cl1 -0.00019 0.00039 0.00078
Cl2 0.00064 0.00016 -0.00029
Cl3 0.00006 -0.00037 0.00222
Cl4 -0.00015 -0.00043 0.00272
Cl5 0.00357 0.00263 -0.00142
Cl6 -0.00005 0.00009 0.00196
Zn1 0.00009 -0.00119 -0.00395
Zn2 -0.00344 -0.00199 -0.00208
Zn3 -0.00773 0.00342 0.01468
Zn4 0.00077 0.00061 -0.00132
Zn5 -0.00004 -0.00005 -0.00350
Zn6 -0.00055 0.00088 -0.00448
Zn7 0.00604 0.00293 -0.00493
Zn8 -0.00030 -0.00836 0.01483
Zn9 -0.00165 -0.00141 -0.00660
Zn10 0.00014 0.00011 -0.00268
Se1 -0.00354 0.00346 -0.00699
Se2 0.04769 0.02873 -0.07071
Se3 0.00056 0.00053 0.00174
Se4 -0.00524 -0.03860 -0.04882
Se5 0.00145 -0.00437 -0.00632
Se6 -0.00007 0.00027 0.00290
Se7 -0.00115 -0.00017 -0.00516
Se8 -0.03673 0.01294 -0.04882
Sb1 -0.01548 -0.00907 0.14351
Sb2 0.01602 0.00938 0.02771

Sb2 moved by 0.01500 0.00000 -0.00001; energy -98387.109876
S1 -0.00014 0.00016 0.00041
S2 0.00035 -0.00024 0.00025
Cl1 0.00029 0.00012 -0.00031
Cl2 0.00005 0.00088 -0.00425
Cl3 0.00076 0.00010 -0.00001
Cl4 -0.00048 0.00050 -0.00083
Cl5 0.00008 0.00008 0.00066
Cl6 0.00080 0.00057 -0.00045
Zn1 -0.00081 -0.00042 0.00081
Zn2 0.00477 -0.00234 0.00191
Zn3 0.02567 0.00005 -0.00361
Zn4 -0.00033 -0.00014 -0.00143
Zn5 -0.00012 0.00036 -0.00063
Zn6 -0.00041 -0.00050 -0.00046
Zn7 0.00081 0.00255 0.00167
Zn8 -0.00126 0.01298 0.00506
Zn9 -0.00063 -0.00075 -0.00052
Zn10 0.00063 -0.00011 0.00008
Se1 -0.00067 0.00420 0.00137
Se2 0.00087 0.00082 -0.00075
Se3 -0.00043 0.00053 -0.00051
Se4 0.03628 -0.00944 0.04174
Se5 0.00102 0.00026 0.00004
Se6 -0.00013 0.00009 0.00052
Se7 0.04575 0.02403 -0.05504
Se8 0.00976 -0.00121 0.00310
Sb1 -0.00201 -0.02722 -0.01345
Sb2 -0.12050 -0.00591 0.02461

Sb2 moved by -0.01500 0.00000 0.00001; energy -98387.109871
S1 -0.00030 0.00007 0.00099
S2 0.00010 0.00016 0.00114
Cl1 -0.00078 0.00052 0.00148
Cl2 0.00139 -0.00028 0.00544
Cl3 0.00011 -0.00017 0.00063
Cl4 0.00046 -0.00119 0.00206
Cl5 0.00032 0.00086 -0.00026
Cl6 0.00016 -0.00003 0.00064
Zn1 0.00022 0.00020 -0.00258
Zn2 -0.00558 0.00191 -0.00215
Zn3 -0.02566 -0.00046 0.00428
Zn4 0.00064 0.00049 -0.00069
Zn5 -0.00051 -0.00084 -0.00165
Zn6 0.00098 0.00062 -0.00218
Zn7 -0.00043 -0.00330 -0.00226
Zn8 0.00114 -0.01282 -0.00380
Zn9 0.00089 0.00012 -0.00027
Zn10 -0.00096 0.00008 -0.00091
Se1 0.00066 -0.00407 -0.00533
Se2 -0.00098 -0.00164 -0.00078
Se3 0.00032 -0.00033 0.00223
Se4 -0.03791 0.01090 -0.04266
Se5 -0.00116 -0.00004 -0.00297
Se6 -0.00025 -0.00004 0.00134
Se7 -0.04552 -0.02249 0.05179
Se8 -0.00984 0.00137 -0.00215
Sb1 0.00154 0.02738 0.01634
Sb2 0.12093 0.00303 -0.01776

Sb2 moved by 0.00688 0.01333 -0.00001; energy -98387.109879
S1 -0.00013 0.00011 0.00021
S2 0.00011 0.00016 0.00025
Cl1 -0.00022 0.00091 -0.00033
Cl2 0.00102 -0.00068 -0.00412
Cl3 0.00083 0.00012 -0.00023
Cl4 0.00056 -0.00128 -0.00087
Cl5 -0.00018 0.00058 0.00066
Cl6 0.00079 0.00054 -0.00024
Zn1 -0.00110 -0.00046 0.00003
Zn2 -0.00017 0.00542 0.00185
Zn3 0.01086 -0.00715 0.00487
Zn4 -0.00031 -0.00013 -0.00139
Zn5 0.00000 0.00052 -0.00066
Zn6 -0.00023 -0.00029 0.00061
Zn7 0.00310 -0.00135 0.00166
Zn8 0.01181 0.02265 -0.00342
Zn9 -0.00060 -0.00076 -0.00049
Zn10 0.00042 -0.00013 0.00012
Se1 0.00057 0.00090 -0.00043
Se2 0.00145 -0.00014 -0.00076
Se3 0.00014 -0.00041 -0.00051
Se4 0.00362 0.00947 0.00304
Se5 0.00326 -0.00248 0.00166
Se6 -0.00009 0.00009 0.00069
Se7 0.04196 0.03041 -0.05509
Se8 0.00774 0.03630 0.04147
Sb1 -0.02485 0.01081 -0.01332
Sb2 -0.06033 -0.10370 0.02475

Sb2 moved by -0.00688 -0.01333 0.00001; energy -98387.109881
S1 -0.00030 0.00011 0.00119
S2 0.00033 -0.00021 0.00115
Cl1 -0.00025 -0.00029 0.00150
Cl2 0.00041 0.00130 0.00531
Cl3 0.00004 -0.00019 0.00086
Cl4 -0.00056 0.00057 0.00211
Cl5 0.00057 0.00039 -0.00027
Cl6 0.00016 0.00001 0.00044
Zn1 0.00052 0.00024 -0.00179
Zn2 -0.00082 -0.00554 -0.00210
Zn3 -0.01097 0.00673 -0.00398
Zn4 0.00063 0.00048 -0.00073
Zn5 -0.00062 -0.00100 -0.00163
Zn6 0.00079 0.00041 -0.00325
Zn7 -0.00259 0.00038 -0.00225
Zn8 -0.01187 -0.02239 0.00447
Zn9 0.00086 0.00014 -0.00030
Zn10 -0.00076 0.00010 -0.00095
Se1 -0.00073 -0.00074 -0.00359
Se2 -0.00159 -0.00062 -0.00077
Se3 -0.00022 0.00056 0.00223
Se4 -0.00303 -0.00928 -0.00215
Se5 -0.00335 0.00284 -0.00454
Se6 -0.00029 -0.00003 0.00118
Se7 -0.04141 -0.02940 0.05184
Se8 -0.00771 -0.03866 -0.04231
Sb1 0.02440 -0.01067 0.01622
Sb2 0.05835 0.10478 -0.01790

Sb2 moved by 0.00086 0.00052 0.01497; energy -98387.109750
S1 -0.00015 -0.00007 -0.00153
S2 -0.00058 -0.00045 -0.00029
Cl1 -0.00010 0.00040 -0.00147
Cl2 -0.00272 -0.00167 0.00311
Cl3 0.00091 0.00014 -0.00157
Cl4 -0.00012 -0.00036 0.00056
Cl5 0.00044 0.00052 0.00104
Cl6 0.00089 0.00066 -0.00174
Zn1 0.00054 -0.00097 0.00211
Zn2 -0.00593 -0.00367 0.00417
Zn3 0.00012 0.00804 -0.01361
Zn4 0.00197 0.00126 0.00528
Zn5 -0.00065 -0.00034 0.00111
Zn6 -0.00006 0.00124 0.00177
Zn7 0.00310 0.00130 0.00157
Zn8 0.00731 -0.00358 -0.01340
Zn9 -0.00057 -0.00066 -0.00025
Zn10 -0.00040 -0.00030 0.00175
Se1 -0.00179 0.00499 0.00333
Se2 0.00052 -0.00003 0.00379
Se3 0.00086 0.00073 -0.00029
Se4 0.03670 -0.01288 0.04903
Se5 0.00339 -0.00367 0.00374
Se6 -0.00036 0.00008 -0.00100
Se7 -0.04628 -0.02761 0.06826
Se8 0.00501 0.03812 0.04908
Sb1 -0.01589 -0.00962 -0.02476
Sb2 0.01385 0.00841 -0.13980

Sb2 moved by -0.00086 -0.00052 -0.01497; energy -98387.109689
S1 -0.00029 0.00028 0.00290
S2 0.00101 0.00038 0.00168
Cl1 -0.00037 0.00023 0.00262
Cl2 0.00405 0.00222 -0.00182
Cl3 -0.00004 -0.00021 0.00217
Cl4 0.00012 -0.00033 0.00062
Cl5 -0.00003 0.00044 -0.00064
Cl6 0.00007 -0.00011 0.00192
Zn1 -0.00113 0.00076 -0.00382
Zn2 0.00487 0.00329 -0.00439
Zn3 -0.00032 -0.00850 0.01436
Zn4 -0.00160 -0.00088 -0.00727
Zn5 0.00002 -0.00016 -0.00337
Zn6 0.00063 -0.00113 -0.00436
Zn7 -0.00261 -0.00214 -0.00215
Zn8 -0.00750 0.00368 0.01451
Zn9 0.00082 0.00004 -0.00054
Zn10 0.00005 0.00027 -0.00256
Se1 0.00156 -0.00479 -0.00738
Se2 -0.00062 -0.00075 -0.00522
Se3 -0.00093 -0.00053 0.00201
Se4 -0.03765 0.01383 -0.04882
Se5 -0.00351 0.00379 -0.00670
Se6 -0.00003 -0.00002 0.00283
Se7 0.04722 0.02923 -0.07094
Se8 -0.00512 -0.03966 -0.04882
Sb1 0.01555 0.00984 0.02758
Sb2 -0.01421 -0.00907 0.14560
```

The force constants are Φ(iα, jβ) = −ΔF(jβ)/Δu(iα), with the forces at rest taken off. In the first cell the force on S1 changes by -0.14121 eV/Å along its shift, so its spring that way is 0.14121/0.015 = 9.414 eV/Å² from this one sense. The two senses are averaged, and symmetry supplies the other atoms.

An exact Φ is symmetric, and each row sums to zero over the atoms, since moving the whole crystal costs nothing. The raw one is asymmetric by 0.00026 eV/Å² in root mean square and 0.0027 at most, and its sums miss zero by up to 0.00032. Both faults were taken out. That repair, weighted by the masses and applied to a mode's eigenvector, measures the mode's noise, which is taken as no less than the root-mean-square asymmetry divided by the mode's mean mass, weighted by the squared displacements. For the lowest mode its size is 7.49e-06 eV/Å²/amu, which is worth 521.47 × √7.49e-06 = 1.4 cm⁻¹. A mode whose frequency is under its own noise can't be told from zero.

Each site's own block of Φ gives the springs that hold it when all other atoms stand still, and the frequencies at which it would rattle alone:

| Site | Atoms | Principal springs (eV/Å²) | Lone frequencies (cm⁻¹) |
| --- | --- | --- | --- |
| S1 | 1 | 9.13 9.45 10.47 | 278 283 298 |
| S2 | 1 | 8.96 9.26 9.35 | 276 280 282 |
| Cl1 | 1 | 1.11 5.38 7.07 | 92 203 233 |
| Cl2 | 1 | 0.78 4.79 7.94 | 77 192 247 |
| Cl3 | 1 | 1.00 5.61 7.80 | 88 207 245 |
| Cl4 | 1 | 1.09 5.33 7.20 | 91 202 235 |
| Cl5 | 1 | 0.78 4.81 8.34 | 77 192 253 |
| Cl6 | 1 | 1.01 5.80 8.21 | 88 211 251 |
| Zn1 | 1 | 6.23 6.42 7.97 | 161 163 182 |
| Zn2 | 1 | 5.04 7.24 7.49 | 145 174 176 |
| Zn3 | 1 | 5.26 5.79 8.35 | 148 155 186 |
| Zn4 | 1 | 6.67 6.80 7.06 | 167 168 171 |
| Zn5 | 1 | 6.17 6.50 6.73 | 160 164 167 |
| Zn6 | 1 | 6.16 6.29 7.67 | 160 162 179 |
| Zn7 | 1 | 5.05 7.03 7.38 | 145 171 175 |
| Zn8 | 1 | 5.30 5.86 8.30 | 149 156 186 |
| Zn9 | 1 | 7.01 7.06 7.43 | 171 171 176 |
| Zn10 | 1 | 6.68 6.90 7.00 | 167 169 171 |
| Se1 | 1 | 3.26 9.62 10.09 | 106 182 186 |
| Se2 | 1 | 5.58 7.96 10.18 | 139 166 187 |
| Se3 | 1 | 8.89 9.31 9.72 | 175 179 183 |
| Se4 | 1 | 6.04 6.88 9.15 | 144 154 177 |
| Se5 | 1 | 3.13 9.67 10.19 | 104 182 187 |
| Se6 | 1 | 9.20 9.67 10.47 | 178 182 190 |
| Se7 | 1 | 5.71 7.83 10.22 | 140 164 188 |
| Se8 | 1 | 6.04 6.85 9.11 | 144 154 177 |
| Sb1 | 1 | 6.98 7.24 10.68 | 125 127 154 |
| Sb2 | 1 | 7.12 7.51 10.73 | 126 129 155 |

#### The modes

Dividing Φ by the square roots of the two masses gives the dynamical matrix, whose eigenvalues are the squared frequencies. Three are the crystal's rigid translations, which leaves 81 optical modes. The matrix was first split by the point group's representations, so that each mode has a label however close two frequencies lie. By symmetry the optical modes are 81A, allowed in both Raman and infrared spectra.

For the highest mode the eigenvalue is 0.3954 eV/Å²/amu, and 521.47 × √0.3954 = 327.9 cm⁻¹. These are transverse frequencies, without the field of a long polar wave. The number of atoms that take part is the inverse of the sum of the squares of their shares of the kinetic energy.

| Mode | cm⁻¹ | THz | Symmetry | Allowed in | Atoms taking part | Kinetic energy and motion |
| --- | --- | --- | --- | --- | --- | --- |
| 1 | 28.6 | 0.86 | A | Raman and infrared | 20.2 | Zn 37%, Se 35%, Sb 15% |
| 2 | 31.5 | 0.94 | A | Raman and infrared | 16.4 | Zn 32%, Se 30%, Sb 25% |
| 3 | 49.4 | 1.48 | A | Raman and infrared | 5.5 | Cl 63%, Zn 18% |
| 4 | 51.6 | 1.55 | A | Raman and infrared | 15.0 | Se 36%, Zn 30%, Sb 22% |
| 5 | 52.7 | 1.58 | A | Raman and infrared | 12.9 | Se 44%, Zn 27%, Sb 16% |
| 6 | 54.2 | 1.62 | A | Raman and infrared | 7.6 | Se 48%, Zn 35% |
| 7 | 55.2 | 1.65 | A | Raman and infrared | 11.2 | Zn 55%, Cl 28% |
| 8 | 57.0 | 1.71 | A | Raman and infrared | 18.0 | Zn 31%, Se 25%, Cl 25% |
| 9 | 59.5 | 1.79 | A | Raman and infrared | 16.5 | Zn 39%, Se 33% |
| 10 | 60.5 | 1.81 | A | Raman and infrared | 12.3 | Sb 30%, Se 28%, Zn 25% |
| 11 | 61.2 | 1.84 | A | Raman and infrared | 16.2 | Zn 39%, Se 29%, Cl 16% |
| 12 | 63.3 | 1.90 | A | Raman and infrared | 15.7 | Zn 34%, Se 27%, Sb 19% |
| 13 | 65.6 | 1.97 | A | Raman and infrared | 12.4 | Zn 52%, Cl 19%, Se 16% |
| 14 | 68.0 | 2.04 | A | Raman and infrared | 10.0 | Cl 56%, Zn 19% |
| 15 | 70.2 | 2.10 | A | Raman and infrared | 16.5 | Zn 45%, Cl 25%, Se 24% |
| 16 | 71.6 | 2.15 | A | Raman and infrared | 16.8 | Zn 45%, Se 27% |
| 17 | 72.4 | 2.17 | A | Raman and infrared | 8.1 | Zn 68%, Se 17% |
| 18 | 73.4 | 2.20 | A | Raman and infrared | 15.1 | Zn 62%, Se 19% |
| 19 | 74.0 | 2.22 | A | Raman and infrared | 15.7 | Zn 57%, Se 19%, Cl 17% |
| 20 | 74.9 | 2.25 | A | Raman and infrared | 7.8 | Zn 44%, Se 38%, Sb 18% |
| 21 | 78.1 | 2.34 | A | Raman and infrared | 16.3 | Zn 47%, Cl 27%, Se 18% |
| 22 | 79.0 | 2.37 | A | Raman and infrared | 8.6 | Cl 47%, Zn 42% |
| 23 | 83.2 | 2.49 | A | Raman and infrared | 17.0 | Zn 44%, Cl 29%, Se 19% |
| 24 | 84.4 | 2.53 | A | Raman and infrared | 18.1 | Zn 41%, Se 29%, Cl 17% |
| 25 | 85.9 | 2.58 | A | Raman and infrared | 17.3 | Zn 45%, Se 31%, Cl 18% |
| 26 | 86.3 | 2.59 | A | Raman and infrared | 13.1 | Se 46%, Zn 24%, Sb 21% |
| 27 | 89.8 | 2.69 | A | Raman and infrared | 7.2 | Se 48%, Sb 28%, Zn 17% |
| 28 | 95.6 | 2.87 | A | Raman and infrared | 10.3 | Zn 59%, Cl 32% |
| 29 | 99.6 | 2.99 | A | Raman and infrared | 15.8 | Cl 39%, Zn 39% |
| 30 | 101.8 | 3.05 | A | Raman and infrared | 9.7 | Se 41%, Zn 32%, Sb 15% |
| 31 | 104.2 | 3.12 | A | Raman and infrared | 8.8 | Zn 44%, Cl 43% |
| 32 | 109.7 | 3.29 | A | Raman and infrared | 12.4 | Zn 50%, Cl 27%, Se 20% |
| 33 | 110.3 | 3.31 | A | Raman and infrared | 10.5 | Cl 56%, Zn 35% |
| 34 | 112.0 | 3.36 | A | Raman and infrared | 7.0 | Se 40%, Cl 38%, Zn 18% |
| 35 | 123.1 | 3.69 | A | Raman and infrared | 10.2 | Zn 60%, Cl 33% |
| 36 | 128.9 | 3.86 | A | Raman and infrared | 7.4 | Cl 51%, Zn 49% |
| 37 | 152.5 | 4.57 | A | Raman and infrared | 12.1 | Se 58%, Zn 32% |
| 38 | 163.7 | 4.91 | A | Raman and infrared | 9.5 | Se 58%, Zn 35% |
| 39 | 166.5 | 4.99 | A | Raman and infrared | 4.0 | Se 68%, Sb 28% |
| 40 | 168.3 | 5.04 | A | Raman and infrared | 5.5 | Se 69%, Sb 17% |
| 41 | 178.9 | 5.36 | A | Raman and infrared | 11.9 | Zn 59%, Se 33% |
| 42 | 182.8 | 5.48 | A | Raman and infrared | 7.8 | Zn 70%, Se 20% |
| 43 | 185.3 | 5.55 | A | Raman and infrared | 5.2 | Zn 56%, Se 40% |
| 44 | 189.0 | 5.67 | A | Raman and infrared | 7.4 | Zn 80% |
| 45 | 191.5 | 5.74 | A | Raman and infrared | 8.8 | Se 57%, Zn 28% |
| 46 | 194.8 | 5.84 | A | Raman and infrared | 4.1 | Se 54%, Zn 45% |
| 47 | 197.7 | 5.93 | A | Raman and infrared | 6.1 | Se 50%, Zn 45% |
| 48 | 199.7 | 5.99 | A | Raman and infrared | 14.9 | Se 47%, Zn 40% |
| 49 | 204.3 | 6.12 | A | Raman and infrared | 7.4 | Se 61%, Zn 22%, Sb 17% |
| 50 | 210.2 | 6.30 | A | Raman and infrared | 7.0 | Se 49%, Zn 29%, Cl 21% |
| 51 | 212.7 | 6.38 | A | Raman and infrared | 10.2 | Se 54%, Zn 28% |
| 52 | 215.1 | 6.45 | A | Raman and infrared | 5.8 | Se 56%, Zn 32% |
| 53 | 215.7 | 6.47 | A | Raman and infrared | 10.3 | Se 54%, Zn 27% |
| 54 | 216.5 | 6.49 | A | Raman and infrared | 11.7 | Se 44%, Zn 26%, Cl 18% |
| 55 | 217.8 | 6.53 | A | Raman and infrared | 6.2 | Zn 49%, Se 45% |
| 56 | 219.3 | 6.57 | A | Raman and infrared | 6.6 | Se 47%, Zn 45% |
| 57 | 223.9 | 6.71 | A | Raman and infrared | 7.7 | Zn 43%, Se 31%, Cl 24% |
| 58 | 227.0 | 6.80 | A | Raman and infrared | 5.3 | Se 49%, Zn 33%, Cl 17% |
| 59 | 228.8 | 6.86 | A | Raman and infrared | 4.0 | Se 51%, Zn 48% |
| 60 | 231.7 | 6.95 | A | Raman and infrared | 7.3 | Zn 36%, Cl 36%, Se 26% |
| 61 | 233.3 | 6.99 | A | Raman and infrared | 13.9 | Zn 39%, Cl 33%, Se 25% |
| 62 | 235.4 | 7.06 | A | Raman and infrared | 10.5 | Se 44%, Zn 41% |
| 63 | 235.7 | 7.07 | A | Raman and infrared | 8.4 | Zn 47%, Se 44% |
| 64 | 239.7 | 7.19 | A | Raman and infrared | 8.7 | Se 58%, Sb 24% |
| 65 | 241.1 | 7.23 | A | Raman and infrared | 15.3 | Se 44%, Zn 31%, Cl 16% |
| 66 | 242.5 | 7.27 | A | Raman and infrared | 7.0 | Cl 64%, Zn 26%; stretches Zn–Cl |
| 67 | 245.4 | 7.36 | A | Raman and infrared | 3.5 | Cl 68%, Zn 29%; stretches Zn–Cl |
| 68 | 247.5 | 7.42 | A | Raman and infrared | 3.8 | Cl 59%, Zn 38%; stretches Zn–Cl |
| 69 | 250.3 | 7.50 | A | Raman and infrared | 12.2 | Se 41%, Sb 24%, Cl 18% |
| 70 | 261.7 | 7.85 | A | Raman and infrared | 4.0 | Cl 53%, Zn 38%; stretches Zn–Cl |
| 71 | 264.5 | 7.93 | A | Raman and infrared | 5.8 | Cl 61%, Zn 33%; stretches Zn–Cl |
| 72 | 271.4 | 8.14 | A | Raman and infrared | 4.6 | Cl 72%, Zn 23%; stretches Zn–Cl |
| 73 | 274.2 | 8.22 | A | Raman and infrared | 6.3 | Cl 66%, Zn 24%; stretches Zn–Cl |
| 74 | 282.3 | 8.46 | A | Raman and infrared | 4.9 | Cl 59%, Zn 24%; stretches Zn–Cl |
| 75 | 286.1 | 8.58 | A | Raman and infrared | 3.4 | Cl 81%, Zn 16%; stretches Zn–Cl |
| 76 | 294.1 | 8.82 | A | Raman and infrared | 3.6 | S 71%, Zn 20%; stretches Zn–S |
| 77 | 301.4 | 9.03 | A | Raman and infrared | 2.3 | S 69%, Zn 17%; stretches Zn–S |
| 78 | 304.5 | 9.13 | A | Raman and infrared | 1.7 | S 79%, Zn 16%; stretches Zn–S |
| 79 | 307.4 | 9.22 | A | Raman and infrared | 1.7 | S 82%; stretches Zn–S |
| 80 | 310.8 | 9.32 | A | Raman and infrared | 2.7 | S 85%; stretches Zn–S |
| 81 | 327.9 | 9.83 | A | Raman and infrared | 1.8 | S 81%; stretches Zn–S |

The eigenvectors of the lowest and highest modes follow, weighted by mass and of unit length, with one partner of any degenerate set:

| Atom | 29 cm⁻¹ (A) | 31 cm⁻¹ (A) | 49 cm⁻¹ (A) | 311 cm⁻¹ (A) | 328 cm⁻¹ (A) |
| --- | --- | --- | --- | --- | --- |
| S1 | -0.115 -0.071 -0.006 | 0.076 -0.131 0.000 | 0.002 0.020 0.007 | -0.539 0.042 0.406 | 0.400 0.132 0.748 |
| S2 | -0.098 -0.060 -0.004 | 0.062 -0.106 0.000 | -0.045 0.071 0.002 | 0.623 0.047 -0.013 | -0.243 -0.058 0.082 |
| Cl1 | -0.130 -0.078 0.001 | 0.062 -0.104 -0.001 | -0.040 0.065 -0.007 | -0.033 0.026 0.009 | -0.041 0.047 -0.021 |
| Cl2 | -0.035 -0.023 -0.019 | 0.070 -0.116 0.002 | 0.281 -0.445 -0.001 | -0.067 -0.064 -0.083 | -0.011 -0.033 -0.106 |
| Cl3 | -0.137 -0.084 -0.001 | 0.060 -0.100 -0.001 | -0.085 0.123 0.007 | 0.113 0.077 0.018 | 0.002 0.002 0.009 |
| Cl4 | -0.131 -0.079 -0.002 | 0.061 -0.104 0.001 | -0.034 0.070 0.007 | 0.037 -0.073 -0.029 | 0.017 -0.051 -0.012 |
| Cl5 | -0.043 -0.025 -0.019 | 0.070 -0.116 -0.002 | 0.278 -0.472 0.001 | -0.083 -0.041 -0.054 | -0.041 0.006 -0.128 |
| Cl6 | -0.137 -0.082 -0.001 | 0.058 -0.099 0.001 | -0.068 0.135 -0.008 | 0.025 0.024 0.074 | -0.003 -0.007 0.029 |
| Zn1 | -0.189 -0.115 0.000 | 0.088 -0.152 -0.001 | -0.043 0.109 0.010 | -0.047 -0.018 -0.085 | -0.139 -0.087 -0.296 |
| Zn2 | -0.046 -0.029 0.031 | -0.014 0.019 -0.002 | 0.108 -0.160 -0.003 | 0.038 0.024 0.026 | 0.010 0.006 0.014 |
| Zn3 | 0.204 0.126 -0.004 | -0.100 0.168 -0.001 | 0.020 -0.017 -0.035 | 0.000 -0.001 0.004 | -0.005 -0.003 0.015 |
| Zn4 | -0.145 -0.090 0.003 | 0.114 -0.196 0.004 | -0.020 0.024 0.006 | 0.003 -0.167 -0.072 | 0.092 0.026 -0.004 |
| Zn5 | -0.169 -0.107 0.011 | 0.096 -0.169 -0.004 | -0.067 0.156 0.027 | 0.010 0.106 -0.106 | -0.064 -0.058 -0.032 |
| Zn6 | -0.191 -0.115 -0.002 | 0.092 -0.151 0.000 | -0.070 0.086 -0.015 | -0.062 -0.035 -0.042 | 0.007 0.004 -0.052 |
| Zn7 | -0.058 -0.035 0.032 | -0.009 0.017 0.003 | 0.107 -0.190 0.002 | -0.007 0.000 0.070 | 0.027 0.016 -0.016 |
| Zn8 | 0.206 0.121 -0.002 | -0.101 0.168 0.002 | -0.001 -0.018 0.038 | -0.005 -0.001 0.013 | -0.003 -0.002 0.014 |
| Zn9 | -0.157 -0.092 0.006 | 0.122 -0.196 -0.005 | -0.015 0.037 -0.006 | 0.001 0.044 0.023 | 0.018 0.083 -0.023 |
| Zn10 | -0.182 -0.103 0.009 | 0.104 -0.165 0.005 | -0.109 0.134 -0.031 | 0.017 0.019 -0.023 | 0.005 0.000 -0.063 |
| Se1 | 0.077 0.050 -0.047 | -0.016 0.029 -0.002 | 0.128 -0.178 -0.035 | 0.001 0.001 -0.006 | 0.000 0.002 -0.022 |
| Se2 | 0.203 0.122 0.040 | -0.109 0.180 0.002 | 0.006 -0.033 0.005 | -0.001 0.001 -0.002 | 0.002 0.001 -0.008 |
| Se3 | -0.167 -0.097 -0.016 | 0.107 -0.173 0.000 | -0.095 0.161 -0.006 | -0.002 0.053 -0.010 | -0.027 -0.039 0.019 |
| Se4 | 0.212 0.132 -0.021 | -0.120 0.199 -0.001 | -0.019 0.055 -0.017 | -0.003 0.002 -0.004 | -0.001 -0.002 -0.008 |
| Se5 | 0.078 0.043 -0.044 | -0.015 0.025 0.002 | 0.097 -0.194 0.037 | 0.000 0.006 -0.026 | 0.004 -0.002 -0.017 |
| Se6 | -0.192 -0.113 -0.010 | 0.131 -0.211 -0.001 | -0.026 0.004 -0.013 | 0.002 -0.058 0.005 | 0.019 0.027 0.038 |
| Se7 | 0.201 0.121 0.030 | -0.108 0.182 -0.001 | 0.013 0.000 -0.002 | 0.004 0.002 -0.007 | 0.001 0.001 -0.006 |
| Se8 | 0.215 0.125 -0.018 | -0.121 0.202 0.001 | -0.051 0.056 0.024 | 0.002 -0.001 -0.002 | -0.001 0.000 -0.005 |
| Sb1 | 0.238 0.141 0.026 | -0.184 0.298 0.000 | -0.084 0.100 0.002 | 0.000 -0.001 0.002 | 0.000 0.001 0.017 |
| Sb2 | 0.232 0.140 0.010 | -0.178 0.302 0.000 | -0.051 0.123 0.004 | -0.003 -0.002 0.014 | 0.001 -0.001 0.014 |

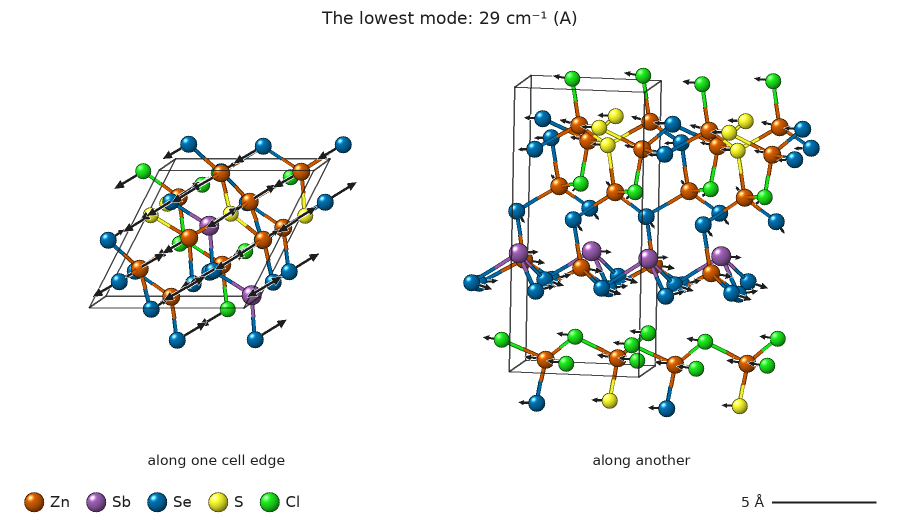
The lowest mode of ordering F3-2 (P1), at 29 cm⁻¹ (A). Its kinetic energy and motion: Zn 37%, Se 35%, Sb 15%. The arrows give the atoms' displacements, much enlarged and seen along two edges of the cell. Those under 15% of the largest are left out.

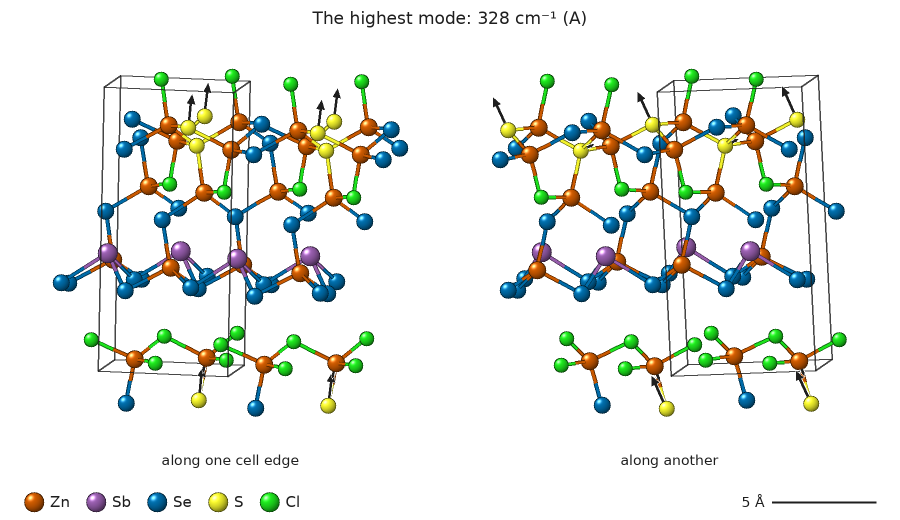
The highest mode of ordering F3-2 (P1), at 328 cm⁻¹ (A). Its kinetic energy and motion: S 81%; stretches Zn–S. The arrows give the atoms' displacements, much enlarged and seen along two edges of the cell. Those under 15% of the largest are left out.

#### Convergence and error bars

To test the settings, a mode was frozen in, by 0.03 Å for the atom that moves most, in both senses. The table has its normal coordinate Q in Å √amu, and the returned forces projected on it, in eV/(Å √amu). The frequency is 521.47 times the root of (F₋ − F₊)/2Q.

| Mode | k-mesh | Cutoff (eV) | Q | F₊ | F₋ | cm⁻¹ |
| --- | --- | --- | --- | --- | --- | --- |
| 166 cm⁻¹ (A) | 5×5×2 | 500 | 0.45598 | -0.046490 | 0.046464 | 166.49 |
| 166 cm⁻¹ (A) | 7×7×3 | 500 | 0.45598 | -0.046493 | 0.046467 | 166.49 |
| 166 cm⁻¹ (A) | 5×5×2 | 650 | 0.45598 | -0.046496 | 0.046469 | 166.50 |
| 328 cm⁻¹ (A) | 5×5×2 | 500 | 0.19788 | -0.082160 | 0.074644 | 328.24 |
| 328 cm⁻¹ (A) | 7×7×3 | 500 | 0.19788 | -0.082165 | 0.074639 | 328.24 |
| 328 cm⁻¹ (A) | 5×5×2 | 650 | 0.19788 | -0.082148 | 0.074653 | 328.24 |

So the mode at 166 cm⁻¹ (A) moves by 0.01 for the finer mesh, 0.01 for the higher cutoff, 0.01 for freezing the mode in place of single atoms and 0.00 for the noise in the force constants, which add in quadrature to ±0.1 cm⁻¹.

So the mode at 328 cm⁻¹ (A) moves by 0.00 for the finer mesh, 0.00 for the higher cutoff, 0.33 for freezing the mode in place of single atoms and 0.02 for the noise in the force constants, which add in quadrature to ±0.4 cm⁻¹.

The error bars are numerical, and rounded up. They leave out the functional's own error, which is usually the larger, and all effects of temperature.

#### Against the learned potential

The search kept no frequencies for this cell, so they can't be compared.


```
Our DFT code, r²SCAN+rVV10, a relaxation of the cell and the atoms: 14 atoms (Pm at rest), 8×5×2 k-points, 500 eV, 6 s on one NVIDIA H100 GPU
Our DFT code, r²SCAN+rVV10, the forces and stress at rest: 14 atoms (Pm at rest), 8×5×2 k-points, 500 eV, 3 s on one NVIDIA H100 GPU
Our DFT code, r²SCAN+rVV10, the forces of a displaced cell: 14 atoms (Pm at rest), 8×5×2 k-points, 500 eV, 4 s (median of 56 runs) on one NVIDIA H100 GPU
Our DFT code, r²SCAN+rVV10, the forces of a frozen mode: 14 atoms (Pm at rest), 8×5×2 k-points, 500 eV, 3 s (median of 4 runs) on one NVIDIA H100 GPU
Our DFT code, r²SCAN+rVV10, the forces of a frozen mode: 14 atoms (Pm at rest), 11×7×3 k-points, 500 eV, 4 s (median of 4 runs) on one NVIDIA H100 GPU
Our DFT code, r²SCAN+rVV10, the forces of a frozen mode: 14 atoms (Pm at rest), 8×5×2 k-points, 650 eV, 4 s (median of 4 runs) on one NVIDIA H100 GPU
Our DFT code, r²SCAN+rVV10, a relaxation of the cell and the atoms: 28 atoms (P1 at rest), 5×5×2 k-points, 500 eV, 9 s on one NVIDIA H100 GPU
Our DFT code, r²SCAN+rVV10, the forces and stress at rest: 28 atoms (P1 at rest), 5×5×2 k-points, 500 eV, 5 s on one NVIDIA H100 GPU
Our DFT code, r²SCAN+rVV10, the forces of a displaced cell: 28 atoms (P1 at rest), 5×5×2 k-points, 500 eV, 5 s (median of 168 runs) on one NVIDIA H100 GPU
Our DFT code, r²SCAN+rVV10, the forces of a frozen mode: 28 atoms (P1 at rest), 5×5×2 k-points, 500 eV, 4 s (median of 4 runs) on one NVIDIA H100 GPU
Our DFT code, r²SCAN+rVV10, the forces of a frozen mode: 28 atoms (P1 at rest), 7×7×3 k-points, 500 eV, 7 s (median of 4 runs) on one NVIDIA H100 GPU
Our DFT code, r²SCAN+rVV10, the forces of a frozen mode: 28 atoms (P1 at rest), 5×5×2 k-points, 650 eV, 5 s (median of 4 runs) on one NVIDIA H100 GPU
```

### Limits

Only Γ was calculated, so these modes say nothing of distortions that enlarge the cell. They are harmonic, at 0 K.

## Permittivity and Born charges: polymorph F3 of Zn5SbSe4SCl3

Polymorph F3 of Zn5SbSe4SCl3 has several orderings, and each that is calculated stands for those nearest to it. At 300 K, ordering F3-1 (Pm) stands for 54% and ordering F3-2 (P1) stands for 38% of the polymorph. Orderings that stand for the other 7% weren't taken further.

### Ordering F3-1 (Pm)

#### The electrons' response

A steady field polarises the electrons while the nuclei stay where they are. Density-functional perturbation theory gives that response, local fields included, here in r²SCAN in our DFT code, starting from a mesh of 7×4×2 k-points. The cell is the one that was relaxed for the vibrations, in r²SCAN+rVV10, and the axes are its Cartesian ones. The gap in this run is 1.95 eV.

It returned the following, as our script lays it out, with the sites numbered from 0 in the order S1, Cl1, Cl2, Cl3, Zn1, Zn2, Zn3, Zn4, Zn5, Se1, Se2, Se3, Se4, Sb1.

```
  ε∞ (high-frequency dielectric tensor):
        6.091736     0.000061     0.000226
        0.000061     5.325805    -0.216960
        0.000226    -0.216960     4.426457
  Born effective charges Z* (e; rows j = field, columns β = displacement):
    site 0:
         -1.963952    -0.000007    -0.000069
         -0.000017    -2.045463     0.157789
         -0.000066     0.083093    -1.487049
    site 1:
         -1.944977    -0.000017    -0.000073
         -0.000063    -0.608117     0.045714
         -0.000058    -0.305147    -1.399208
    site 2:
         -0.675838    -0.000013     0.000108
          0.000005    -1.948102     0.380018
          0.000102     0.516800    -1.629734
    site 3:
         -0.599051     0.000104     0.000132
          0.000071    -1.500907    -0.251197
          0.000143    -0.505664    -1.532363
    site 4:
          2.205237    -0.000010    -0.000003
          0.000078     1.804529    -0.467336
         -0.000032     0.205579     2.382430
    site 5:
          2.388747     0.000056     0.000047
          0.000040     1.780795    -0.109308
          0.000052    -0.229748     2.064831
    site 6:
          1.954740    -0.000044     0.000112
         -0.000070     2.474909     0.366909
          0.000120     0.168989     0.976205
    site 7:
          2.032990    -0.000021     0.000061
          0.000012     2.144968    -0.131397
          0.000050     0.123353     1.607343
    site 8:
          2.091316     0.000011     0.000042
          0.000003     2.183867    -0.050656
          0.000045    -0.116784     1.783126
    site 9:
         -3.088015    -0.000131    -0.000174
         -0.000122    -1.309182     0.358082
         -0.000176     0.423575    -1.869117
    site 10:
         -1.982433     0.000010    -0.000168
          0.000065    -1.969161    -0.506986
         -0.000186    -0.081699    -0.525493
    site 11:
         -1.897074    -0.000005    -0.000058
         -0.000004    -1.769763    -0.008920
         -0.000059    -0.003195    -1.445637
    site 12:
         -2.900164    -0.000078    -0.000351
         -0.000111    -1.673113     0.455830
         -0.000340     0.197634    -0.348801
    site 13:
          4.378475     0.000145     0.000394
          0.000114     2.434741    -0.238542
          0.000405    -0.476786     1.423469
  Z* charge neutrality: 0.00045389 e pre-enforcement
  ε∞ is read to err by 0.023011, Z* by 0.028614 e
```

This build chooses its own k-points for the field. Its relative estimates, times the values, put the error of ε∞ at 0.023 and that of the charges at 0.0286 e.

The principal values of the electronic permittivity ε∞ are 4.377, 5.375 and 6.092, with a mean of 5.281. Their square roots, 2.092, 2.318 and 2.468, are the refractive indices well below the gap and above the vibrations.

#### Born charges

A Born charge Z*(αβ) is the dipole along α that appears for each Å that the atom moves along β, which is also the force along β in a field along α. The charges have to sum to zero over the cell. Our DFT code's raw ones missed that by 0.00045 e, which it took off itself. The printed tensors come to the following in e, for one atom of each site:

| Site | Atoms | Mean | Principal values of the symmetric part |
| --- | --- | --- | --- |
| S1 | 1 | -1.832 | -2.07 -1.96 -1.46 |
| Cl1 | 1 | -1.317 | -1.94 -1.42 -0.59 |
| Cl2 | 1 | -1.418 | -2.26 -1.31 -0.68 |
| Cl3 | 1 | -1.211 | -1.90 -1.14 -0.60 |
| Zn1 | 1 | 2.131 | 1.78 2.21 2.41 |
| Zn2 | 1 | 2.078 | 1.70 2.14 2.39 |
| Zn3 | 1 | 1.802 | 0.93 1.95 2.52 |
| Zn4 | 1 | 1.928 | 1.61 2.03 2.14 |
| Zn5 | 1 | 2.019 | 1.77 2.09 2.20 |
| Se1 | 1 | -2.089 | -3.09 -2.07 -1.11 |
| Se2 | 1 | -1.492 | -2.03 -1.98 -0.47 |
| Se3 | 1 | -1.704 | -1.90 -1.77 -1.45 |
| Se4 | 1 | -1.641 | -2.90 -1.75 -0.27 |
| Sb1 | 1 | 2.746 | 1.31 2.55 4.38 |

The mean Born charges are -1.83 on S (nominally -2), -1.32 on Cl (nominally -1), +1.99 on Zn (nominally +2), -1.73 on Se (nominally -2) and +2.75 on Sb (nominally +3). A Born charge differs from the ion's own charge because electrons shift along the bonds as their lengths change. The nominal charges are only those assumed for the formula, and needn't be the ions' own.

#### The lattice's part

In a slow field the ions move too, along the modes that were calculated for the vibrations at Γ. A mode with the mass-weighted eigenvector e has the dipole p(α) = Σ Z*(αβ) e(β)/√m, summed over the atoms, and adds 4π(e²/4πε₀) p(α) p(β)/(V ω²) to the permittivity, where e²/4πε₀ = 14.400 eV Å.

For the mode that adds most, at 166 cm⁻¹ (A″), |p|² is 0.35880 e²/amu, ω² is 0.10158 eV/Å²/amu and V is 343.21 Å³. So it adds 4π × 14.400 × 0.35880/(343.21 × 0.10158) = 1.862 to the trace, or 0.621 to the mean. All the real modes that carry a dipole follow.

| cm⁻¹ | Symmetry | Dipole p (e/√amu) | Δε xx | yy | zz | yz | xz | xy | Mean |
| --- | --- | --- | --- | --- | --- | --- | --- | --- | --- |
| 28.7 | A′ | 0.0000 -0.0312 0.0245 | 0.000 | 0.170 | 0.104 | -0.133 | 0.000 | 0.000 | 0.091 |
| 31.2 | A″ | -0.0869 0.0000 0.0000 | 1.115 | 0.000 | 0.000 | 0.000 | 0.000 | 0.000 | 0.372 |
| 48.2 | A″ | 0.1636 0.0000 0.0000 | 1.653 | 0.000 | 0.000 | 0.000 | 0.000 | 0.000 | 0.551 |
| 53.7 | A′ | 0.0000 0.0078 -0.0277 | 0.000 | 0.003 | 0.038 | -0.011 | 0.000 | 0.000 | 0.014 |
| 55.5 | A″ | 0.0216 0.0000 0.0000 | 0.022 | 0.000 | 0.000 | 0.000 | 0.000 | 0.000 | 0.007 |
| 57.1 | A′ | 0.0000 -0.0129 0.0314 | 0.000 | 0.007 | 0.043 | -0.018 | 0.000 | 0.000 | 0.017 |
| 62.3 | A′ | 0.0000 -0.0269 0.0362 | 0.000 | 0.027 | 0.048 | -0.036 | 0.000 | 0.000 | 0.025 |
| 63.6 | A″ | -0.1020 0.0000 0.0000 | 0.369 | 0.000 | 0.000 | 0.000 | 0.000 | 0.000 | 0.123 |
| 70.3 | A″ | 0.0952 0.0000 0.0000 | 0.262 | 0.000 | 0.000 | 0.000 | 0.000 | 0.000 | 0.087 |
| 74.9 | A″ | -0.0657 0.0000 0.0000 | 0.110 | 0.000 | 0.000 | 0.000 | 0.000 | 0.000 | 0.037 |
| 77.5 | A′ | 0.0000 -0.0535 0.0433 | 0.000 | 0.068 | 0.045 | -0.055 | 0.000 | 0.000 | 0.038 |
| 81.2 | A″ | 0.0899 0.0000 0.0000 | 0.176 | 0.000 | 0.000 | 0.000 | 0.000 | 0.000 | 0.059 |
| 84.2 | A′ | 0.0000 -0.1438 0.0449 | 0.000 | 0.418 | 0.041 | -0.130 | 0.000 | 0.000 | 0.153 |
| 85.8 | A′ | 0.0000 -0.0369 0.0295 | 0.000 | 0.027 | 0.017 | -0.021 | 0.000 | 0.000 | 0.014 |
| 104.2 | A′ | 0.0000 -0.0624 0.0922 | 0.000 | 0.051 | 0.112 | -0.076 | 0.000 | 0.000 | 0.055 |
| 109.4 | A′ | 0.0000 0.1321 -0.0315 | 0.000 | 0.209 | 0.012 | -0.050 | 0.000 | 0.000 | 0.074 |
| 123.3 | A′ | 0.0000 -0.0366 -0.0424 | 0.000 | 0.013 | 0.017 | 0.015 | 0.000 | 0.000 | 0.010 |
| 151.1 | A′ | 0.0000 0.1298 -0.0359 | 0.000 | 0.106 | 0.008 | -0.029 | 0.000 | 0.000 | 0.038 |
| 166.2 | A″ | 0.5990 0.0000 0.0001 | 1.862 | 0.000 | 0.000 | 0.000 | 0.000 | 0.000 | 0.621 |
| 178.7 | A′ | 0.0000 -0.0146 -0.0053 | 0.000 | 0.001 | 0.000 | 0.000 | 0.000 | 0.000 | 0.000 |
| 186.3 | A′ | 0.0000 -0.3669 0.0732 | 0.000 | 0.556 | 0.022 | -0.111 | 0.000 | 0.000 | 0.193 |
| 195.7 | A″ | 0.2651 0.0000 0.0000 | 0.263 | 0.000 | 0.000 | 0.000 | 0.000 | 0.000 | 0.088 |
| 199.1 | A′ | 0.0000 -0.0007 -0.1083 | 0.000 | 0.000 | 0.042 | 0.000 | 0.000 | 0.000 | 0.014 |
| 208.5 | A′ | 0.0000 -0.4826 -0.0363 | 0.000 | 0.768 | 0.004 | 0.058 | 0.000 | 0.000 | 0.257 |
| 213.3 | A′ | 0.0000 -0.1855 0.2183 | 0.000 | 0.108 | 0.150 | -0.128 | 0.000 | 0.000 | 0.086 |
| 216.1 | A″ | -0.3551 0.0000 0.0000 | 0.387 | 0.000 | 0.000 | 0.000 | 0.000 | 0.000 | 0.129 |
| 220.2 | A′ | -0.0001 0.1103 0.3762 | 0.000 | 0.036 | 0.418 | 0.123 | 0.000 | 0.000 | 0.151 |
| 228.8 | A″ | -0.3618 0.0000 0.0000 | 0.358 | 0.000 | 0.000 | 0.000 | 0.000 | 0.000 | 0.119 |
| 233.4 | A′ | 0.0000 -0.1008 -0.2521 | 0.000 | 0.027 | 0.167 | 0.067 | 0.000 | 0.000 | 0.065 |
| 235.4 | A′ | 0.0000 0.0375 -0.2673 | 0.000 | 0.004 | 0.185 | -0.026 | 0.000 | 0.000 | 0.063 |
| 241.9 | A′ | 0.0000 0.1028 0.0614 | 0.000 | 0.026 | 0.009 | 0.015 | 0.000 | 0.000 | 0.012 |
| 242.9 | A″ | 0.4652 0.0000 0.0001 | 0.526 | 0.000 | 0.000 | 0.000 | 0.000 | 0.000 | 0.175 |
| 250.0 | A′ | 0.0000 0.0383 0.1495 | 0.000 | 0.003 | 0.051 | 0.013 | 0.000 | 0.000 | 0.018 |
| 258.0 | A′ | 0.0000 0.3217 -0.0489 | 0.000 | 0.223 | 0.005 | -0.034 | 0.000 | 0.000 | 0.076 |
| 276.1 | A′ | 0.0000 0.2422 0.2934 | 0.000 | 0.110 | 0.162 | 0.134 | 0.000 | 0.000 | 0.091 |
| 284.1 | A′ | 0.0000 -0.3161 0.3003 | 0.000 | 0.177 | 0.160 | -0.169 | 0.000 | 0.000 | 0.113 |
| 295.4 | A″ | -0.3334 0.0000 0.0000 | 0.183 | 0.000 | 0.000 | 0.000 | 0.000 | 0.000 | 0.061 |
| 305.6 | A′ | 0.0000 0.2511 0.0982 | 0.000 | 0.097 | 0.015 | 0.038 | 0.000 | 0.000 | 0.037 |
| 333.3 | A′ | 0.0000 -0.1806 0.2432 | 0.000 | 0.042 | 0.076 | -0.057 | 0.000 | 0.000 | 0.039 |

With ε∞, the static permittivity is:

```
13.379   0.000   0.001
 0.000   8.603  -0.837
 0.001  -0.837   6.380
```

Its principal values are 6.10, 8.88 and 13.38, with a mean of 9.45, of which the lattice gives 44%. It is the value at fixed cell shape, harmonic and at 0 K.

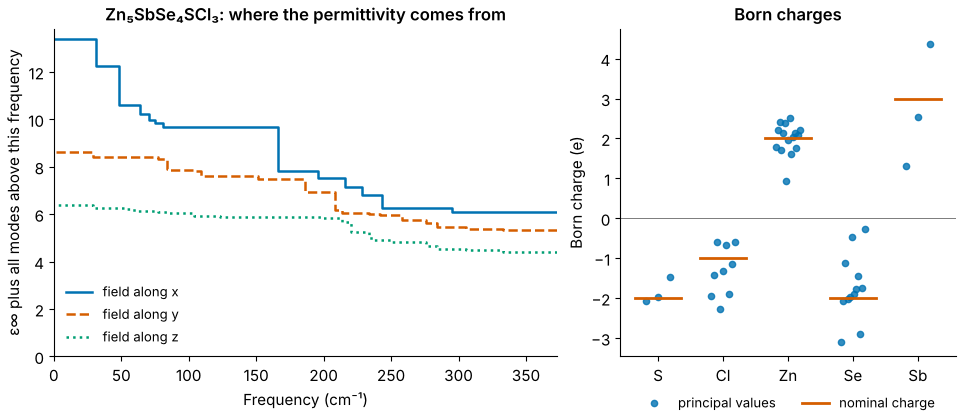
Left: the diagonal entries of the permittivity of ordering F3-1 (Pm), as ε∞ plus what each real polar mode adds, summed from the highest mode down, so that they reach the static values at zero frequency. Right: the three principal values of the Born charge of each site, by element.

#### Longitudinal modes

A long longitudinal wave of polarisation carries its own field, which stiffens it. For a wave along the unit vector q, the dynamical matrix gains 4π(e²/4πε₀) (q·p)(q·p)′/(V q·ε∞·q) between any two polar modes. The table has the polar modes' frequencies in cm⁻¹, in order, without that field and for waves along each axis. A row needn't be one mode throughout, since the field mixes them.

| No field | q along x | q along y | q along z |
| --- | --- | --- | --- |
| 28.7 | 28.7 | 29.0 | 28.9 |
| 31.2 | 32.4 | 31.2 | 31.2 |
| 48.2 | 51.5 | 48.2 | 48.2 |
| 53.7 | 53.7 | 53.7 | 53.8 |
| 55.5 | 55.5 | 55.5 | 55.5 |
| 57.1 | 57.1 | 57.1 | 57.3 |
| 62.3 | 62.3 | 62.4 | 62.6 |
| 63.6 | 64.7 | 63.6 | 63.6 |
| 70.3 | 71.4 | 70.3 | 70.3 |
| 74.9 | 75.5 | 74.9 | 74.9 |
| 77.5 | 77.5 | 77.7 | 77.8 |
| 81.2 | 82.1 | 81.2 | 81.2 |
| 84.2 | 84.2 | 85.5 | 84.5 |
| 85.8 | 85.8 | 86.6 | 85.9 |
| 104.2 | 104.2 | 104.5 | 105.1 |
| 109.4 | 109.4 | 110.9 | 109.6 |
| 123.3 | 123.3 | 123.4 | 123.5 |
| 151.1 | 151.1 | 152.0 | 151.2 |
| 166.2 | 178.7 | 166.2 | 166.2 |
| 178.7 | 179.6 | 178.7 | 178.7 |
| 186.3 | 186.3 | 190.7 | 186.5 |
| 195.7 | 199.1 | 195.7 | 195.7 |
| 199.1 | 199.1 | 199.1 | 199.6 |
| 208.5 | 208.5 | 212.5 | 208.5 |
| 213.3 | 213.3 | 216.1 | 214.4 |
| 216.1 | 220.0 | 219.1 | 216.1 |
| 220.2 | 220.2 | 224.9 | 225.3 |
| 228.8 | 233.4 | 228.8 | 228.8 |
| 233.4 | 233.6 | 234.2 | 234.3 |
| 235.4 | 235.4 | 235.5 | 241.3 |
| 241.9 | 241.9 | 242.5 | 242.9 |
| 242.9 | 250.0 | 242.9 | 244.2 |
| 250.0 | 258.0 | 250.1 | 252.7 |
| 258.0 | 261.9 | 263.0 | 258.2 |
| 276.1 | 276.1 | 278.2 | 279.1 |
| 284.1 | 284.1 | 291.8 | 294.2 |
| 295.4 | 303.7 | 295.4 | 295.4 |
| 305.6 | 305.6 | 311.2 | 306.8 |
| 333.3 | 333.3 | 335.7 | 337.8 |

The Lyddane–Sachs–Teller relation checks the bookkeeping: the product of the squared frequencies with the field, over that without it, has to equal ε(0)/ε∞ along q. Along x the product is 2.196, and 13.379/6.092 = 2.196. Along y the product is 1.615, and 8.603/5.326 = 1.615. Along z the product is 1.441, and 6.380/4.426 = 1.441.

Over all directions the highest polar vibration reaches 340 cm⁻¹, against 333 without the field.

#### Error bars

The response was calculated again on the same structure in HSE06, from a mesh of 4×3×1, to see how much rests on the functional. That run printed:

```
  ε∞ (high-frequency dielectric tensor):
        5.789724     0.000055     0.000207
        0.000055     5.115050    -0.200847
        0.000207    -0.200847     4.264255
  Born effective charges Z* (e; rows j = field, columns β = displacement):
    site 0:
        -2.00166   -0.00001   -0.00007
        -0.00002   -2.08319    0.15539
        -0.00007    0.09023   -1.51486
    site 1:
        -1.94473   -0.00002   -0.00007
        -0.00006   -0.61152    0.04071
        -0.00006   -0.30561   -1.38799
    site 2:
        -0.68148   -0.00001    0.00010
         0.00000   -1.92805    0.37657
         0.00010    0.50396   -1.60626
    site 3:
        -0.61153    0.00010    0.00013
         0.00007   -1.48887   -0.25089
         0.00014   -0.49548   -1.51399
    site 4:
         2.20373   -0.00001   -0.00001
         0.00008    1.82548   -0.47157
        -0.00003    0.18758    2.40988
    site 5:
         2.34920    0.00005    0.00004
         0.00004    1.78474   -0.11591
         0.00004   -0.22603    2.09875
    site 6:
         1.92341   -0.00005    0.00011
        -0.00007    2.51180    0.35996
         0.00011    0.17428    0.99056
    site 7:
         2.04037   -0.00002    0.00006
         0.00001    2.15356   -0.11962
         0.00005    0.12002    1.63270
    site 8:
         2.07117    0.00001    0.00004
         0.00000    2.19650   -0.05231
         0.00004   -0.11824    1.80773
    site 9:
        -3.01994   -0.00013   -0.00016
        -0.00012   -1.32093    0.37072
        -0.00016    0.42162   -1.90718
    site 10:
        -1.92435    0.00001   -0.00016
         0.00006   -1.94534   -0.48685
        -0.00018   -0.08035   -0.53310
    site 11:
        -1.86075   -0.00000   -0.00005
        -0.00000   -1.77148   -0.00388
        -0.00005   -0.00892   -1.48761
    site 12:
        -2.86871   -0.00008   -0.00034
        -0.00011   -1.71638    0.45424
        -0.00033    0.21267   -0.39000
    site 13:
         4.32527    0.00014    0.00039
         0.00012    2.39369   -0.25655
         0.00040   -0.47573    1.40139
  Z* charge neutrality: 1.600e-1 e pre-enforcement
  solved inside a basis spanned on kpoints, on 8×6×2 k-points, which do not settle them: ε∞ is read to err by 2.4e-1, Z* by 2.9e-1 e
```

Its mean ε∞ is 5.0563, and its Born charges differ from the first run's by at most 0.069 e. Our DFT code puts this run's own error in ε∞ at 0.24, which is more than the difference, so the difference means little.

The mean of ε∞ is 5.28 ± 0.03. Worked out again, it changes by 0.023 with ε∞ raised by the program's estimate of its error. With the field's response in HSE06 instead it is 5.06, which the error bar leaves out.

The mean static permittivity is 9.45 ± 0.06. Worked out again, it changes by 0.003 with every frequency raised by 0.01%, as the tests moved the first frozen mode, with its noise added in quadrature; by 0.055 with the Born charges raised by the program's estimate of their error; by 0.023 with ε∞ raised by the program's estimate of its error. In quadrature those give 0.059. With the field's response in HSE06 instead it is 9.20, which the error bar leaves out.

The error bars are numerical, and rounded up. They leave out the functional's own error, which is usually the larger, and all effects of temperature.

### Ordering F3-2 (P1)

#### The electrons' response

A steady field polarises the electrons while the nuclei stay where they are. Density-functional perturbation theory gives that response, local fields included, here in r²SCAN in our DFT code, starting from a mesh of 4×4×2 k-points. The cell is the one that was relaxed for the vibrations, in r²SCAN+rVV10, and the axes are its Cartesian ones. The gap in this run is 1.96 eV.

It returned the following, as our script lays it out, with the sites numbered from 0 in the order S1, S2, Cl1, Cl2, Cl3, Cl4, Cl5, Cl6, Zn1, Zn2, Zn3, Zn4, Zn5, Zn6, Zn7, Zn8, Zn9, Zn10, Se1, Se2, Se3, Se4, Se5, Se6, Se7, Se8, Sb1, Sb2.

```
  ε∞ (high-frequency dielectric tensor):
        5.526411    -0.333791     0.183775
       -0.333791     5.868138     0.111984
        0.183775     0.111984     4.405571
  Born effective charges Z* (e; rows j = field, columns β = displacement):
    site 0:
         -2.011346     0.002079    -0.124654
         -0.017097    -1.991318    -0.078899
         -0.033637    -0.015413    -1.506100
    site 1:
         -2.030863     0.068442    -0.004970
          0.059222    -2.089852     0.003759
          0.006063    -0.000466    -1.608433
    site 2:
         -0.979462     0.595561    -0.045493
          0.634266    -1.572561    -0.022216
          0.270621     0.146992    -1.439348
    site 3:
         -1.592691    -0.573858    -0.298927
         -0.543681    -1.025157    -0.150300
         -0.445444    -0.268589    -1.668186
    site 4:
         -1.286777    -0.452709     0.258110
         -0.428250    -0.846301     0.118785
          0.388217     0.230547    -1.530765
    site 5:
         -0.944098     0.623395    -0.049194
          0.582323    -1.609578    -0.035056
          0.246718     0.168552    -1.434358
    site 6:
         -1.612135    -0.535520    -0.283164
         -0.563920    -1.035783    -0.203667
         -0.490821    -0.301133    -1.635210
    site 7:
         -1.285590    -0.405814     0.235280
         -0.427976    -0.840414     0.180604
          0.426552     0.265611    -1.489541
    site 8:
          1.918195    -0.201976     0.384684
         -0.182932     2.106406     0.237324
         -0.176872    -0.107490     2.380350
    site 9:
          1.955100    -0.226782     0.093141
         -0.254122     2.212505     0.059868
          0.210419     0.128041     2.022953
    site 10:
          2.339535     0.235726    -0.295536
          0.236036     2.100861    -0.215618
         -0.143692    -0.090471     0.966864
    site 11:
          2.067255    -0.005369     0.106885
          0.000046     2.073803     0.022069
         -0.100006    -0.097969     1.640584
    site 12:
          2.208996     0.056913    -0.002542
          0.057954     2.158727     0.044397
          0.098287     0.097227     1.780267
    site 13:
          1.877419    -0.164404     0.422997
         -0.182902     2.071490     0.254140
         -0.165098    -0.100468     2.450611
    site 14:
          1.981547    -0.304832     0.097511
         -0.278038     2.277350     0.057670
          0.211794     0.128468     2.044275
    site 15:
          2.338473     0.231747    -0.335095
          0.231206     2.096906    -0.168232
         -0.149598    -0.088442     0.966140
    site 16:
          2.055584     0.036422     0.064228
          0.031545     2.028693     0.081297
         -0.117788    -0.035294     1.594869
    site 17:
          2.198721     0.089236     0.050175
          0.088079     2.109816    -0.015015
          0.116122     0.033917     1.728067
    site 18:
         -1.808867     0.780210    -0.291497
          0.817515    -2.590074    -0.244491
         -0.361768    -0.214600    -1.844553
    site 19:
         -1.981765     0.001122     0.440773
          0.004661    -1.982777     0.265967
          0.078688     0.047277    -0.524952
    site 20:
         -1.804700     0.033390     0.026292
          0.041586    -1.864456     0.009346
          0.038044     0.030170    -1.411224
    site 21:
         -2.025802     0.543515    -0.369213
          0.551716    -2.585582    -0.248561
         -0.167456    -0.112914    -0.302231
    site 22:
         -1.761811     0.793700    -0.327117
          0.756216    -2.607094    -0.133545
         -0.349814    -0.218693    -1.846370
    site 23:
         -1.781362    -0.047506    -0.146627
         -0.028650    -1.771083    -0.086226
         -0.062699    -0.046567    -1.299091
    site 24:
         -1.985460    -0.008765     0.432062
         -0.012837    -1.976246     0.266168
          0.074309     0.045880    -0.539226
    site 25:
         -2.006840     0.536168    -0.403194
          0.528038    -2.564401    -0.220624
         -0.177081    -0.096621    -0.377099
    site 26:
          2.990240    -0.834111     0.220068
         -0.827046     3.895018     0.153194
          0.407794     0.241507     1.463745
    site 27:
          2.968505    -0.865979     0.145020
         -0.872957     3.821103     0.067864
          0.368148     0.230938     1.417963
  Z* charge neutrality: 0.00245431 e pre-enforcement
  ε∞ is read to err by 0.003150, Z* by 0.002306 e
```

This build chooses its own k-points for the field. Its relative estimates, times the values, put the error of ε∞ at 0.00315 and that of the charges at 0.00231 e.

The principal values of the electronic permittivity ε∞ are 4.358, 5.370 and 6.072, with a mean of 5.267. Their square roots, 2.087, 2.317 and 2.464, are the refractive indices well below the gap and above the vibrations.

#### Born charges

A Born charge Z*(αβ) is the dipole along α that appears for each Å that the atom moves along β, which is also the force along β in a field along α. The charges have to sum to zero over the cell. Our DFT code's raw ones missed that by 0.0025 e, which it took off itself. The printed tensors come to the following in e, for one atom of each site:

| Site | Atoms | Mean | Principal values of the symmetric part |
| --- | --- | --- | --- |
| S1 | 1 | -1.836 | -2.03 -1.99 -1.49 |
| S2 | 1 | -1.910 | -2.13 -1.99 -1.61 |
| Cl1 | 1 | -1.330 | -1.96 -1.46 -0.57 |
| Cl2 | 1 | -1.429 | -2.25 -1.35 -0.68 |
| Cl3 | 1 | -1.221 | -1.91 -1.18 -0.57 |
| Cl4 | 1 | -1.329 | -1.97 -1.45 -0.57 |
| Cl5 | 1 | -1.428 | -2.28 -1.30 -0.70 |
| Cl6 | 1 | -1.205 | -1.91 -1.11 -0.59 |
| Zn1 | 1 | 2.135 | 1.77 2.23 2.41 |
| Zn2 | 1 | 2.064 | 1.71 2.12 2.36 |
| Zn3 | 1 | 1.802 | 0.92 1.96 2.53 |
| Zn4 | 1 | 1.927 | 1.64 2.07 2.08 |
| Zn5 | 1 | 2.049 | 1.76 2.12 2.26 |
| Zn6 | 1 | 2.133 | 1.74 2.17 2.48 |
| Zn7 | 1 | 2.101 | 1.71 2.14 2.46 |
| Zn8 | 1 | 1.801 | 0.92 1.96 2.53 |
| Zn9 | 1 | 1.893 | 1.59 2.01 2.08 |
| Zn10 | 1 | 2.012 | 1.71 2.06 2.26 |
| Se1 | 1 | -2.081 | -3.09 -2.06 -1.10 |
| Se2 | 1 | -1.496 | -2.04 -1.99 -0.46 |
| Se3 | 1 | -1.693 | -1.88 -1.79 -1.41 |
| Se4 | 1 | -1.638 | -2.92 -1.76 -0.23 |
| Se5 | 1 | -2.072 | -3.07 -2.04 -1.11 |
| Se6 | 1 | -1.617 | -1.84 -1.74 -1.27 |
| Se7 | 1 | -1.500 | -2.05 -1.97 -0.48 |
| Se8 | 1 | -1.649 | -2.89 -1.76 -0.30 |
| Sb1 | 1 | 2.783 | 1.34 2.62 4.39 |
| Sb2 | 1 | 2.736 | 1.34 2.51 4.36 |

The mean Born charges are -1.87 on S (nominally -2), -1.32 on Cl (nominally -1), +1.99 on Zn (nominally +2), -1.72 on Se (nominally -2) and +2.76 on Sb (nominally +3). A Born charge differs from the ion's own charge because electrons shift along the bonds as their lengths change. The nominal charges are only those assumed for the formula, and needn't be the ions' own.

#### The lattice's part

In a slow field the ions move too, along the modes that were calculated for the vibrations at Γ. A mode with the mass-weighted eigenvector e has the dipole p(α) = Σ Z*(αβ) e(β)/√m, summed over the atoms, and adds 4π(e²/4πε₀) p(α) p(β)/(V ω²) to the permittivity, where e²/4πε₀ = 14.400 eV Å.

For the mode that adds most, at 166 cm⁻¹ (A), |p|² is 0.68151 e²/amu, ω² is 0.10194 eV/Å²/amu and V is 688.37 Å³. So it adds 4π × 14.400 × 0.68151/(688.37 × 0.10194) = 1.757 to the trace, or 0.586 to the mean. All the real modes that carry a dipole follow.

| cm⁻¹ | Symmetry | Dipole p (e/√amu) | Δε xx | yy | zz | yz | xz | xy | Mean |
| --- | --- | --- | --- | --- | --- | --- | --- | --- | --- |
| 28.6 | A | 0.0367 0.0219 0.0323 | 0.118 | 0.042 | 0.091 | 0.062 | 0.104 | 0.070 | 0.084 |
| 31.5 | A | -0.0676 0.1120 0.0003 | 0.330 | 0.906 | 0.000 | 0.002 | -0.001 | -0.547 | 0.412 |
| 49.4 | A | -0.1148 0.1873 -0.0004 | 0.386 | 1.029 | 0.000 | -0.002 | 0.001 | -0.631 | 0.472 |
| 51.6 | A | 0.0000 0.0010 0.0113 | 0.000 | 0.000 | 0.003 | 0.000 | 0.000 | 0.000 | 0.001 |
| 52.7 | A | -0.0065 -0.0057 -0.0161 | 0.001 | 0.001 | 0.007 | 0.002 | 0.003 | 0.001 | 0.003 |
| 54.2 | A | -0.0150 0.0025 -0.0281 | 0.005 | 0.000 | 0.019 | -0.002 | 0.010 | -0.001 | 0.008 |
| 55.2 | A | 0.0270 -0.0390 0.0025 | 0.017 | 0.036 | 0.000 | -0.002 | 0.002 | -0.025 | 0.018 |
| 57.0 | A | 0.0095 0.0177 0.0452 | 0.002 | 0.007 | 0.045 | 0.018 | 0.009 | 0.004 | 0.018 |
| 59.5 | A | -0.0674 0.0922 -0.0116 | 0.092 | 0.171 | 0.003 | -0.021 | 0.016 | -0.125 | 0.089 |
| 60.5 | A | 0.0438 -0.0835 -0.0046 | 0.037 | 0.136 | 0.000 | 0.008 | -0.004 | -0.071 | 0.058 |
| 61.2 | A | 0.0108 -0.0363 -0.0128 | 0.002 | 0.025 | 0.003 | 0.009 | -0.003 | -0.007 | 0.010 |
| 63.3 | A | -0.0212 -0.0263 -0.0457 | 0.008 | 0.012 | 0.037 | 0.021 | 0.017 | 0.010 | 0.019 |
| 65.6 | A | 0.0357 -0.0452 0.0051 | 0.021 | 0.034 | 0.000 | -0.004 | 0.003 | -0.027 | 0.019 |
| 68.0 | A | 0.0067 -0.0310 -0.0123 | 0.001 | 0.015 | 0.002 | 0.006 | -0.001 | -0.003 | 0.006 |
| 70.2 | A | 0.0271 -0.0518 -0.0035 | 0.011 | 0.039 | 0.000 | 0.003 | -0.001 | -0.020 | 0.017 |
| 71.6 | A | -0.0198 0.0161 -0.0112 | 0.005 | 0.004 | 0.002 | -0.003 | 0.003 | -0.004 | 0.004 |
| 72.4 | A | -0.0397 -0.0388 -0.0366 | 0.021 | 0.021 | 0.018 | 0.019 | 0.020 | 0.021 | 0.020 |
| 73.4 | A | -0.0136 -0.0342 -0.0061 | 0.002 | 0.016 | 0.000 | 0.003 | 0.001 | 0.006 | 0.006 |
| 74.0 | A | 0.0394 -0.0386 0.0108 | 0.020 | 0.019 | 0.002 | -0.005 | 0.006 | -0.020 | 0.014 |
| 74.9 | A | -0.0579 0.0866 -0.0013 | 0.043 | 0.095 | 0.000 | -0.001 | 0.001 | -0.064 | 0.046 |
| 78.1 | A | 0.0574 -0.0198 0.0349 | 0.039 | 0.005 | 0.014 | -0.008 | 0.023 | -0.013 | 0.019 |
| 79.0 | A | -0.0436 0.1181 0.0196 | 0.022 | 0.160 | 0.004 | 0.026 | -0.010 | -0.059 | 0.062 |
| 83.2 | A | 0.0031 -0.0254 -0.0002 | 0.000 | 0.007 | 0.000 | 0.000 | 0.000 | -0.001 | 0.002 |
| 84.4 | A | -0.1495 -0.0770 -0.0505 | 0.225 | 0.060 | 0.026 | 0.039 | 0.076 | 0.116 | 0.103 |
| 85.9 | A | -0.0008 0.0188 -0.0267 | 0.000 | 0.003 | 0.007 | -0.005 | 0.000 | 0.000 | 0.003 |
| 86.3 | A | -0.1225 -0.0727 -0.0668 | 0.144 | 0.051 | 0.043 | 0.047 | 0.079 | 0.086 | 0.079 |
| 89.8 | A | 0.0020 -0.0011 0.0106 | 0.000 | 0.000 | 0.001 | 0.000 | 0.000 | 0.000 | 0.000 |
| 95.6 | A | 0.0028 0.0131 0.0104 | 0.000 | 0.001 | 0.001 | 0.001 | 0.000 | 0.000 | 0.001 |
| 99.6 | A | 0.0091 -0.0032 -0.0017 | 0.001 | 0.000 | 0.000 | 0.000 | 0.000 | 0.000 | 0.000 |
| 101.8 | A | -0.0110 -0.0076 0.0016 | 0.001 | 0.000 | 0.000 | 0.000 | 0.000 | 0.001 | 0.000 |
| 104.2 | A | -0.0836 -0.0533 -0.1260 | 0.046 | 0.019 | 0.105 | 0.044 | 0.069 | 0.029 | 0.056 |
| 109.7 | A | -0.1256 -0.0774 -0.0214 | 0.094 | 0.036 | 0.003 | 0.010 | 0.016 | 0.058 | 0.044 |
| 110.3 | A | 0.0525 0.0365 0.0097 | 0.016 | 0.008 | 0.001 | 0.002 | 0.003 | 0.011 | 0.008 |
| 112.0 | A | 0.0149 0.0077 0.0025 | 0.001 | 0.000 | 0.000 | 0.000 | 0.000 | 0.001 | 0.001 |
| 123.1 | A | 0.0418 0.0272 -0.0495 | 0.008 | 0.003 | 0.012 | -0.006 | -0.010 | 0.005 | 0.008 |
| 128.9 | A | -0.0149 0.0077 -0.0029 | 0.001 | 0.000 | 0.000 | 0.000 | 0.000 | 0.000 | 0.000 |
| 152.5 | A | 0.1656 0.0998 0.0619 | 0.084 | 0.031 | 0.012 | 0.019 | 0.032 | 0.051 | 0.042 |
| 163.7 | A | -0.0996 0.1624 -0.0041 | 0.026 | 0.070 | 0.000 | -0.002 | 0.001 | -0.043 | 0.032 |
| 166.5 | A | 0.4289 -0.7054 -0.0005 | 0.474 | 1.283 | 0.000 | 0.001 | -0.001 | -0.780 | 0.586 |
| 168.3 | A | 0.0019 0.0345 0.0117 | 0.000 | 0.003 | 0.000 | 0.001 | 0.000 | 0.000 | 0.001 |
| 178.9 | A | 0.0175 0.0110 0.0340 | 0.001 | 0.000 | 0.003 | 0.001 | 0.001 | 0.000 | 0.001 |
| 182.8 | A | -0.0555 -0.0346 -0.0515 | 0.007 | 0.003 | 0.006 | 0.004 | 0.006 | 0.004 | 0.005 |
| 185.3 | A | -0.4397 -0.2682 -0.0936 | 0.403 | 0.150 | 0.018 | 0.052 | 0.086 | 0.246 | 0.190 |
| 189.0 | A | 0.0195 -0.0017 -0.0067 | 0.001 | 0.000 | 0.000 | 0.000 | 0.000 | 0.000 | 0.000 |
| 191.5 | A | -0.0098 0.0594 0.0015 | 0.000 | 0.007 | 0.000 | 0.000 | 0.000 | -0.001 | 0.002 |
| 194.8 | A | 0.2006 -0.3062 0.0040 | 0.076 | 0.177 | 0.000 | -0.002 | 0.002 | -0.116 | 0.084 |
| 197.7 | A | -0.0182 -0.0879 -0.0357 | 0.001 | 0.014 | 0.002 | 0.006 | 0.001 | 0.003 | 0.006 |
| 199.7 | A | -0.0807 -0.0289 -0.1863 | 0.012 | 0.001 | 0.062 | 0.010 | 0.027 | 0.004 | 0.025 |
| 204.3 | A | 0.0270 -0.0416 -0.0028 | 0.001 | 0.003 | 0.000 | 0.000 | 0.000 | -0.002 | 0.001 |
| 210.2 | A | -0.2972 -0.2327 -0.0097 | 0.143 | 0.088 | 0.000 | 0.004 | 0.005 | 0.112 | 0.077 |
| 212.7 | A | 0.0808 0.1200 0.3483 | 0.010 | 0.023 | 0.192 | 0.066 | 0.044 | 0.015 | 0.075 |
| 215.1 | A | -0.0716 0.4347 -0.0212 | 0.008 | 0.292 | 0.001 | -0.014 | 0.002 | -0.048 | 0.100 |
| 215.7 | A | 0.2241 0.1316 -0.0626 | 0.077 | 0.027 | 0.006 | -0.013 | -0.022 | 0.045 | 0.037 |
| 216.5 | A | 0.3317 0.2108 -0.1625 | 0.168 | 0.068 | 0.040 | -0.052 | -0.082 | 0.107 | 0.092 |
| 217.8 | A | 0.0385 -0.1436 0.0325 | 0.002 | 0.031 | 0.002 | -0.007 | 0.002 | -0.008 | 0.012 |
| 219.3 | A | 0.5236 0.0364 0.0587 | 0.407 | 0.002 | 0.005 | 0.003 | 0.046 | 0.028 | 0.138 |
| 223.9 | A | -0.1185 0.2747 0.0038 | 0.020 | 0.108 | 0.000 | 0.002 | -0.001 | -0.046 | 0.043 |
| 227.0 | A | -0.1295 0.0607 0.0823 | 0.023 | 0.005 | 0.009 | 0.007 | -0.015 | -0.011 | 0.013 |
| 228.8 | A | 0.2561 -0.4366 0.0429 | 0.090 | 0.260 | 0.003 | -0.026 | 0.015 | -0.153 | 0.117 |
| 231.7 | A | 0.2037 0.0831 -0.2941 | 0.055 | 0.009 | 0.115 | -0.033 | -0.080 | 0.023 | 0.060 |
| 233.3 | A | 0.0062 -0.0481 -0.6403 | 0.000 | 0.003 | 0.539 | 0.040 | -0.005 | 0.000 | 0.181 |
| 235.4 | A | -0.0295 0.0944 -0.0869 | 0.001 | 0.011 | 0.010 | -0.011 | 0.003 | -0.004 | 0.007 |
| 235.7 | A | -0.0088 -0.0741 0.0733 | 0.000 | 0.007 | 0.007 | -0.007 | -0.001 | 0.001 | 0.005 |
| 239.7 | A | -0.0282 0.0276 0.0201 | 0.001 | 0.001 | 0.001 | 0.001 | -0.001 | -0.001 | 0.001 |
| 241.1 | A | -0.1192 -0.0215 -0.0035 | 0.017 | 0.001 | 0.000 | 0.000 | 0.001 | 0.003 | 0.006 |
| 242.5 | A | 0.0375 0.2262 0.0057 | 0.002 | 0.062 | 0.000 | 0.002 | 0.000 | 0.010 | 0.021 |
| 245.4 | A | -0.2564 0.3797 -0.0195 | 0.078 | 0.171 | 0.000 | -0.009 | 0.006 | -0.116 | 0.083 |
| 247.5 | A | -0.0852 0.1149 -0.0002 | 0.008 | 0.015 | 0.000 | 0.000 | 0.000 | -0.011 | 0.008 |
| 250.3 | A | -0.1133 -0.0619 0.1652 | 0.015 | 0.004 | 0.031 | -0.012 | -0.021 | 0.008 | 0.017 |
| 261.7 | A | 0.2104 0.0515 0.1141 | 0.046 | 0.003 | 0.014 | 0.006 | 0.025 | 0.011 | 0.021 |
| 264.5 | A | 0.1715 0.1783 0.1582 | 0.030 | 0.032 | 0.026 | 0.029 | 0.028 | 0.031 | 0.029 |
| 271.4 | A | -0.1675 -0.1042 0.2547 | 0.027 | 0.011 | 0.063 | -0.026 | -0.041 | 0.017 | 0.034 |
| 274.2 | A | -0.3549 -0.1909 0.2346 | 0.120 | 0.035 | 0.052 | -0.043 | -0.079 | 0.064 | 0.069 |
| 282.3 | A | 0.2870 0.1826 0.2851 | 0.074 | 0.030 | 0.073 | 0.047 | 0.073 | 0.047 | 0.059 |
| 286.1 | A | 0.0233 0.0609 -0.1944 | 0.000 | 0.003 | 0.033 | -0.010 | -0.004 | 0.001 | 0.012 |
| 294.1 | A | 0.4005 -0.0819 0.0118 | 0.133 | 0.006 | 0.000 | -0.001 | 0.004 | -0.027 | 0.046 |
| 301.4 | A | -0.1142 0.2318 -0.2547 | 0.010 | 0.042 | 0.051 | -0.046 | 0.023 | -0.021 | 0.035 |
| 304.5 | A | 0.0430 0.3785 0.2554 | 0.001 | 0.110 | 0.050 | 0.075 | 0.008 | 0.013 | 0.054 |
| 307.4 | A | 0.0836 -0.2209 0.0296 | 0.005 | 0.037 | 0.001 | -0.005 | 0.002 | -0.014 | 0.014 |
| 310.8 | A | -0.0369 -0.0130 -0.0839 | 0.001 | 0.000 | 0.005 | 0.001 | 0.002 | 0.000 | 0.002 |
| 327.9 | A | -0.0667 -0.0336 -0.2778 | 0.003 | 0.001 | 0.051 | 0.006 | 0.012 | 0.001 | 0.018 |

With ε∞, the static permittivity is:

```
 9.910  -2.090   0.721
-2.090  12.069   0.438
 0.721   0.438   6.338
```

Its principal values are 6.06, 8.91 and 13.34, with a mean of 9.44, of which the lattice gives 44%. It is the value at fixed cell shape, harmonic and at 0 K.

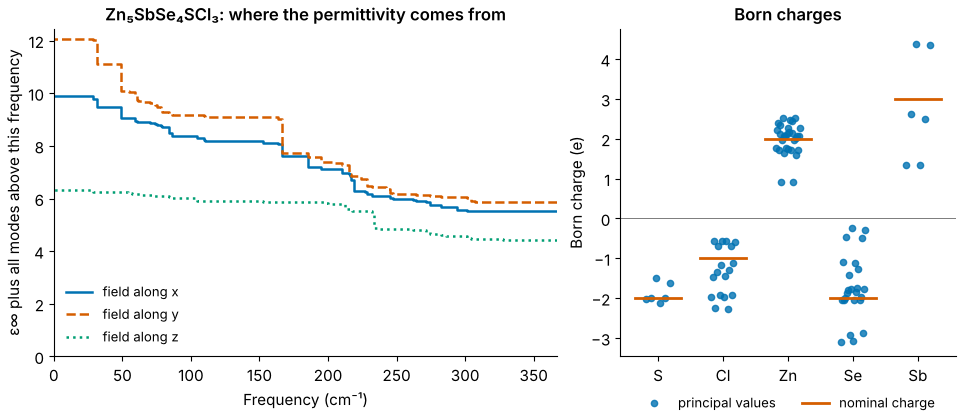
Left: the diagonal entries of the permittivity of ordering F3-2 (P1), as ε∞ plus what each real polar mode adds, summed from the highest mode down, so that they reach the static values at zero frequency. Right: the three principal values of the Born charge of each site, by element.

#### Longitudinal modes

A long longitudinal wave of polarisation carries its own field, which stiffens it. For a wave along the unit vector q, the dynamical matrix gains 4π(e²/4πε₀) (q·p)(q·p)′/(V q·ε∞·q) between any two polar modes. The table has the polar modes' frequencies in cm⁻¹, in order, without that field and for waves along each axis. A row needn't be one mode throughout, since the field mixes them.

| No field | q along x | q along y | q along z |
| --- | --- | --- | --- |
| 28.6 | 28.7 | 28.6 | 28.8 |
| 31.5 | 32.0 | 32.6 | 31.5 |
| 49.4 | 50.3 | 51.5 | 49.4 |
| 51.6 | 51.6 | 51.6 | 51.6 |
| 52.7 | 52.7 | 52.7 | 52.7 |
| 54.2 | 54.2 | 54.2 | 54.2 |
| 55.2 | 55.3 | 55.3 | 55.2 |
| 57.0 | 57.0 | 57.0 | 57.2 |
| 59.5 | 59.8 | 59.9 | 59.6 |
| 60.5 | 60.7 | 61.0 | 60.5 |
| 61.2 | 61.3 | 61.5 | 61.3 |
| 63.3 | 63.3 | 63.3 | 63.5 |
| 65.6 | 65.6 | 65.7 | 65.6 |
| 68.0 | 68.0 | 68.0 | 68.0 |
| 70.2 | 70.2 | 70.3 | 70.2 |
| 71.6 | 71.6 | 71.6 | 71.6 |
| 72.4 | 72.5 | 72.5 | 72.5 |
| 73.4 | 73.4 | 73.5 | 73.4 |
| 74.0 | 74.0 | 74.0 | 74.0 |
| 74.9 | 75.1 | 75.3 | 74.9 |
| 78.1 | 78.2 | 78.1 | 78.2 |
| 79.0 | 79.1 | 79.8 | 79.0 |
| 83.2 | 83.2 | 83.2 | 83.2 |
| 84.4 | 85.1 | 84.7 | 84.5 |
| 85.9 | 85.9 | 85.9 | 85.9 |
| 86.3 | 87.4 | 86.6 | 86.6 |
| 89.8 | 89.8 | 89.8 | 89.8 |
| 95.6 | 95.6 | 95.6 | 95.6 |
| 99.6 | 99.6 | 99.6 | 99.6 |
| 101.8 | 101.8 | 101.8 | 101.8 |
| 104.2 | 104.5 | 104.3 | 105.1 |
| 109.7 | 110.1 | 109.9 | 109.8 |
| 110.3 | 110.6 | 110.4 | 110.3 |
| 112.0 | 112.0 | 112.0 | 112.0 |
| 123.1 | 123.1 | 123.1 | 123.2 |
| 128.9 | 128.9 | 128.9 | 128.9 |
| 152.5 | 153.0 | 152.6 | 152.6 |
| 163.7 | 163.8 | 163.8 | 163.7 |
| 166.5 | 168.3 | 168.3 | 166.5 |
| 168.3 | 170.1 | 175.8 | 168.3 |
| 178.9 | 178.9 | 178.9 | 179.0 |
| 182.8 | 182.8 | 182.8 | 182.9 |
| 185.3 | 188.9 | 187.1 | 185.5 |
| 189.0 | 189.2 | 189.0 | 189.0 |
| 191.5 | 191.5 | 191.6 | 191.5 |
| 194.8 | 195.8 | 196.7 | 194.8 |
| 197.7 | 197.7 | 198.1 | 197.7 |
| 199.7 | 199.9 | 199.8 | 200.4 |
| 204.3 | 204.3 | 204.3 | 204.3 |
| 210.2 | 211.1 | 210.7 | 210.2 |
| 212.7 | 212.8 | 212.8 | 214.4 |
| 215.1 | 215.1 | 215.6 | 215.1 |
| 215.7 | 215.9 | 216.2 | 215.8 |
| 216.5 | 217.3 | 217.5 | 217.3 |
| 217.8 | 217.8 | 219.2 | 217.8 |
| 219.3 | 223.5 | 220.1 | 219.4 |
| 223.9 | 225.6 | 225.2 | 223.9 |
| 227.0 | 227.4 | 227.0 | 227.0 |
| 228.8 | 230.7 | 231.6 | 228.8 |
| 231.7 | 233.3 | 233.2 | 232.0 |
| 233.3 | 235.3 | 234.5 | 235.3 |
| 235.4 | 235.7 | 235.6 | 235.7 |
| 235.7 | 236.6 | 236.9 | 239.7 |
| 239.7 | 239.7 | 239.7 | 241.1 |
| 241.1 | 241.6 | 241.1 | 242.5 |
| 242.5 | 242.6 | 243.2 | 245.3 |
| 245.4 | 247.1 | 247.3 | 245.9 |
| 247.5 | 248.7 | 250.2 | 247.5 |
| 250.3 | 251.4 | 255.1 | 252.4 |
| 261.7 | 262.6 | 261.8 | 262.1 |
| 264.5 | 265.5 | 266.0 | 265.2 |
| 271.4 | 271.8 | 271.7 | 272.5 |
| 274.2 | 277.5 | 275.7 | 276.5 |
| 282.3 | 285.4 | 283.5 | 284.4 |
| 286.1 | 286.2 | 286.3 | 289.2 |
| 294.1 | 300.0 | 294.3 | 294.1 |
| 301.4 | 303.6 | 302.0 | 302.6 |
| 304.5 | 304.9 | 306.5 | 307.4 |
| 307.4 | 308.2 | 310.8 | 308.8 |
| 310.8 | 310.9 | 313.5 | 311.7 |
| 327.9 | 328.1 | 328.0 | 331.6 |

The Lyddane–Sachs–Teller relation checks the bookkeeping: the product of the squared frequencies with the field, over that without it, has to equal ε(0)/ε∞ along q. Along x the product is 1.793, and 9.910/5.526 = 1.793. Along y the product is 2.057, and 12.069/5.868 = 2.057. Along z the product is 1.439, and 6.338/4.406 = 1.439.

Over all directions the highest polar vibration reaches 332 cm⁻¹, against 328 without the field.

#### Error bars

The mean of ε∞ is 5.27 ± 0.01. Worked out again, it changes by 0.003 with ε∞ raised by the program's estimate of its error.

The mean static permittivity is 9.44 ± 0.01. Worked out again, it changes by 0.002 with every frequency raised by 0.01%, as the tests moved the first frozen mode, with its noise added in quadrature; by 0.005 with the Born charges raised by the program's estimate of their error; by 0.003 with ε∞ raised by the program's estimate of its error. In quadrature those give 0.006.

The error bars are numerical, and rounded up. They leave out the functional's own error, which is usually the larger, and all effects of temperature.

Weighted over these orderings, which stand for 93% of the polymorph, the mean of ε∞ is 5.28 ± 0.02, with a spread among them of 0.01, and that of the static permittivity is 9.4 ± 0.1, with a spread among them of 0.0.


```
Our DFT code, r²SCAN, ε∞ and the Born charges: 14 atoms (Pm at rest), 7×4×2 k-points, 500 eV, 5 s on one NVIDIA H100 GPU
Our DFT code, HSE06, ε∞ and the Born charges: 14 atoms (Pm at rest), 4×3×1 k-points, 500 eV, 7.6 min on one NVIDIA H100 GPU
Our DFT code, r²SCAN, ε∞ and the Born charges: 28 atoms (P1 at rest), 4×4×2 k-points, 500 eV, 14 s on one NVIDIA H100 GPU
```

### Limits

The static value is harmonic, at 0 K and fixed cell shape, and leaves out any conduction by ions or electrons. The gap in r²SCAN is 1.95 eV. Such functionals usually make gaps too narrow, which makes ε∞ too high.

## Piezoelectricity, polarisation and second harmonics: polymorph F3 of Zn5SbSe4SCl3

Polymorph F3 of Zn5SbSe4SCl3 has several orderings, and each that is calculated stands for those nearest to it. At 300 K, ordering F3-1 (Pm) stands for 54% and ordering F3-2 (P1) stands for 38% of the polymorph. Orderings that stand for the other 7% weren't taken further.

### Ordering F3-1 (Pm)

#### Strained cells

The point group m has no inversion centre, so a strain can polarise the crystal. The relaxed cell was strained in each of the six ways, in both senses, with the atoms held at their fractional places. Each cell gave its polarisation as a Berry phase, its stress and its forces, in r²SCAN+rVV10 in our DFT code, on a mesh of 9×5×3 k-points. Shears are engineering strains, and a positive stress is a tension. The phases are along the cell's three vectors, in cycles, and only their changes mean anything. For each cell our DFT code printed the axis, the mesh, and the electronic, ionic and total phases, and returned the stress in GPa, as xx, yy, zz, yz, xz and xy, and the forces in eV/Å:

```
strain xx +1%
b1 9×5×3 -0.74503710 54.24503710 53.50000000
b2 9×5×3 0.08944375 84.53472501 84.62416876
b3 9×5×3 -0.24327086 80.21175715 79.96848630
stress 1.1183 0.2594 0.3444 -0.0756 0.0001 0.0000
S1 0.00001 -0.03504 -0.06022
Cl1 0.00001 -0.05492 -0.07235
Cl2 0.00000 0.00899 0.01033
Cl3 0.00000 0.01007 -0.00757
Zn1 -0.00001 0.04659 0.05833
Zn2 0.00001 0.04495 -0.07135
Zn3 0.00000 0.03504 -0.04647
Zn4 -0.00001 0.03187 0.05068
Zn5 0.00000 0.03363 -0.04923
Se1 -0.00001 -0.02384 0.06213
Se2 -0.00001 -0.02707 0.06951
Se3 -0.00001 -0.04006 0.07155
Se4 -0.00001 -0.05231 0.07151
Sb1 0.00001 0.02209 -0.08684

strain xx -1%
b1 9×5×3 -0.74503713 54.24503713 53.50000000
b2 9×5×3 0.10886929 84.53472501 84.64359431
b3 9×5×3 -0.24437696 80.21175715 79.96738019
stress -1.2005 -0.2739 -0.3706 0.0854 -0.0001 -0.0001
S1 -0.00001 0.03991 0.06601
Cl1 -0.00001 0.05933 0.07785
Cl2 0.00000 -0.00956 -0.00912
Cl3 0.00000 -0.00913 0.00616
Zn1 0.00001 -0.05108 -0.06452
Zn2 -0.00001 -0.04777 0.07945
Zn3 0.00000 -0.03901 0.04973
Zn4 0.00001 -0.03732 -0.05678
Zn5 -0.00001 -0.03871 0.05578
Se1 0.00001 0.02724 -0.06936
Se2 0.00001 0.03102 -0.07289
Se3 0.00001 0.04391 -0.07828
Se4 0.00001 0.05734 -0.07620
Sb1 -0.00001 -0.02617 0.09217

strain yy +1%
b1 9×5×3 -0.74503713 54.24503713 53.50000000
b2 9×5×3 0.11680468 84.53472501 84.65152969
b3 9×5×3 -0.24416504 80.21175715 79.96759211
stress 0.2616 1.1321 0.2928 0.0512 0.0000 0.0000
S1 0.00000 0.04931 0.00797
Cl1 0.00000 -0.03346 -0.01255
Cl2 0.00000 0.08575 0.00457
Cl3 0.00000 0.13070 -0.02754
Zn1 0.00001 -0.08983 -0.01319
Zn2 0.00000 -0.05068 0.01361
Zn3 0.00000 -0.02495 -0.02364
Zn4 0.00000 -0.05855 -0.01325
Zn5 0.00000 -0.05086 0.00385
Se1 0.00000 -0.03656 0.00136
Se2 -0.00001 0.04810 0.07220
Se3 0.00000 0.05666 0.00731
Se4 -0.00001 0.04284 0.06608
Sb1 0.00001 -0.06848 -0.08678

strain yy -1%
b1 9×5×3 -0.74503713 54.24503713 53.50000000
b2 9×5×3 0.08191857 84.53472501 84.61664359
b3 9×5×3 -0.24349202 80.21175715 79.96826514
stress -0.2716 -1.2358 -0.3102 -0.0577 0.0000 0.0000
S1 0.00000 -0.06410 -0.00868
Cl1 0.00000 0.03344 0.01213
Cl2 0.00000 -0.09928 -0.00213
Cl3 0.00000 -0.14669 0.02734
Zn1 -0.00001 0.10617 0.01320
Zn2 0.00000 0.06420 -0.01493
Zn3 0.00000 0.03638 0.02494
Zn4 0.00000 0.07272 0.01463
Zn5 0.00000 0.06552 -0.00386
Se1 0.00000 0.03673 -0.00156
Se2 0.00001 -0.05383 -0.07660
Se3 0.00000 -0.07192 -0.00822
Se4 0.00001 -0.05304 -0.06928
Sb1 -0.00002 0.07369 0.09301

strain zz +1%
b1 9×5×3 -0.74503713 54.24503713 53.50000000
b2 9×5×3 0.09253472 84.53472501 84.62725973
b3 9×5×3 -0.24508598 80.21175715 79.96667117
stress 0.3483 0.2922 1.0601 0.0292 -0.0001 0.0000
S1 -0.00001 -0.03972 0.07349
Cl1 0.00001 -0.01614 -0.04655
Cl2 -0.00001 -0.02396 0.11377
Cl3 0.00002 -0.01540 -0.12457
Zn1 0.00001 0.03772 -0.06612
Zn2 0.00000 0.01757 0.02264
Zn3 -0.00001 0.03078 0.04406
Zn4 0.00001 0.03670 -0.05771
Zn5 -0.00001 0.04106 0.03780
Se1 0.00001 -0.03641 -0.06462
Se2 -0.00002 0.04241 0.15031
Se3 0.00001 -0.03246 -0.04620
Se4 -0.00001 -0.02139 0.09210
Sb1 0.00002 -0.02078 -0.12840

strain zz -1%
b1 9×5×3 -0.74503713 54.24503713 53.50000000
b2 9×5×3 0.10586838 84.53472501 84.64059339
b3 9×5×3 -0.24254408 80.21175715 79.96921307
stress -0.3666 -0.3110 -1.1409 -0.0351 0.0001 0.0000
S1 0.00001 0.04519 -0.08358
Cl1 -0.00001 0.01616 0.04584
Cl2 0.00001 0.03037 -0.12360
Cl3 -0.00002 0.02138 0.13499
Zn1 -0.00001 -0.04353 0.07694
Zn2 0.00000 -0.02090 -0.03128
Zn3 0.00001 -0.03411 -0.05739
Zn4 -0.00001 -0.04242 0.06920
Zn5 0.00001 -0.04616 -0.04743
Se1 -0.00001 0.04133 0.07419
Se2 0.00002 -0.04660 -0.15332
Se3 -0.00001 0.03583 0.05543
Se4 0.00001 0.02292 -0.09155
Sb1 -0.00002 0.02051 0.13157

strain yz +2%
b1 9×5×3 -0.74503713 54.24503713 53.50000000
b2 9×5×3 0.10588376 84.53472501 84.64060877
b3 9×5×3 -0.24823692 80.21175715 79.96352024
stress -0.1675 0.0912 0.0419 0.6381 -0.0001 -0.0001
S1 0.00001 0.00794 -0.11691
Cl1 0.00000 -0.02917 -0.02857
Cl2 0.00001 0.02185 -0.08162
Cl3 0.00001 -0.05335 -0.04656
Zn1 -0.00001 -0.03032 0.10488
Zn2 -0.00001 0.02466 0.09080
Zn3 0.00000 -0.03323 0.03487
Zn4 -0.00001 -0.01560 0.10254
Zn5 -0.00001 0.00257 0.09225
Se1 0.00001 -0.01984 -0.09483
Se2 -0.00002 0.16375 0.10450
Se3 0.00001 0.01963 -0.08267
Se4 0.00000 0.14154 -0.04792
Sb1 0.00001 -0.20044 -0.03076

strain yz -2%
b1 9×5×3 -0.74503713 54.24503713 53.50000000
b2 9×5×3 0.09262468 84.53472501 84.62734970
b3 9×5×3 -0.23944866 80.21175715 79.97230849
stress 0.1543 -0.1268 -0.0864 -0.6504 0.0001 0.0001
S1 -0.00001 -0.00481 0.10591
Cl1 0.00000 0.02751 0.02585
Cl2 -0.00001 -0.02169 0.07757
Cl3 -0.00001 0.05610 0.05261
Zn1 0.00001 0.02705 -0.09645
Zn2 0.00001 -0.02441 -0.09450
Zn3 0.00000 0.03634 -0.03985
Zn4 0.00001 0.01353 -0.09547
Zn5 0.00001 -0.00517 -0.09855
Se1 -0.00001 0.02121 0.10303
Se2 0.00002 -0.18009 -0.11693
Se3 -0.00001 -0.01879 0.08895
Se4 0.00000 -0.14292 0.04006
Sb1 -0.00002 0.21613 0.04776

strain xz +2%
b1 9×5×3 -0.71873058 54.24503711 53.52630653
b2 9×5×3 0.09910018 84.53472501 84.63382520
b3 9×5×3 -0.24384041 80.21175715 79.96791675
stress -0.0322 -0.0070 -0.0236 0.0084 0.7697 -0.1585
S1 -0.11308 0.00312 0.00257
Cl1 -0.13029 0.00310 0.00267
Cl2 0.01491 -0.00027 -0.00146
Cl3 -0.01134 0.00089 0.00094
Zn1 0.07966 -0.00295 -0.00205
Zn2 -0.12485 -0.00319 0.00533
Zn3 -0.08688 -0.00235 0.00172
Zn4 0.10710 -0.00340 -0.00312
Zn5 -0.11515 -0.00382 0.00404
Se1 0.09844 0.00194 -0.00476
Se2 0.15743 0.00284 -0.00393
Se3 0.13575 0.00311 -0.00394
Se4 0.12552 0.00437 -0.00361
Sb1 -0.13723 -0.00338 0.00561

strain xz -2%
b1 9×5×3 -0.77134245 54.24503710 53.47369465
b2 9×5×3 0.09910233 84.53472501 84.63382735
b3 9×5×3 -0.24384172 80.21175715 79.96791543
stress -0.0322 -0.0070 -0.0236 0.0085 -0.7698 0.1585
S1 0.11309 0.00313 0.00266
Cl1 0.13030 0.00313 0.00271
Cl2 -0.01494 -0.00029 -0.00142
Cl3 0.01130 0.00087 0.00088
Zn1 -0.07966 -0.00296 -0.00213
Zn2 0.12486 -0.00319 0.00543
Zn3 0.08689 -0.00235 0.00180
Zn4 -0.10710 -0.00341 -0.00320
Zn5 0.11516 -0.00381 0.00412
Se1 -0.09845 0.00192 -0.00487
Se2 -0.15743 0.00288 -0.00392
Se3 -0.13575 0.00310 -0.00405
Se4 -0.12552 0.00438 -0.00364
Sb1 0.13723 -0.00341 0.00562

strain xy +2%
b1 9×5×3 -0.77598273 54.24503710 53.46905436
b2 9×5×3 0.09936703 84.53472501 84.63409204
b3 9×5×3 -0.24378686 80.21175715 79.96797029
stress -0.0161 -0.0166 -0.0074 0.0062 -0.1584 0.6093
S1 -0.07464 0.00056 0.00342
Cl1 -0.09485 0.00103 0.00169
Cl2 0.01739 -0.00097 0.00165
Cl3 0.02104 -0.00037 -0.00177
Zn1 0.07253 -0.00031 -0.00179
Zn2 0.09397 0.00057 0.00223
Zn3 0.07840 -0.00288 0.00119
Zn4 0.07108 -0.00101 -0.00254
Zn5 0.07477 -0.00099 0.00337
Se1 -0.06797 -0.00126 -0.00125
Se2 -0.05204 0.00208 -0.00137
Se3 -0.08465 0.00055 -0.00432
Se4 -0.09958 0.00395 -0.00278
Sb1 0.04454 -0.00097 0.00227

strain xy -2%
b1 9×5×3 -0.71409027 54.24503707 53.53094680
b2 9×5×3 0.09937339 84.53472501 84.63409840
b3 9×5×3 -0.24378816 80.21175715 79.96796900
stress -0.0163 -0.0166 -0.0073 0.0062 0.1584 -0.6093
S1 0.07464 0.00059 0.00342
Cl1 0.09485 0.00103 0.00172
Cl2 -0.01743 -0.00095 0.00162
Cl3 -0.02108 -0.00037 -0.00179
Zn1 -0.07253 -0.00034 -0.00180
Zn2 -0.09397 0.00055 0.00224
Zn3 -0.07840 -0.00290 0.00119
Zn4 -0.07107 -0.00103 -0.00254
Zn5 -0.07477 -0.00101 0.00338
Se1 0.06798 -0.00126 -0.00126
Se2 0.05204 0.00214 -0.00133
Se3 0.08466 0.00058 -0.00433
Se4 0.09958 0.00401 -0.00276
Sb1 -0.04454 -0.00105 0.00225
```

A change of one cycle is a polarisation of one electron's charge times that vector over the volume. For the strain yy the phases change by 0.00000, 0.03489, -0.00067 over 2%. Multiplying by the unstrained vectors, dividing by 343.21 Å³ and by the strain, and taking 1 e/Å² as 16.022 C/m² gives 0.000, 0.521, -0.022 C/m² along x, y and z. Here and below a 3×6 matrix has the polarisation along x, y and z as rows and the strains xx, yy, zz, yz, xz and xy as columns. With the atoms held, and averaged over the symmetry, the piezoelectric tensor e in C/m² is:

```
 0.000   0.000   0.000   0.000   0.239  -0.282
-0.292   0.521  -0.193   0.108   0.000   0.000
 0.036  -0.022  -0.082  -0.141   0.000   0.000
```

Real atoms don't stay put. The strain's forces on them, Λ, shift them by Φ⁻¹Λ, where Φ is the force constants, and the Born charges turn those shifts into a polarisation. The shifts, in Å for a strain of 1, are the following for one atom of each site, along x, y and z:

| Site | xx | yy | zz | yz | xz | xy |
| --- | --- | --- | --- | --- | --- | --- |
| S1 | 0.00 0.51 -1.05 | 0.00 1.69 -0.75 | 0.00 0.18 -0.70 | 0.00 -1.52 -0.22 | -0.67 0.00 0.00 | -0.25 0.00 0.00 |
| Cl1 | 0.00 -1.51 -1.38 | 0.00 -1.40 -0.40 | 0.00 -1.63 -1.37 | 0.00 -2.85 -0.36 | -2.21 0.00 0.00 | -0.86 0.00 0.00 |
| Cl2 | 0.00 1.28 0.22 | 0.00 1.88 0.15 | 0.00 -0.02 1.44 | 0.00 0.50 -0.30 | 1.54 0.00 0.00 | 2.16 0.00 0.00 |
| Cl3 | 0.00 0.47 -1.02 | 0.00 2.24 -1.61 | 0.00 0.22 -4.27 | 0.00 -2.88 -0.08 | -2.06 0.00 0.00 | 0.82 0.00 0.00 |
| Zn1 | 0.00 0.69 -0.73 | 0.00 0.28 -1.48 | 0.00 0.58 -2.45 | 0.00 -2.73 0.22 | -1.26 0.00 0.00 | -0.02 0.00 0.00 |
| Zn2 | 0.00 1.60 -0.15 | 0.00 0.05 0.71 | 0.00 0.02 0.37 | 0.00 0.71 0.25 | -0.43 0.00 0.00 | 1.11 0.00 0.00 |
| Zn3 | 0.00 -0.96 0.69 | 0.00 -1.60 0.59 | 0.00 -0.11 3.17 | 0.00 2.50 0.08 | 1.51 0.00 0.00 | 0.22 0.00 0.00 |
| Zn4 | 0.00 1.07 0.38 | 0.00 0.39 -0.39 | 0.00 0.26 -0.39 | 0.00 -0.80 0.00 | 0.32 0.00 0.00 | 0.34 0.00 0.00 |
| Zn5 | 0.00 0.84 -1.28 | 0.00 0.35 -0.86 | 0.00 0.39 -2.26 | 0.00 -1.53 0.14 | -1.21 0.00 0.00 | 0.24 0.00 0.00 |
| Se1 | 0.00 0.08 0.70 | 0.00 -1.20 0.34 | 0.00 -0.39 0.97 | 0.00 1.17 -0.15 | 0.69 0.00 0.00 | 0.38 0.00 0.00 |
| Se2 | 0.00 -2.09 1.57 | 0.00 -1.17 0.92 | 0.00 -0.35 3.72 | 0.00 3.33 -0.13 | 2.56 0.00 0.00 | -0.58 0.00 0.00 |
| Se3 | 0.00 0.68 0.46 | 0.00 1.75 -0.06 | 0.00 0.13 -1.61 | 0.00 -0.72 -0.09 | -0.14 0.00 0.00 | -0.36 0.00 0.00 |
| Se4 | 0.00 -1.61 1.19 | 0.00 -0.91 2.07 | 0.00 0.30 2.22 | 0.00 3.25 0.48 | 1.39 0.00 0.00 | -1.89 0.00 0.00 |
| Sb1 | 0.00 -1.06 0.40 | 0.00 -2.34 0.77 | 0.00 0.42 1.16 | 0.00 1.59 0.17 | -0.01 0.00 0.00 | -1.32 0.00 0.00 |

They add this to e, in C/m²:

```
 0.000   0.000   0.000   0.000  -0.370   0.223
 0.283  -0.613   0.333  -0.128   0.000   0.000
-0.001   0.014   0.008   0.266   0.000   0.000
```

So the whole tensor is:

```
 0.000   0.000   0.000   0.000  -0.131  -0.059
-0.009  -0.091   0.140  -0.020   0.000   0.000
 0.034  -0.008  -0.073   0.124   0.000   0.000
```

Its largest entry has a size of 0.14 ± 0.01 C/m². Worked out again, it changes by 0.002 with the Born charges raised by the program's estimate of their error. With the field's response in HSE06 instead it is 0.14 C/m², which the error bar leaves out.

The same shifts lower the elastic constants by ΛᵀΦ⁻¹Λ/V, from a mean of 114.8 GPa for C₁₁, C₂₂ and C₃₃ with the atoms held to 60.9. At zero field, in GPa, they are:

```
80.4  20.6  18.4  -2.7   0.0   0.0
20.6  70.8  11.9   1.7   0.0   0.0
18.4  11.9  31.5   0.8   0.0   0.0
-2.7   1.7   0.8   8.4   0.0   0.0
 0.0   0.0   0.0   0.0  14.4  -4.5
 0.0   0.0   0.0   0.0  -4.5  19.2
```

The response to a stress is d = e C⁻¹, in pC/N:

```
  0.00    0.00    0.00    0.00  -10.88   -5.62
 -1.06   -1.89    5.85   -2.94    0.00    0.00
  1.93   -0.43   -3.70   15.96    0.00    0.00
```

Over all directions, the largest longitudinal coefficient, the charge on two faces for a force across them, is 11.1 ± 0.2 pC/N, along (0.00, 0.53, -0.85). Worked out again, it changes by 0.02 with every frequency raised by 0.01%, as the tests moved the first frozen mode, with its noise added in quadrature; by 0.13 with the Born charges raised by the program's estimate of their error. In quadrature those give 0.13. With the field's response in HSE06 instead it is 11.6 pC/N, which the error bar leaves out. The strained cells' mesh, cutoff and step weren't tested, and aren't in these error bars. In Kelvin's form, which doubles the shear constants, the lowest eigenvalue of the elastic constants is 15.9 GPa.

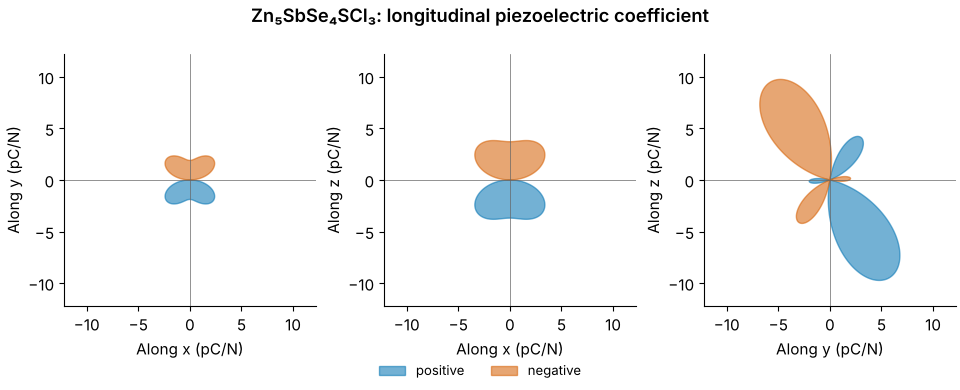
The longitudinal piezoelectric coefficient of ordering F3-1 (Pm) in the three Cartesian planes. The distance from the centre is its size along that direction, and the colour its sign. A plane that looks empty has almost none.

#### Polarisation

The point group m is polar. A polarisation has a meaning only against a non-polar reference, and the nearest centrosymmetric arrangement that was found in this cell needs an atom to move by 2.24 Å, so none is given.

#### Second harmonics

Third-order perturbation theory in r²SCAN gives the electrons' static second-order susceptibility, half of which is the second-harmonic tensor. In pm/V, with the harmonic's polarisation as rows and the pump's pairs xx, yy, zz, yz, xz and xy as columns, it returned the susceptibility:

```
-0.0061  -0.0001   0.0027   0.0009  15.3816   0.8665
 0.8665  -3.2107  -2.1913   2.7041   0.0009  -0.0001
15.3816   2.7041  11.0820  -2.1913   0.0027   0.0009
```

Halved and averaged over the symmetry, that is:

```
-0.003   0.000   0.001   0.000   7.691   0.433
 0.433  -1.605  -1.096   1.352   0.000   0.000
 7.691   1.352   5.541  -1.096   0.001   0.000
```

The largest static second-harmonic coefficient is d₁₅ = 7.69 ± 0.11 pm/V, and the root mean square for a powder is 6.30. That error bar is the program's own estimate, and leaves out the cutoff and the relaxation's tolerance, which can matter more. These are the limits at long wavelength. The indices' dispersion, which decides whether the phases can be matched, isn't included.

### Ordering F3-2 (P1)

#### Strained cells

The point group 1 has no inversion centre, so a strain can polarise the crystal. The relaxed cell was strained in each of the six ways, in both senses, with the atoms held at their fractional places. Each cell gave its polarisation as a Berry phase, its stress and its forces, in r²SCAN+rVV10 in our DFT code, on a mesh of 5×5×3 k-points. Shears are engineering strains, and a positive stress is a tension. The phases are along the cell's three vectors, in cycles, and only their changes mean anything. For each cell our DFT code printed the axis, the mesh, and the electronic, ionic and total phases, and returned the stress in GPa, as xx, yy, zz, yz, xz and xy, and the forces in eV/Å:

```
strain xx +1%
b1 5×5×3 -0.67650448 172.53992246 171.86341798
b2 5×5×3 -0.78742308 167.62297689 166.83555381
b3 5×5×3 0.58938103 161.35034131 161.93972234
stress 1.0160 0.3700 0.3114 -0.0652 0.0132 0.0592
S1 0.00148 -0.03708 -0.01021
S2 -0.01182 -0.04140 0.01926
Cl1 0.05290 -0.01245 -0.02814
Cl2 -0.05726 -0.02618 0.00552
Cl3 -0.08600 -0.04293 -0.01720
Cl4 0.05134 -0.01480 -0.02738
Cl5 -0.06093 -0.02675 0.00802
Cl6 -0.09060 -0.04343 -0.02086
Zn1 0.03620 0.05141 0.00337
Zn2 -0.00653 0.04908 -0.01150
Zn3 -0.00812 0.03208 -0.02926
Zn4 0.01289 0.04276 0.00479
Zn5 0.00556 0.03549 -0.00703
Zn6 0.02704 0.05580 -0.00056
Zn7 0.00787 0.04440 -0.01097
Zn8 -0.00826 0.03340 -0.02828
Zn9 0.01490 0.04858 0.00597
Zn10 0.00920 0.04276 -0.00764
Se1 0.04828 -0.00746 0.01747
Se2 -0.01295 -0.03400 0.07066
Se3 -0.01556 -0.05030 0.02608
Se4 0.00813 -0.04554 0.06827
Se5 0.04078 -0.00579 0.01608
Se6 -0.00368 -0.04730 -0.01494
Se7 -0.01310 -0.03203 0.07134
Se8 0.00550 -0.04412 0.06776
Sb1 0.02724 0.03735 -0.08594
Sb2 0.02550 0.03846 -0.08468

strain xx -1%
b1 5×5×3 -0.68376027 172.53992246 171.85616219
b2 5×5×3 -0.73942828 167.62297689 166.88354861
b3 5×5×3 0.58965552 161.35034131 161.93999683
stress -1.0878 -0.3933 -0.3242 0.0715 -0.0177 -0.0688
S1 0.00184 0.04391 0.01444
S2 0.01639 0.04798 -0.02059
Cl1 -0.05672 0.01599 0.03092
Cl2 0.06451 0.03054 -0.00293
Cl3 0.09429 0.04779 0.01681
Cl4 -0.05423 0.01669 0.03013
Cl5 0.06812 0.03171 -0.00642
Cl6 0.09992 0.04907 0.02043
Zn1 -0.04249 -0.05930 -0.00700
Zn2 0.00240 -0.05559 0.01218
Zn3 0.00764 -0.03829 0.03362
Zn4 -0.01634 -0.04896 -0.00839
Zn5 -0.00992 -0.04216 0.00648
Zn6 -0.03082 -0.06348 -0.00373
Zn7 -0.01201 -0.05120 0.01118
Zn8 0.00791 -0.03918 0.03287
Zn9 -0.01822 -0.05629 -0.00803
Zn10 -0.01320 -0.04954 0.00833
Se1 -0.04865 0.00980 -0.02297
Se2 0.01237 0.03706 -0.07614
Se3 0.01937 0.05725 -0.02746
Se4 -0.00857 0.05161 -0.07163
Se5 -0.04047 0.00773 -0.02012
Se6 0.00699 0.05414 0.01997
Se7 0.01162 0.03616 -0.07646
Se8 -0.00629 0.04972 -0.07100
Sb1 -0.02898 -0.04068 0.09321
Sb2 -0.02645 -0.04249 0.09232

strain yy +1%
b1 5×5×3 -0.69197980 172.53992246 171.84794266
b2 5×5×3 -0.74685810 167.62297689 166.87611880
b3 5×5×3 0.59018950 161.35034131 161.94053081
stress 0.3716 1.0117 0.3340 0.0705 -0.0014 -0.0532
S1 -0.00462 0.04032 -0.04516
S2 -0.00886 0.03444 0.05026
Cl1 0.02036 0.05892 -0.05581
Cl2 -0.02245 -0.02126 0.00924
Cl3 -0.03315 -0.02920 -0.01115
Cl4 0.02132 0.05430 -0.05623
Cl5 -0.02017 -0.02326 0.00948
Cl6 -0.03083 -0.03149 -0.01210
Zn1 0.00813 -0.02420 0.04325
Zn2 0.00330 -0.04825 -0.04612
Zn3 0.00243 -0.03539 -0.03849
Zn4 0.00881 -0.03277 0.03315
Zn5 0.00666 -0.03100 -0.03113
Zn6 0.00889 -0.03132 0.03498
Zn7 0.00648 -0.03688 -0.05012
Zn8 0.00123 -0.03532 -0.03966
Zn9 0.00929 -0.02872 0.03687
Zn10 0.00750 -0.02729 -0.03453
Se1 0.01055 0.03535 0.04224
Se2 -0.00534 0.01943 0.06916
Se3 -0.00887 0.02750 0.05207
Se4 0.00146 0.04727 0.07083
Se5 0.00842 0.04215 0.04600
Se6 -0.00513 0.03501 -0.04547
Se7 -0.00586 0.02101 0.07047
Se8 -0.00029 0.04902 0.06917
Sb1 0.01102 -0.01275 -0.08611
Sb2 0.00972 -0.01560 -0.08507

strain yy -1%
b1 5×5×3 -0.66894620 172.53992246 171.87097626
b2 5×5×3 -0.77895745 167.62297689 166.84401944
b3 5×5×3 0.58885155 161.35034131 161.93919286
stress -0.3915 -1.0793 -0.3509 -0.0840 0.0001 0.0602
S1 0.00577 -0.04687 0.05237
S2 0.01081 -0.04097 -0.05451
Cl1 -0.02002 -0.06527 0.06119
Cl2 0.02518 0.02260 -0.00715
Cl3 0.03551 0.02985 0.01068
Cl4 -0.02063 -0.06272 0.06194
Cl5 0.02166 0.02517 -0.00822
Cl6 0.03303 0.03297 0.01134
Zn1 -0.01095 0.02945 -0.05021
Zn2 -0.00631 0.05372 0.05089
Zn3 -0.00310 0.04293 0.04362
Zn4 -0.00979 0.04056 -0.03998
Zn5 -0.00858 0.03731 0.03363
Zn6 -0.01085 0.03815 -0.04245
Zn7 -0.00783 0.04040 0.05451
Zn8 -0.00177 0.04322 0.04528
Zn9 -0.01039 0.03471 -0.04255
Zn10 -0.00916 0.03339 0.03866
Se1 -0.00907 -0.03783 -0.05041
Se2 0.00609 -0.02710 -0.07417
Se3 0.01029 -0.03348 -0.05604
Se4 -0.00136 -0.05537 -0.07485
Se5 -0.00695 -0.04581 -0.05370
Se6 0.00635 -0.04166 0.05322
Se7 0.00561 -0.02730 -0.07516
Se8 -0.00001 -0.05773 -0.07308
Sb1 -0.01266 0.01739 0.09293
Sb2 -0.01091 0.02028 0.09227

strain zz +1%
b1 5×5×3 -0.67345071 172.53992246 171.86647175
b2 5×5×3 -0.75620680 167.62297689 166.86677009
b3 5×5×3 0.58696110 161.35034131 161.93730241
stress 0.3094 0.3326 1.0593 -0.0165 -0.0273 -0.0224
S1 0.03257 0.02266 0.06913
S2 0.02223 0.01612 -0.04382
Cl1 0.01385 0.00798 -0.04686
Cl2 0.02478 0.01358 0.10907
Cl3 0.01000 0.00549 -0.12168
Cl4 0.01270 0.00830 -0.04612
Cl5 0.02514 0.01683 0.11392
Cl6 0.01247 0.00772 -0.12851
Zn1 -0.02849 -0.01751 -0.06450
Zn2 -0.01822 -0.01095 0.02570
Zn3 -0.02583 -0.01658 0.04333
Zn4 -0.03353 -0.02134 -0.05540
Zn5 -0.02798 -0.01866 0.03775
Zn6 -0.03171 -0.01921 -0.06819
Zn7 -0.01357 -0.00877 0.01935
Zn8 -0.02565 -0.01481 0.04444
Zn9 -0.03883 -0.02321 -0.05543
Zn10 -0.03356 -0.01900 0.04218
Se1 0.03077 0.01955 -0.06539
Se2 -0.03726 -0.02291 0.14904
Se3 0.02829 0.01497 -0.05177
Se4 0.01836 0.01105 0.09007
Se5 0.03097 0.01826 -0.06411
Se6 0.03764 0.02083 0.07317
Se7 -0.03654 -0.02190 0.15279
Se8 0.01826 0.01125 0.09194
Sb1 0.01696 0.01097 -0.12554
Sb2 0.01619 0.00929 -0.12454

strain zz -1%
b1 5×5×3 -0.68711612 172.53992246 171.85280634
b2 5×5×3 -0.76981053 167.62297689 166.85316637
b3 5×5×3 0.59209337 161.35034131 161.94243468
stress -0.3263 -0.3522 -1.1337 0.0194 0.0319 0.0247
S1 -0.03749 -0.02519 -0.07713
S2 -0.02540 -0.01843 0.05496
Cl1 -0.01461 -0.00753 0.04774
Cl2 -0.02944 -0.01668 -0.11786
Cl3 -0.01335 -0.00824 0.13421
Cl4 -0.01301 -0.00917 0.04708
Cl5 -0.03096 -0.01967 -0.12365
Cl6 -0.01613 -0.00985 0.14093
Zn1 0.03271 0.02016 0.07283
Zn2 0.02102 0.01295 -0.03529
Zn3 0.02923 0.01830 -0.05338
Zn4 0.03861 0.02473 0.06394
Zn5 0.03134 0.02079 -0.05054
Zn6 0.03714 0.02234 0.07553
Zn7 0.01758 0.01005 -0.02916
Zn8 0.02897 0.01706 -0.05434
Zn9 0.04404 0.02547 0.06514
Zn10 0.03753 0.02141 -0.05372
Se1 -0.03409 -0.02151 0.07085
Se2 0.04064 0.02420 -0.15429
Se3 -0.03213 -0.01705 0.06324
Se4 -0.01928 -0.01167 -0.08854
Se5 -0.03442 -0.01986 0.07086
Se6 -0.04249 -0.02351 -0.08042
Se7 0.03892 0.02445 -0.15770
Se8 -0.01978 -0.01207 -0.09047
Sb1 -0.01818 -0.01130 0.13015
Sb2 -0.01696 -0.01018 0.12905

strain yz +2%
b1 5×5×3 -0.69852074 172.53992246 171.84140172
b2 5×5×3 -0.73771940 167.62297689 166.88525750
b3 5×5×3 0.59404162 161.35034131 161.94438293
stress -0.1450 0.1280 -0.0560 0.7272 -0.0553 0.0017
S1 0.04988 -0.09227 0.06443
S2 -0.04364 0.08980 0.04492
Cl1 0.04297 -0.10707 0.01984
Cl2 0.00195 0.01893 0.03923
Cl3 -0.01358 -0.01945 0.02367
Cl4 0.04542 -0.10707 0.01395
Cl5 0.00528 0.01932 0.04692
Cl6 -0.01836 -0.02085 0.02890
Zn1 -0.05121 0.05985 -0.05340
Zn2 0.06717 -0.07971 -0.04889
Zn3 0.02332 -0.06804 -0.01627
Zn4 -0.05235 0.07923 -0.05554
Zn5 0.04864 -0.06943 -0.04638
Zn6 -0.05117 0.04971 -0.05332
Zn7 0.06373 -0.07762 -0.04404
Zn8 0.02305 -0.07057 -0.01777
Zn9 -0.05842 0.08708 -0.05789
Zn10 0.05513 -0.07998 -0.04689
Se1 -0.05362 0.05843 0.04762
Se2 0.00799 0.15626 -0.06386
Se3 -0.05466 0.09707 0.04032
Se4 0.00751 0.12570 0.02047
Se5 -0.05308 0.06984 0.04568
Se6 0.05948 -0.09629 0.05887
Se7 0.00686 0.16125 -0.06239
Se8 0.00738 0.12380 0.01860
Sb1 -0.03263 -0.15185 0.02543
Sb2 -0.03305 -0.15606 0.02780

strain yz -2%
b1 5×5×3 -0.66184355 172.53992246 171.87807891
b2 5×5×3 -0.78826042 167.62297689 166.83471648
b3 5×5×3 0.58491350 161.35034131 161.93525481
stress 0.1282 -0.1810 0.0154 -0.7436 0.0549 0.0098
S1 -0.05204 0.08470 -0.06055
S2 0.04265 -0.09769 -0.04677
Cl1 -0.04390 0.09981 -0.01465
Cl2 -0.00157 -0.01753 -0.04281
Cl3 0.01321 0.01913 -0.01945
Cl4 -0.04675 0.10007 -0.00910
Cl5 -0.00581 -0.01752 -0.05095
Cl6 0.01823 0.02127 -0.02500
Zn1 0.05283 -0.05401 0.04876
Zn2 -0.06638 0.08756 0.05383
Zn3 -0.02338 0.07390 0.02030
Zn4 0.05482 -0.07115 0.05091
Zn5 -0.04757 0.07664 0.04751
Zn6 0.05386 -0.04373 0.04950
Zn7 -0.06155 0.08437 0.05072
Zn8 -0.02317 0.07738 0.02255
Zn9 0.06145 -0.08046 0.05381
Zn10 -0.05306 0.08706 0.05027
Se1 0.05331 -0.06155 -0.05634
Se2 -0.00487 -0.16185 0.05258
Se3 0.05239 -0.10364 -0.04165
Se4 -0.00820 -0.13552 -0.02697
Se5 0.05209 -0.07238 -0.05314
Se6 -0.06231 0.08957 -0.05479
Se7 -0.00486 -0.16604 0.05132
Se8 -0.00857 -0.13388 -0.02482
Sb1 0.02913 0.15584 -0.01148
Sb2 0.03003 0.15965 -0.01360

strain xz +2%
b1 5×5×3 -0.66137687 172.53992246 171.87854559
b2 5×5×3 -0.77055794 167.62297689 166.85241896
b3 5×5×3 0.59696985 161.35034131 161.94731116
stress 0.0126 -0.0113 -0.0787 -0.0481 0.6760 -0.1350
S1 -0.02959 0.05429 0.09167
S2 0.03691 -0.04372 0.06722
Cl1 -0.05975 0.04625 0.02308
Cl2 0.01955 0.00121 0.07068
Cl3 -0.03297 -0.01410 0.03949
Cl4 -0.05839 0.04764 0.02555
Cl5 0.02572 0.00536 0.07345
Cl6 -0.04072 -0.01859 0.04653
Zn1 0.00253 -0.05337 -0.08297
Zn2 -0.01503 0.06471 -0.08429
Zn3 -0.04761 0.02151 -0.03209
Zn4 0.02437 -0.05236 -0.08389
Zn5 -0.02307 0.04467 -0.07450
Zn6 -0.00180 -0.05277 -0.08385
Zn7 -0.01062 0.06050 -0.07880
Zn8 -0.04667 0.02004 -0.03060
Zn9 0.02174 -0.06366 -0.09203
Zn10 -0.02089 0.05457 -0.08543
Se1 0.01256 -0.05321 0.08348
Se2 0.16952 0.01097 -0.10243
Se3 0.05080 -0.05024 0.07835
Se4 0.13603 0.01137 0.03398
Se5 0.00661 -0.05102 0.08328
Se6 -0.04141 0.06030 0.09911
Se7 0.17102 0.01163 -0.09986
Se8 0.13440 0.01051 0.03394
Sb1 -0.19135 -0.03622 0.03934
Sb2 -0.19188 -0.03624 0.04160

strain xz -2%
b1 5×5×3 -0.69928981 172.53992246 171.84063265
b2 5×5×3 -0.75540115 167.62297689 166.86757575
b3 5×5×3 0.58198557 161.35034131 161.93232688
stress -0.0491 -0.0081 0.0393 0.0618 -0.6801 0.1414
S1 0.02314 -0.05177 -0.09513
S2 -0.04184 0.04652 -0.06306
Cl1 0.05570 -0.04154 -0.02215
Cl2 -0.01839 -0.00212 -0.07447
Cl3 0.03291 0.01295 -0.03390
Cl4 0.05468 -0.04370 -0.02409
Cl5 -0.02586 -0.00624 -0.07879
Cl6 0.04067 0.01800 -0.04065
Zn1 0.00205 0.05134 0.08465
Zn2 0.01966 -0.06854 0.08305
Zn3 0.05032 -0.02676 0.03254
Zn4 -0.01817 0.05053 0.08514
Zn5 0.02793 -0.04773 0.07011
Zn6 0.00761 0.05173 0.08561
Zn7 0.01615 -0.06499 0.07841
Zn8 0.04908 -0.02468 0.03115
Zn9 -0.01548 0.06058 0.09539
Zn10 0.02609 -0.05752 0.08173
Se1 -0.01492 0.05468 -0.08355
Se2 -0.16382 -0.00149 0.08915
Se3 -0.05607 0.05338 -0.07310
Se4 -0.14105 -0.00504 -0.04063
Se5 -0.00846 0.05296 -0.08284
Se6 0.03513 -0.05789 -0.10286
Se7 -0.16651 -0.00075 0.08672
Se8 -0.14009 -0.00449 -0.04086
Sb1 0.18428 0.02658 -0.02261
Sb2 0.18527 0.02599 -0.02494

strain xy +2%
b1 5×5×3 -0.71910770 172.53992246 171.82081476
b2 5×5×3 -0.77271683 167.62297689 166.85026006
b3 5×5×3 0.58795156 161.35034131 161.93829287
stress 0.0976 -0.1401 -0.0538 -0.0014 -0.1401 0.8362
S1 -0.07821 -0.00558 0.06529
S2 -0.08655 -0.01481 -0.05515
Cl1 -0.04245 0.02743 0.05860
Cl2 -0.05106 -0.04605 -0.00623
Cl3 -0.08552 -0.06767 -0.01207
Cl4 -0.04301 0.02576 0.06117
Cl5 -0.05420 -0.03763 -0.00321
Cl6 -0.08698 -0.06023 -0.01632
Zn1 0.12012 0.03345 -0.07941
Zn2 0.10243 0.00678 0.07784
Zn3 0.06587 -0.00183 0.02448
Zn4 0.09139 0.01423 -0.05965
Zn5 0.07545 0.00734 0.04996
Zn6 0.12909 0.03670 -0.07939
Zn7 0.09212 0.00636 0.07632
Zn8 0.06890 -0.00490 0.02436
Zn9 0.10142 0.01492 -0.06555
Zn10 0.08624 0.00979 0.05610
Se1 -0.01076 0.03593 -0.05990
Se2 -0.07527 -0.01373 -0.00078
Se3 -0.10537 -0.01494 -0.06272
Se4 -0.10091 -0.00274 -0.00587
Se5 -0.00572 0.03102 -0.05991
Se6 -0.09981 -0.00562 0.07237
Se7 -0.07209 -0.01311 -0.00112
Se8 -0.09764 -0.00628 -0.00532
Sb1 0.07984 0.02285 0.00273
Sb2 0.08268 0.02255 0.00339

strain xy -2%
b1 5×5×3 -0.64212516 172.53992246 171.89779731
b2 5×5×3 -0.75280630 167.62297689 166.87017059
b3 5×5×3 0.59105703 161.35034131 161.94139834
stress -0.1585 0.0866 0.0405 0.0066 0.1362 -0.8409
S1 0.08155 0.01353 -0.05959
S2 0.09149 0.02233 0.05202
Cl1 0.03616 -0.02419 -0.05351
Cl2 0.06151 0.05150 0.00828
Cl3 0.09740 0.07360 0.01256
Cl4 0.03778 -0.02314 -0.05593
Cl5 0.06295 0.04371 0.00410
Cl6 0.09804 0.06689 0.01698
Zn1 -0.12652 -0.04231 0.07236
Zn2 -0.10663 -0.01504 -0.07430
Zn3 -0.06900 -0.00504 -0.01724
Zn4 -0.09476 -0.02176 0.05411
Zn5 -0.07988 -0.01544 -0.04836
Zn6 -0.13376 -0.04615 0.07266
Zn7 -0.09604 -0.01411 -0.07233
Zn8 -0.07167 -0.00180 -0.01666
Zn9 -0.10596 -0.02581 0.06082
Zn10 -0.09162 -0.01974 -0.05252
Se1 0.00733 -0.03293 0.05109
Se2 0.07309 0.01836 -0.00689
Se3 0.11083 0.02545 0.05981
Se4 0.10433 0.00930 0.00335
Se5 0.00328 -0.02763 0.05257
Se6 0.10419 0.01620 -0.06616
Se7 0.06926 0.01868 -0.00617
Se8 0.10088 0.01259 0.00299
Sb1 -0.08116 -0.02825 0.00311
Sb2 -0.08305 -0.02882 0.00287
```

A change of one cycle is a polarisation of one electron's charge times that vector over the volume. For the strain xy the phases change by -0.07698, -0.01991, -0.00311 over 4%. Multiplying by the unstrained vectors, dividing by 688.37 Å³ and by the strain, and taking 1 e/Å² as 16.022 C/m² gives -0.377, -0.078, -0.025 C/m² along x, y and z. Here and below a 3×6 matrix has the polarisation along x, y and z as rows and the strains xx, yy, zz, yz, xz and xy as columns. With the atoms held, and averaged over the symmetry, the piezoelectric tensor e in C/m² is:

```
-0.129  -0.071   0.169  -0.055   0.142  -0.377
-0.372   0.249   0.102   0.198  -0.055  -0.078
-0.004   0.021  -0.083   0.073   0.120  -0.025
```

Real atoms don't stay put. The strain's forces on them, Λ, shift them by Φ⁻¹Λ, where Φ is the force constants, and the Born charges turn those shifts into a polarisation. The shifts, in Å for a strain of 1, are the following for one atom of each site, along x, y and z:

| Site | xx | yy | zz | yz | xz | xy |
| --- | --- | --- | --- | --- | --- | --- |
| S1 | -0.96 -0.93 -0.82 | -0.78 -0.16 -0.86 | -0.12 -0.09 -0.74 | -0.32 -0.97 0.12 | -1.33 -0.33 0.20 | -0.42 -0.12 0.00 |
| S2 | -1.12 -0.87 -0.08 | -0.85 -0.38 0.07 | -0.11 -0.11 -1.62 | -0.20 -0.45 0.03 | -0.61 -0.19 0.03 | -0.34 -0.17 -0.10 |
| Cl1 | 1.55 0.04 -0.71 | 0.79 1.40 -1.09 | 1.46 0.93 -1.44 | -0.36 -2.40 0.22 | -2.77 -0.33 0.33 | -0.07 0.44 0.45 |
| Cl2 | -2.53 0.83 0.09 | -0.49 -2.24 0.13 | 0.08 -0.05 1.36 | -0.53 1.39 0.17 | 0.80 -0.56 0.32 | 0.48 -1.12 -0.04 |
| Cl3 | -2.10 -0.13 -1.42 | -0.71 -1.10 -1.18 | -0.26 -0.13 -4.33 | -0.35 -2.30 0.04 | -2.67 -0.31 0.03 | -0.28 -0.89 -0.21 |
| Cl4 | 1.79 0.21 -0.67 | 0.94 1.45 -1.13 | 1.54 0.91 -1.42 | -0.29 -2.40 0.20 | -2.70 -0.32 0.35 | -0.31 0.25 0.39 |
| Cl5 | -2.26 0.72 0.15 | 0.13 -2.50 0.20 | 0.03 0.08 1.46 | -0.53 1.36 0.21 | 0.85 -0.49 0.30 | 0.12 -0.82 -0.04 |
| Cl6 | -1.81 -0.35 -1.48 | -0.18 -1.36 -1.28 | -0.22 -0.15 -4.47 | -0.34 -2.32 0.00 | -2.67 -0.39 0.04 | -0.56 -0.61 -0.23 |
| Zn1 | -0.24 -0.26 -1.25 | -0.42 -0.21 -0.76 | -0.48 -0.29 -2.43 | -0.69 -1.62 -0.10 | -2.38 -0.73 -0.15 | 0.09 0.13 -0.43 |
| Zn2 | -0.98 0.59 0.56 | -0.67 -1.53 0.25 | -0.05 -0.02 0.37 | 0.50 -0.04 -0.13 | 0.37 0.44 -0.23 | 0.99 -0.02 0.31 |
| Zn3 | 1.12 0.81 0.64 | 1.10 0.44 0.69 | 0.10 0.09 3.21 | 0.43 1.84 -0.05 | 2.29 0.44 -0.14 | 0.24 0.10 -0.05 |
| Zn4 | -0.62 -0.04 -0.26 | -0.64 -0.64 0.06 | -0.24 -0.17 -0.45 | -0.45 -0.09 0.02 | -0.50 -0.45 0.03 | 0.45 0.00 -0.33 |
| Zn5 | -0.65 0.09 -0.90 | -0.46 -0.62 -1.03 | -0.27 -0.18 -2.21 | -0.07 -1.33 -0.05 | -1.45 -0.07 -0.14 | 0.41 -0.09 0.19 |
| Zn6 | -0.47 -0.24 -1.47 | -0.71 -0.40 -1.13 | -0.49 -0.30 -2.59 | -0.73 -1.68 -0.07 | -2.40 -0.69 -0.13 | 0.26 0.11 -0.35 |
| Zn7 | -0.67 0.62 0.36 | -0.25 -1.24 -0.11 | -0.01 -0.02 0.32 | 0.43 -0.13 -0.15 | 0.41 0.48 -0.23 | 0.73 -0.08 0.42 |
| Zn8 | 1.11 0.91 0.72 | 1.03 0.51 0.72 | 0.12 0.04 3.30 | 0.44 1.83 -0.08 | 2.27 0.43 -0.08 | 0.24 0.01 -0.03 |
| Zn9 | -0.59 -0.12 -0.16 | -0.61 -0.70 0.31 | -0.27 -0.14 -0.29 | -0.44 -0.01 0.02 | -0.51 -0.43 0.05 | 0.20 0.10 -0.38 |
| Zn10 | -0.58 0.00 -0.98 | -0.42 -0.76 -1.31 | -0.33 -0.18 -2.41 | -0.08 -1.41 -0.12 | -1.45 -0.09 -0.14 | 0.16 0.01 0.21 |
| Se1 | 0.53 0.67 0.45 | 0.36 -0.14 0.58 | 0.29 0.21 0.97 | 0.20 0.84 0.08 | 1.08 0.21 0.07 | 0.62 0.20 -0.15 |
| Se2 | 1.46 0.21 1.14 | 1.27 1.42 1.43 | 0.34 0.19 3.88 | 0.34 2.82 0.06 | 3.15 0.32 0.09 | -0.54 0.02 -0.24 |
| Se3 | -1.20 -0.90 0.18 | -0.99 -0.36 0.46 | -0.16 -0.04 -1.64 | -0.18 -0.36 0.04 | -0.59 -0.20 0.08 | -0.54 -0.18 -0.35 |
| Se4 | 1.82 -0.96 1.87 | 0.36 2.18 1.47 | -0.28 -0.14 2.22 | 0.83 1.95 -0.24 | 2.81 0.83 -0.47 | -0.76 0.62 0.41 |
| Se5 | 0.56 0.71 0.52 | 0.42 -0.11 0.68 | 0.28 0.14 1.04 | 0.19 0.88 0.04 | 1.04 0.18 0.12 | 0.48 0.10 -0.15 |
| Se6 | -1.04 -0.97 -1.04 | -0.95 -0.18 -1.21 | -0.19 -0.09 -0.73 | -0.35 -1.02 0.15 | -1.36 -0.33 0.25 | -0.63 -0.15 0.23 |
| Se7 | 1.51 0.29 1.20 | 1.31 1.47 1.50 | 0.28 0.18 3.87 | 0.31 2.82 0.07 | 3.16 0.32 0.13 | -0.53 0.01 -0.33 |
| Se8 | 1.79 -0.87 1.91 | 0.30 2.26 1.45 | -0.26 -0.19 2.29 | 0.84 1.90 -0.30 | 2.77 0.83 -0.42 | -0.76 0.53 0.43 |
| Sb1 | 2.28 -0.05 0.69 | 0.52 1.76 0.48 | -0.38 -0.22 1.23 | 0.72 0.48 -0.08 | 1.18 0.70 -0.18 | 0.13 0.82 0.24 |
| Sb2 | 2.31 0.01 0.76 | 0.60 1.77 0.61 | -0.42 -0.26 1.25 | 0.69 0.44 -0.09 | 1.21 0.71 -0.11 | 0.12 0.80 0.12 |

They add this to e, in C/m²:

```
 0.209   0.063  -0.286   0.106  -0.192   0.387
 0.354  -0.186  -0.173  -0.301   0.105   0.119
 0.007   0.007   0.014  -0.137  -0.226   0.000
```

So the whole tensor is:

```
 0.080  -0.008  -0.117   0.051  -0.050   0.011
-0.018   0.063  -0.071  -0.103   0.051   0.041
 0.002   0.028  -0.069  -0.064  -0.106  -0.025
```

Its largest entry has a size of 0.12 ± 0.01 C/m². None of the tests changes it in these digits.

The same shifts lower the elastic constants by ΛᵀΦ⁻¹Λ/V, from a mean of 106.5 GPa for C₁₁, C₂₂ and C₃₃ with the atoms held to 55.7. At zero field, in GPa, they are:

```
66.4  27.0  13.5  -3.8   1.6   1.3
27.0  70.8  16.3   4.3  -0.9  -5.5
13.5  16.3  29.9  -0.5  -0.9  -2.7
-3.8   4.3  -0.5  12.7  -2.7   0.8
 1.6  -0.9  -0.9  -2.7   9.9  -2.8
 1.3  -5.5  -2.7   0.8  -2.8  25.6
```

The response to a stress is d = e C⁻¹, in pC/N:

```
  2.75   -0.34   -5.17    3.66   -5.33   -1.03
 -1.50    2.98   -3.12   -9.07    3.59    2.65
  0.18    1.39   -3.92   -8.49  -14.02   -2.38
```

Over all directions, the largest longitudinal coefficient, the charge on two faces for a force across them, is 11.6 ± 0.1 pC/N, along (-0.45, -0.26, -0.85). Worked out again, it changes by 0.02 with every frequency raised by 0.01%, as the tests moved the first frozen mode, with its noise added in quadrature; by 0.01 with the Born charges raised by the program's estimate of their error. In quadrature those give 0.02. The strained cells' mesh, cutoff and step weren't tested, and aren't in these error bars. In Kelvin's form, which doubles the shear constants, the lowest eigenvalue of the elastic constants is 15.4 GPa.

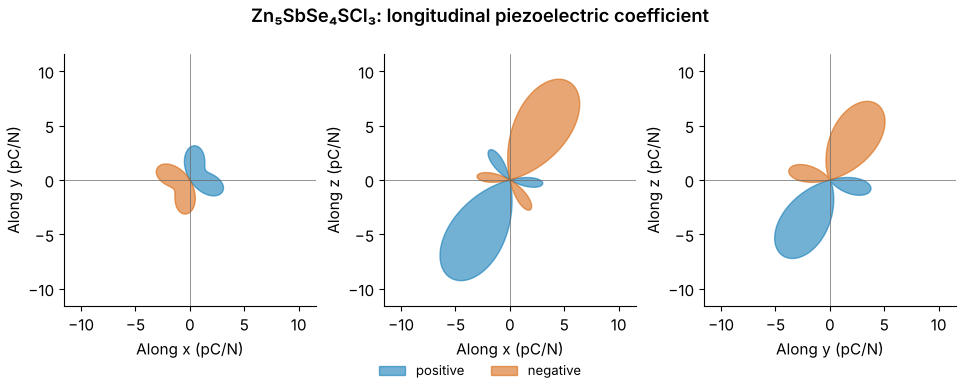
The longitudinal piezoelectric coefficient of ordering F3-2 (P1) in the three Cartesian planes. The distance from the centre is its size along that direction, and the colour its sign. A plane that looks empty has almost none.

#### Polarisation

The point group 1 is polar. A polarisation has a meaning only against a non-polar reference, and the nearest centrosymmetric arrangement that was found in this cell needs an atom to move by 2.21 Å, so none is given.

#### Second harmonics

Third-order perturbation theory in r²SCAN gives the electrons' static second-order susceptibility, half of which is the second-harmonic tensor. In pm/V, with the harmonic's polarisation as rows and the pump's pairs xx, yy, zz, yz, xz and xy as columns, it returned the susceptibility:

```
 1.0323   0.6057   1.2958  -5.4866   6.3788   2.0324
 2.0324  -1.0526   0.7922  12.0087  -5.4866   0.6057
 6.3788  12.0087  10.1075   0.7922   1.2958  -5.4866
```

Halved and averaged over the symmetry, that is:

```
 0.516   0.303   0.648  -2.743   3.189   1.016
 1.016  -0.526   0.396   6.004  -2.743   0.303
 3.189   6.004   5.054   0.396   0.648  -2.743
```

The largest static second-harmonic coefficient is d₂₄ = 6.00 ± 0.05 pm/V, and the root mean square for a powder is 6.19. That error bar is the program's own estimate, and leaves out the cutoff and the relaxation's tolerance, which can matter more. These are the limits at long wavelength. The indices' dispersion, which decides whether the phases can be matched, isn't included.

These values belong to single orderings and aren't averaged. A disordered crystal that holds each ordering and its inverse equally has no net piezoelectricity, polarisation or second harmonic.

The error bars are numerical, and rounded up. They leave out the functional's own error, which is usually the larger, and all effects of temperature.


These are this log's own runs. The modes and the unstrained crystal's tensors are from those of the earlier logs, whose wall times name their builds.

```
Our DFT code, r²SCAN+rVV10, the stress and forces of a strained cell: 14 atoms (Pm at rest), 9×5×3 k-points, 500 eV, 10 s (median of 12 runs) on one NVIDIA H100 GPU
Our DFT code, r²SCAN+rVV10, the stress and forces of a strained cell: 28 atoms (P1 at rest), 5×5×3 k-points, 500 eV, 28 s (median of 12 runs) on one NVIDIA H100 GPU
```

### Limits

All values are at 0 K, for a single domain.

## Raman spectrum: polymorph F3 of Zn5SbSe4SCl3

Polymorph F3 of Zn5SbSe4SCl3 has several orderings, and each that is calculated stands for those nearest to it. At 300 K, ordering F3-1 (Pm) stands for 54% and ordering F3-2 (P1) stands for 38% of the polymorph. Orderings that stand for the other 7% weren't taken further.

### Ordering F3-1 (Pm)

#### The Raman tensors

A vibration scatters light if it changes the polarisability. The modes are from r²SCAN+rVV10. Third-order perturbation theory in r²SCAN, in our DFT code, gives how a shift of each atom changes the cell's polarisability. It also gives an estimate of its own error.

It returned these slopes of the polarisability in Å², for a shift of each atom along each axis, and 0.525 Å² as its estimate of any one's error. They were then made to sum to zero over the atoms, and averaged over the symmetry.

| Atom | Shift | xx | yy | zz | yz | xz | xy |
| --- | --- | --- | --- | --- | --- | --- | --- |
| S1 | x | 0.0006 | 0.0002 | -0.0002 | -0.0001 | -1.0070 | -0.6030 |
| S1 | y | -1.0310 | 2.5428 | -0.2356 | -1.4049 | -0.0001 | 0.0000 |
| S1 | z | -2.1111 | -2.4418 | -0.3689 | 0.3295 | -0.0004 | -0.0001 |
| Cl1 | x | -0.0008 | -0.0005 | -0.0014 | -0.0001 | 2.7377 | -0.5452 |
| Cl1 | y | -0.5708 | 3.9379 | 3.8837 | 3.5297 | -0.0006 | -0.0007 |
| Cl1 | z | 1.0684 | 2.0520 | 15.2131 | 0.0292 | -0.0015 | -0.0001 |
| Cl2 | x | 0.0003 | 0.0006 | 0.0009 | 0.0008 | -0.3448 | 0.8053 |
| Cl2 | y | -0.7103 | -0.1977 | -3.8891 | -3.2882 | 0.0005 | 0.0004 |
| Cl2 | z | -2.1793 | -3.7176 | -6.5105 | -4.0568 | 0.0007 | 0.0007 |
| Cl3 | x | -0.0006 | -0.0001 | -0.0007 | 0.0001 | 1.3721 | -0.8760 |
| Cl3 | y | -1.7438 | -3.5641 | -4.3419 | 1.7737 | 0.0003 | -0.0002 |
| Cl3 | z | 2.7902 | 1.5929 | 9.3951 | -1.5682 | -0.0006 | 0.0001 |
| Zn1 | x | -0.0008 | -0.0002 | -0.0002 | 0.0003 | 1.1447 | 0.0837 |
| Zn1 | y | -0.1111 | -0.2098 | -0.0374 | -0.0669 | 0.0000 | 0.0000 |
| Zn1 | z | 3.4926 | 2.0299 | 4.1488 | -1.5789 | 0.0001 | 0.0003 |
| Zn2 | x | -0.0016 | 0.0000 | 0.0002 | 0.0000 | 3.0388 | -3.4042 |
| Zn2 | y | -7.0950 | -4.4515 | 0.8606 | 1.7485 | -0.0010 | -0.0005 |
| Zn2 | z | 10.6050 | -0.6586 | 4.2419 | -2.6395 | 0.0013 | 0.0004 |
| Zn3 | x | 0.0021 | 0.0009 | 0.0005 | -0.0005 | -0.4413 | 0.2614 |
| Zn3 | y | -4.7396 | -10.9546 | -1.3048 | 0.5931 | -0.0005 | 0.0002 |
| Zn3 | z | -13.5171 | -3.4940 | -4.6283 | 3.6321 | -0.0014 | -0.0009 |
| Zn4 | x | -0.0007 | -0.0001 | 0.0000 | 0.0001 | 0.7272 | 0.9339 |
| Zn4 | y | 2.6217 | 1.4933 | 0.8304 | -0.6271 | 0.0003 | 0.0002 |
| Zn4 | z | 2.1801 | 0.7494 | 0.9105 | 0.8778 | 0.0002 | 0.0001 |
| Zn5 | x | -0.0005 | -0.0002 | -0.0005 | 0.0000 | -0.0405 | 0.4795 |
| Zn5 | y | -0.6193 | -2.7262 | -0.1053 | 0.9845 | -0.0001 | 0.0000 |
| Zn5 | z | 3.8867 | 2.8801 | 3.6460 | -0.0834 | 0.0000 | 0.0001 |
| Se1 | x | 0.0024 | 0.0004 | -0.0031 | 0.0008 | -10.3953 | 10.5018 |
| Se1 | y | 27.2109 | 4.9173 | 5.6247 | -3.0811 | 0.0025 | 0.0018 |
| Se1 | z | -13.6001 | 2.1030 | 1.0563 | 2.3250 | -0.0034 | 0.0004 |
| Se2 | x | 0.0026 | 0.0026 | 0.0015 | 0.0008 | -3.8788 | 0.1425 |
| Se2 | y | -9.2004 | -17.0091 | -5.7088 | -5.5827 | -0.0004 | 0.0011 |
| Se2 | z | -9.4588 | -14.6230 | -17.6926 | -5.2286 | 0.0008 | 0.0009 |
| Se3 | x | 0.0005 | 0.0000 | 0.0005 | -0.0002 | 0.0876 | -0.3586 |
| Se3 | y | -0.4419 | -0.5699 | -0.2786 | 1.1596 | -0.0001 | -0.0002 |
| Se3 | z | -3.8269 | -0.2637 | -3.6138 | 0.6166 | 0.0000 | -0.0003 |
| Se4 | x | 0.0038 | 0.0015 | -0.0022 | 0.0010 | -17.9830 | 19.1092 |
| Se4 | y | 13.4397 | 24.0996 | 3.3295 | -5.6980 | 0.0008 | 0.0011 |
| Se4 | z | -9.9672 | -7.0433 | -20.4576 | 7.4459 | -0.0013 | 0.0014 |
| Sb1 | x | -0.0075 | -0.0051 | 0.0045 | -0.0028 | 24.9826 | -26.5305 |
| Sb1 | y | -17.0089 | 2.6920 | 1.3727 | 9.9600 | -0.0018 | -0.0033 |
| Sb1 | z | 30.6377 | 20.8347 | 14.6599 | -0.1006 | 0.0053 | -0.0030 |

Summing over the atoms with a mode's eigenvector, over the roots of the masses, gives its Raman tensor, in Å²/√amu. A degenerate mode has one for each partner.

| cm⁻¹ | Symmetry | xx | yy | zz | yz | xz | xy |
| --- | --- | --- | --- | --- | --- | --- | --- |
| 28.7 | A′ | 0.308 | -0.060 | 0.018 | 0.206 | 0.000 | 0.000 |
| 31.2 | A″ | 0.000 | 0.000 | 0.000 | 0.000 | -0.116 | 0.415 |
| 48.2 | A″ | 0.000 | 0.000 | 0.000 | 0.000 | 0.607 | -0.628 |
| 53.7 | A′ | -0.150 | -0.075 | 1.074 | -0.037 | 0.000 | 0.000 |
| 55.5 | A″ | 0.000 | 0.000 | 0.000 | 0.000 | 0.690 | -0.428 |
| 57.1 | A′ | 1.290 | -0.315 | -0.313 | -0.252 | 0.000 | 0.000 |
| 62.3 | A′ | -0.089 | 0.126 | -1.293 | 0.582 | 0.000 | 0.000 |
| 63.6 | A″ | 0.000 | 0.000 | 0.000 | 0.000 | -0.371 | 0.431 |
| 70.3 | A″ | 0.000 | 0.000 | 0.000 | 0.000 | -0.317 | 0.328 |
| 74.9 | A″ | 0.000 | 0.000 | 0.000 | 0.000 | -0.625 | 0.435 |
| 77.5 | A′ | 0.773 | 0.063 | 0.194 | -0.009 | 0.000 | 0.000 |
| 81.2 | A″ | 0.000 | 0.000 | 0.000 | 0.000 | -0.126 | 0.192 |
| 84.2 | A′ | 0.901 | 0.083 | 0.199 | -0.061 | 0.000 | 0.000 |
| 85.8 | A′ | 1.499 | 0.643 | 0.691 | 0.020 | 0.000 | 0.000 |
| 104.2 | A′ | -0.635 | 0.187 | -0.818 | 0.275 | 0.000 | 0.000 |
| 109.4 | A′ | -1.587 | -0.495 | 0.176 | 0.095 | 0.000 | 0.000 |
| 123.3 | A′ | -0.773 | -0.661 | -1.725 | -0.195 | 0.000 | 0.000 |
| 151.1 | A′ | -2.196 | 0.051 | -1.096 | 0.310 | 0.000 | 0.000 |
| 166.2 | A″ | -0.001 | 0.000 | 0.001 | 0.000 | 2.987 | -3.141 |
| 178.7 | A′ | -0.639 | -0.587 | 1.036 | -0.147 | 0.000 | 0.000 |
| 186.3 | A′ | -0.296 | 0.226 | -0.400 | -0.450 | 0.000 | 0.000 |
| 195.7 | A″ | 0.000 | 0.000 | 0.000 | 0.000 | -0.114 | 0.428 |
| 199.1 | A′ | -1.380 | -0.944 | 0.288 | 0.061 | 0.000 | 0.000 |
| 208.5 | A′ | 0.678 | 0.542 | -0.007 | -0.372 | 0.000 | 0.000 |
| 213.3 | A′ | 2.801 | 0.848 | 0.539 | -1.608 | 0.000 | 0.000 |
| 216.1 | A″ | 0.000 | 0.000 | 0.000 | 0.000 | -0.014 | -0.057 |
| 220.2 | A′ | 1.298 | 0.392 | 0.067 | 0.305 | 0.000 | 0.000 |
| 228.8 | A″ | 0.000 | 0.000 | 0.000 | 0.000 | -0.762 | 0.817 |
| 233.4 | A′ | 0.714 | 0.757 | 0.235 | -0.554 | 0.000 | 0.000 |
| 235.4 | A′ | 0.108 | 0.552 | 1.713 | 0.378 | 0.000 | 0.000 |
| 241.9 | A′ | -1.117 | -3.039 | -0.919 | -0.221 | 0.000 | 0.000 |
| 242.9 | A″ | 0.000 | 0.000 | 0.000 | 0.000 | -0.390 | 0.240 |
| 250.0 | A′ | 2.320 | 2.768 | 2.778 | 0.326 | 0.000 | 0.000 |
| 258.0 | A′ | 0.995 | 0.703 | 1.520 | -0.251 | 0.000 | 0.000 |
| 276.1 | A′ | -0.280 | 0.359 | -0.163 | 0.146 | 0.000 | 0.000 |
| 284.1 | A′ | 0.447 | 0.418 | 1.005 | 0.227 | 0.000 | 0.000 |
| 295.4 | A″ | 0.000 | 0.000 | 0.000 | 0.000 | -0.280 | -0.117 |
| 305.6 | A′ | 0.096 | -0.508 | -0.212 | 0.318 | 0.000 | 0.000 |
| 333.3 | A′ | 0.184 | 0.485 | 0.052 | -0.317 | 0.000 | 0.000 |

#### The lines of a powder

A powder sees only a tensor's mean a and its anisotropy γ, summed in squares over any partners. The activity, here for each primitive cell, is 45a² + 7γ², and the depolarisation ratio is 3γ²/(45a² + 4γ²), which is 0.75 unless the mode keeps the whole symmetry. For the strongest line, at 166 cm⁻¹ (A″), a² = 0.0000 and γ² = 56.3584 Å⁴/amu, so 45a² + 7γ² = 394.51. A line's area is the activity times (ν₀ − ν)⁴ (n + 1)/ν, where ν₀ is the laser's 18,797 cm⁻¹ and n is the mode's occupation, here 0.820 at 300 K. These modes include polar ones. Light that is sent straight back makes a wave along its own path, whose field mixes those modes and moves some of their scattering to other frequencies. So the waves were found for 300 directions, and each one's scattering was shared among the modes that it is made of, with a weight of 1/(1 + (Δ/15 cm⁻¹)⁴) for its distance Δ from each. That usually lowers a polar line's activity, and mixing can raise it. The depolarisation ratios are those of the plain tensors. For this line the activity that is seen becomes 355.52. As the share of the light that is sent straight back, this line's is 798 × 10⁻⁹ per cm and steradian.

| cm⁻¹ | Symmetry | a² | γ² | Activity (Å⁴/amu) | Activity seen | Depolarisation | Area (strongest = 100) | Kinetic energy and motion |
| --- | --- | --- | --- | --- | --- | --- | --- | --- |
| 28.7 | A′ | 0.0078 | 0.240 | 2.03 | 1.95 | 0.55 | 14.0 | Zn 37%, Se 33%, Sb 15% |
| 31.2 | A″ | 0 | 0.557 | 3.90 | 3.02 | 0.75 | 18.5 | Zn 33%, Se 30%, Sb 24% |
| 48.2 | A″ | 0 | 2.29 | 16.0 | 13.5 | 0.75 | 35.8 | Cl 60%, Se 18%, Zn 17% |
| 53.7 | A′ | 0.0802 | 1.42 | 13.5 | 13.3 | 0.46 | 28.7 | Zn 49%, Se 31%, Cl 16% |
| 55.5 | A″ | 0 | 1.98 | 13.8 | 14.4 | 0.75 | 29.3 | Zn 55%, Se 22%, Cl 20% |
| 57.1 | A′ | 0.0487 | 2.76 | 21.5 | 20.7 | 0.63 | 39.8 | Se 29%, Zn 26%, Sb 23% |
| 62.3 | A′ | 0.175 | 2.77 | 27.3 | 26.4 | 0.44 | 43.0 | Zn 36%, Se 25%, Cl 21% |
| 63.6 | A″ | 0 | 0.971 | 6.80 | 8.57 | 0.75 | 13.5 | Cl 39%, Zn 34% |
| 70.3 | A″ | 0 | 0.625 | 4.37 | 4.18 | 0.75 | 5.4 | Zn 42%, Cl 38% |
| 74.9 | A″ | 0 | 1.74 | 12.2 | 12.5 | 0.75 | 14.5 | Zn 44%, Se 38%, Sb 18% |
| 77.5 | A′ | 0.118 | 0.429 | 8.30 | 6.27 | 0.18 | 6.8 | Zn 51%, Se 23%, Cl 19% |
| 81.2 | A″ | 0 | 0.158 | 1.11 | 1.11 | 0.75 | 1.1 | Cl 47%, Zn 46% |
| 84.2 | A′ | 0.156 | 0.599 | 11.2 | 15.0 | 0.19 | 14.0 | Zn 45%, Se 35%, Cl 16% |
| 85.8 | A′ | 0.891 | 0.695 | 45.0 | 40.3 | 0.05 | 36.4 | Se 54%, Sb 31% |
| 104.2 | A′ | 0.178 | 1.09 | 15.6 | 16.7 | 0.26 | 10.6 | Zn 46%, Cl 39% |
| 109.4 | A′ | 0.404 | 2.40 | 35.0 | 34.6 | 0.26 | 20.1 | Zn 50%, Cl 31%, Se 16% |
| 123.3 | A′ | 1.11 | 1.14 | 57.9 | 58.1 | 0.06 | 27.4 | Zn 61%, Cl 33% |
| 151.1 | A′ | 1.17 | 4.08 | 81.1 | 87.1 | 0.18 | 28.8 | Se 59%, Zn 31% |
| 166.2 | A″ | 0 | 56.4 | 395 | 356 | 0.75 | 100.0 | Se 68%, Sb 29% |
| 178.7 | A′ | 0.0040 | 2.79 | 19.7 | 21.7 | 0.74 | 5.4 | Zn 52%, Se 41% |
| 186.3 | A′ | 0.0245 | 0.944 | 7.71 | 17.4 | 0.58 | 4.1 | Zn 57%, Se 39% |
| 195.7 | A″ | 0 | 0.589 | 4.12 | 5.80 | 0.75 | 1.2 | Se 54%, Zn 45% |
| 199.1 | A′ | 0.460 | 2.26 | 36.5 | 30.7 | 0.23 | 6.4 | Se 47%, Zn 41% |
| 208.5 | A′ | 0.163 | 0.809 | 13.0 | 25.0 | 0.23 | 4.8 | Se 46%, Zn 43% |
| 213.3 | A′ | 1.95 | 12.3 | 174 | 111 | 0.27 | 20.7 | Se 57%, Sb 27% |
| 216.1 | A″ | 0 | 0.0103 | 0.0719 | 20.9 | 0.75 | 3.8 | Se 52%, Zn 48% |
| 220.2 | A′ | 0.343 | 1.50 | 25.9 | 36.7 | 0.21 | 6.5 | Se 45%, Zn 39% |
| 228.8 | A″ | 0 | 3.75 | 26.2 | 26.6 | 0.75 | 4.4 | Se 53%, Zn 47% |
| 233.4 | A′ | 0.323 | 1.17 | 22.8 | 23.6 | 0.18 | 3.8 | Zn 41%, Cl 40%, Se 18% |
| 235.4 | A′ | 0.625 | 2.49 | 45.6 | 48.8 | 0.20 | 7.8 | Cl 52%, Zn 32%, Se 15%; stretches Zn–Cl |
| 241.9 | A′ | 2.86 | 4.26 | 159 | 145 | 0.09 | 22.1 | Se 49%, Zn 33% |
| 242.9 | A″ | 0 | 0.630 | 4.41 | 62.1 | 0.75 | 9.4 | Cl 71%, Zn 27%; stretches Zn–Cl |
| 250.0 | A′ | 6.87 | 0.524 | 313 | 245 | 0.01 | 35.4 | Se 42%, Sb 25%, Zn 17% |
| 258.0 | A′ | 1.15 | 0.704 | 56.7 | 51.5 | 0.04 | 7.1 | Cl 49%, Zn 35%; stretches Zn–Cl |
| 276.1 | A′ | 0.0008 | 0.411 | 2.92 | 6.15 | 0.73 | 0.8 | Cl 71%, Zn 23%; stretches Zn–Cl |
| 284.1 | A′ | 0.388 | 0.483 | 20.9 | 12.7 | 0.07 | 1.5 | Cl 67%, Zn 28%; stretches Zn–Cl |
| 295.4 | A″ | 0 | 0.277 | 1.94 | 6.11 | 0.75 | 0.7 | S 74%, Zn 22%; stretches Zn–S |
| 305.6 | A′ | 0.0433 | 0.577 | 5.99 | 5.65 | 0.41 | 0.6 | S 74%; stretches Zn–S |
| 333.3 | A′ | 0.0577 | 0.449 | 5.74 | 6.46 | 0.31 | 0.6 | S 77%, Zn 17%; stretches Zn–S |

The Raman tensors are static ones, which hold for a laser well below the crystal's electronic transitions. On its k-mesh, r²SCAN+rVV10 gives 1.93 eV for both the gap and the smallest direct gap. The r²SCAN run for the field gives a gap of 1.95 eV on its own mesh. HSE06 gives 2.52 eV, on the mesh of its run in a field. The laser's 2.33 eV lies within the range of these gaps, so the light may be absorbed, and the scattering may be resonant or nearly so.

These gaps are only a guide to where absorption starts, since semilocal functionals tend to make gaps too small, a k-mesh can miss the band edges, and excitons are left out. The modes' frequencies and symmetries don't depend on the laser, but the strengths are those of scattering far from resonance, and a spectrum measured with this laser may have different ones.

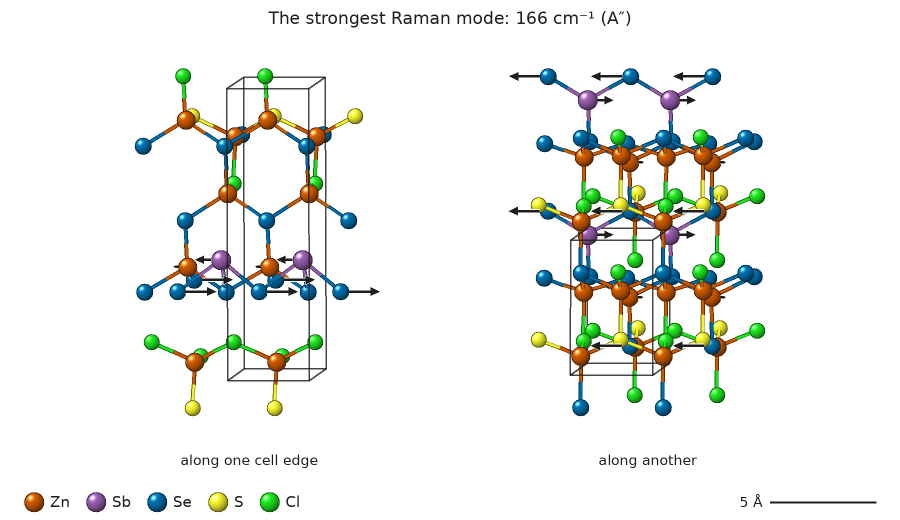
The strongest Raman mode of ordering F3-1 (Pm), at 166 cm⁻¹ (A″). Its kinetic energy and motion: Se 68%, Sb 29%. The arrows give the atoms' displacements, much enlarged and seen along two edges of the cell. Those under 15% of the largest are left out.

With each line a Lorentzian of 6 cm⁻¹, an assumed width, the spectrum's peaks are as follows, in % of the tallest.

| cm⁻¹ | Height |
| --- | --- |
| 30 | 30.5 |
| 49 | 54.9 |
| 56 | 95.8 |
| 62 | 75.3 |
| 75 | 30.3 |
| 85 | 52.6 |
| 109 | 25.6 |
| 123 | 29.6 |
| 151 | 33.0 |
| 166 | 100.0 |
| 178 | 12.7 |
| 186 | 8.4 |
| 199 | 10.2 |
| 214 | 26.6 |
| 236 | 18.7 |
| 242 | 37.3 |
| 250 | 40.6 |
| 276 | 2.2 |
| 284 | 2.4 |
| 295 | 1.4 |
| 306 | 1.1 |
| 333 | 0.8 |

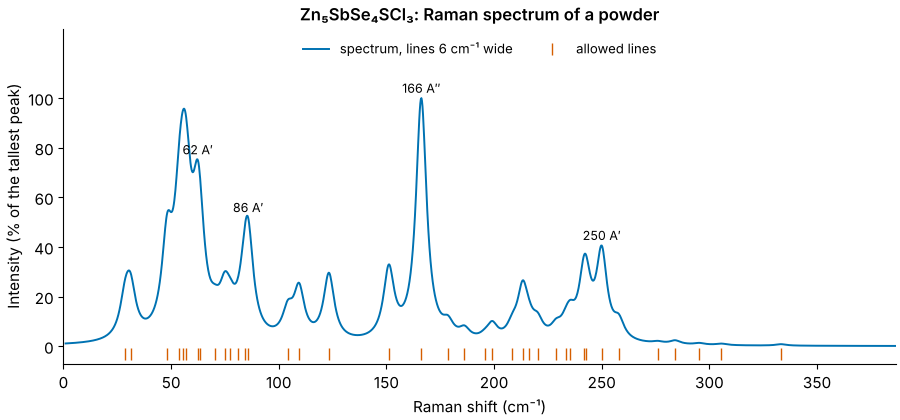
The Stokes Raman spectrum of a powder of ordering F3-1 (Pm), for a laser at 532 nm and 300 K, with resonance left out, with an assumed width of 6 cm⁻¹. The ticks mark every real line that symmetry allows.

#### Error bars

The program's estimate of 0.525 Å² is 2% of the largest slope, 30.6 Å². An area goes as a slope's square, so the strongest lines' areas are within about 4%, and weak lines' less well.

The error bars are numerical, and rounded up. They leave out the functional's own error, which is usually the larger, and all effects of temperature.

### Ordering F3-2 (P1)

#### The Raman tensors

A vibration scatters light if it changes the polarisability. The modes are from r²SCAN+rVV10. Third-order perturbation theory in r²SCAN, in our DFT code, gives how a shift of each atom changes the cell's polarisability. It also gives an estimate of its own error.

It returned these slopes of the polarisability in Å², for a shift of each atom along each axis, and 0.488 Å² as its estimate of any one's error. They were then made to sum to zero over the atoms, and averaged over the symmetry.

| Atom | Shift | xx | yy | zz | yz | xz | xy |
| --- | --- | --- | --- | --- | --- | --- | --- |
| S1 | x | -1.2536 | -0.5736 | 0.1366 | 0.1470 | -0.9310 | -1.2997 |
| S1 | y | -1.7919 | 0.1978 | 0.0161 | -1.3130 | 0.0973 | -0.5782 |
| S1 | z | -1.5460 | -2.0755 | -0.8962 | -0.2519 | -0.3494 | 0.0590 |
| S2 | x | 0.4779 | 0.5973 | 0.6375 | 0.0960 | 0.7607 | -0.8722 |
| S2 | y | -1.0388 | 1.1236 | 0.3390 | 0.9212 | 0.1104 | -0.1442 |
| S2 | z | -0.7174 | -1.5736 | -3.4240 | -0.1916 | -0.2030 | 1.1994 |
| Cl1 | x | -2.0901 | -0.7053 | -3.6408 | 0.1818 | 3.4180 | -1.7037 |
| Cl1 | y | -1.8414 | 0.2993 | -1.5048 | 3.2553 | 0.5363 | -0.8215 |
| Cl1 | z | 1.8593 | 1.5985 | 15.8601 | 0.1161 | 0.1426 | 0.2702 |
| Cl2 | x | 0.0419 | 0.3972 | 3.2850 | -1.5140 | -2.8585 | 0.0693 |
| Cl2 | y | 0.6788 | -0.1314 | 1.6693 | -1.0346 | -1.6343 | -0.3795 |
| Cl2 | z | -3.5195 | -2.9400 | -6.6586 | 2.3112 | 3.6303 | -0.6973 |
| Cl3 | x | 3.6015 | 1.3712 | 3.9995 | 0.2329 | 1.7465 | 0.7264 |
| Cl3 | y | 1.2832 | 1.7849 | 2.4021 | 1.3984 | 0.3533 | 0.8546 |
| Cl3 | z | 1.6567 | 2.2559 | 8.4410 | 1.0624 | 1.1721 | -0.3105 |
| Cl4 | x | -1.7752 | -0.8465 | -2.9089 | 0.4275 | 3.5749 | -1.9747 |
| Cl4 | y | -1.8553 | 0.0989 | -2.4871 | 3.1160 | 0.0545 | -0.7367 |
| Cl4 | z | 1.8803 | 1.5193 | 16.0530 | 0.1663 | 0.3267 | 0.3248 |
| Cl5 | x | -0.7975 | 0.8181 | 2.8284 | -1.5914 | -2.8386 | -0.1654 |
| Cl5 | y | 0.5836 | -0.8377 | 2.0577 | -1.4234 | -1.4811 | -0.5605 |
| Cl5 | z | -3.9242 | -3.0899 | -6.4769 | 2.0387 | 3.4770 | -0.6798 |
| Cl6 | x | 2.5785 | 1.6899 | 3.8039 | 0.1295 | 1.4042 | 0.4428 |
| Cl6 | y | 0.8472 | 1.7203 | 2.3781 | 1.3289 | 0.0407 | 0.7075 |
| Cl6 | z | 1.9647 | 2.1033 | 8.6639 | 0.5592 | 1.4454 | -0.4100 |
| Zn1 | x | -0.2008 | -0.0030 | -0.4972 | -0.6102 | 0.2381 | 0.1172 |
| Zn1 | y | 0.1067 | -0.2350 | -0.2459 | 0.8345 | -0.6713 | -0.0421 |
| Zn1 | z | 2.4607 | 2.8551 | 3.5987 | 0.7319 | 1.1486 | -0.4780 |
| Zn2 | x | 6.9029 | 4.9165 | -0.3992 | -0.4873 | 2.2648 | -2.1705 |
| Zn2 | y | 0.5549 | 6.6258 | -0.1893 | 2.6926 | -0.4235 | 0.5794 |
| Zn2 | z | 2.2768 | 7.2069 | 4.1978 | 1.3649 | 2.3175 | -4.7696 |
| Zn3 | x | 7.5820 | 5.5944 | 1.1121 | 0.4809 | 0.3798 | 2.5280 |
| Zn3 | y | 5.0403 | 3.1720 | 0.7322 | -0.2497 | 0.4714 | 1.2657 |
| Zn3 | z | -5.8876 | -10.8054 | -4.5251 | -1.8820 | -3.0697 | 4.5209 |
| Zn4 | x | -0.3223 | -0.6378 | -0.0891 | -0.6190 | -0.3869 | 1.2022 |
| Zn4 | y | 1.5499 | 1.0198 | 0.9927 | 0.2401 | -0.5055 | 0.1456 |
| Zn4 | z | 0.2319 | 1.1393 | 0.1687 | -0.0853 | -0.6044 | -0.8131 |
| Zn5 | x | 0.1503 | 0.2237 | -0.6364 | 0.5360 | 0.4615 | 1.0780 |
| Zn5 | y | 2.0371 | 1.5388 | 0.6948 | 0.0562 | 0.6139 | -0.0968 |
| Zn5 | z | 2.1979 | 2.6200 | 2.9829 | 0.1947 | -0.1381 | -0.5369 |
| Zn6 | x | 0.7223 | 0.5492 | 0.8364 | -0.4489 | 0.5062 | 0.0546 |
| Zn6 | y | 0.4239 | 0.3772 | 0.4590 | 0.9815 | -0.3813 | 0.0401 |
| Zn6 | z | 3.5239 | 4.0603 | 6.7980 | 0.9305 | 1.6110 | -0.5593 |
| Zn7 | x | 4.7585 | 2.6311 | -1.1412 | -0.4783 | 2.2630 | -1.4611 |
| Zn7 | y | -0.3974 | 4.9704 | -0.7463 | 2.8537 | -0.5374 | 0.7861 |
| Zn7 | z | 3.6282 | 8.9083 | 5.5572 | 1.4100 | 2.2589 | -5.0038 |
| Zn8 | x | 7.8172 | 5.5257 | 0.9902 | 0.4332 | 0.2364 | 2.3450 |
| Zn8 | y | 4.9579 | 2.9446 | 0.5438 | -0.0678 | 0.4404 | 1.3668 |
| Zn8 | z | -6.1949 | -10.6275 | -4.6435 | -1.8508 | -3.0581 | 4.5303 |
| Zn9 | x | -0.4188 | -0.4661 | 0.0150 | -0.5061 | -0.4263 | 0.6112 |
| Zn9 | y | -0.7830 | -3.0351 | -1.0793 | 0.1166 | -0.6298 | 0.2976 |
| Zn9 | z | 0.3379 | 1.2424 | 0.2309 | -0.6084 | -0.5389 | -0.8417 |
| Zn10 | x | 0.2405 | 0.4161 | -0.5270 | 0.4881 | 0.6106 | 0.3906 |
| Zn10 | y | -0.3315 | -2.7315 | -1.4466 | -0.0549 | 0.4182 | 0.2106 |
| Zn10 | z | 2.0961 | 2.6465 | 2.6967 | -0.3980 | -0.2145 | -0.5164 |
| Se1 | x | -15.5368 | -13.6787 | -4.5842 | 3.6878 | -5.3127 | 11.6109 |
| Se1 | y | 2.6809 | -17.3998 | -2.6591 | -7.8922 | 3.3244 | 0.4796 |
| Se1 | z | -2.6027 | -9.7270 | 1.1504 | -1.7786 | -1.7864 | 7.3872 |
| Se2 | x | 12.6088 | 9.7837 | 5.0225 | -0.9386 | -5.1556 | 2.9541 |
| Se2 | y | 7.8152 | 6.0653 | 3.1863 | -4.0711 | -1.0057 | 1.7263 |
| Se2 | z | -13.4298 | -10.7757 | -16.5912 | 2.8361 | 4.6247 | -2.4636 |
| Se3 | x | 0.9542 | 0.5545 | 0.3911 | 0.8008 | 1.3893 | -0.2592 |
| Se3 | y | 0.6866 | 0.8597 | 0.3229 | 0.0165 | 0.8408 | 0.0956 |
| Se3 | z | -0.2361 | -2.4913 | -4.1362 | -0.2549 | -0.4981 | 1.6428 |
| Se4 | x | -27.9196 | -5.6983 | -3.1030 | 5.7926 | -9.2155 | 0.8958 |
| Se4 | y | 3.7938 | -22.7435 | -1.6600 | -15.0921 | 5.5454 | -10.4656 |
| Se4 | z | -7.7262 | -9.1169 | -20.5589 | -4.0267 | -6.6140 | 1.3347 |
| Se5 | x | -13.1159 | -12.7715 | -4.4929 | 2.8873 | -4.4644 | 10.1486 |
| Se5 | y | 1.7534 | -20.6075 | -2.8526 | -8.6326 | 3.2385 | 1.4724 |
| Se5 | z | -1.9864 | -9.6334 | 0.9474 | -0.7410 | -2.4000 | 6.9433 |
| Se6 | x | -1.3919 | -0.5748 | -0.4104 | -0.5039 | -1.7800 | -0.8947 |
| Se6 | y | -0.4745 | -0.1471 | -0.1630 | -0.7355 | -0.5156 | -0.3725 |
| Se6 | z | -2.3350 | -1.2657 | -0.1591 | -0.2746 | -0.4931 | -0.3829 |
| Se7 | x | 12.9209 | 9.6915 | 5.0281 | -0.9204 | -5.2679 | 2.9440 |
| Se7 | y | 7.7910 | 5.7458 | 2.9192 | -4.4451 | -0.8496 | 1.8384 |
| Se7 | z | -13.1581 | -10.7715 | -17.8767 | 2.7627 | 4.5786 | -2.4172 |
| Se8 | x | -26.6318 | -4.9039 | -2.6872 | 5.3610 | -8.7753 | 0.1063 |
| Se8 | y | 2.9699 | -23.7628 | -1.8586 | -14.4240 | 5.6174 | -9.5512 |
| Se8 | z | -7.6444 | -8.9398 | -20.8208 | -3.9221 | -6.4683 | 1.2989 |
| Sb1 | x | 14.5026 | -2.2278 | -1.6406 | -6.3004 | 13.8935 | -13.4950 |
| Sb1 | y | -18.6058 | 26.4209 | -1.2182 | 20.8836 | -6.3406 | 5.9440 |
| Sb1 | z | 23.3325 | 27.9733 | 14.3923 | 0.2682 | -0.0467 | -4.0272 |
| Sb2 | x | 15.5942 | -1.6729 | -1.3282 | -6.7636 | 14.2651 | -13.9287 |
| Sb2 | y | -18.4348 | 26.6662 | -0.6022 | 20.7408 | -6.7273 | 5.9385 |
| Sb2 | z | 23.4612 | 27.7041 | 15.0280 | -0.4871 | -0.2508 | -4.6041 |

Summing over the atoms with a mode's eigenvector, over the roots of the masses, gives its Raman tensor, in Å²/√amu. A degenerate mode has one for each partner.

| cm⁻¹ | Symmetry | xx | yy | zz | yz | xz | xy |
| --- | --- | --- | --- | --- | --- | --- | --- |
| 28.6 | A | 0.058 | 0.289 | 0.008 | -0.153 | -0.251 | -0.228 |
| 31.5 | A | -0.547 | 0.552 | 0.000 | 0.155 | -0.098 | 0.281 |
| 49.4 | A | -0.786 | 0.789 | -0.029 | 0.776 | -0.475 | 0.403 |
| 51.6 | A | 0.038 | -0.160 | -0.940 | -0.073 | -0.158 | 0.193 |
| 52.7 | A | -0.163 | 0.018 | 0.940 | 0.172 | 0.097 | -0.041 |
| 54.2 | A | -0.122 | -0.195 | 1.103 | 0.021 | 0.060 | 0.057 |
| 55.2 | A | -0.287 | 0.313 | -0.020 | 0.631 | -0.408 | 0.171 |
| 57.0 | A | 0.184 | 1.245 | -0.407 | 0.258 | 0.346 | -0.939 |
| 59.5 | A | -0.479 | 0.256 | 0.413 | 0.446 | -0.038 | 0.277 |
| 60.5 | A | 0.270 | -0.238 | 0.339 | -0.174 | 0.401 | -0.331 |
| 61.2 | A | 0.265 | -0.362 | 0.607 | -0.140 | 0.329 | 0.049 |
| 63.3 | A | -0.089 | -0.099 | 1.268 | 0.364 | 0.493 | 0.026 |
| 65.6 | A | 0.191 | -0.266 | -0.274 | -0.266 | 0.002 | -0.105 |
| 68.0 | A | -0.131 | -0.080 | 0.006 | 0.068 | -0.082 | 0.184 |
| 70.2 | A | -0.486 | 0.427 | 0.043 | 0.402 | -0.202 | 0.218 |
| 71.6 | A | 0.095 | -0.122 | 0.275 | -0.065 | 0.216 | -0.157 |
| 72.4 | A | -0.176 | -0.396 | -0.223 | -0.006 | 0.031 | 0.241 |
| 73.4 | A | -0.080 | -0.620 | -0.384 | -0.199 | -0.113 | 0.265 |
| 74.0 | A | -0.174 | 0.384 | 0.099 | 0.206 | -0.132 | 0.035 |
| 74.9 | A | -0.534 | 0.440 | -0.040 | 0.691 | -0.446 | 0.301 |
| 78.1 | A | 0.147 | 0.490 | 0.123 | 0.004 | -0.012 | -0.205 |
| 79.0 | A | 0.330 | 0.014 | 0.103 | -0.130 | 0.063 | -0.236 |
| 83.2 | A | -0.024 | 0.070 | 0.202 | 0.032 | 0.035 | -0.048 |
| 84.4 | A | 0.139 | -0.080 | 0.209 | -0.011 | -0.005 | 0.181 |
| 85.9 | A | -0.372 | -0.434 | -0.183 | 0.023 | 0.092 | 0.037 |
| 86.3 | A | -1.322 | -1.983 | -0.906 | 0.036 | 0.054 | 0.623 |
| 89.8 | A | 0.041 | 0.086 | 0.016 | 0.017 | -0.023 | 0.007 |
| 95.6 | A | -0.103 | -0.022 | -0.078 | -0.037 | -0.036 | 0.018 |
| 99.6 | A | 0.169 | 0.265 | 0.002 | 0.018 | 0.033 | -0.098 |
| 101.8 | A | -0.133 | -0.262 | -0.092 | -0.051 | -0.054 | 0.121 |
| 104.2 | A | -0.067 | 0.420 | 1.180 | 0.228 | 0.377 | -0.482 |
| 109.7 | A | -0.928 | -1.623 | 0.343 | -0.068 | -0.111 | 0.690 |
| 110.3 | A | 0.443 | 0.834 | 0.012 | 0.035 | 0.048 | -0.329 |
| 112.0 | A | 0.061 | -0.060 | -0.197 | -0.056 | 0.005 | -0.037 |
| 123.1 | A | -0.939 | -0.997 | -2.390 | 0.169 | 0.271 | 0.077 |
| 128.9 | A | 0.046 | 0.034 | 0.170 | -0.025 | -0.015 | 0.030 |
| 152.5 | A | 0.707 | 2.155 | 1.715 | 0.255 | 0.424 | -1.416 |
| 163.7 | A | -0.869 | 0.828 | -0.019 | 0.732 | -0.433 | 0.431 |
| 166.5 | A | 3.848 | -3.876 | -0.002 | -3.530 | 2.152 | -1.988 |
| 168.3 | A | -0.148 | 0.080 | -0.001 | 0.182 | -0.007 | 0.106 |
| 178.9 | A | 0.657 | 0.883 | -1.370 | -0.071 | -0.131 | -0.218 |
| 182.8 | A | 0.216 | 0.110 | 0.595 | -0.059 | -0.099 | 0.096 |
| 185.3 | A | -0.038 | 0.326 | 0.550 | -0.322 | -0.553 | -0.328 |
| 189.0 | A | -0.208 | -0.418 | -0.537 | -0.084 | -0.009 | -0.036 |
| 191.5 | A | -0.321 | 0.061 | -0.118 | 0.190 | -0.120 | 0.145 |
| 194.8 | A | -0.513 | 0.629 | 0.007 | 0.196 | -0.078 | 0.300 |
| 197.7 | A | -0.489 | -0.450 | 0.004 | -0.136 | -0.149 | 0.045 |
| 199.7 | A | -1.908 | -2.256 | 0.207 | -0.042 | -0.093 | 0.368 |
| 204.3 | A | 0.191 | -0.104 | -0.013 | -0.130 | 0.069 | -0.067 |
| 210.2 | A | -0.916 | -1.029 | -0.470 | -0.378 | -0.581 | 0.164 |
| 212.7 | A | 1.881 | 3.113 | 0.555 | 0.906 | 1.473 | -1.159 |
| 215.1 | A | -0.099 | -0.441 | -0.078 | -0.195 | -0.340 | 0.154 |
| 215.7 | A | 0.134 | 0.283 | -0.055 | 0.414 | 0.754 | -0.223 |
| 216.5 | A | 0.466 | 0.464 | 0.340 | 0.639 | 1.085 | -0.059 |
| 217.8 | A | 0.279 | -0.017 | 0.137 | -0.231 | 0.141 | -0.120 |
| 219.3 | A | 0.491 | 0.651 | -0.140 | 0.043 | 0.077 | 0.038 |
| 223.9 | A | 0.378 | 0.262 | -0.555 | -0.011 | 0.159 | -0.129 |
| 227.0 | A | 0.297 | 0.279 | 1.744 | 0.001 | -0.066 | 0.099 |
| 228.8 | A | 1.057 | -0.868 | 0.187 | -0.882 | 0.509 | -0.542 |
| 231.7 | A | 0.271 | 0.023 | -0.308 | 0.373 | 0.735 | 0.081 |
| 233.3 | A | 0.355 | -0.184 | 1.368 | -0.207 | -0.282 | 0.461 |
| 235.4 | A | 0.711 | 0.696 | 0.750 | 0.033 | 0.011 | -0.027 |
| 235.7 | A | -0.338 | -0.693 | -0.560 | -0.118 | -0.011 | -0.083 |
| 239.7 | A | -0.605 | -0.745 | -0.347 | -0.172 | -0.150 | -0.015 |
| 241.1 | A | -3.393 | -2.242 | -1.156 | 0.130 | 0.256 | -1.137 |
| 242.5 | A | 1.312 | 0.677 | 0.659 | -0.191 | 0.004 | 0.352 |
| 245.4 | A | -0.038 | -0.498 | -0.258 | -0.467 | 0.293 | -0.191 |
| 247.5 | A | 0.150 | -0.049 | -0.011 | -0.237 | 0.185 | -0.014 |
| 250.3 | A | 3.684 | 3.446 | 4.055 | -0.249 | -0.385 | 0.211 |
| 261.7 | A | -0.865 | -0.909 | -1.610 | -0.181 | -0.362 | 0.101 |
| 264.5 | A | -0.261 | -0.419 | -0.474 | -0.116 | -0.099 | 0.092 |
| 271.4 | A | 0.100 | 0.114 | 0.247 | -0.048 | -0.053 | 0.043 |
| 274.2 | A | -0.063 | -0.387 | -0.652 | 0.030 | 0.059 | 0.180 |
| 282.3 | A | 0.441 | 0.174 | 0.680 | -0.212 | -0.364 | 0.264 |
| 286.1 | A | -0.348 | -0.273 | -0.416 | 0.016 | 0.117 | -0.225 |
| 294.1 | A | 0.144 | 0.048 | 0.101 | 0.020 | 0.037 | 0.274 |
| 301.4 | A | -0.041 | -0.710 | -1.026 | -0.103 | -0.016 | 0.391 |
| 304.5 | A | 0.394 | 0.223 | 0.809 | -0.104 | -0.056 | -0.238 |
| 307.4 | A | -0.230 | 0.000 | -0.034 | -0.369 | -0.022 | -0.034 |
| 310.8 | A | 0.297 | 0.206 | 0.248 | -0.003 | 0.279 | 0.012 |
| 327.9 | A | -0.269 | -0.344 | -0.126 | -0.173 | -0.331 | 0.002 |

#### The lines of a powder

A powder sees only a tensor's mean a and its anisotropy γ, summed in squares over any partners. The activity, here for each primitive cell, is 45a² + 7γ², and the depolarisation ratio is 3γ²/(45a² + 4γ²), which is 0.75 unless the mode keeps the whole symmetry. For the strongest line, at 166 cm⁻¹ (A), a² = 0.0001 and γ² = 107.8870 Å⁴/amu, so 45a² + 7γ² = 755.21. A line's area is the activity times (ν₀ − ν)⁴ (n + 1)/ν, where ν₀ is the laser's 18,797 cm⁻¹ and n is the mode's occupation, here 0.818 at 300 K. These modes include polar ones. Light that is sent straight back makes a wave along its own path, whose field mixes those modes and moves some of their scattering to other frequencies. So the waves were found for 300 directions, and each one's scattering was shared among the modes that it is made of, with a weight of 1/(1 + (Δ/15 cm⁻¹)⁴) for its distance Δ from each. That usually lowers a polar line's activity, and mixing can raise it. The depolarisation ratios are those of the plain tensors. For this line the activity that is seen becomes 663.22. As the share of the light that is sent straight back, this line's is 740 × 10⁻⁹ per cm and steradian.

| cm⁻¹ | Symmetry | a² | γ² | Activity (Å⁴/amu) | Activity seen | Depolarisation | Area (strongest = 100) | Kinetic energy and motion |
| --- | --- | --- | --- | --- | --- | --- | --- | --- |
| 28.6 | A | 0.0140 | 0.482 | 4.01 | 3.82 | 0.57 | 14.9 | Zn 37%, Se 35%, Sb 15% |
| 31.5 | A | 0 | 1.24 | 8.71 | 6.85 | 0.75 | 22.1 | Zn 32%, Se 30%, Sb 25% |
| 49.4 | A | 0.0001 | 4.83 | 33.8 | 29.5 | 0.75 | 40.1 | Cl 63%, Zn 18% |
| 51.6 | A | 0.125 | 1.01 | 12.7 | 13.2 | 0.31 | 16.5 | Se 36%, Zn 30%, Sb 22% |
| 52.7 | A | 0.0703 | 1.17 | 11.4 | 11.7 | 0.45 | 14.1 | Se 44%, Zn 27%, Sb 16% |
| 54.2 | A | 0.0688 | 1.62 | 14.4 | 14.6 | 0.51 | 16.7 | Se 48%, Zn 35% |
| 55.2 | A | 0 | 2.05 | 14.4 | 13.3 | 0.75 | 14.6 | Zn 55%, Cl 28% |
| 57.0 | A | 0.116 | 5.31 | 42.4 | 41.8 | 0.60 | 43.4 | Zn 31%, Se 25%, Cl 25% |
| 59.5 | A | 0.0040 | 1.51 | 10.8 | 9.61 | 0.73 | 9.2 | Zn 39%, Se 33% |
| 60.5 | A | 0.0152 | 1.20 | 9.08 | 8.39 | 0.66 | 7.8 | Sb 30%, Se 28%, Zn 25% |
| 61.2 | A | 0.0288 | 1.12 | 9.11 | 9.74 | 0.58 | 8.8 | Zn 39%, Se 29%, Cl 16% |
| 63.3 | A | 0.130 | 2.98 | 26.7 | 27.8 | 0.50 | 23.7 | Zn 34%, Se 27%, Sb 19% |
| 65.6 | A | 0.0135 | 0.458 | 3.82 | 4.45 | 0.56 | 3.5 | Zn 52%, Cl 19%, Se 16% |
| 68.0 | A | 0.0047 | 0.149 | 1.26 | 1.04 | 0.55 | 0.8 | Cl 56%, Zn 19% |
| 70.2 | A | 0 | 1.38 | 9.65 | 9.29 | 0.75 | 6.5 | Zn 45%, Cl 25%, Se 24% |
| 71.6 | A | 0.0068 | 0.345 | 2.72 | 2.81 | 0.61 | 1.9 | Zn 45%, Se 27% |
| 72.4 | A | 0.0703 | 0.218 | 4.69 | 3.68 | 0.16 | 2.4 | Zn 68%, Se 17% |
| 73.4 | A | 0.130 | 0.589 | 9.99 | 9.96 | 0.21 | 6.4 | Zn 62%, Se 19% |
| 74.0 | A | 0.0106 | 0.417 | 3.39 | 4.73 | 0.58 | 3.0 | Zn 57%, Se 19%, Cl 17% |
| 74.9 | A | 0.0020 | 3.01 | 21.2 | 19.8 | 0.74 | 12.3 | Zn 44%, Se 38%, Sb 18% |
| 78.1 | A | 0.0643 | 0.253 | 4.66 | 3.92 | 0.19 | 2.3 | Zn 47%, Cl 27%, Se 18% |
| 79.0 | A | 0.0222 | 0.308 | 3.16 | 2.80 | 0.41 | 1.6 | Cl 47%, Zn 42% |
| 83.2 | A | 0.0068 | 0.0524 | 0.672 | 0.753 | 0.31 | 0.4 | Zn 44%, Cl 29%, Se 19% |
| 84.4 | A | 0.0080 | 0.167 | 1.53 | 15.9 | 0.49 | 8.0 | Zn 41%, Se 29%, Cl 17% |
| 85.9 | A | 0.109 | 0.0826 | 5.47 | 7.19 | 0.05 | 3.5 | Zn 45%, Se 31%, Cl 18% |
| 86.3 | A | 1.97 | 2.06 | 103 | 84.8 | 0.06 | 40.7 | Se 46%, Zn 24%, Sb 21% |
| 89.8 | A | 0.0023 | 0.0063 | 0.146 | 0.262 | 0.15 | 0.1 | Se 48%, Sb 28%, Zn 17% |
| 95.6 | A | 0.0046 | 0.0144 | 0.307 | 0.276 | 0.16 | 0.1 | Zn 59%, Cl 32% |
| 99.6 | A | 0.0212 | 0.0864 | 1.56 | 1.56 | 0.20 | 0.6 | Cl 39%, Zn 39% |
| 101.8 | A | 0.0263 | 0.0839 | 1.77 | 1.81 | 0.17 | 0.6 | Se 41%, Zn 32%, Sb 15% |
| 104.2 | A | 0.261 | 2.47 | 29.0 | 29.6 | 0.34 | 10.1 | Zn 44%, Cl 43% |
| 109.7 | A | 0.542 | 4.46 | 55.6 | 40.1 | 0.32 | 12.5 | Zn 50%, Cl 27%, Se 20% |
| 110.3 | A | 0.184 | 0.842 | 14.2 | 29.8 | 0.22 | 9.2 | Cl 56%, Zn 35% |
| 112.0 | A | 0.0042 | 0.0634 | 0.634 | 0.999 | 0.43 | 0.3 | Se 40%, Cl 38%, Zn 18% |
| 123.1 | A | 2.08 | 2.35 | 110 | 110 | 0.07 | 28.0 | Zn 60%, Cl 33% |
| 128.9 | A | 0.0070 | 0.0221 | 0.468 | 0.486 | 0.17 | 0.1 | Cl 51%, Zn 49% |
| 152.5 | A | 2.33 | 8.40 | 164 | 177 | 0.18 | 31.0 | Se 58%, Zn 32% |
| 163.7 | A | 0.0004 | 4.89 | 34.2 | 19.1 | 0.75 | 3.0 | Se 58%, Zn 35% |
| 166.5 | A | 0.0001 | 108 | 755 | 663 | 0.75 | 100.0 | Se 68%, Sb 28% |
| 168.3 | A | 0.0005 | 0.173 | 1.24 | 28.0 | 0.72 | 4.2 | Se 69%, Sb 17% |
| 178.9 | A | 0.0032 | 4.83 | 33.9 | 37.1 | 0.74 | 5.0 | Zn 59%, Se 33% |
| 182.8 | A | 0.0944 | 0.263 | 6.09 | 7.12 | 0.15 | 0.9 | Zn 70%, Se 20% |
| 185.3 | A | 0.0782 | 1.82 | 16.2 | 41.7 | 0.51 | 5.3 | Zn 56%, Se 40% |
| 189.0 | A | 0.150 | 0.109 | 7.53 | 9.08 | 0.05 | 1.1 | Zn 80% |
| 191.5 | A | 0.0158 | 0.324 | 2.98 | 5.62 | 0.48 | 0.7 | Se 57%, Zn 28% |
| 194.8 | A | 0.0017 | 1.38 | 9.76 | 11.8 | 0.74 | 1.4 | Se 54%, Zn 45% |
| 197.7 | A | 0.0973 | 0.353 | 6.85 | 5.82 | 0.18 | 0.7 | Se 50%, Zn 45% |
| 199.7 | A | 1.74 | 5.77 | 119 | 94.6 | 0.17 | 10.5 | Se 47%, Zn 40% |
| 204.3 | A | 0.0006 | 0.147 | 1.06 | 1.65 | 0.72 | 0.2 | Se 61%, Zn 22%, Sb 17% |
| 210.2 | A | 0.648 | 1.78 | 41.6 | 34.4 | 0.15 | 3.5 | Se 49%, Zn 29%, Cl 21% |
| 212.7 | A | 3.42 | 17.9 | 279 | 220 | 0.24 | 22.1 | Se 54%, Zn 28% |
| 215.1 | A | 0.0424 | 0.655 | 6.50 | 33.1 | 0.43 | 3.3 | Se 56%, Zn 32% |
| 215.7 | A | 0.0145 | 2.45 | 17.8 | 20.5 | 0.70 | 2.0 | Se 54%, Zn 27% |
| 216.5 | A | 0.179 | 4.78 | 41.6 | 29.8 | 0.53 | 2.9 | Se 44%, Zn 26%, Cl 18% |
| 217.8 | A | 0.0177 | 0.328 | 3.09 | 8.37 | 0.47 | 0.8 | Zn 49%, Se 45% |
| 219.3 | A | 0.112 | 0.553 | 8.89 | 22.0 | 0.23 | 2.1 | Se 47%, Zn 45% |
| 223.9 | A | 0.0008 | 0.902 | 6.35 | 14.7 | 0.74 | 1.4 | Zn 43%, Se 31%, Cl 24% |
| 227.0 | A | 0.598 | 2.16 | 42.1 | 41.2 | 0.18 | 3.7 | Se 49%, Zn 33%, Cl 17% |
| 228.8 | A | 0.0157 | 6.78 | 48.1 | 41.9 | 0.73 | 3.8 | Se 51%, Zn 48% |
| 231.7 | A | 0 | 2.31 | 16.2 | 26.0 | 0.75 | 2.3 | Zn 36%, Cl 36%, Se 26% |
| 233.3 | A | 0.263 | 2.87 | 31.9 | 49.0 | 0.37 | 4.2 | Zn 39%, Cl 33%, Se 25% |
| 235.4 | A | 0.517 | 0.0080 | 23.3 | 24.8 | 0.00 | 2.1 | Se 44%, Zn 41% |
| 235.7 | A | 0.281 | 0.160 | 13.8 | 12.1 | 0.04 | 1.0 | Zn 47%, Se 44% |
| 239.7 | A | 0.320 | 0.280 | 16.4 | 20.2 | 0.05 | 1.7 | Se 58%, Sb 24% |
| 241.1 | A | 5.12 | 7.88 | 286 | 244 | 0.09 | 20.1 | Se 44%, Zn 31%, Cl 16% |
| 242.5 | A | 0.779 | 0.896 | 41.3 | 69.2 | 0.07 | 5.6 | Cl 64%, Zn 26%; stretches Zn–Cl |
| 245.4 | A | 0.0702 | 1.18 | 11.4 | 93.0 | 0.45 | 7.4 | Cl 68%, Zn 29%; stretches Zn–Cl |
| 247.5 | A | 0.0009 | 0.305 | 2.18 | 37.2 | 0.73 | 2.9 | Cl 59%, Zn 38%; stretches Zn–Cl |
| 250.3 | A | 13.9 | 1.05 | 633 | 459 | 0.00 | 35.6 | Se 41%, Sb 24%, Cl 18% |
| 261.7 | A | 1.27 | 1.05 | 64.6 | 56.4 | 0.05 | 4.1 | Cl 53%, Zn 38%; stretches Zn–Cl |
| 264.5 | A | 0.148 | 0.132 | 7.59 | 22.6 | 0.06 | 1.6 | Cl 61%, Zn 33%; stretches Zn–Cl |
| 271.4 | A | 0.0236 | 0.0406 | 1.35 | 5.90 | 0.10 | 0.4 | Cl 72%, Zn 23%; stretches Zn–Cl |
| 274.2 | A | 0.135 | 0.372 | 8.68 | 7.17 | 0.15 | 0.5 | Cl 66%, Zn 24%; stretches Zn–Cl |
| 282.3 | A | 0.187 | 0.934 | 14.9 | 9.20 | 0.23 | 0.6 | Cl 59%, Zn 24%; stretches Zn–Cl |
| 286.1 | A | 0.119 | 0.210 | 6.84 | 8.17 | 0.10 | 0.5 | Cl 81%, Zn 16%; stretches Zn–Cl |
| 294.1 | A | 0.0095 | 0.237 | 2.09 | 4.98 | 0.52 | 0.3 | S 71%, Zn 20%; stretches Zn–S |
| 301.4 | A | 0.351 | 1.25 | 24.5 | 19.6 | 0.18 | 1.1 | S 69%, Zn 17%; stretches Zn–S |
| 304.5 | A | 0.226 | 0.485 | 13.6 | 11.6 | 0.12 | 0.7 | S 79%, Zn 16%; stretches Zn–S |
| 307.4 | A | 0.0077 | 0.460 | 3.57 | 7.06 | 0.63 | 0.4 | S 82%; stretches Zn–S |
| 310.8 | A | 0.0624 | 0.240 | 4.49 | 7.02 | 0.19 | 0.4 | S 85%; stretches Zn–S |
| 327.9 | A | 0.0607 | 0.456 | 5.93 | 7.76 | 0.30 | 0.4 | S 81%; stretches Zn–S |

The Raman tensors are static ones, which hold for a laser well below the crystal's electronic transitions. On its k-mesh, r²SCAN+rVV10 gives 1.93 eV for both the gap and the smallest direct gap. The r²SCAN run for the field gives a gap of 1.96 eV on its own mesh. The laser's 2.33 eV is above every gap calculated here, so the crystal is likely to absorb the light and scatter it resonantly.

These gaps are only a guide to where absorption starts, since semilocal functionals tend to make gaps too small, a k-mesh can miss the band edges, and excitons are left out. The modes' frequencies and symmetries don't depend on the laser, but the strengths are those of scattering far from resonance, and a spectrum measured with this laser may have different ones.

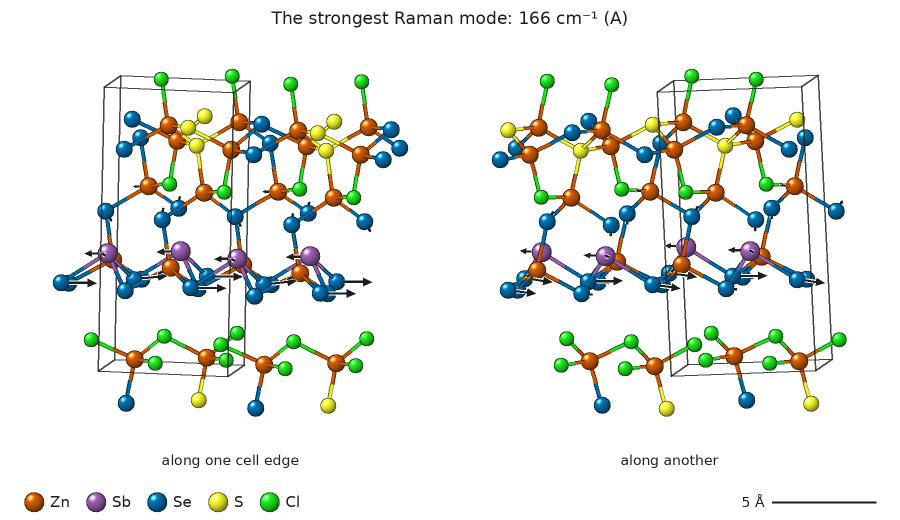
The strongest Raman mode of ordering F3-2 (P1), at 166 cm⁻¹ (A). Its kinetic energy and motion: Se 68%, Sb 28%. The arrows give the atoms' displacements, much enlarged and seen along two edges of the cell. Those under 15% of the largest are left out.

With each line a Lorentzian of 6 cm⁻¹, an assumed width, the spectrum's peaks are as follows, in % of the tallest.

| cm⁻¹ | Height |
| --- | --- |
| 31 | 31.9 |
| 56 | 91.4 |
| 74 | 35.2 |
| 86 | 52.0 |
| 105 | 18.1 |
| 110 | 25.7 |
| 123 | 29.2 |
| 152 | 34.4 |
| 166 | 100.0 |
| 178 | 13.0 |
| 185 | 11.1 |
| 200 | 14.3 |
| 213 | 29.4 |
| 229 | 13.5 |
| 242 | 33.4 |
| 250 | 40.5 |
| 262 | 8.3 |
| 282 | 1.8 |
| 294 | 1.2 |
| 302 | 2.0 |
| 328 | 0.7 |

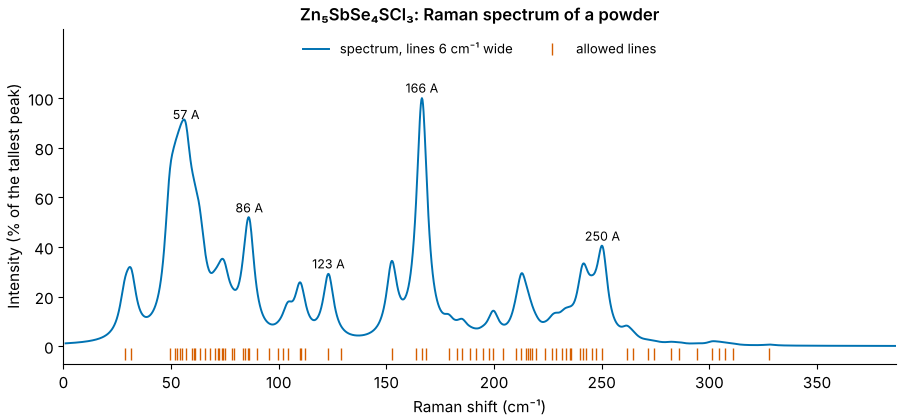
The Stokes Raman spectrum of a powder of ordering F3-2 (P1), for a laser at 532 nm and 300 K, with resonance left out, with an assumed width of 6 cm⁻¹. The ticks mark every real line that symmetry allows.

#### Error bars

The program's estimate of 0.488 Å² is 2% of the largest slope, 28 Å². An area goes as a slope's square, so the strongest lines' areas are within about 4%, and weak lines' less well.

The error bars are numerical, and rounded up. They leave out the functional's own error, which is usually the larger, and all effects of temperature.

### The polymorph's average

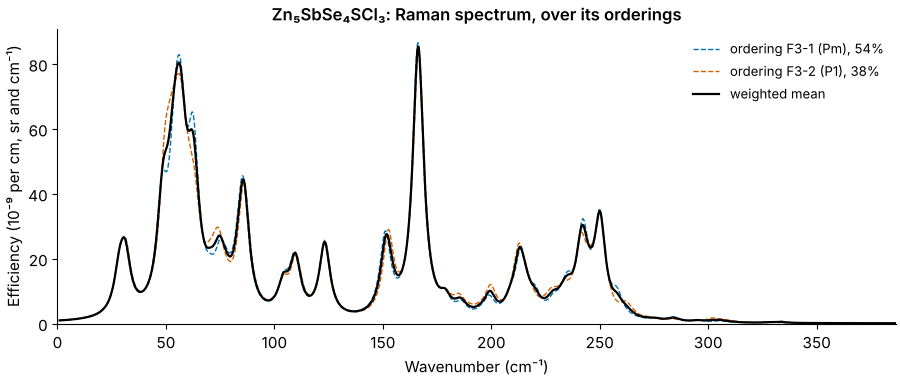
The Raman spectrum of each ordering that was calculated, with the share of the polymorph that it stands for at 300 K, and their mean, weighted by those shares alone. Real disorder would also widen the lines.


```
Our DFT code, r²SCAN, the Raman tensors by third-order perturbation theory: 14 atoms (Pm at rest), 6×4×2 k-points, 500 eV, 15 s on one NVIDIA H100 GPU
Our DFT code, r²SCAN, the Raman tensors by third-order perturbation theory: 28 atoms (P1 at rest), 4×4×2 k-points, 500 eV, 61 s on one NVIDIA H100 GPU
```

### Limits

The polarisability is the static one. Widths are assumed, and overtones and longitudinal lines are left out.

## The vibrations under pressure: polymorph F3 of Zn5SbSe4SCl3

### Ordering F3-1 (Pm)

It stands for 54% of the polymorph at 300 K. Its modes are its own, so what follows isn't averaged with other orderings.

The modes are from r²SCAN+rVV10, in our DFT code.

Pressure shortens bonds and usually raises their frequencies, and a mode that falls instead may point to a coming distortion. The elastic constants and the atoms' shifts under strain, from strained cells, gave the cell and the atoms for a small pressure of each sign. Each of those cells then had its force constants calculated as the relaxed one had, by displacements of 0.015 Å in r²SCAN+rVV10, in our DFT code.

### The squeezed cell

Its vectors, as rows in Å, are:

```
 3.8934   0.0002   0.0005
-0.0003   6.3695  -0.0008
-0.0017  -0.8947  13.6745
```

It returned this stress in GPa, positive in tension:

```
-0.3183   0.0000   0.0000
 0.0000  -0.3167   0.0009
 0.0000   0.0009  -0.3232
```

So its pressure is +0.3180 GPa from the relaxed cell's 0.0014, at a volume -1.20% from it. The largest force left on an atom is 4.8 meV/Å. Its displaced cells returned these forces in eV/Å, with the shifts in Å:

```
at rest
S1 0.00000 -0.00005 -0.00045
Cl1 0.00000 -0.00066 -0.00474
Cl2 0.00000 0.00016 0.00134
Cl3 0.00000 0.00107 -0.00317
Zn1 0.00000 -0.00012 0.00156
Zn2 0.00000 0.00052 0.00030
Zn3 0.00000 0.00099 -0.00063
Zn4 0.00000 -0.00022 -0.00014
Zn5 0.00000 0.00022 0.00048
Se1 0.00000 -0.00024 -0.00001
Se2 0.00000 0.00090 0.00341
Se3 0.00000 -0.00058 -0.00023
Se4 0.00000 -0.00080 0.00196
Sb1 0.00000 -0.00118 0.00031

S1 moved by 0.00782 0.01280 0.00000
S1 -0.06187 -0.12855 0.00934
Cl1 0.00656 -0.00192 -0.00538
Cl2 0.00284 0.00206 -0.00135
Cl3 -0.00073 0.01644 -0.00429
Zn1 0.00015 0.01360 -0.02028
Zn2 0.00024 0.00029 -0.00122
Zn3 0.00001 0.00089 -0.00052
Zn4 0.04534 0.01483 0.01372
Zn5 0.00165 0.05373 0.00228
Se1 0.00010 -0.00016 0.00005
Se2 0.00002 0.00077 0.00330
Se3 0.00564 0.02981 0.00176
Se4 0.00008 -0.00077 0.00197
Sb1 -0.00004 -0.00102 0.00060

S1 moved by -0.00782 -0.01280 0.00000
S1 0.06480 0.12479 -0.00944
Cl1 -0.00665 0.00059 -0.00412
Cl2 -0.00284 -0.00178 0.00406
Cl3 0.00073 -0.01434 -0.00192
Zn1 -0.00001 -0.01368 0.02386
Zn2 -0.00024 0.00075 0.00184
Zn3 -0.00001 0.00108 -0.00074
Zn4 -0.04795 -0.01563 -0.01530
Zn5 -0.00202 -0.04936 -0.00129
Se1 -0.00010 -0.00032 -0.00008
Se2 -0.00002 0.00103 0.00352
Se3 -0.00563 -0.03095 -0.00237
Se4 -0.00008 -0.00084 0.00195
Sb1 0.00004 -0.00134 0.00002

S1 moved by 0.00000 -0.00098 0.01497
S1 0.00002 0.02255 -0.15851
Cl1 0.00000 -0.00101 0.01423
Cl2 0.00000 -0.00421 0.02249
Cl3 0.00000 0.00052 -0.00085
Zn1 -0.00001 -0.03273 0.07618
Zn2 0.00000 0.00542 -0.00209
Zn3 0.00000 0.00062 -0.00270
Zn4 -0.00001 0.01925 0.03365
Zn5 0.00000 -0.00335 0.01364
Se1 0.00000 -0.00212 0.00314
Se2 0.00000 0.00139 0.00459
Se3 0.00000 -0.00465 -0.00250
Se4 0.00000 -0.00157 0.00283
Sb1 0.00000 -0.00011 -0.00412

S1 moved by 0.00000 0.00098 -0.01497
S1 -0.00002 -0.01886 0.15220
Cl1 0.00000 -0.00030 -0.02327
Cl2 0.00000 0.00458 -0.02021
Cl3 0.00000 0.00164 -0.00541
Zn1 0.00001 0.02979 -0.06820
Zn2 0.00000 -0.00442 0.00266
Zn3 0.00000 0.00135 0.00143
Zn4 0.00001 -0.02033 -0.03358
Zn5 0.00000 0.00338 -0.01261
Se1 0.00000 0.00165 -0.00315
Se2 0.00000 0.00040 0.00221
Se3 0.00000 0.00339 0.00208
Se4 0.00000 -0.00003 0.00108
Sb1 0.00000 -0.00224 0.00477

Cl1 moved by 0.00782 0.01280 0.00000
S1 0.00659 -0.00131 -0.00082
Cl1 -0.04623 -0.03142 -0.02850
Cl2 0.00034 0.00004 0.00207
Cl3 0.00379 0.01624 0.00252
Zn1 0.03349 0.01587 0.02244
Zn2 -0.00009 0.00030 -0.00075
Zn3 -0.00007 0.00072 -0.00127
Zn4 -0.00095 0.00023 -0.00073
Zn5 0.00024 -0.00083 -0.00163
Se1 0.00038 -0.00045 0.00062
Se2 0.00004 0.00308 0.00548
Se3 0.00009 -0.00073 0.00077
Se4 0.00302 -0.00094 -0.00049
Sb1 -0.00064 -0.00080 0.00029

Cl1 moved by -0.00782 -0.01280 0.00000
S1 -0.00661 0.00120 -0.00005
Cl1 0.04901 0.03059 0.02026
Cl2 -0.00034 0.00027 0.00064
Cl3 -0.00390 -0.01426 -0.00896
Zn1 -0.03604 -0.01647 -0.02059
Zn2 0.00009 0.00074 0.00132
Zn3 0.00007 0.00125 -0.00001
Zn4 0.00095 -0.00069 0.00042
Zn5 -0.00025 0.00130 0.00262
Se1 -0.00038 -0.00003 -0.00063
Se2 -0.00005 -0.00124 0.00140
Se3 -0.00009 -0.00043 -0.00123
Se4 -0.00309 -0.00065 0.00443
Sb1 0.00064 -0.00157 0.00035

Cl1 moved by 0.00000 -0.00098 0.01497
S1 0.00000 -0.00067 0.01814
Cl1 0.00001 -0.02650 -0.06667
Cl2 0.00000 -0.00152 0.00681
Cl3 0.00000 0.00416 -0.00406
Zn1 -0.00001 0.02400 0.03583
Zn2 0.00000 0.00180 -0.00437
Zn3 0.00000 0.00023 -0.00211
Zn4 0.00000 -0.00324 -0.00463
Zn5 0.00000 0.00382 0.00132
Se1 0.00000 -0.00178 0.00386
Se2 0.00000 0.00356 0.00578
Se3 0.00000 -0.00088 0.00147
Se4 0.00000 -0.00484 0.01005
Sb1 0.00000 0.00185 -0.00143

Cl1 moved by 0.00000 0.00098 -0.01497
S1 0.00000 0.00061 -0.01932
Cl1 -0.00001 0.02577 0.05690
Cl2 0.00000 0.00182 -0.00408
Cl3 0.00000 -0.00196 -0.00219
Zn1 0.00001 -0.02493 -0.03241
Zn2 0.00000 -0.00077 0.00489
Zn3 0.00000 0.00174 0.00085
Zn4 0.00000 0.00283 0.00427
Zn5 0.00000 -0.00336 -0.00044
Se1 0.00000 0.00129 -0.00384
Se2 0.00000 -0.00170 0.00108
Se3 0.00000 -0.00028 -0.00189
Se4 0.00000 0.00313 -0.00593
Sb1 0.00000 -0.00417 0.00209

Cl2 moved by 0.00782 0.01280 0.00000
S1 0.00282 0.00188 -0.00413
Cl1 0.00034 -0.00077 -0.00618
Cl2 -0.00297 -0.07949 0.02234
Cl3 -0.00005 0.00080 -0.00353
Zn1 0.00029 -0.00095 0.00376
Zn2 -0.00056 0.04399 -0.00627
Zn3 0.00000 0.00128 0.00006
Zn4 -0.00114 0.00242 -0.01090
Zn5 0.00008 0.00228 0.00099
Se1 0.00253 0.01312 -0.00518
Se2 0.00012 0.00158 0.00414
Se3 -0.00084 0.01650 -0.00033
Se4 0.00014 -0.00076 0.00186
Sb1 -0.00076 -0.00189 0.00337

Cl2 moved by -0.00782 -0.01280 0.00000
S1 -0.00286 -0.00196 0.00314
Cl1 -0.00034 -0.00055 -0.00332
Cl2 0.00321 0.07604 -0.01938
Cl3 0.00005 0.00134 -0.00281
Zn1 -0.00028 0.00069 -0.00060
Zn2 0.00016 -0.03948 0.00637
Zn3 0.00000 0.00069 -0.00131
Zn4 0.00126 -0.00279 0.01085
Zn5 -0.00009 -0.00180 -0.00004
Se1 -0.00244 -0.01344 0.00499
Se2 -0.00012 0.00022 0.00268
Se3 0.00084 -0.01765 0.00007
Se4 -0.00013 -0.00084 0.00204
Sb1 0.00075 -0.00046 -0.00270

Cl2 moved by 0.00000 -0.00098 0.01497
S1 0.00000 -0.00337 0.02119
Cl1 0.00000 0.00018 0.00087
Cl2 0.00001 0.03180 -0.11393
Cl3 0.00000 0.00134 -0.00156
Zn1 0.00000 0.00270 -0.00694
Zn2 0.00000 -0.00026 0.01262
Zn3 0.00000 0.00094 -0.00059
Zn4 -0.00001 -0.02182 0.07409
Zn5 0.00000 -0.00485 -0.00129
Se1 0.00000 -0.01079 0.00152
Se2 0.00000 0.00391 0.00576
Se3 0.00000 -0.00125 0.00260
Se4 0.00000 -0.00239 0.00238
Sb1 0.00000 0.00386 0.00326

Cl2 moved by 0.00000 0.00098 -0.01497
S1 0.00000 0.00325 -0.02166
Cl1 0.00000 -0.00151 -0.01034
Cl2 -0.00001 -0.02890 0.11083
Cl3 0.00000 0.00077 -0.00482
Zn1 0.00000 -0.00291 0.01009
Zn2 0.00000 0.00132 -0.01205
Zn3 0.00000 0.00104 -0.00073
Zn4 0.00001 0.01908 -0.06886
Zn5 0.00000 0.00528 0.00232
Se1 0.00000 0.01033 -0.00143
Se2 0.00000 -0.00222 0.00098
Se3 0.00000 0.00001 -0.00304
Se4 0.00000 0.00081 0.00155
Sb1 0.00000 -0.00635 -0.00284

Cl3 moved by 0.00782 0.01280 0.00000
S1 -0.00073 0.01532 0.00000
Cl1 0.00392 0.01469 -0.00106
Cl2 -0.00005 -0.00011 0.00157
Cl3 -0.00515 -0.09938 -0.01365
Zn1 -0.00092 0.06463 -0.00265
Zn2 0.00035 -0.00033 -0.00159
Zn3 -0.00001 0.00051 -0.00140
Zn4 0.00005 0.00172 0.00046
Zn5 -0.00037 0.00321 0.00777
Se1 0.00019 -0.00042 0.00169
Se2 0.00037 0.00066 0.00368
Se3 0.00233 0.00056 0.00346
Se4 0.00003 -0.00081 0.00233
Sb1 -0.00001 -0.00026 -0.00063

Cl3 moved by -0.00782 -0.01280 0.00000
S1 0.00073 -0.01546 -0.00105
Cl1 -0.00378 -0.01581 -0.00829
Cl2 0.00005 0.00043 0.00112
Cl3 0.00552 0.09644 0.00770
Zn1 0.00035 -0.06002 0.00554
Zn2 -0.00036 0.00135 0.00214
Zn3 0.00001 0.00145 0.00011
Zn4 -0.00006 -0.00213 -0.00074
Zn5 0.00047 -0.00274 -0.00703
Se1 -0.00019 -0.00006 -0.00167
Se2 -0.00037 0.00113 0.00315
Se3 -0.00236 -0.00171 -0.00382
Se4 -0.00003 -0.00080 0.00160
Sb1 0.00001 -0.00209 0.00124

Cl3 moved by 0.00000 -0.00098 0.01497
S1 0.00000 -0.00260 0.00169
Cl1 0.00000 0.00484 -0.00555
Cl2 0.00000 -0.00025 0.00295
Cl3 0.00001 -0.00274 -0.09713
Zn1 0.00000 -0.02023 0.01275
Zn2 0.00000 -0.00141 -0.00640
Zn3 0.00000 0.00061 -0.00347
Zn4 0.00000 0.00308 -0.00040
Zn5 -0.00001 0.01845 0.06451
Se1 0.00000 -0.00088 0.00619
Se2 0.00000 0.00053 0.00690
Se3 0.00000 0.00172 0.01820
Se4 0.00000 -0.00093 0.00321
Sb1 0.00000 -0.00020 -0.00345

Cl3 moved by 0.00000 0.00098 -0.01497
S1 0.00000 0.00252 -0.00261
Cl1 0.00000 -0.00625 -0.00401
Cl2 0.00000 0.00055 -0.00022
Cl3 -0.00001 0.00733 0.09530
Zn1 0.00000 0.01970 -0.00928
Zn2 0.00000 0.00247 0.00697
Zn3 0.00000 0.00137 0.00220
Zn4 0.00000 -0.00353 0.00005
Zn5 0.00001 -0.02006 -0.06794
Se1 0.00000 0.00040 -0.00618
Se2 0.00000 0.00125 0.00000
Se3 0.00000 -0.00292 -0.01905
Se4 0.00000 -0.00067 0.00073
Sb1 0.00000 -0.00218 0.00405

Zn1 moved by 0.00782 0.01280 0.00000
S1 -0.00005 0.01351 -0.02642
Cl1 0.03601 0.01569 0.01782
Cl2 0.00029 -0.00066 0.00369
Cl3 -0.00040 0.06096 -0.01607
Zn1 -0.03609 -0.09746 0.00751
Zn2 -0.00003 0.00282 0.00239
Zn3 0.00004 0.00164 -0.00013
Zn4 -0.00001 -0.00582 -0.00163
Zn5 0.00022 0.01193 0.01309
Se1 -0.00004 -0.00028 -0.00121
Se2 -0.00008 0.00157 0.00371
Se3 0.00022 -0.00073 -0.00456
Se4 -0.00020 -0.00039 0.00210
Sb1 0.00010 -0.00279 -0.00032

Zn1 moved by -0.00782 -0.01280 0.00000
S1 -0.00021 -0.01377 0.02520
Cl1 -0.03351 -0.01665 -0.02616
Cl2 -0.00028 0.00098 -0.00101
Cl3 0.00087 -0.06367 0.00993
Zn1 0.03339 0.10190 -0.00534
Zn2 0.00003 -0.00180 -0.00181
Zn3 -0.00004 0.00032 -0.00113
Zn4 0.00000 0.00540 0.00136
Zn5 -0.00022 -0.01155 -0.01223
Se1 0.00004 -0.00020 0.00120
Se2 0.00008 0.00022 0.00310
Se3 -0.00022 -0.00041 0.00412
Se4 0.00019 -0.00122 0.00181
Sb1 -0.00011 0.00044 0.00095

Zn1 moved by 0.00000 -0.00098 0.01497
S1 -0.00001 -0.02564 0.06958
Cl1 0.00000 0.02352 0.02918
Cl2 0.00000 0.00278 -0.00723
Cl3 0.00000 -0.00818 0.00845
Zn1 0.00001 0.01317 -0.11162
Zn2 0.00000 -0.00219 0.00864
Zn3 0.00000 0.00267 0.00286
Zn4 0.00000 0.00387 0.01236
Zn5 0.00000 -0.00941 -0.01082
Se1 0.00000 0.00181 -0.00730
Se2 0.00000 0.00103 0.00166
Se3 0.00000 0.00109 -0.00266
Se4 0.00000 0.00005 0.00058
Sb1 0.00000 -0.00458 0.00632

Zn1 moved by 0.00000 0.00098 -0.01497
S1 0.00001 0.02811 -0.07538
Cl1 0.00001 -0.02430 -0.03898
Cl2 0.00000 -0.00244 0.00984
Cl3 0.00000 0.01092 -0.01495
Zn1 -0.00001 -0.01717 0.12033
Zn2 0.00000 0.00320 -0.00799
Zn3 0.00000 -0.00067 -0.00412
Zn4 0.00000 -0.00426 -0.01273
Zn5 0.00000 0.00984 0.01181
Se1 0.00000 -0.00227 0.00724
Se2 0.00000 0.00077 0.00514
Se3 0.00000 -0.00223 0.00216
Se4 0.00000 -0.00165 0.00326
Sb1 0.00000 0.00217 -0.00564

Zn2 moved by 0.00782 0.01280 0.00000
S1 0.00024 -0.00027 0.00373
Cl1 -0.00009 -0.00088 -0.00366
Cl2 -0.00021 0.04017 0.00360
Cl3 0.00036 0.00023 -0.00488
Zn1 -0.00002 0.00219 -0.00058
Zn2 -0.05180 -0.06617 0.01456
Zn3 -0.00078 -0.00037 -0.00441
Zn4 0.00034 0.00787 -0.01224
Zn5 -0.00064 -0.00467 0.00008
Se1 0.05200 0.01314 -0.02049
Se2 -0.00142 -0.00110 0.00459
Se3 0.00103 0.00607 0.01416
Se4 -0.00134 -0.00026 0.00219
Sb1 0.00233 0.00405 0.00334

Zn2 moved by -0.00782 -0.01280 0.00000
S1 -0.00024 0.00020 -0.00466
Cl1 0.00009 -0.00044 -0.00583
Cl2 0.00052 -0.04330 -0.00049
Cl3 -0.00035 0.00191 -0.00146
Zn1 0.00003 -0.00244 0.00372
Zn2 0.04933 0.07050 -0.01325
Zn3 0.00076 0.00236 0.00311
Zn4 -0.00035 -0.00838 0.01208
Zn5 0.00062 0.00515 0.00087
Se1 -0.04969 -0.01332 0.01927
Se2 0.00142 0.00290 0.00222
Se3 -0.00111 -0.00734 -0.01460
Se4 0.00137 -0.00133 0.00172
Sb1 -0.00239 -0.00645 -0.00271

Zn2 moved by 0.00000 -0.00098 0.01497
S1 0.00000 -0.00182 -0.00327
Cl1 0.00000 -0.00185 -0.00952
Cl2 0.00000 -0.01025 0.01294
Cl3 0.00000 -0.00105 -0.00984
Zn1 0.00000 0.00215 0.01020
Zn2 0.00001 0.02060 -0.12166
Zn3 0.00000 -0.00076 0.00576
Zn4 0.00000 0.00729 -0.00766
Zn5 0.00000 -0.00321 0.01050
Se1 -0.00001 -0.02217 0.04659
Se2 0.00000 0.00196 0.00350
Se3 -0.00001 0.01598 0.05672
Se4 0.00000 -0.00007 -0.00070
Sb1 0.00000 -0.00683 0.00642

Zn2 moved by 0.00000 0.00098 -0.01497
S1 0.00000 0.00173 0.00236
Cl1 0.00000 0.00054 0.00006
Cl2 0.00000 0.01089 -0.01045
Cl3 0.00000 0.00319 0.00355
Zn1 0.00000 -0.00241 -0.00708
Zn2 -0.00001 -0.02229 0.11934
Zn3 0.00000 0.00275 -0.00712
Zn4 0.00000 -0.00774 0.00737
Zn5 0.00000 0.00368 -0.00943
Se1 0.00001 0.02253 -0.04706
Se2 0.00000 -0.00018 0.00328
Se3 0.00001 -0.01562 -0.05365
Se4 0.00000 -0.00152 0.00459
Sb1 0.00000 0.00445 -0.00576

Zn3 moved by 0.00782 0.01280 0.00000
S1 0.00001 -0.00015 -0.00077
Cl1 -0.00007 -0.00092 -0.00540
Cl2 0.00000 0.00047 0.00132
Cl3 -0.00001 0.00060 -0.00353
Zn1 0.00004 0.00054 0.00303
Zn2 -0.00077 -0.00084 -0.00129
Zn3 -0.03969 -0.09324 -0.01554
Zn4 -0.00001 0.00028 -0.00043
Zn5 -0.00011 -0.00032 0.00086
Se1 0.00171 0.00778 0.02384
Se2 0.03691 0.01670 -0.02153
Se3 0.00043 -0.00063 -0.00135
Se4 0.00004 0.04358 0.02634
Sb1 0.00152 0.02617 -0.00557

Zn3 moved by -0.00782 -0.01280 0.00000
S1 -0.00001 0.00005 -0.00013
Cl1 0.00007 -0.00039 -0.00408
Cl2 0.00000 -0.00013 0.00136
Cl3 0.00001 0.00153 -0.00282
Zn1 -0.00004 -0.00078 0.00009
Zn2 0.00076 0.00189 0.00189
Zn3 0.03704 0.09782 0.01664
Zn4 0.00001 -0.00072 0.00015
Zn5 0.00011 0.00078 0.00011
Se1 -0.00188 -0.00848 -0.02384
Se2 -0.03450 -0.01432 0.02716
Se3 -0.00042 -0.00053 0.00088
Se4 0.00030 -0.04818 -0.02360
Sb1 -0.00143 -0.02853 0.00618

Zn3 moved by 0.00000 -0.00098 0.01497
S1 0.00000 0.00008 -0.00247
Cl1 0.00000 -0.00137 -0.00622
Cl2 0.00000 0.00095 0.00146
Cl3 0.00000 0.00022 -0.00603
Zn1 0.00000 0.00041 0.00497
Zn2 0.00000 -0.00375 0.00663
Zn3 0.00001 -0.01181 -0.10755
Zn4 0.00000 0.00107 0.00182
Zn5 0.00000 -0.00038 0.00377
Se1 -0.00001 0.01759 0.06460
Se2 -0.00001 -0.02357 0.04855
Se3 0.00000 -0.00022 -0.00374
Se4 0.00000 0.02389 0.02153
Sb1 0.00000 -0.00311 -0.02733

Zn3 moved by 0.00000 0.00098 -0.01497
S1 0.00000 -0.00018 0.00158
Cl1 0.00000 0.00006 -0.00326
Cl2 0.00000 -0.00060 0.00121
Cl3 0.00000 0.00191 -0.00030
Zn1 0.00000 -0.00066 -0.00186
Zn2 0.00000 0.00483 -0.00592
Zn3 -0.00001 0.01127 0.10206
Zn4 0.00000 -0.00152 -0.00210
Zn5 0.00000 0.00084 -0.00282
Se1 0.00001 -0.01635 -0.06070
Se2 0.00000 0.02609 -0.04183
Se3 0.00000 -0.00095 0.00331
Se4 0.00000 -0.02541 -0.01729
Sb1 0.00000 0.00068 0.02792

Zn4 moved by 0.00782 0.01280 0.00000
S1 0.04794 0.01535 0.01809
Cl1 -0.00095 -0.00020 -0.00730
Cl2 -0.00129 0.00266 -0.01596
Cl3 0.00005 0.00298 -0.00024
Zn1 -0.00001 -0.00571 0.00466
Zn2 0.00033 0.00861 0.00722
Zn3 -0.00001 0.00149 0.00050
Zn4 -0.04584 -0.08544 -0.00406
Zn5 -0.00172 0.01210 -0.00672
Se1 0.00023 -0.00101 -0.00304
Se2 0.00000 0.00170 0.00344
Se3 0.00128 0.05091 0.00237
Se4 0.00000 -0.00088 0.00184
Sb1 -0.00002 -0.00256 -0.00082

Zn4 moved by -0.00782 -0.01280 0.00000
S1 -0.04536 -0.01511 -0.01778
Cl1 0.00095 -0.00112 -0.00217
Cl2 0.00111 -0.00255 0.01863
Cl3 -0.00005 -0.00087 -0.00613
Zn1 0.00000 0.00550 -0.00156
Zn2 -0.00035 -0.00765 -0.00670
Zn3 0.00001 0.00048 -0.00177
Zn4 0.04307 0.08870 0.00279
Zn5 0.00180 -0.01172 0.00776
Se1 -0.00023 0.00055 0.00304
Se2 0.00000 0.00009 0.00338
Se3 -0.00098 -0.05579 -0.00304
Se4 0.00000 -0.00073 0.00208
Sb1 0.00002 0.00021 0.00146

Zn4 moved by 0.00000 -0.00098 0.01497
S1 0.00000 0.01602 0.03287
Cl1 0.00000 -0.00137 -0.00901
Cl2 -0.00001 -0.01166 0.07060
Cl3 0.00000 0.00163 -0.00356
Zn1 0.00000 -0.00143 0.01378
Zn2 0.00000 -0.01432 -0.00869
Zn3 0.00000 0.00061 0.00121
Zn4 0.00001 0.00082 -0.11519
Zn5 0.00000 0.00912 -0.00224
Se1 0.00000 0.00356 -0.00129
Se2 0.00000 -0.00014 0.00228
Se3 0.00000 -0.00197 0.01120
Se4 0.00000 -0.00016 0.00098
Sb1 0.00000 -0.00072 0.00706

Zn4 moved by 0.00000 0.00098 -0.01497
S1 0.00001 -0.01556 -0.03384
Cl1 0.00000 0.00005 -0.00042
Cl2 0.00001 0.01422 -0.07334
Cl3 0.00000 0.00052 -0.00275
Zn1 0.00000 0.00120 -0.01060
Zn2 0.00000 0.01537 0.00926
Zn3 0.00000 0.00136 -0.00249
Zn4 -0.00002 -0.00458 0.12028
Zn5 0.00000 -0.00875 0.00317
Se1 0.00000 -0.00403 0.00128
Se2 0.00000 0.00193 0.00452
Se3 0.00000 0.00133 -0.01159
Se4 0.00000 -0.00144 0.00293
Sb1 0.00000 -0.00164 -0.00642

Zn5 moved by 0.00782 0.01280 0.00000
S1 0.00199 0.04951 0.00004
Cl1 0.00024 -0.00172 -0.00175
Cl2 0.00008 0.00220 -0.00284
Cl3 -0.00050 0.00397 0.01348
Zn1 0.00021 0.01159 -0.00587
Zn2 -0.00064 -0.00439 -0.00297
Zn3 -0.00011 0.00044 -0.00119
Zn4 -0.00173 0.01165 0.00824
Zn5 -0.04641 -0.08886 0.00576
Se1 -0.00047 0.00035 0.00216
Se2 -0.00006 0.00041 0.00335
Se3 0.04735 0.01575 -0.02139
Se4 -0.00003 -0.00088 0.00195
Sb1 0.00006 -0.00002 0.00101

Zn5 moved by -0.00782 -0.01280 0.00000
S1 -0.00168 -0.05359 -0.00094
Cl1 -0.00024 0.00041 -0.00775
Cl2 -0.00009 -0.00188 0.00555
Cl3 0.00035 -0.00198 -0.01977
Zn1 -0.00023 -0.01188 0.00905
Zn2 0.00063 0.00543 0.00356
Zn3 0.00011 0.00154 -0.00008
Zn4 0.00180 -0.01217 -0.00860
Zn5 0.04374 0.09316 -0.00360
Se1 0.00047 -0.00083 -0.00218
Se2 0.00006 0.00139 0.00347
Se3 -0.04487 -0.01653 0.01968
Se4 0.00003 -0.00072 0.00197
Sb1 -0.00006 -0.00234 -0.00038

Zn5 moved by 0.00000 -0.00098 0.01497
S1 0.00000 -0.00162 0.01275
Cl1 0.00000 -0.00306 -0.00424
Cl2 0.00000 0.00062 -0.00011
Cl3 -0.00001 0.01050 0.06452
Zn1 0.00000 0.01379 -0.00822
Zn2 0.00000 0.00045 0.01047
Zn3 0.00000 0.00147 0.00274
Zn4 0.00000 -0.00962 -0.00404
Zn5 0.00001 0.01093 -0.11421
Se1 0.00000 0.00111 -0.00644
Se2 0.00000 0.00065 0.00158
Se3 0.00000 -0.02228 0.03958
Se4 0.00000 -0.00033 0.00060
Sb1 0.00000 -0.00260 0.00501

Zn5 moved by 0.00000 0.00098 -0.01497
S1 0.00000 0.00208 -0.01371
Cl1 0.00000 0.00175 -0.00522
Cl2 0.00000 -0.00028 0.00277
Cl3 0.00001 -0.00642 -0.06652
Zn1 0.00000 -0.01401 0.01133
Zn2 0.00000 0.00062 -0.00991
Zn3 0.00000 0.00050 -0.00400
Zn4 0.00000 0.00914 0.00377
Zn5 -0.00001 -0.01385 0.11129
Se1 0.00000 -0.00158 0.00639
Se2 0.00000 0.00115 0.00523
Se3 0.00000 0.02193 -0.04036
Se4 0.00000 -0.00127 0.00331
Sb1 0.00000 0.00023 -0.00437

Se1 moved by 0.00782 0.01280 0.00000
S1 0.00010 0.00003 -0.00206
Cl1 0.00039 -0.00087 -0.00608
Cl2 0.00246 0.01339 -0.00675
Cl3 0.00019 0.00088 -0.00375
Zn1 -0.00004 -0.00015 0.00332
Zn2 0.04963 0.01362 -0.01730
Zn3 0.00183 0.00923 0.01424
Zn4 0.00022 -0.00099 0.00304
Zn5 -0.00047 0.00080 0.00169
Se1 -0.06465 -0.04380 0.00740
Se2 0.00569 0.00115 0.00292
Se3 0.00263 -0.00084 0.00128
Se4 0.00548 0.00566 0.00346
Sb1 -0.00347 0.00189 -0.00141

Se1 moved by -0.00782 -0.01280 0.00000
S1 -0.00010 -0.00013 0.00116
Cl1 -0.00037 -0.00045 -0.00342
Cl2 -0.00252 -0.01318 0.00958
Cl3 -0.00019 0.00124 -0.00263
Zn1 0.00004 -0.00007 -0.00016
Zn2 -0.05205 -0.01284 0.01921
Zn3 -0.00177 -0.00702 -0.01580
Zn4 -0.00023 0.00057 -0.00335
Zn5 0.00047 -0.00038 -0.00069
Se1 0.06686 0.04344 -0.00836
Se2 -0.00571 0.00062 0.00389
Se3 -0.00262 -0.00034 -0.00180
Se4 -0.00524 -0.00722 0.00035
Sb1 0.00343 -0.00424 0.00202

Se1 moved by 0.00000 -0.00098 0.01497
S1 0.00000 0.00002 0.00282
Cl1 0.00000 0.00009 -0.00074
Cl2 0.00000 -0.00685 0.00304
Cl3 0.00000 0.00305 0.00319
Zn1 0.00000 -0.00153 -0.00593
Zn2 -0.00001 -0.02419 0.04725
Zn3 -0.00001 0.02735 0.06074
Zn4 0.00000 -0.00371 -0.00189
Zn5 0.00000 0.00272 -0.00585
Se1 0.00002 0.01361 -0.14874
Se2 0.00000 -0.00251 0.01498
Se3 0.00000 -0.00093 0.01547
Se4 0.00000 -0.00043 0.00564
Sb1 0.00000 -0.00668 0.00999

Se1 moved by 0.00000 0.00098 -0.01497
S1 0.00000 -0.00012 -0.00372
Cl1 0.00000 -0.00140 -0.00873
Cl2 0.00000 0.00707 -0.00038
Cl3 0.00000 -0.00092 -0.00952
Zn1 0.00000 0.00128 0.00905
Zn2 0.00000 0.02432 -0.04615
Zn3 0.00001 -0.02723 -0.06591
Zn4 0.00000 0.00327 0.00163
Zn5 0.00000 -0.00226 0.00683
Se1 -0.00002 -0.01141 0.15218
Se2 0.00000 0.00432 -0.00856
Se3 0.00000 -0.00019 -0.01564
Se4 0.00000 -0.00117 -0.00182
Sb1 0.00000 0.00443 -0.00927

Se2 moved by 0.00782 0.01280 0.00000
S1 0.00002 -0.00018 -0.00004
Cl1 0.00005 0.00146 -0.00240
Cl2 0.00012 0.00084 0.00401
Cl3 0.00037 0.00083 -0.00350
Zn1 -0.00008 0.00056 0.00172
Zn2 -0.00142 -0.00150 0.00109
Zn3 0.03452 0.01613 -0.02019
Zn4 0.00000 0.00059 -0.00098
Zn5 -0.00006 -0.00027 0.00024
Se1 0.00568 0.00004 -0.00292
Se2 -0.04969 -0.10064 -0.02798
Se3 0.00047 -0.00040 -0.00064
Se4 0.00694 0.03010 0.00015
Sb1 0.00307 0.05244 0.05143

Se2 moved by -0.00782 -0.01280 0.00000
S1 -0.00002 0.00008 -0.00086
Cl1 -0.00004 -0.00286 -0.00718
Cl2 -0.00012 -0.00053 -0.00132
Cl3 -0.00037 0.00130 -0.00285
Zn1 0.00008 -0.00079 0.00140
Zn2 0.00142 0.00250 -0.00048
Zn3 -0.03689 -0.01488 0.02027
Zn4 0.00000 -0.00102 0.00069
Zn5 0.00006 0.00071 0.00073
Se1 -0.00572 -0.00049 0.00289
Se2 0.05235 0.10129 0.03140
Se3 -0.00047 -0.00077 0.00017
Se4 -0.00692 -0.03147 0.00398
Sb1 -0.00335 -0.05307 -0.04884

Se2 moved by 0.00000 -0.00098 0.01497
S1 0.00000 -0.00016 0.00070
Cl1 0.00000 0.00153 -0.00244
Cl2 0.00000 0.00096 0.00359
Cl3 0.00000 0.00140 0.00028
Zn1 0.00000 0.00019 -0.00017
Zn2 0.00000 0.00206 0.00046
Zn3 0.00000 -0.02908 0.04426
Zn4 0.00000 -0.00024 -0.00119
Zn5 0.00000 0.00020 -0.00133
Se1 0.00000 -0.00081 0.01210
Se2 0.00002 -0.02693 -0.12213
Se3 0.00000 -0.00057 0.00171
Se4 0.00000 -0.00686 -0.01181
Sb1 -0.00001 0.05832 0.07597

Se2 moved by 0.00000 0.00098 -0.01497
S1 0.00000 0.00007 -0.00160
Cl1 0.00000 -0.00291 -0.00710
Cl2 0.00000 -0.00064 -0.00090
Cl3 0.00000 0.00074 -0.00671
Zn1 0.00000 -0.00043 0.00329
Zn2 0.00000 -0.00101 0.00018
Zn3 0.00000 0.03021 -0.04548
Zn4 0.00000 -0.00019 0.00092
Zn5 0.00000 0.00026 0.00229
Se1 0.00000 0.00036 -0.01181
Se2 -0.00002 0.02710 0.12743
Se3 0.00000 -0.00059 -0.00218
Se4 0.00000 0.00534 0.01560
Sb1 0.00001 -0.05830 -0.07394

Se3 moved by 0.00782 0.01280 0.00000
S1 0.00565 0.03035 -0.00182
Cl1 0.00009 -0.00081 -0.00500
Cl2 -0.00084 0.01722 0.00183
Cl3 0.00234 0.00218 -0.00113
Zn1 0.00022 -0.00028 0.00295
Zn2 0.00109 0.00729 0.01414
Zn3 0.00042 0.00093 -0.00033
Zn4 0.00094 0.05494 0.00205
Zn5 0.04485 0.01618 -0.01669
Se1 0.00260 -0.00048 -0.00032
Se2 0.00047 0.00108 0.00343
Se3 -0.05770 -0.12634 -0.00114
Se4 0.00013 -0.00090 0.00194
Sb1 -0.00027 -0.00136 0.00007

Se3 moved by -0.00782 -0.01280 0.00000
S1 -0.00563 -0.03041 0.00108
Cl1 -0.00009 -0.00051 -0.00447
Cl2 0.00084 -0.01694 0.00068
Cl3 -0.00234 -0.00009 -0.00523
Zn1 -0.00022 0.00004 0.00013
Zn2 -0.00105 -0.00611 -0.01372
Zn3 -0.00043 0.00103 -0.00095
Zn4 -0.00132 -0.05175 -0.00211
Zn5 -0.04737 -0.01610 0.01902
Se1 -0.00265 0.00002 0.00035
Se2 -0.00047 0.00071 0.00339
Se3 0.06058 0.12181 -0.00072
Se4 -0.00013 -0.00071 0.00198
Sb1 0.00027 -0.00099 0.00056

Se3 moved by 0.00000 -0.00098 0.01497
S1 0.00000 -0.00005 -0.00250
Cl1 0.00000 0.00052 -0.00296
Cl2 0.00000 -0.00134 0.00406
Cl3 0.00000 0.00527 0.01577
Zn1 0.00000 -0.00519 -0.00127
Zn2 -0.00001 0.01605 0.05376
Zn3 0.00000 -0.00031 -0.00427
Zn4 0.00000 -0.00133 0.01127
Zn5 0.00000 -0.02545 0.04029
Se1 0.00000 0.00157 0.01555
Se2 0.00000 0.00042 0.00531
Se3 0.00002 0.01010 -0.13595
Se4 0.00000 -0.00118 0.00271
Sb1 0.00000 0.00092 -0.00178

Se3 moved by 0.00000 0.00098 -0.01497
S1 0.00000 -0.00022 0.00154
Cl1 0.00000 -0.00183 -0.00652
Cl2 0.00000 0.00174 -0.00147
Cl3 0.00000 -0.00308 -0.02172
Zn1 0.00000 0.00493 0.00442
Zn2 0.00001 -0.01663 -0.05667
Zn3 0.00000 0.00229 0.00300
Zn4 0.00000 0.00051 -0.01162
Zn5 0.00000 0.02503 -0.03924
Se1 0.00000 -0.00206 -0.01585
Se2 0.00000 0.00139 0.00149
Se3 -0.00002 -0.00833 0.13902
Se4 0.00000 -0.00043 0.00120
Sb1 0.00000 -0.00329 0.00240

Se4 moved by 0.00782 0.01280 0.00000
S1 0.00008 -0.00001 -0.00111
Cl1 0.00308 -0.00082 -0.00821
Cl2 0.00013 0.00020 -0.00003
Cl3 0.00003 0.00106 -0.00329
Zn1 -0.00020 0.00031 0.00233
Zn2 -0.00134 0.00104 0.00097
Zn3 -0.00030 0.04833 0.02412
Zn4 0.00000 -0.00029 0.00040
Zn5 -0.00003 0.00014 0.00088
Se1 0.00530 0.00623 0.00075
Se2 0.00687 0.03166 0.00021
Se3 0.00013 -0.00067 -0.00056
Se4 -0.04655 -0.11843 0.02232
Sb1 0.03281 0.03127 -0.03880

Se4 moved by -0.00782 -0.01280 0.00000
S1 -0.00008 -0.00009 0.00020
Cl1 -0.00303 -0.00053 -0.00138
Cl2 -0.00013 0.00013 0.00270
Cl3 -0.00003 0.00106 -0.00307
Zn1 0.00019 -0.00052 0.00081
Zn2 0.00136 -0.00003 -0.00034
Zn3 -0.00004 -0.04343 -0.02406
Zn4 0.00000 -0.00014 -0.00067
Zn5 0.00003 0.00030 0.00009
Se1 -0.00541 -0.00665 -0.00073
Se2 -0.00700 -0.02991 0.00662
Se3 -0.00013 -0.00049 0.00009
Se4 0.04882 0.11450 -0.02107
Sb1 -0.03455 -0.03421 0.04081

Se4 moved by 0.00000 -0.00098 0.01497
S1 0.00000 -0.00004 0.00047
Cl1 0.00000 -0.00348 0.00319
Cl2 0.00000 0.00006 0.00183
Cl3 0.00000 0.00149 -0.00191
Zn1 0.00000 0.00001 0.00017
Zn2 0.00000 0.00075 -0.00237
Zn3 0.00000 0.02680 0.01860
Zn4 0.00000 -0.00036 -0.00116
Zn5 0.00000 0.00022 -0.00090
Se1 0.00000 0.00112 0.00381
Se2 0.00000 -0.00380 -0.01017
Se3 0.00000 -0.00060 0.00054
Se4 0.00001 0.03422 -0.11143
Sb1 -0.00001 -0.05638 0.09931

Se4 moved by 0.00000 0.00098 -0.01497
S1 0.00000 -0.00006 -0.00138
Cl1 0.00000 0.00226 -0.01292
Cl2 0.00000 0.00027 0.00080
Cl3 0.00000 0.00063 -0.00446
Zn1 0.00000 -0.00026 0.00295
Zn2 0.00000 0.00028 0.00298
Zn3 0.00000 -0.02456 -0.02035
Zn4 0.00000 -0.00008 0.00089
Zn5 0.00000 0.00024 0.00188
Se1 0.00000 -0.00154 -0.00378
Se2 0.00000 0.00540 0.01705
Se3 0.00000 -0.00057 -0.00101
Se4 -0.00001 -0.03436 0.11524
Sb1 0.00001 0.05235 -0.09789

Sb1 moved by 0.00782 0.01280 0.00000
S1 -0.00004 0.00011 0.00046
Cl1 -0.00063 -0.00028 -0.00217
Cl2 -0.00076 -0.00056 0.00568
Cl3 -0.00001 0.00197 -0.00228
Zn1 0.00011 -0.00172 -0.00140
Zn2 0.00233 0.00572 -0.00413
Zn3 0.00144 0.02819 -0.00054
Zn4 -0.00002 -0.00159 0.00017
Zn5 0.00006 0.00137 -0.00064
Se1 -0.00349 0.00278 -0.00447
Se2 0.00334 0.05278 0.05564
Se3 -0.00027 -0.00077 0.00154
Se4 0.03467 0.03224 -0.04316
Sb1 -0.03674 -0.12025 -0.00469

Sb1 moved by -0.00782 -0.01280 0.00000
S1 0.00004 -0.00021 -0.00138
Cl1 0.00065 -0.00105 -0.00737
Cl2 0.00075 0.00087 -0.00296
Cl3 0.00001 0.00014 -0.00409
Zn1 -0.00011 0.00152 0.00458
Zn2 -0.00239 -0.00478 0.00482
Zn3 -0.00150 -0.02651 -0.00089
Zn4 0.00001 0.00118 -0.00044
Zn5 -0.00007 -0.00095 0.00163
Se1 0.00340 -0.00334 0.00463
Se2 -0.00308 -0.05274 -0.05097
Se3 0.00028 -0.00039 -0.00204
Se4 -0.03270 -0.03324 0.04555
Sb1 0.03469 0.11951 0.00892

Sb1 moved by 0.00000 -0.00098 0.01497
S1 0.00000 0.00028 -0.00497
Cl1 0.00000 -0.00074 -0.00675
Cl2 0.00000 0.00382 0.00441
Cl3 0.00000 -0.00010 -0.00707
Zn1 0.00000 -0.00073 0.00776
Zn2 0.00000 0.00366 0.00700
Zn3 0.00000 -0.00798 -0.02874
Zn4 0.00000 -0.00145 0.00653
Zn5 0.00000 0.00095 0.00534
Se1 0.00000 -0.00252 0.00986
Se2 -0.00001 0.05431 0.07736
Se3 0.00000 -0.00085 -0.00249
Se4 -0.00001 -0.04898 0.10039
Sb1 0.00002 0.00035 -0.16864

Sb1 moved by 0.00000 0.00098 -0.01497
S1 0.00000 -0.00037 0.00401
Cl1 0.00000 -0.00060 -0.00282
Cl2 0.00000 -0.00339 -0.00149
Cl3 0.00000 0.00222 0.00071
Zn1 0.00000 0.00051 -0.00455
Zn2 0.00000 -0.00262 -0.00633
Zn3 0.00000 0.00996 0.02743
Zn4 0.00000 0.00100 -0.00672
Zn5 0.00000 -0.00050 -0.00433
Se1 0.00000 0.00196 -0.00984
Se2 0.00001 -0.05490 -0.07206
Se3 0.00000 -0.00031 0.00201
Se4 0.00001 0.04909 -0.09751
Sb1 -0.00002 -0.00203 0.17150
```

### The stretched cell

Its vectors, as rows in Å, are:

```
 3.9034   0.0002   0.0005
-0.0003   6.4032  -0.0066
-0.0018  -0.9118  13.8978
```

It returned this stress in GPa, positive in tension:

```
0.2987  0.0000  0.0000
0.0000  0.2996  0.0007
0.0000  0.0007  0.2940
```

So its pressure is -0.2989 GPa from the relaxed cell's 0.0014, at a volume +1.20% from it. The largest force left on an atom is 4.5 meV/Å. Its displaced cells returned these forces in eV/Å, with the shifts in Å:

```
at rest
S1 0.00000 -0.00006 -0.00049
Cl1 0.00000 -0.00053 -0.00444
Cl2 0.00000 0.00018 0.00119
Cl3 0.00000 0.00098 -0.00254
Zn1 0.00000 -0.00016 0.00162
Zn2 0.00000 0.00052 0.00016
Zn3 0.00000 0.00091 -0.00075
Zn4 0.00000 -0.00022 -0.00004
Zn5 0.00000 0.00024 0.00036
Se1 0.00000 -0.00010 0.00007
Se2 0.00000 0.00085 0.00288
Se3 0.00000 -0.00062 -0.00012
Se4 0.00000 -0.00083 0.00174
Sb1 0.00000 -0.00116 0.00034

S1 moved by 0.00781 0.01281 -0.00001
S1 -0.05887 -0.12494 0.01043
Cl1 0.00623 -0.00163 -0.00523
Cl2 0.00277 0.00209 -0.00149
Cl3 -0.00074 0.01662 -0.00353
Zn1 0.00035 0.01350 -0.01959
Zn2 0.00024 0.00028 -0.00136
Zn3 0.00001 0.00082 -0.00065
Zn4 0.04253 0.01498 0.01284
Zn5 0.00182 0.05059 0.00136
Se1 0.00010 -0.00001 0.00013
Se2 0.00002 0.00073 0.00279
Se3 0.00549 0.02879 0.00195
Se4 0.00007 -0.00080 0.00173
Sb1 -0.00003 -0.00103 0.00061

S1 moved by -0.00781 -0.01281 0.00001
S1 0.06168 0.12131 -0.01060
Cl1 -0.00632 0.00056 -0.00367
Cl2 -0.00277 -0.00178 0.00391
Cl3 0.00074 -0.01470 -0.00142
Zn1 -0.00022 -0.01366 0.02330
Zn2 -0.00024 0.00076 0.00170
Zn3 -0.00001 0.00100 -0.00085
Zn4 -0.04503 -0.01577 -0.01416
Zn5 -0.00217 -0.04633 -0.00066
Se1 -0.00010 -0.00019 0.00001
Se2 -0.00002 0.00096 0.00297
Se3 -0.00549 -0.03000 -0.00234
Se4 -0.00007 -0.00086 0.00175
Sb1 0.00003 -0.00130 0.00007

S1 moved by 0.00000 -0.00098 0.01497
S1 0.00002 0.02340 -0.15525
Cl1 0.00000 -0.00143 0.01341
Cl2 0.00000 -0.00417 0.02177
Cl3 0.00000 0.00018 -0.00059
Zn1 -0.00001 -0.03144 0.07457
Zn2 0.00000 0.00543 -0.00208
Zn3 0.00000 0.00057 -0.00277
Zn4 -0.00001 0.01827 0.03347
Zn5 0.00000 -0.00373 0.01415
Se1 0.00000 -0.00193 0.00312
Se2 0.00000 0.00136 0.00402
Se3 0.00000 -0.00477 -0.00254
Se4 0.00000 -0.00157 0.00253
Sb1 0.00000 -0.00017 -0.00383

S1 moved by 0.00000 0.00098 -0.01497
S1 -0.00002 -0.01983 0.14899
Cl1 0.00000 0.00036 -0.02187
Cl2 0.00000 0.00457 -0.01978
Cl3 0.00000 0.00180 -0.00440
Zn1 0.00001 0.02849 -0.06658
Zn2 0.00000 -0.00442 0.00238
Zn3 0.00000 0.00124 0.00126
Zn4 0.00001 -0.01932 -0.03322
Zn5 0.00000 0.00383 -0.01334
Se1 0.00000 0.00174 -0.00296
Se2 0.00000 0.00033 0.00172
Se3 0.00000 0.00346 0.00234
Se4 0.00000 -0.00009 0.00093
Sb1 0.00000 -0.00214 0.00453

Cl1 moved by 0.00781 0.01281 -0.00001
S1 0.00627 -0.00116 -0.00133
Cl1 -0.04333 -0.02882 -0.02697
Cl2 0.00032 0.00006 0.00177
Cl3 0.00377 0.01574 0.00356
Zn1 0.03163 0.01426 0.02136
Zn2 -0.00006 0.00029 -0.00086
Zn3 -0.00005 0.00067 -0.00136
Zn4 -0.00092 0.00031 -0.00056
Zn5 0.00026 -0.00089 -0.00189
Se1 0.00028 -0.00030 0.00075
Se2 0.00005 0.00233 0.00425
Se3 0.00009 -0.00074 0.00089
Se4 0.00218 -0.00097 0.00008
Sb1 -0.00048 -0.00080 0.00031

Cl1 moved by -0.00781 -0.01281 0.00001
S1 -0.00629 0.00103 0.00037
Cl1 0.04585 0.02819 0.01929
Cl2 -0.00032 0.00028 0.00064
Cl3 -0.00389 -0.01395 -0.00875
Zn1 -0.03395 -0.01484 -0.01931
Zn2 0.00006 0.00075 0.00116
Zn3 0.00005 0.00115 -0.00015
Zn4 0.00092 -0.00076 0.00046
Zn5 -0.00027 0.00138 0.00265
Se1 -0.00028 0.00009 -0.00059
Se2 -0.00005 -0.00061 0.00154
Se3 -0.00009 -0.00050 -0.00113
Se4 -0.00222 -0.00068 0.00342
Sb1 0.00048 -0.00153 0.00038

Cl1 moved by 0.00000 -0.00098 0.01497
S1 0.00000 -0.00084 0.01703
Cl1 0.00001 -0.02511 -0.06510
Cl2 0.00000 -0.00147 0.00641
Cl3 0.00000 0.00450 -0.00339
Zn1 -0.00001 0.02240 0.03871
Zn2 0.00000 0.00182 -0.00438
Zn3 0.00000 0.00013 -0.00246
Zn4 0.00000 -0.00318 -0.00438
Zn5 0.00000 0.00380 0.00118
Se1 0.00000 -0.00150 0.00391
Se2 0.00000 0.00275 0.00472
Se3 0.00000 -0.00092 0.00153
Se4 0.00000 -0.00392 0.00784
Sb1 0.00000 0.00153 -0.00162

Cl1 moved by 0.00000 0.00098 -0.01497
S1 0.00000 0.00078 -0.01827
Cl1 -0.00001 0.02467 0.05607
Cl2 0.00000 0.00180 -0.00398
Cl3 0.00000 -0.00248 -0.00159
Zn1 0.00001 -0.02344 -0.03526
Zn2 0.00000 -0.00078 0.00463
Zn3 0.00000 0.00168 0.00095
Zn4 0.00000 0.00276 0.00424
Zn5 0.00000 -0.00332 -0.00054
Se1 0.00000 0.00129 -0.00371
Se2 0.00000 -0.00101 0.00107
Se3 0.00000 -0.00031 -0.00173
Se4 0.00000 0.00217 -0.00420
Sb1 0.00000 -0.00381 0.00232

Cl2 moved by 0.00781 0.01281 -0.00001
S1 0.00275 0.00189 -0.00416
Cl1 0.00032 -0.00064 -0.00586
Cl2 -0.00319 -0.07706 0.02252
Cl3 -0.00005 0.00071 -0.00286
Zn1 0.00028 -0.00101 0.00379
Zn2 -0.00045 0.04208 -0.00679
Zn3 0.00000 0.00123 -0.00010
Zn4 -0.00100 0.00238 -0.01016
Zn5 0.00008 0.00231 0.00086
Se1 0.00247 0.01283 -0.00515
Se2 0.00012 0.00144 0.00352
Se3 -0.00083 0.01654 -0.00016
Se4 0.00014 -0.00076 0.00164
Sb1 -0.00066 -0.00194 0.00290

Cl2 moved by -0.00781 -0.01281 0.00001
S1 -0.00280 -0.00198 0.00310
Cl1 -0.00032 -0.00042 -0.00304
Cl2 0.00341 0.07376 -0.01985
Cl3 0.00005 0.00125 -0.00222
Zn1 -0.00029 0.00067 -0.00051
Zn2 0.00007 -0.03767 0.00659
Zn3 0.00000 0.00058 -0.00139
Zn4 0.00111 -0.00275 0.01034
Zn5 -0.00009 -0.00179 -0.00014
Se1 -0.00239 -0.01288 0.00513
Se2 -0.00012 0.00025 0.00223
Se3 0.00084 -0.01776 0.00011
Se4 -0.00013 -0.00089 0.00183
Sb1 0.00066 -0.00038 -0.00219

Cl2 moved by 0.00000 -0.00098 0.01497
S1 0.00000 -0.00335 0.02057
Cl1 0.00000 0.00014 0.00091
Cl2 0.00001 0.03186 -0.11027
Cl3 0.00000 0.00121 -0.00118
Zn1 0.00000 0.00272 -0.00658
Zn2 0.00000 0.00006 0.01297
Zn3 0.00000 0.00096 -0.00076
Zn4 -0.00001 -0.02101 0.07224
Zn5 0.00000 -0.00487 -0.00107
Se1 0.00000 -0.01067 0.00162
Se2 0.00000 0.00367 0.00494
Se3 0.00000 -0.00145 0.00232
Se4 0.00000 -0.00232 0.00214
Sb1 0.00000 0.00305 0.00215

Cl2 moved by 0.00000 0.00098 -0.01497
S1 0.00000 0.00321 -0.02113
Cl1 0.00000 -0.00120 -0.00978
Cl2 -0.00001 -0.02902 0.10700
Cl3 0.00000 0.00072 -0.00393
Zn1 0.00000 -0.00300 0.00985
Zn2 0.00000 0.00101 -0.01268
Zn3 0.00000 0.00086 -0.00079
Zn4 0.00001 0.01831 -0.06693
Zn5 0.00000 0.00533 0.00186
Se1 0.00000 0.01050 -0.00137
Se2 0.00000 -0.00207 0.00074
Se3 0.00000 0.00013 -0.00255
Se4 0.00000 0.00069 0.00135
Sb1 0.00000 -0.00548 -0.00165

Cl3 moved by 0.00781 0.01281 -0.00001
S1 -0.00074 0.01559 -0.00023
Cl1 0.00391 0.01442 -0.00041
Cl2 -0.00005 -0.00010 0.00138
Cl3 -0.00509 -0.09678 -0.01424
Zn1 -0.00082 0.06211 -0.00135
Zn2 0.00036 -0.00035 -0.00172
Zn3 0.00001 0.00049 -0.00153
Zn4 0.00005 0.00176 0.00059
Zn5 -0.00033 0.00315 0.00742
Se1 0.00017 -0.00027 0.00177
Se2 0.00020 0.00070 0.00326
Se3 0.00232 0.00052 0.00360
Se4 0.00003 -0.00092 0.00199
Sb1 -0.00002 -0.00032 -0.00055

Cl3 moved by -0.00781 -0.01281 0.00001
S1 0.00074 -0.01574 -0.00090
Cl1 -0.00376 -0.01526 -0.00834
Cl2 0.00005 0.00045 0.00100
Cl3 0.00544 0.09379 0.00949
Zn1 0.00026 -0.05770 0.00445
Zn2 -0.00036 0.00136 0.00200
Zn3 -0.00001 0.00132 0.00002
Zn4 -0.00005 -0.00216 -0.00065
Zn5 0.00043 -0.00266 -0.00693
Se1 -0.00017 0.00007 -0.00159
Se2 -0.00020 0.00100 0.00250
Se3 -0.00235 -0.00174 -0.00375
Se4 -0.00003 -0.00074 0.00149
Sb1 0.00002 -0.00200 0.00121

Cl3 moved by 0.00000 -0.00098 0.01497
S1 0.00000 -0.00248 0.00129
Cl1 0.00000 0.00548 -0.00522
Cl2 0.00000 -0.00019 0.00255
Cl3 0.00001 -0.00448 -0.09424
Zn1 0.00000 -0.01926 0.01306
Zn2 0.00000 -0.00150 -0.00631
Zn3 0.00000 0.00049 -0.00356
Zn4 0.00000 0.00314 -0.00001
Zn5 -0.00001 0.01819 0.06354
Se1 0.00000 -0.00066 0.00600
Se2 0.00000 0.00075 0.00526
Se3 0.00000 0.00173 0.01806
Se4 0.00000 -0.00112 0.00270
Sb1 0.00000 -0.00011 -0.00316

Cl3 moved by 0.00000 0.00098 -0.01497
S1 0.00000 0.00238 -0.00230
Cl1 0.00000 -0.00662 -0.00375
Cl2 0.00000 0.00052 -0.00012
Cl3 -0.00001 0.00889 0.09365
Zn1 0.00000 0.01865 -0.00949
Zn2 0.00000 0.00257 0.00660
Zn3 0.00000 0.00134 0.00204
Zn4 0.00000 -0.00358 -0.00012
Zn5 0.00001 -0.01976 -0.06713
Se1 0.00000 0.00045 -0.00583
Se2 0.00000 0.00094 0.00053
Se3 0.00000 -0.00299 -0.01869
Se4 0.00000 -0.00054 0.00079
Sb1 0.00000 -0.00223 0.00381

Zn1 moved by 0.00781 0.01281 -0.00001
S1 0.00016 0.01345 -0.02543
Cl1 0.03392 0.01417 0.01665
Cl2 0.00029 -0.00066 0.00359
Cl3 -0.00031 0.05851 -0.01477
Zn1 -0.03433 -0.09311 0.00721
Zn2 -0.00002 0.00286 0.00223
Zn3 0.00003 0.00150 -0.00025
Zn4 -0.00004 -0.00593 -0.00155
Zn5 0.00025 0.01188 0.01316
Se1 -0.00003 -0.00020 -0.00115
Se2 -0.00006 0.00139 0.00311
Se3 0.00022 -0.00078 -0.00448
Se4 -0.00016 -0.00048 0.00184
Sb1 0.00009 -0.00259 -0.00016

Zn1 moved by -0.00781 -0.01281 0.00001
S1 -0.00041 -0.01370 0.02413
Cl1 -0.03167 -0.01494 -0.02445
Cl2 -0.00029 0.00102 -0.00121
Cl3 0.00076 -0.06128 0.00983
Zn1 0.03188 0.09741 -0.00477
Zn2 0.00002 -0.00184 -0.00192
Zn3 -0.00003 0.00031 -0.00125
Zn4 0.00003 0.00552 0.00149
Zn5 -0.00025 -0.01147 -0.01254
Se1 0.00003 0.00000 0.00130
Se2 0.00006 0.00030 0.00263
Se3 -0.00022 -0.00043 0.00426
Se4 0.00016 -0.00118 0.00163
Sb1 -0.00009 0.00028 0.00085

Zn1 moved by 0.00000 -0.00098 0.01497
S1 -0.00001 -0.02486 0.06795
Cl1 -0.00001 0.02242 0.03242
Cl2 0.00000 0.00275 -0.00708
Cl3 0.00000 -0.00667 0.00940
Zn1 0.00001 0.01220 -0.11294
Zn2 0.00000 -0.00215 0.00822
Zn3 0.00000 0.00238 0.00276
Zn4 0.00000 0.00390 0.01208
Zn5 0.00000 -0.00956 -0.01095
Se1 0.00000 0.00186 -0.00697
Se2 0.00000 0.00088 0.00108
Se3 0.00000 0.00100 -0.00236
Se4 0.00000 0.00007 0.00039
Sb1 0.00000 -0.00423 0.00600

Zn1 moved by 0.00000 0.00098 -0.01497
S1 0.00001 0.02726 -0.07371
Cl1 0.00001 -0.02292 -0.04152
Cl2 0.00000 -0.00238 0.00939
Cl3 0.00000 0.00925 -0.01460
Zn1 -0.00002 -0.01625 0.12152
Zn2 0.00000 0.00316 -0.00786
Zn3 0.00000 -0.00054 -0.00426
Zn4 0.00000 -0.00429 -0.01224
Zn5 0.00000 0.01001 0.01169
Se1 0.00000 -0.00204 0.00708
Se2 0.00000 0.00081 0.00466
Se3 0.00000 -0.00222 0.00209
Se4 0.00000 -0.00172 0.00302
Sb1 0.00000 0.00187 -0.00527

Zn2 moved by 0.00781 0.01281 -0.00001
S1 0.00024 -0.00028 0.00370
Cl1 -0.00006 -0.00075 -0.00334
Cl2 -0.00011 0.03839 0.00360
Cl3 0.00036 0.00012 -0.00433
Zn1 -0.00003 0.00218 -0.00050
Zn2 -0.05049 -0.06393 0.01432
Zn3 -0.00082 -0.00043 -0.00452
Zn4 0.00036 0.00788 -0.01233
Zn5 -0.00064 -0.00474 0.00000
Se1 0.05054 0.01313 -0.01959
Se2 -0.00143 -0.00112 0.00410
Se3 0.00113 0.00611 0.01368
Se4 -0.00130 -0.00027 0.00193
Sb1 0.00224 0.00371 0.00326

Zn2 moved by -0.00781 -0.01281 0.00001
S1 -0.00024 0.00020 -0.00471
Cl1 0.00007 -0.00030 -0.00555
Cl2 0.00041 -0.04138 -0.00078
Cl3 -0.00036 0.00183 -0.00075
Zn1 0.00002 -0.00251 0.00376
Zn2 0.04812 0.06817 -0.01336
Zn3 0.00080 0.00226 0.00300
Zn4 -0.00037 -0.00840 0.01237
Zn5 0.00062 0.00524 0.00072
Se1 -0.04832 -0.01306 0.01858
Se2 0.00143 0.00282 0.00164
Se3 -0.00121 -0.00743 -0.01389
Se4 0.00133 -0.00137 0.00154
Sb1 -0.00229 -0.00608 -0.00258

Zn2 moved by 0.00000 -0.00098 0.01497
S1 0.00000 -0.00182 -0.00317
Cl1 0.00000 -0.00170 -0.00910
Cl2 0.00000 -0.01053 0.01324
Cl3 0.00000 -0.00113 -0.00898
Zn1 0.00000 0.00209 0.00998
Zn2 0.00001 0.02029 -0.12009
Zn3 0.00000 -0.00079 0.00549
Zn4 0.00000 0.00738 -0.00758
Zn5 0.00000 -0.00312 0.01004
Se1 -0.00001 -0.02111 0.04682
Se2 0.00000 0.00184 0.00294
Se3 -0.00001 0.01526 0.05505
Se4 0.00000 -0.00008 -0.00076
Sb1 0.00000 -0.00658 0.00611

Zn2 moved by 0.00000 0.00098 -0.01497
S1 0.00000 0.00172 0.00218
Cl1 0.00000 0.00065 0.00023
Cl2 0.00000 0.01117 -0.01105
Cl3 0.00000 0.00310 0.00394
Zn1 0.00000 -0.00242 -0.00673
Zn2 -0.00001 -0.02188 0.11765
Zn3 0.00000 0.00262 -0.00708
Zn4 0.00000 -0.00782 0.00750
Zn5 0.00000 0.00362 -0.00921
Se1 0.00001 0.02173 -0.04715
Se2 0.00000 -0.00016 0.00277
Se3 0.00001 -0.01500 -0.05188
Se4 0.00000 -0.00156 0.00421
Sb1 0.00000 0.00425 -0.00540

Zn3 moved by 0.00781 0.01281 -0.00001
S1 0.00001 -0.00014 -0.00078
Cl1 -0.00005 -0.00077 -0.00512
Cl2 0.00000 0.00051 0.00125
Cl3 0.00001 0.00056 -0.00293
Zn1 0.00003 0.00044 0.00291
Zn2 -0.00081 -0.00081 -0.00139
Zn3 -0.03831 -0.08975 -0.01543
Zn4 -0.00001 0.00029 -0.00033
Zn5 -0.00010 -0.00028 0.00076
Se1 0.00182 0.00805 0.02374
Se2 0.03537 0.01591 -0.02131
Se3 0.00043 -0.00069 -0.00124
Se4 0.00022 0.04052 0.02558
Sb1 0.00140 0.02616 -0.00572

Zn3 moved by -0.00781 -0.01281 0.00001
S1 -0.00001 0.00003 -0.00020
Cl1 0.00005 -0.00029 -0.00376
Cl2 0.00000 -0.00014 0.00113
Cl3 -0.00001 0.00139 -0.00215
Zn1 -0.00003 -0.00075 0.00034
Zn2 0.00080 0.00187 0.00171
Zn3 0.03576 0.09405 0.01622
Zn4 0.00001 -0.00073 0.00027
Zn5 0.00010 0.00076 -0.00003
Se1 -0.00198 -0.00848 -0.02357
Se2 -0.03305 -0.01364 0.02591
Se3 -0.00042 -0.00055 0.00100
Se4 0.00009 -0.04504 -0.02326
Sb1 -0.00131 -0.02849 0.00637

Zn3 moved by 0.00000 -0.00098 0.01497
S1 0.00000 0.00007 -0.00247
Cl1 0.00000 -0.00122 -0.00614
Cl2 0.00000 0.00092 0.00124
Cl3 0.00000 0.00010 -0.00536
Zn1 0.00000 0.00038 0.00507
Zn2 0.00000 -0.00374 0.00633
Zn3 0.00001 -0.01190 -0.10685
Zn4 0.00000 0.00106 0.00184
Zn5 0.00000 -0.00038 0.00353
Se1 -0.00001 0.01764 0.06433
Se2 -0.00001 -0.02248 0.04764
Se3 0.00000 -0.00027 -0.00354
Se4 0.00000 0.02325 0.02149
Sb1 0.00000 -0.00342 -0.02711

Zn3 moved by 0.00000 0.00098 -0.01497
S1 0.00000 -0.00018 0.00150
Cl1 0.00000 0.00017 -0.00274
Cl2 0.00000 -0.00053 0.00112
Cl3 0.00000 0.00186 0.00030
Zn1 0.00000 -0.00071 -0.00184
Zn2 0.00000 0.00483 -0.00589
Zn3 -0.00001 0.01124 0.10117
Zn4 0.00000 -0.00151 -0.00190
Zn5 0.00000 0.00087 -0.00282
Se1 0.00001 -0.01614 -0.06030
Se2 0.00000 0.02488 -0.04199
Se3 0.00000 -0.00096 0.00333
Se4 0.00000 -0.02485 -0.01770
Sb1 0.00000 0.00103 0.02775

Zn4 moved by 0.00781 0.01281 -0.00001
S1 0.04502 0.01549 0.01717
Cl1 -0.00092 0.00001 -0.00694
Cl2 -0.00114 0.00264 -0.01552
Cl3 0.00005 0.00293 0.00046
Zn1 -0.00005 -0.00587 0.00473
Zn2 0.00035 0.00864 0.00718
Zn3 -0.00001 0.00142 0.00038
Zn4 -0.04326 -0.08262 -0.00386
Zn5 -0.00174 0.01215 -0.00701
Se1 0.00023 -0.00094 -0.00293
Se2 0.00000 0.00162 0.00285
Se3 0.00147 0.04794 0.00260
Se4 0.00000 -0.00091 0.00162
Sb1 -0.00002 -0.00250 -0.00073

Zn4 moved by -0.00781 -0.01281 0.00001
S1 -0.04254 -0.01527 -0.01699
Cl1 0.00091 -0.00106 -0.00193
Cl2 0.00097 -0.00248 0.01787
Cl3 -0.00005 -0.00099 -0.00556
Zn1 0.00003 0.00558 -0.00151
Zn2 -0.00037 -0.00768 -0.00692
Zn3 0.00001 0.00040 -0.00188
Zn4 0.04062 0.08575 0.00288
Zn5 0.00182 -0.01174 0.00781
Se1 -0.00024 0.00075 0.00310
Se2 0.00000 0.00007 0.00290
Se3 -0.00119 -0.05276 -0.00306
Se4 0.00000 -0.00075 0.00186
Sb1 0.00002 0.00018 0.00142

Zn4 moved by 0.00000 -0.00098 0.01497
S1 0.00000 0.01483 0.03255
Cl1 0.00000 -0.00117 -0.00857
Cl2 -0.00001 -0.01086 0.06863
Cl3 0.00000 0.00157 -0.00265
Zn1 0.00000 -0.00147 0.01345
Zn2 0.00000 -0.01454 -0.00889
Zn3 0.00000 0.00052 0.00100
Zn4 0.00001 0.00061 -0.11265
Zn5 0.00000 0.00929 -0.00294
Se1 0.00000 0.00371 -0.00104
Se2 0.00000 -0.00020 0.00182
Se3 0.00000 -0.00138 0.01184
Se4 0.00000 -0.00018 0.00083
Sb1 0.00000 -0.00072 0.00661

Zn4 moved by 0.00000 0.00098 -0.01497
S1 0.00000 -0.01440 -0.03359
Cl1 0.00000 0.00011 -0.00026
Cl2 0.00001 0.01341 -0.07153
Cl3 0.00000 0.00041 -0.00239
Zn1 0.00000 0.00118 -0.01015
Zn2 0.00000 0.01560 0.00918
Zn3 0.00000 0.00130 -0.00251
Zn4 -0.00002 -0.00429 0.11778
Zn5 0.00000 -0.00890 0.00363
Se1 0.00000 -0.00390 0.00120
Se2 0.00000 0.00189 0.00392
Se3 0.00000 0.00065 -0.01201
Se4 0.00000 -0.00147 0.00265
Sb1 0.00000 -0.00160 -0.00592

Zn5 moved by 0.00781 0.01281 -0.00001
S1 0.00214 0.04648 -0.00053
Cl1 0.00026 -0.00165 -0.00147
Cl2 0.00008 0.00222 -0.00302
Cl3 -0.00045 0.00382 0.01384
Zn1 0.00025 0.01147 -0.00595
Zn2 -0.00064 -0.00447 -0.00306
Zn3 -0.00010 0.00039 -0.00132
Zn4 -0.00175 0.01171 0.00850
Zn5 -0.04493 -0.08587 0.00591
Se1 -0.00046 0.00054 0.00222
Se2 -0.00008 0.00039 0.00288
Se3 0.04563 0.01597 -0.02072
Se4 -0.00002 -0.00090 0.00173
Sb1 0.00006 -0.00009 0.00098

Zn5 moved by -0.00781 -0.01281 0.00001
S1 -0.00186 -0.05043 -0.00040
Cl1 -0.00026 0.00061 -0.00742
Cl2 -0.00009 -0.00187 0.00543
Cl3 0.00031 -0.00200 -0.01885
Zn1 -0.00026 -0.01184 0.00925
Zn2 0.00062 0.00552 0.00338
Zn3 0.00010 0.00143 -0.00018
Zn4 0.00181 -0.01222 -0.00864
Zn5 0.04232 0.09005 -0.00407
Se1 0.00046 -0.00074 -0.00207
Se2 0.00007 0.00130 0.00287
Se3 -0.04321 -0.01681 0.01926
Se4 0.00002 -0.00076 0.00175
Sb1 -0.00006 -0.00223 -0.00031

Zn5 moved by 0.00000 -0.00098 0.01497
S1 0.00000 -0.00231 0.01330
Cl1 0.00000 -0.00309 -0.00397
Cl2 0.00000 0.00061 0.00008
Cl3 -0.00001 0.01020 0.06423
Zn1 0.00000 0.01397 -0.00814
Zn2 0.00000 0.00051 0.00999
Zn3 0.00000 0.00141 0.00250
Zn4 0.00000 -0.00982 -0.00453
Zn5 0.00001 0.01101 -0.11287
Se1 0.00000 0.00114 -0.00606
Se2 0.00000 0.00059 0.00109
Se3 0.00000 -0.02134 0.03920
Se4 0.00000 -0.00034 0.00053
Sb1 0.00000 -0.00255 0.00466

Zn5 moved by 0.00000 0.00098 -0.01497
S1 0.00000 0.00272 -0.01436
Cl1 0.00000 0.00204 -0.00489
Cl2 0.00000 -0.00024 0.00228
Cl3 0.00001 -0.00631 -0.06504
Zn1 0.00000 -0.01426 0.01137
Zn2 0.00000 0.00056 -0.00970
Zn3 0.00000 0.00041 -0.00400
Zn4 0.00000 0.00935 0.00448
Zn5 -0.00001 -0.01384 0.10980
Se1 0.00000 -0.00134 0.00618
Se2 0.00000 0.00110 0.00465
Se3 0.00000 0.02090 -0.03975
Se4 0.00000 -0.00132 0.00294
Sb1 0.00000 0.00022 -0.00397

Se1 moved by 0.00781 0.01281 -0.00001
S1 0.00009 0.00003 -0.00206
Cl1 0.00028 -0.00073 -0.00566
Cl2 0.00240 0.01297 -0.00696
Cl3 0.00017 0.00080 -0.00305
Zn1 -0.00003 -0.00025 0.00331
Zn2 0.04827 0.01350 -0.01671
Zn3 0.00193 0.00929 0.01402
Zn4 0.00023 -0.00104 0.00315
Zn5 -0.00046 0.00087 0.00149
Se1 -0.06288 -0.04262 0.00628
Se2 0.00567 0.00101 0.00237
Se3 0.00257 -0.00087 0.00154
Se4 0.00531 0.00554 0.00322
Sb1 -0.00357 0.00150 -0.00094

Se1 moved by -0.00781 -0.01281 0.00001
S1 -0.00010 -0.00015 0.00107
Cl1 -0.00027 -0.00034 -0.00324
Cl2 -0.00246 -0.01272 0.00947
Cl3 -0.00017 0.00114 -0.00206
Zn1 0.00003 -0.00005 -0.00003
Zn2 -0.05059 -0.01269 0.01831
Zn3 -0.00187 -0.00723 -0.01582
Zn4 -0.00024 0.00063 -0.00325
Zn5 0.00046 -0.00041 -0.00073
Se1 0.06501 0.04252 -0.00704
Se2 -0.00569 0.00065 0.00337
Se3 -0.00255 -0.00039 -0.00184
Se4 -0.00507 -0.00715 0.00015
Sb1 0.00351 -0.00382 0.00162

Se1 moved by 0.00000 -0.00098 0.01497
S1 0.00000 0.00001 0.00267
Cl1 0.00000 0.00027 -0.00048
Cl2 0.00000 -0.00686 0.00291
Cl3 0.00000 0.00296 0.00355
Zn1 0.00000 -0.00159 -0.00562
Zn2 -0.00001 -0.02317 0.04729
Zn3 -0.00001 0.02708 0.06030
Zn4 0.00000 -0.00369 -0.00162
Zn5 0.00000 0.00270 -0.00567
Se1 0.00002 0.01209 -0.14750
Se2 0.00000 -0.00244 0.01436
Se3 0.00000 -0.00085 0.01502
Se4 0.00000 -0.00050 0.00509
Sb1 0.00000 -0.00602 0.00970

Se1 moved by 0.00000 0.00098 -0.01497
S1 0.00000 -0.00012 -0.00366
Cl1 0.00000 -0.00133 -0.00839
Cl2 0.00000 0.00711 -0.00055
Cl3 0.00000 -0.00101 -0.00861
Zn1 0.00000 0.00127 0.00887
Zn2 0.00001 0.02334 -0.04644
Zn3 0.00001 -0.02711 -0.06567
Zn4 0.00000 0.00324 0.00158
Zn5 0.00000 -0.00220 0.00641
Se1 -0.00002 -0.00965 0.15105
Se2 0.00000 0.00415 -0.00901
Se3 0.00000 -0.00034 -0.01498
Se4 0.00000 -0.00116 -0.00170
Sb1 0.00000 0.00380 -0.00893

Se2 moved by 0.00781 0.01281 -0.00001
S1 0.00002 -0.00017 -0.00006
Cl1 0.00005 0.00091 -0.00278
Cl2 0.00012 0.00077 0.00368
Cl3 0.00020 0.00082 -0.00263
Zn1 -0.00007 0.00039 0.00169
Zn2 -0.00143 -0.00147 0.00089
Zn3 0.03306 0.01532 -0.01943
Zn4 0.00000 0.00056 -0.00088
Zn5 -0.00007 -0.00022 0.00012
Se1 0.00566 0.00009 -0.00275
Se2 -0.04784 -0.09865 -0.02802
Se3 0.00046 -0.00044 -0.00051
Se4 0.00660 0.02940 -0.00036
Sb1 0.00324 0.05267 0.05103

Se2 moved by -0.00781 -0.01281 0.00001
S1 -0.00002 0.00006 -0.00092
Cl1 -0.00004 -0.00203 -0.00618
Cl2 -0.00012 -0.00042 -0.00130
Cl3 -0.00020 0.00112 -0.00245
Zn1 0.00006 -0.00070 0.00156
Zn2 0.00143 0.00248 -0.00056
Zn3 -0.03536 -0.01422 0.01925
Zn4 0.00000 -0.00098 0.00081
Zn5 0.00008 0.00069 0.00061
Se1 -0.00570 -0.00027 0.00289
Se2 0.05042 0.09911 0.03038
Se3 -0.00046 -0.00079 0.00026
Se4 -0.00659 -0.03082 0.00404
Sb1 -0.00351 -0.05321 -0.04840

Se2 moved by 0.00000 -0.00098 0.01497
S1 0.00000 -0.00015 0.00062
Cl1 0.00000 0.00092 -0.00266
Cl2 0.00000 0.00089 0.00315
Cl3 0.00000 0.00144 -0.00016
Zn1 0.00000 0.00008 -0.00015
Zn2 0.00000 0.00211 0.00030
Zn3 0.00000 -0.02818 0.04376
Zn4 0.00000 -0.00030 -0.00102
Zn5 0.00000 0.00028 -0.00139
Se1 0.00000 -0.00068 0.01209
Se2 0.00002 -0.02661 -0.11888
Se3 0.00000 -0.00061 0.00175
Se4 0.00000 -0.00675 -0.01207
Sb1 -0.00001 0.05755 0.07466

Se2 moved by 0.00000 0.00098 -0.01497
S1 0.00000 0.00004 -0.00160
Cl1 0.00000 -0.00202 -0.00626
Cl2 0.00000 -0.00053 -0.00076
Cl3 0.00000 0.00051 -0.00497
Zn1 0.00000 -0.00039 0.00340
Zn2 0.00000 -0.00106 0.00005
Zn3 0.00000 0.02917 -0.04521
Zn4 0.00000 -0.00013 0.00096
Zn5 0.00000 0.00020 0.00212
Se1 0.00000 0.00050 -0.01164
Se2 -0.00002 0.02673 0.12316
Se3 0.00000 -0.00063 -0.00200
Se4 0.00000 0.00519 0.01542
Sb1 0.00001 -0.05758 -0.07268

Se3 moved by 0.00781 0.01281 -0.00001
S1 0.00550 0.02935 -0.00201
Cl1 0.00009 -0.00065 -0.00470
Cl2 -0.00083 0.01731 0.00155
Cl3 0.00234 0.00208 -0.00047
Zn1 0.00022 -0.00033 0.00297
Zn2 0.00119 0.00735 0.01340
Zn3 0.00043 0.00084 -0.00046
Zn4 0.00114 0.05189 0.00251
Zn5 0.04319 0.01644 -0.01600
Se1 0.00253 -0.00033 -0.00015
Se2 0.00045 0.00102 0.00290
Se3 -0.05612 -0.12273 -0.00139
Se4 0.00012 -0.00092 0.00172
Sb1 -0.00025 -0.00131 0.00012

Se3 moved by -0.00781 -0.01281 0.00001
S1 -0.00548 -0.02943 0.00117
Cl1 -0.00009 -0.00041 -0.00417
Cl2 0.00084 -0.01699 0.00066
Cl3 -0.00234 -0.00017 -0.00462
Zn1 -0.00022 0.00001 0.00024
Zn2 -0.00115 -0.00618 -0.01326
Zn3 -0.00043 0.00097 -0.00105
Zn4 -0.00151 -0.04882 -0.00234
Zn5 -0.04565 -0.01634 0.01806
Se1 -0.00258 0.00015 0.00035
Se2 -0.00046 0.00067 0.00286
Se3 0.05894 0.11829 -0.00024
Se4 -0.00012 -0.00074 0.00176
Sb1 0.00026 -0.00100 0.00057

Se3 moved by 0.00000 -0.00098 0.01497
S1 0.00000 0.00011 -0.00267
Cl1 0.00000 0.00067 -0.00271
Cl2 0.00000 -0.00125 0.00354
Cl3 0.00000 0.00523 0.01616
Zn1 0.00000 -0.00527 -0.00103
Zn2 -0.00001 0.01540 0.05197
Zn3 0.00000 -0.00040 -0.00429
Zn4 0.00000 -0.00094 0.01188
Zn5 0.00000 -0.02476 0.03965
Se1 0.00000 0.00190 0.01508
Se2 0.00000 0.00039 0.00471
Se3 0.00002 0.00922 -0.13316
Se4 0.00000 -0.00121 0.00240
Sb1 0.00000 0.00089 -0.00154

Se3 moved by 0.00000 0.00098 -0.01497
S1 0.00000 -0.00039 0.00163
Cl1 0.00000 -0.00172 -0.00617
Cl2 0.00000 0.00168 -0.00124
Cl3 0.00000 -0.00322 -0.02084
Zn1 0.00000 0.00493 0.00430
Zn2 0.00001 -0.01594 -0.05503
Zn3 0.00000 0.00223 0.00279
Zn4 0.00000 0.00015 -0.01203
Zn5 0.00000 0.02438 -0.03885
Se1 0.00000 -0.00212 -0.01521
Se2 0.00000 0.00131 0.00102
Se3 -0.00002 -0.00760 0.13633
Se4 0.00000 -0.00045 0.00107
Sb1 0.00000 -0.00323 0.00221

Se4 moved by 0.00781 0.01281 -0.00001
S1 0.00006 -0.00003 -0.00113
Cl1 0.00222 -0.00068 -0.00710
Cl2 0.00014 0.00024 -0.00010
Cl3 0.00003 0.00088 -0.00280
Zn1 -0.00016 0.00021 0.00242
Zn2 -0.00130 0.00106 0.00084
Zn3 -0.00010 0.04509 0.02327
Zn4 0.00000 -0.00029 0.00052
Zn5 -0.00002 0.00017 0.00079
Se1 0.00514 0.00627 0.00079
Se2 0.00653 0.03094 -0.00023
Se3 0.00012 -0.00071 -0.00046
Se4 -0.04423 -0.11410 0.02129
Sb1 0.03157 0.03095 -0.03812

Se4 moved by -0.00781 -0.01281 0.00001
S1 -0.00007 -0.00009 0.00013
Cl1 -0.00218 -0.00040 -0.00186
Cl2 -0.00014 0.00012 0.00247
Cl3 -0.00003 0.00106 -0.00229
Zn1 0.00016 -0.00050 0.00085
Zn2 0.00132 -0.00004 -0.00050
Zn3 -0.00022 -0.04047 -0.02349
Zn4 0.00000 -0.00014 -0.00058
Zn5 0.00002 0.00030 -0.00005
Se1 -0.00524 -0.00642 -0.00060
Se2 -0.00666 -0.02928 0.00601
Se3 -0.00012 -0.00052 0.00020
Se4 0.04642 0.11024 -0.02045
Sb1 -0.03327 -0.03386 0.04015

Se4 moved by 0.00000 -0.00098 0.01497
S1 0.00000 -0.00007 0.00035
Cl1 0.00000 -0.00243 0.00156
Cl2 0.00000 0.00007 0.00165
Cl3 0.00000 0.00127 -0.00155
Zn1 0.00000 -0.00006 0.00026
Zn2 0.00000 0.00070 -0.00235
Zn3 0.00000 0.02631 0.01868
Zn4 0.00000 -0.00035 -0.00099
Zn5 0.00000 0.00024 -0.00087
Se1 0.00000 0.00123 0.00356
Se2 0.00000 -0.00414 -0.01077
Se3 0.00000 -0.00063 0.00056
Se4 0.00001 0.03278 -0.10820
Sb1 -0.00001 -0.05491 0.09811

Se4 moved by 0.00000 0.00098 -0.01497
S1 0.00000 -0.00004 -0.00135
Cl1 0.00000 0.00144 -0.01064
Cl2 0.00000 0.00030 0.00068
Cl3 0.00000 0.00067 -0.00354
Zn1 0.00000 -0.00025 0.00299
Zn2 0.00000 0.00034 0.00270
Zn3 0.00000 -0.02422 -0.02066
Zn4 0.00000 -0.00008 0.00093
Zn5 0.00000 0.00025 0.00161
Se1 0.00000 -0.00138 -0.00336
Se2 0.00000 0.00564 0.01658
Se3 0.00000 -0.00060 -0.00081
Se4 -0.00001 -0.03301 0.11153
Sb1 0.00001 0.05094 -0.09667

Sb1 moved by 0.00781 0.01281 -0.00001
S1 -0.00003 0.00008 0.00035
Cl1 -0.00047 -0.00017 -0.00216
Cl2 -0.00067 -0.00060 0.00480
Cl3 -0.00002 0.00181 -0.00158
Zn1 0.00009 -0.00158 -0.00106
Zn2 0.00224 0.00536 -0.00411
Zn3 0.00133 0.02809 -0.00092
Zn4 -0.00002 -0.00154 0.00025
Zn5 0.00006 0.00130 -0.00074
Se1 -0.00357 0.00252 -0.00388
Se2 0.00350 0.05288 0.05446
Se3 -0.00025 -0.00077 0.00161
Se4 0.03338 0.03188 -0.04227
Sb1 -0.03557 -0.11926 -0.00477

Sb1 moved by -0.00781 -0.01281 0.00001
S1 0.00003 -0.00020 -0.00136
Cl1 0.00049 -0.00090 -0.00678
Cl2 0.00065 0.00095 -0.00239
Cl3 0.00002 0.00013 -0.00352
Zn1 -0.00009 0.00130 0.00436
Zn2 -0.00229 -0.00441 0.00452
Zn3 -0.00138 -0.02656 -0.00074
Zn4 0.00002 0.00114 -0.00031
Zn5 -0.00006 -0.00084 0.00150
Se1 0.00350 -0.00280 0.00419
Se2 -0.00324 -0.05301 -0.05087
Se3 0.00026 -0.00046 -0.00189
Se4 -0.03147 -0.03292 0.04424
Sb1 0.03355 0.11859 0.00904

Sb1 moved by 0.00000 -0.00098 0.01497
S1 0.00000 0.00025 -0.00474
Cl1 0.00000 -0.00061 -0.00663
Cl2 0.00000 0.00326 0.00311
Cl3 0.00000 -0.00013 -0.00617
Zn1 0.00000 -0.00062 0.00747
Zn2 0.00000 0.00356 0.00650
Zn3 0.00000 -0.00828 -0.02867
Zn4 0.00000 -0.00137 0.00617
Zn5 0.00000 0.00091 0.00483
Se1 0.00000 -0.00183 0.00962
Se2 -0.00001 0.05379 0.07562
Se3 0.00000 -0.00087 -0.00215
Se4 -0.00001 -0.04810 0.09894
Sb1 0.00002 0.00004 -0.16391

Sb1 moved by 0.00000 0.00098 -0.01497
S1 0.00000 -0.00036 0.00370
Cl1 0.00000 -0.00047 -0.00233
Cl2 0.00000 -0.00282 -0.00053
Cl3 0.00000 0.00206 0.00107
Zn1 0.00000 0.00033 -0.00414
Zn2 0.00000 -0.00252 -0.00611
Zn3 0.00000 0.01010 0.02710
Zn4 0.00000 0.00092 -0.00615
Zn5 0.00000 -0.00043 -0.00406
Se1 0.00000 0.00155 -0.00944
Se2 0.00001 -0.05443 -0.07127
Se3 0.00000 -0.00036 0.00189
Se4 0.00001 0.04813 -0.09647
Sb1 -0.00002 -0.00171 0.16673
```

### The modes' shifts

Each relaxed mode's eigenvector was applied to the two cells' dynamical matrices, which gives its frequency in each to first order and keeps the modes paired. The bulk modulus from the two cells is 0.6168/0.02400 = 25.7 GPa. For the highest mode the slope is (334.85 − 331.68)/0.6168 = 5.15 cm⁻¹ per GPa, and its Grüneisen parameter, the modulus times the slope over the frequency, is 25.7 × 5.15/333.3 = 0.40. An error bar is half the difference between the slopes from squeezing and from stretching, so it holds both the noise and the curvature.

| cm⁻¹ | Symmetry | Squeezed | Stretched | Slope (cm⁻¹ per GPa) | Grüneisen parameter | Kinetic energy and motion |
| --- | --- | --- | --- | --- | --- | --- |
| 28.70 | A′ | 29.53 | 27.98 | 2.51 ± 0.12 | 2.25 | Zn 37%, Se 33%, Sb 15% |
| 31.16 | A″ | 32.14 | 30.32 | 2.95 ± 0.16 | 2.43 | Zn 33%, Se 30%, Sb 24% |
| 48.19 | A″ | 47.59 | 48.75 | -1.88 ± 0.02 | -1.00 | Cl 60%, Se 18%, Zn 17% |
| 53.70 | A′ | 54.14 | 53.36 | 1.27 ± 0.13 | 0.61 | Zn 49%, Se 31%, Cl 16% |
| 55.45 | A″ | 55.78 | 55.20 | 0.93 ± 0.09 | 0.43 | Zn 55%, Se 22%, Cl 20% |
| 57.08 | A′ | 57.42 | 56.82 | 0.97 ± 0.08 | 0.44 | Se 29%, Zn 26%, Sb 23% |
| 62.34 | A′ | 64.18 | 60.72 | 5.60 ± 0.17 | 2.31 | Zn 36%, Se 25%, Cl 21% |
| 63.55 | A″ | 63.82 | 63.36 | 0.75 ± 0.11 | 0.30 | Cl 39%, Zn 34% |
| 70.35 | A″ | 70.00 | 70.73 | -1.19 ± 0.08 | -0.43 | Zn 42%, Cl 38% |
| 74.95 | A″ | 75.13 | 74.81 | 0.53 ± 0.06 | 0.18 | Zn 44%, Se 38%, Sb 18% |
| 77.52 | A′ | 78.24 | 76.95 | 2.09 ± 0.21 | 0.69 | Zn 51%, Se 23%, Cl 19% |
| 81.20 | A″ | 81.27 | 81.21 | 0.10 ± 0.14 | 0.03 | Cl 47%, Zn 46% |
| 84.22 | A′ | 84.36 | 84.12 | 0.39 ± 0.08 | 0.12 | Zn 45%, Se 35%, Cl 16% |
| 85.78 | A′ | 86.54 | 85.16 | 2.23 ± 0.15 | 0.67 | Se 54%, Sb 31% |
| 104.20 | A′ | 104.73 | 103.92 | 1.32 ± 0.35 | 0.33 | Zn 46%, Cl 39% |
| 109.44 | A′ | 110.59 | 108.47 | 3.44 ± 0.19 | 0.81 | Zn 50%, Cl 31%, Se 16% |
| 123.30 | A′ | 124.51 | 122.17 | 3.81 ± 0.02 | 0.79 | Zn 61%, Cl 33% |
| 151.13 | A′ | 151.88 | 150.41 | 2.39 ± 0.04 | 0.41 | Se 59%, Zn 31% |
| 166.20 | A″ | 167.89 | 164.59 | 5.35 ± 0.04 | 0.83 | Se 68%, Sb 29% |
| 178.65 | A′ | 179.53 | 177.78 | 2.83 ± 0.08 | 0.41 | Zn 52%, Se 41% |
| 186.27 | A′ | 187.83 | 184.73 | 5.04 ± 0.12 | 0.70 | Zn 57%, Se 39% |
| 195.71 | A″ | 197.61 | 193.85 | 6.10 ± 0.13 | 0.80 | Se 54%, Zn 45% |
| 199.13 | A′ | 200.45 | 197.82 | 4.27 ± 0.11 | 0.55 | Se 47%, Zn 41% |
| 208.51 | A′ | 210.49 | 206.53 | 6.42 ± 0.20 | 0.79 | Se 46%, Zn 43% |
| 213.32 | A′ | 214.48 | 212.19 | 3.72 ± 0.07 | 0.45 | Se 57%, Sb 27% |
| 216.11 | A″ | 217.78 | 214.43 | 5.43 ± 0.16 | 0.65 | Se 52%, Zn 48% |
| 220.24 | A′ | 221.38 | 219.10 | 3.69 ± 0.13 | 0.43 | Se 45%, Zn 39% |
| 228.80 | A″ | 230.25 | 227.34 | 4.72 ± 0.16 | 0.53 | Se 53%, Zn 47% |
| 233.40 | A′ | 235.03 | 231.76 | 5.31 ± 0.17 | 0.58 | Zn 41%, Cl 40%, Se 18% |
| 235.37 | A′ | 236.82 | 233.90 | 4.73 ± 0.18 | 0.52 | Cl 52%, Zn 32%, Se 15%; stretches Zn–Cl |
| 241.87 | A′ | 243.03 | 240.69 | 3.80 ± 0.15 | 0.40 | Se 49%, Zn 33% |
| 242.93 | A″ | 246.43 | 239.19 | 11.74 ± 0.76 | 1.24 | Cl 71%, Zn 27%; stretches Zn–Cl |
| 250.00 | A′ | 251.13 | 248.88 | 3.65 ± 0.09 | 0.38 | Se 42%, Sb 25%, Zn 17% |
| 257.98 | A′ | 260.27 | 255.75 | 7.33 ± 0.13 | 0.73 | Cl 49%, Zn 35%; stretches Zn–Cl |
| 276.08 | A′ | 277.30 | 274.86 | 3.96 ± 0.15 | 0.37 | Cl 71%, Zn 23%; stretches Zn–Cl |
| 284.12 | A′ | 285.90 | 282.34 | 5.77 ± 0.20 | 0.52 | Cl 67%, Zn 28%; stretches Zn–Cl |
| 295.38 | A″ | 299.30 | 291.48 | 12.67 ± 0.35 | 1.10 | S 74%, Zn 22%; stretches Zn–S |
| 305.62 | A′ | 308.52 | 302.73 | 9.39 ± 0.29 | 0.79 | S 74%; stretches Zn–S |
| 333.27 | A′ | 334.85 | 331.68 | 5.15 ± 0.19 | 0.40 | S 77%, Zn 17%; stretches Zn–S |

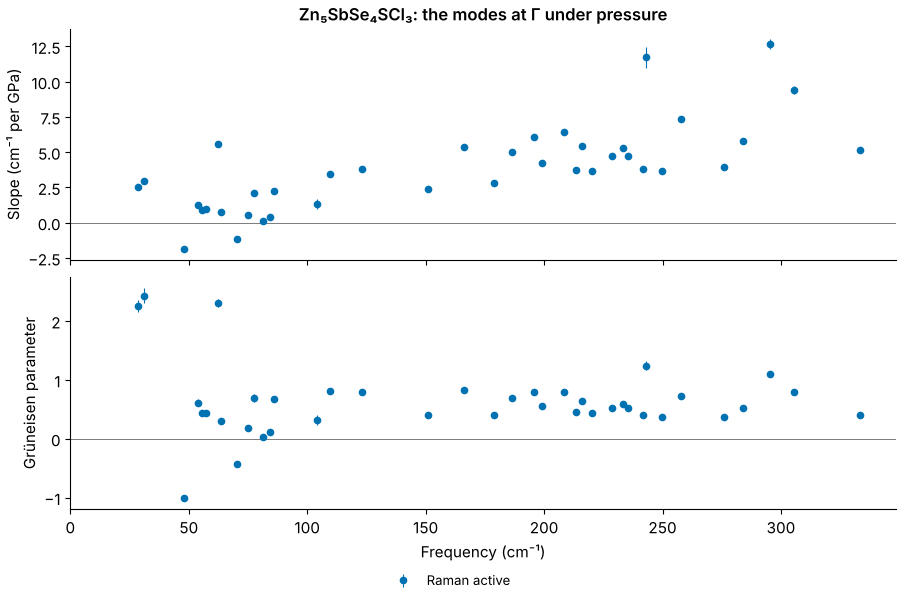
The slope with pressure (top) and the Grüneisen parameter (bottom) of each mode at Γ of ordering F3-1 (Pm). An error bar is half the difference between the slopes from squeezing and from stretching.

The error bars are numerical, and rounded up. They leave out the functional's own error, which is usually the larger, and all effects of temperature.


```
Our DFT code, r²SCAN+rVV10, the forces in the squeezed cell: 14 atoms (Pm at rest), 8×5×2 k-points, 500 eV, 4 s (median of 57 runs) on one NVIDIA H100 GPU
Our DFT code, r²SCAN+rVV10, the forces in the stretched cell: 14 atoms (Pm at rest), 8×5×2 k-points, 500 eV, 4 s (median of 57 runs) on one NVIDIA H100 GPU
```

## Thermal expansion and heat capacity of polymorph F3

The phonons here are calculated in the learned interatomic potential that was used for the structure search.

A harmonic crystal doesn't expand. A real one does because its frequencies change with strain, so that straining it can lower the phonons' free energy at the cost of some elastic energy. Two routes are taken. The first expands to first order about the static structure, which gives every direction. The second finds the least of the free energy over several volumes, which also gives the bulk modulus against temperature, but it keeps the static shape of the cell at each volume. Neither includes the change of frequency that the phonons' own amplitudes bring.

Polymorph F3 is an ensemble of orderings. The values are for ordering F3-1 (Pm, 14 atoms), ordering F3-2 (P1, 28 atoms) and ordering F3-6 (P1, 28 atoms), which stand for 54%, 38% and 7% of its weight at 300 K, each for itself and for any uncalculated orderings that are assigned to it. Its values are their averages with those weights, scaled to add up to one, at every temperature, and a spread is their weighted standard deviation. Each is a periodic ordering, so disorder within a crystal isn't included.

### Ordering F3-1

The ordering (Pm, 14 atoms) was taken from DFT and relaxed again in the learned potential, since phonons need a structure at rest in the forces that are used. Its volume went from 24.538 to 24.531 Å³ per atom, a change of 0.0%, and the furthest that an atom moved within the cell was 0.031 Å. The conventional cell is then a = 6.390, b = 3.901 and c = 13.809 Å, with α = 90.0°, β = 93.8° and γ = 90.0°.

The force constants come from moving each of the 14 atoms of the primitive cell by ±0.02 Å along three axes, in a supercell of 1568 atoms whose shortest repeat is 36.1 Å. On a mesh of 20×12×6 wave vectors, which avoids Γ, the frequencies reach 10.27 THz and average 4.88 THz. The lowest is 0.11 THz, so none is imaginary.

The mesh's modes are spread as follows, per atom of the crystal. Each mode is divided among the elements by their shares of its kinetic energy.

| Frequency (THz) | All | S | Cl | Zn | Se | Sb |
| --- | --- | --- | --- | --- | --- | --- |
| 0.00 to 0.34 | 0.0016 | 0.0001 | 0.0002 | 0.0006 | 0.0006 | 0.0002 |
| 0.34 to 0.68 | 0.0167 | 0.0004 | 0.0018 | 0.0058 | 0.0066 | 0.0021 |
| 0.68 to 1.03 | 0.0425 | 0.0009 | 0.0047 | 0.0139 | 0.0169 | 0.0060 |
| 1.03 to 1.37 | 0.0847 | 0.0019 | 0.0133 | 0.0266 | 0.0311 | 0.0118 |
| 1.37 to 1.71 | 0.1665 | 0.0038 | 0.0424 | 0.0555 | 0.0444 | 0.0204 |
| 1.71 to 2.05 | 0.2211 | 0.0037 | 0.0562 | 0.0761 | 0.0524 | 0.0328 |
| 2.05 to 2.40 | 0.2311 | 0.0066 | 0.0467 | 0.1008 | 0.0521 | 0.0249 |
| 2.40 to 2.74 | 0.1856 | 0.0050 | 0.0391 | 0.0830 | 0.0447 | 0.0138 |
| 2.74 to 3.08 | 0.2055 | 0.0044 | 0.0442 | 0.0843 | 0.0547 | 0.0179 |
| 3.08 to 3.42 | 0.1655 | 0.0029 | 0.0517 | 0.0682 | 0.0354 | 0.0073 |
| 3.42 to 3.76 | 0.0172 | 0.0002 | 0.0058 | 0.0102 | 0.0008 | 0.0002 |
| 3.76 to 4.11 | 0.0402 | 0.0005 | 0.0150 | 0.0218 | 0.0025 | 0.0004 |
| 4.11 to 4.45 | 0.0230 | 0.0006 | 0.0029 | 0.0097 | 0.0095 | 0.0004 |
| 4.45 to 4.79 | 0.0662 | 0.0006 | 0.0048 | 0.0232 | 0.0359 | 0.0016 |
| 4.79 to 5.13 | 0.0431 | 0.0008 | 0.0026 | 0.0187 | 0.0186 | 0.0024 |
| 5.13 to 5.48 | 0.1219 | 0.0008 | 0.0050 | 0.0383 | 0.0626 | 0.0152 |
| 5.48 to 5.82 | 0.0682 | 0.0005 | 0.0027 | 0.0349 | 0.0266 | 0.0035 |
| 5.82 to 6.16 | 0.1093 | 0.0003 | 0.0028 | 0.0398 | 0.0563 | 0.0101 |
| 6.16 to 6.50 | 0.1504 | 0.0008 | 0.0088 | 0.0471 | 0.0834 | 0.0104 |
| 6.50 to 6.84 | 0.1569 | 0.0007 | 0.0185 | 0.0618 | 0.0709 | 0.0052 |
| 6.84 to 7.19 | 0.1787 | 0.0007 | 0.0343 | 0.0663 | 0.0674 | 0.0100 |
| 7.19 to 7.53 | 0.2075 | 0.0015 | 0.0449 | 0.0688 | 0.0758 | 0.0164 |
| 7.53 to 7.87 | 0.0683 | 0.0013 | 0.0398 | 0.0236 | 0.0028 | 0.0008 |
| 7.87 to 8.21 | 0.0714 | 0.0042 | 0.0412 | 0.0240 | 0.0018 | 0.0002 |
| 8.21 to 8.56 | 0.0732 | 0.0020 | 0.0522 | 0.0175 | 0.0014 | 0.0002 |
| 8.56 to 8.90 | 0.0688 | 0.0049 | 0.0473 | 0.0159 | 0.0007 | 0.0001 |
| 8.90 to 9.24 | 0.0201 | 0.0121 | 0.0033 | 0.0045 | 0.0002 | 0.0000 |
| 9.24 to 9.58 | 0.0696 | 0.0520 | 0.0062 | 0.0109 | 0.0005 | 0.0000 |
| 9.58 to 9.92 | 0.0884 | 0.0713 | 0.0034 | 0.0134 | 0.0003 | 0.0000 |
| 9.92 to 10.27 | 0.0369 | 0.0290 | 0.0011 | 0.0066 | 0.0002 | 0.0000 |

#### Heat capacity and entropy

With x = hν/kT, a mode adds k·x²eˣ/(eˣ − 1)² to the heat capacity, k[x/(eˣ − 1) − ln(1 − e⁻ˣ)] to the entropy, and hν/2 + kT ln(1 − e⁻ˣ) to the free energy. These are averaged over the mesh, and given per atom. The mean square frequency is 30.80 THz², which corresponds to a Debye temperature of (h/k)·√(5⟨ν²⟩/3) = 344 K.

| T (K) | Free energy (meV) | Energy (meV) | Entropy (k) | Cv (k) | Cv (J/(g K)) |
| --- | --- | --- | --- | --- | --- |
| 0 | 30.25 | 30.25 | 0.0000 | 0.0000 | 0.0000 |
| 30 | 30.06 | 30.73 | 0.2593 | 0.5511 | 0.0710 |
| 40 | 29.75 | 31.32 | 0.4548 | 0.8148 | 0.1050 |
| 50 | 29.27 | 32.12 | 0.6622 | 1.0490 | 0.1352 |
| 75 | 27.28 | 34.94 | 1.1859 | 1.5487 | 0.1997 |
| 100 | 24.18 | 38.71 | 1.6864 | 1.9288 | 0.2486 |
| 125 | 20.04 | 43.17 | 2.1476 | 2.1993 | 0.2835 |
| 150 | 14.96 | 48.13 | 2.5664 | 2.3885 | 0.3079 |
| 200 | 2.29 | 58.97 | 3.2886 | 2.6184 | 0.3376 |
| 250 | −13.21 | 70.54 | 3.8875 | 2.7429 | 0.3536 |
| 300 | −31.08 | 82.53 | 4.3946 | 2.8161 | 0.3630 |
| 350 | −50.98 | 94.77 | 4.8325 | 2.8625 | 0.3690 |
| 400 | −72.64 | 107.18 | 5.2169 | 2.8935 | 0.3730 |
| 450 | −95.87 | 119.69 | 5.5590 | 2.9151 | 0.3758 |
| 500 | −120.50 | 132.29 | 5.8670 | 2.9308 | 0.3778 |
| 600 | −173.43 | 157.64 | 6.4033 | 2.9516 | 0.3805 |
| 700 | −230.63 | 183.14 | 6.8594 | 2.9643 | 0.3821 |
| 800 | −291.48 | 208.72 | 7.2558 | 2.9726 | 0.3832 |
| 900 | −355.55 | 234.36 | 7.6062 | 2.9783 | 0.3839 |
| 1000 | −422.47 | 260.04 | 7.9203 | 2.9824 | 0.3845 |

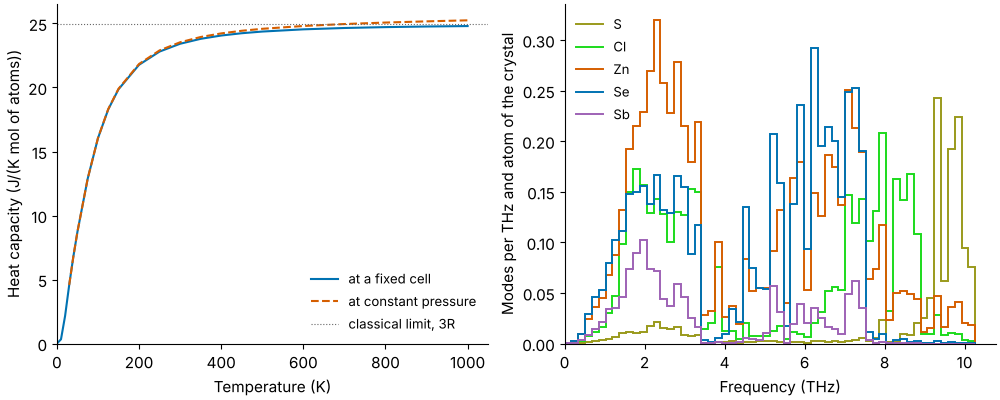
The lattice's heat capacity in ordering F3-1 (left), and the density of the phonons from which it comes, divided among the elements by their shares of each mode's kinetic energy (right).

#### Stiffness

The cell was strained by ±0.6% in each of the six Voigt directions, with shears as engineering strains, and its atoms were relaxed each time. x, y and z are the Cartesian axes in which the conventional cell's unit vectors are a = (0.000, 1.000, −0.001), b = (−1.000, 0.000, 0.000), c = (0.000, −0.065, 0.998). Stresses are in GPa, and positive in tension.

| Strain | xx | yy | zz | yz | xz | xy | Energy (meV/atom) | Largest shift (Å) |
| --- | --- | --- | --- | --- | --- | --- | --- | --- |
| +xx | 0.477 | 0.122 | 0.105 | −0.015 | 0.000 | 0.000 | 0.220 | 0.016 |
| −xx | −0.488 | −0.126 | −0.109 | 0.017 | 0.000 | 0.000 | 0.224 | 0.016 |
| +yy | 0.121 | 0.414 | 0.069 | 0.011 | 0.000 | 0.000 | 0.191 | 0.017 |
| −yy | −0.127 | −0.423 | −0.073 | −0.011 | 0.000 | 0.000 | 0.194 | 0.017 |
| +zz | 0.102 | 0.066 | 0.173 | 0.005 | 0.000 | 0.000 | 0.081 | 0.027 |
| −zz | −0.112 | −0.076 | −0.191 | −0.007 | 0.000 | 0.000 | 0.086 | 0.026 |
| +yz | −0.016 | 0.009 | 0.003 | 0.049 | 0.000 | 0.000 | 0.023 | 0.021 |
| −yz | 0.015 | −0.012 | −0.009 | −0.055 | 0.000 | 0.000 | 0.025 | 0.020 |
| +xz | −0.001 | −0.001 | −0.002 | 0.001 | 0.084 | −0.025 | 0.039 | 0.017 |
| −xz | −0.001 | −0.001 | −0.002 | 0.001 | −0.084 | 0.025 | 0.039 | 0.017 |
| +xy | 0.000 | −0.001 | 0.000 | 0.000 | −0.025 | 0.114 | 0.052 | 0.013 |
| −xy | 0.000 | −0.001 | 0.000 | 0.000 | 0.025 | −0.114 | 0.052 | 0.013 |

Each column of the stiffness is the difference between two such stresses over 0.012. So C₁₁ = (0.477 − (−0.488))/0.012 = 80.4 GPa. Making the matrix symmetric and giving it the relaxed structure's symmetry changes no entry by more than 0.1 GPa.

| C (GPa) | xx | yy | zz | yz | xz | xy |
| --- | --- | --- | --- | --- | --- | --- |
| xx | 80.4 | 20.6 | 17.8 | −2.6 | 0.0 | 0.0 |
| yy | 20.6 | 69.8 | 11.8 | 1.8 | 0.0 | 0.0 |
| zz | 17.8 | 11.8 | 30.4 | 1.0 | 0.0 | 0.0 |
| yz | −2.6 | 1.8 | 1.0 | 8.7 | 0.0 | 0.0 |
| xz | 0.0 | 0.0 | 0.0 | 0.0 | 14.1 | −4.2 |
| xy | 0.0 | 0.0 | 0.0 | 0.0 | −4.2 | 19.0 |

Its least eigenvalue is 8.4 GPa, so it resists every strain. Its inverse is the compliance S, and one over the sum of S's upper left nine entries is the static bulk modulus under even pressure, 25.0 GPa.

#### Grüneisen parameters

The force constants were calculated again in each of the twelve strained cells. A mode with eigenvector e and angular frequency ω then has γᵢ = −⟨e|∂D/∂εᵢ|e⟩/(2ω²) = −∂ln ω/∂εᵢ, where D is the dynamical matrix, and its volume parameter is the mean of γ along x, y and z. The optical modes at Γ are these. Each tensor is given the relaxed structure's symmetry, since a supercell can have less. Modes within 0.005 THz share their mean. No separate long-range electric term is added to the phonons, so the splitting of longitudinal from transverse optical modes is missing at Γ and rough near it.

| Mode | THz | Mostly | γ xx | γ yy | γ zz | γ volume |
| --- | --- | --- | --- | --- | --- | --- |
| 4 | 0.88 | Zn 38% | 0.56 | 1.83 | 2.80 | 1.73 |
| 5 | 0.94 | Zn 34% | 1.73 | −0.15 | 2.86 | 1.48 |
| 6 | 1.46 | Cl 67% | −1.31 | −2.46 | −0.58 | −1.45 |
| 7 | 1.62 | Zn 48% | 0.56 | −0.02 | 0.63 | 0.39 |
| 8 | 1.67 | Zn 54% | −0.02 | −0.49 | 0.99 | 0.16 |
| 9 | 1.76 | Se 27% | 0.19 | 0.88 | 1.10 | 0.72 |
| 10 | 1.87 | Zn 36% | 1.39 | 1.45 | 2.99 | 1.95 |
| 11 | 1.90 | Cl 38% | −0.33 | −1.06 | 0.89 | −0.17 |
| 12 | 2.10 | Zn 40% | −1.04 | −0.86 | −0.01 | −0.64 |
| 13 | 2.28 | Zn 42% | −0.41 | 0.25 | 0.20 | 0.02 |
| 14 | 2.35 | Zn 48% | 0.52 | 0.08 | 1.09 | 0.56 |
| 15 | 2.41 | Zn 52% | −0.46 | −0.54 | 0.27 | −0.24 |
| 16 | 2.55 | Zn 44% | 0.31 | 0.02 | 0.04 | 0.12 |
| 17 | 2.64 | Se 55% | 0.61 | −0.03 | 0.98 | 0.52 |
| 18 | 3.12 | Cl 46% | 0.35 | 0.28 | 0.54 | 0.39 |
| 19 | 3.33 | Zn 54% | 0.62 | 0.59 | 0.88 | 0.70 |
| 20 | 3.74 | Zn 60% | 0.74 | 0.72 | 0.86 | 0.77 |
| 21 | 4.59 | Se 62% | 0.97 | 0.54 | 0.32 | 0.61 |
| 22 | 5.09 | Se 68% | 1.94 | 1.05 | 0.57 | 1.19 |
| 23 | 5.43 | Zn 48% | 0.91 | 0.50 | 0.26 | 0.56 |
| 24 | 5.69 | Zn 59% | 1.43 | 1.09 | 0.38 | 0.97 |
| 25 | 5.96 | Se 54% | 1.02 | 1.41 | 0.39 | 0.94 |
| 26 | 6.05 | Zn 46% | 1.19 | 0.73 | 0.26 | 0.72 |
| 27 | 6.37 | Se 45% | 0.98 | 1.68 | 0.39 | 1.02 |
| 28 | 6.52 | Se 58% | 1.21 | 0.53 | 0.36 | 0.70 |
| 29 | 6.66 | Se 52% | 0.88 | 0.92 | 0.45 | 0.75 |
| 30 | 6.75 | Se 44% | 1.03 | 0.49 | 0.28 | 0.60 |
| 31 | 7.01 | Se 53% | 1.07 | 0.10 | 0.56 | 0.57 |
| 32 | 7.13 | Zn 42% | 1.01 | 1.07 | 0.32 | 0.80 |
| 33 | 7.20 | Cl 54% | 1.15 | 0.87 | 0.31 | 0.78 |
| 34 | 7.36 | Se 54% | 0.84 | 1.01 | 0.15 | 0.67 |
| 35 | 7.46 | Cl 70% | 1.80 | 0.73 | 1.17 | 1.23 |
| 36 | 7.58 | Se 38% | 1.00 | 0.60 | 0.20 | 0.60 |
| 37 | 7.88 | Cl 49% | 0.69 | 0.97 | 0.66 | 0.77 |
| 38 | 8.46 | Cl 70% | 0.46 | 0.58 | 0.26 | 0.43 |
| 39 | 8.72 | Cl 64% | 0.66 | 0.74 | 0.34 | 0.58 |
| 40 | 8.96 | S 74% | 1.22 | 1.26 | 0.94 | 1.14 |
| 41 | 9.28 | S 75% | 0.97 | 1.51 | 0.47 | 0.99 |
| 42 | 10.10 | S 76% | 0.58 | 0.70 | 0.23 | 0.50 |

Over the whole mesh, with the branches numbered by frequency at each wave vector:

| Branch | Range (THz) | Mean γ | Its standard deviation | Heat capacity at 300 K (k) | Mostly |
| --- | --- | --- | --- | --- | --- |
| 1 | 0.11 to 1.59 | −0.16 | 1.09 | 0.998 | Se 50% |
| 2 | 0.21 to 1.72 | 0.23 | 0.62 | 0.996 | Zn 35% |
| 3 | 0.36 to 1.81 | 0.46 | 0.57 | 0.995 | Zn 35% |
| 4 | 0.79 to 1.95 | 0.36 | 0.40 | 0.995 | Zn 32% |
| 5 | 0.89 to 2.03 | 0.36 | 0.41 | 0.994 | Zn 34% |
| 6 | 1.37 to 2.14 | 0.25 | 0.41 | 0.993 | Zn 35% |
| 7 | 1.49 to 2.30 | 0.28 | 0.44 | 0.992 | Zn 30% |
| 8 | 1.61 to 2.37 | 0.15 | 0.31 | 0.991 | Zn 43% |
| 9 | 1.70 to 2.45 | 0.28 | 0.21 | 0.990 | Zn 42% |
| 10 | 1.89 to 2.57 | 0.26 | 0.24 | 0.989 | Zn 44% |
| 11 | 1.93 to 2.69 | 0.28 | 0.25 | 0.988 | Zn 44% |
| 12 | 2.11 to 2.88 | 0.14 | 0.28 | 0.986 | Zn 46% |
| 13 | 2.20 to 2.94 | 0.23 | 0.19 | 0.985 | Zn 45% |
| 14 | 2.26 to 3.08 | 0.36 | 0.24 | 0.984 | Zn 43% |
| 15 | 2.39 to 3.20 | 0.40 | 0.29 | 0.983 | Zn 44% |
| 16 | 2.44 to 3.25 | 0.35 | 0.16 | 0.981 | Zn 41% |
| 17 | 2.66 to 3.36 | 0.48 | 0.18 | 0.980 | Zn 36% |
| 18 | 3.01 to 3.43 | 0.38 | 0.15 | 0.978 | Zn 37% |
| 19 | 3.20 to 3.92 | 0.46 | 0.15 | 0.974 | Zn 54% |
| 20 | 3.74 to 4.98 | 0.70 | 0.10 | 0.961 | Zn 42% |
| 21 | 4.48 to 5.22 | 0.73 | 0.15 | 0.953 | Se 50% |
| 22 | 4.77 to 5.48 | 0.81 | 0.20 | 0.944 | Se 47% |
| 23 | 5.11 to 5.78 | 0.85 | 0.20 | 0.941 | Se 46% |
| 24 | 5.62 to 5.90 | 0.95 | 0.12 | 0.933 | Se 45% |
| 25 | 5.84 to 6.02 | 0.96 | 0.08 | 0.928 | Se 50% |
| 26 | 6.04 to 6.37 | 0.90 | 0.10 | 0.922 | Se 57% |
| 27 | 6.23 to 6.50 | 0.84 | 0.08 | 0.919 | Se 58% |
| 28 | 6.33 to 6.66 | 0.82 | 0.09 | 0.915 | Se 44% |
| 29 | 6.60 to 6.75 | 0.77 | 0.08 | 0.910 | Se 47% |
| 30 | 6.68 to 6.89 | 0.80 | 0.06 | 0.907 | Se 45% |
| 31 | 6.87 to 7.09 | 0.68 | 0.07 | 0.902 | Zn 39% |
| 32 | 7.03 to 7.24 | 0.69 | 0.11 | 0.898 | Se 34% |
| 33 | 7.08 to 7.37 | 0.72 | 0.06 | 0.896 | Se 39% |
| 34 | 7.23 to 7.43 | 0.73 | 0.08 | 0.893 | Se 40% |
| 35 | 7.36 to 7.53 | 0.73 | 0.16 | 0.889 | Zn 34% |
| 36 | 7.48 to 7.84 | 0.79 | 0.13 | 0.883 | Cl 57% |
| 37 | 7.87 to 8.14 | 0.88 | 0.18 | 0.874 | Cl 58% |
| 38 | 8.24 to 8.67 | 0.63 | 0.06 | 0.863 | Cl 70% |
| 39 | 8.51 to 8.94 | 0.57 | 0.10 | 0.853 | Cl 69% |
| 40 | 8.98 to 9.40 | 0.99 | 0.06 | 0.836 | S 72% |
| 41 | 9.29 to 9.81 | 0.88 | 0.09 | 0.823 | S 78% |
| 42 | 9.77 to 10.27 | 0.61 | 0.11 | 0.813 | S 80% |

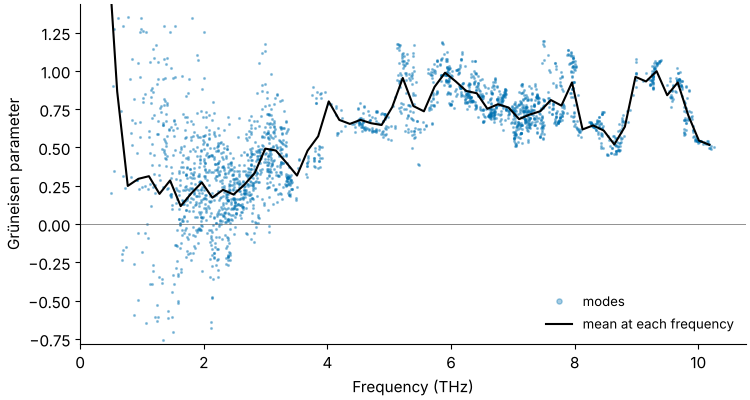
The volume Grüneisen parameters of 2,500 modes of ordering F3-1 picked at random from the mesh, of which 27 lie outside the plot. A positive one softens as the crystal swells. Modes with a negative one hold 7.7% of the heat capacity at 300 K.

#### Expansion to first order

Warming at a fixed cell builds up a thermal pressure, positive in compression, whose slope with temperature is Σ c·γᵢ/V over the modes, where c is a mode's heat capacity. Letting the cell yield turns that into α = S·Σ c·γ/V. At 300 K, Cv = 2.8161 k per atom and V = 24.531 Å³ per atom, so Cv/V = 1.5850 MPa/K.

| Direction | γ, weighted by heat capacity | Thermal pressure's slope (MPa/K) | α (10⁻⁶/K) |
| --- | --- | --- | --- |
| xx | 0.685 | 1.085 | 8.23 |
| yy | 0.496 | 0.785 | 5.84 |
| zz | 0.469 | 0.743 | 17.29 |
| yz | 0.014 | 0.023 | 1.85 |
| xz | 0.000 | 0.000 | −0.01 |
| xy | 0.000 | 0.000 | 0.00 |

The first three add up to a volume coefficient of 31.3×10⁻⁶/K, and the shears are engineering strains. The tensor's principal values are 5.8, 8.2, 17.4×10⁻⁶/K. Zero-point motion alone swells the static cell by 0.43% in volume. The heat capacity at constant pressure adds T·V·α·C·α, which is 0.0141 k per atom at 300 K.

| T (K) | γ = αBV/Cv | α along a (10⁻⁶/K) | along b | along c | α volume | Volume over the static one (%) | Cp (J/(K mol of atoms)) |
| --- | --- | --- | --- | --- | --- | --- | --- |
| 30 | 0.442 | −0.65 | −0.54 | 6.66 | 5.47 | 0.433 | 4.582 |
| 40 | 0.428 | −0.64 | −0.24 | 8.72 | 7.84 | 0.440 | 6.776 |
| 50 | 0.431 | −0.37 | 0.31 | 10.23 | 10.16 | 0.449 | 8.724 |
| 75 | 0.451 | 0.89 | 2.17 | 12.64 | 15.72 | 0.481 | 12.884 |
| 100 | 0.467 | 2.21 | 3.90 | 14.09 | 20.26 | 0.526 | 16.052 |
| 125 | 0.477 | 3.26 | 5.20 | 15.04 | 23.59 | 0.582 | 18.313 |
| 150 | 0.483 | 4.03 | 6.12 | 15.69 | 25.95 | 0.644 | 19.899 |
| 200 | 0.490 | 4.99 | 7.25 | 16.46 | 28.84 | 0.781 | 21.836 |
| 250 | 0.493 | 5.52 | 7.86 | 16.87 | 30.42 | 0.930 | 22.897 |
| 300 | 0.495 | 5.84 | 8.23 | 17.12 | 31.35 | 1.084 | 23.532 |
| 350 | 0.496 | 6.04 | 8.45 | 17.27 | 31.94 | 1.243 | 23.942 |
| 400 | 0.497 | 6.17 | 8.61 | 17.38 | 32.33 | 1.404 | 24.224 |
| 450 | 0.497 | 6.27 | 8.71 | 17.45 | 32.61 | 1.566 | 24.428 |
| 500 | 0.498 | 6.33 | 8.79 | 17.50 | 32.81 | 1.730 | 24.583 |
| 600 | 0.498 | 6.43 | 8.89 | 17.57 | 33.07 | 2.059 | 24.803 |
| 700 | 0.499 | 6.48 | 8.95 | 17.61 | 33.24 | 2.391 | 24.955 |
| 800 | 0.499 | 6.52 | 8.99 | 17.64 | 33.34 | 2.724 | 25.071 |
| 900 | 0.499 | 6.54 | 9.02 | 17.66 | 33.41 | 3.057 | 25.165 |
| 1000 | 0.499 | 6.56 | 9.04 | 17.67 | 33.47 | 3.392 | 25.245 |

Under 30 K the mesh is too coarse for the few modes that count.

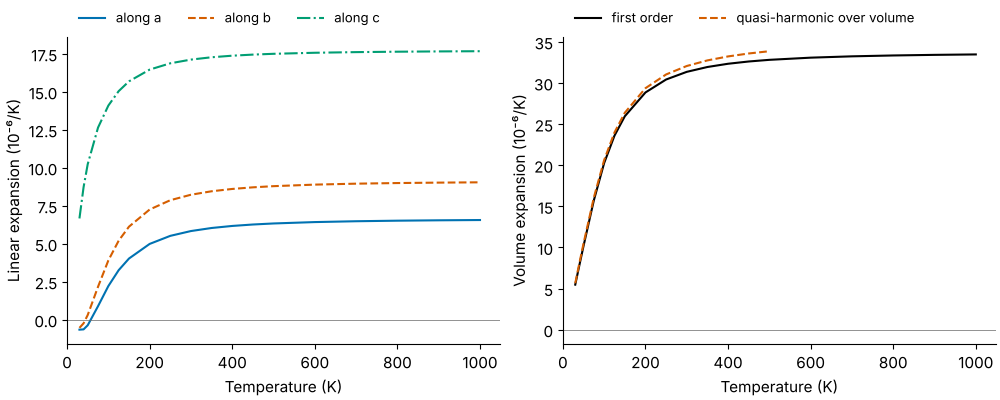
The coefficients of thermal expansion of ordering F3-1, along the conventional cell's axes to first order (left) and of its volume (right). The quasi-harmonic curve ends where its least free energy leaves the volumes in the fit, or at 1,000 K.

#### The quasi-harmonic approximation over volume

At each of these volumes the cell's shape and the atoms were relaxed in the static potential, and the phonons were calculated again. Energies are in meV per atom, the static one being measured from the static minimum.

| Change (%) | Volume (Å³/atom) | Static energy | Static pressure (GPa) | Lowest mode (THz) | Mean (THz) | Phonons' free energy at 0 K | 300 K | 600 K | 900 K | In the fit |
| --- | --- | --- | --- | --- | --- | --- | --- | --- | --- | --- |
| −3.5 | 23.672 | 2.71 | 1.079 | 0.14 | 4.984 | 30.92 | −29.50 | −170.45 | −351.12 | yes |
| −2.0 | 24.040 | 0.83 | 0.565 | 0.13 | 4.934 | 30.61 | −30.21 | −171.80 | −353.12 | yes |
| −1.0 | 24.286 | 0.20 | 0.266 | 0.12 | 4.904 | 30.42 | −30.65 | −172.62 | −354.34 | yes |
| 0.0 | 24.531 | 0.00 | 0.000 | 0.11 | 4.877 | 30.25 | −31.08 | −173.43 | −355.54 | yes |
| 1.0 | 24.776 | 0.18 | −0.234 | 0.10 | 4.852 | 30.10 | −31.47 | −174.17 | −356.64 | yes |
| 2.0 | 25.022 | 0.70 | −0.435 | 0.08 | 4.828 | 29.95 | −31.87 | −174.94 | −357.77 | yes |
| 3.5 | 25.390 | 1.99 | −0.673 | 0.03 | 4.801 | 29.78 | −32.36 | −175.88 | −359.18 | no |
| 5.0 | 25.758 | 3.74 | −0.846 | 0.05i | 4.780 | 29.65 | −32.74 | −176.61 | −360.26 | no |
| 7.0 | 26.248 | 6.53 | −0.947 | 0.10i | 4.766 | 29.56 | −33.04 | −177.18 | −361.09 | no |
| 9.5 | 26.861 | 10.05 | −0.862 | 0.25i | 4.770 | 29.59 | −33.05 | −177.16 | −361.04 | no |

Modes that are imaginary or under 0.1 THz are left out of the sums, and take their entropy with them. So the fit uses the longest run of volumes round the static one in which a real lowest mode keeps a third of its frequency, the share that is left out changes by under 0.05%, the cell relaxed, and the results lie on smooth curves.

The static energy is fitted by a third-order Birch–Murnaghan curve, which gives the calculated pressures within 0.01 GPa, and the phonons' free energy by a parabola, which misses it at 300 K by at most 0.011 meV per atom. Their sum F is least at the equilibrium volume. There B = V·∂²F/∂V², α = (∂s/∂V)/B with s the entropy, and Cp = Cv + T·V·B·α².

| T (K) | Volume (Å³/atom) | B (GPa) | α volume (10⁻⁶/K) | The same to first order | Cp (J/(K mol of atoms)) |
| --- | --- | --- | --- | --- | --- |
| 0 | 24.6358 | 24.7 | 0.0 | 0.0 | 0.000 |
| 50 | 24.6415 | 24.5 | 10.5 | 10.2 | 8.743 |
| 75 | 24.6496 | 24.4 | 16.1 | 15.7 | 12.911 |
| 100 | 24.6611 | 24.3 | 20.6 | 20.3 | 16.082 |
| 125 | 24.6749 | 24.2 | 24.0 | 23.6 | 18.341 |
| 150 | 24.6904 | 24.0 | 26.4 | 26.0 | 19.924 |
| 200 | 24.7251 | 23.7 | 29.4 | 28.8 | 21.855 |
| 250 | 24.7626 | 23.5 | 31.0 | 30.4 | 22.909 |
| 300 | 24.8017 | 23.2 | 32.1 | 31.3 | 23.538 |
| 350 | 24.8419 | 22.9 | 32.7 | 31.9 | 23.943 |
| 400 | 24.8830 | 22.7 | 33.2 | 32.3 | 24.220 |
| 450 | 24.9245 | 22.4 | 33.6 | 32.6 | 24.419 |
| 500 | 24.9667 | 22.2 | 33.9 | 32.8 | 24.569 |

By 600 K the least free energy has left the volumes in the fit, and no value is given.

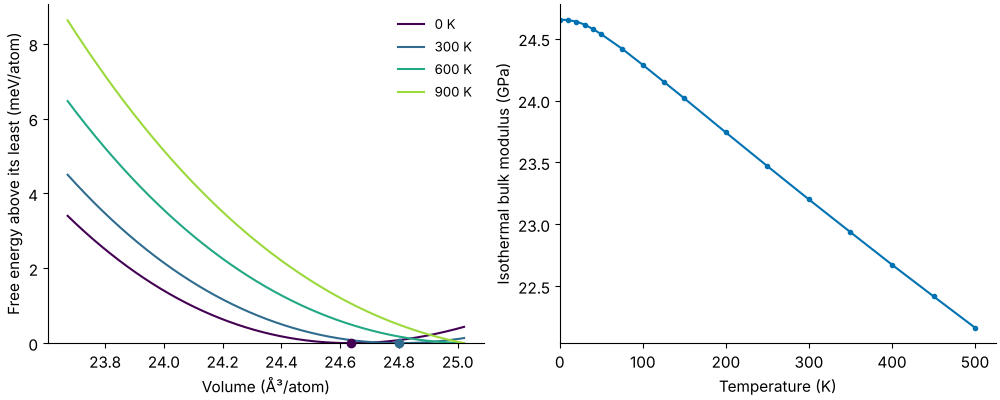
The fitted quasi-harmonic free energy of ordering F3-1 against volume, each curve measured from its own lowest value, with a dot on each minimum that lies inside the range (left). The bulk modulus is the curvature at the minimum (right).

#### Error bars

The first-order calculation was repeated with a supercell of 644 atoms, a mesh of 14×8×4 and strains of ±1.0%. Its lowest mode is 0.15 THz. At 300 K the two runs give the following.

| Run | α along a (10⁻⁶/K) | along b | along c | α volume | γ = αBV/Cv | Static B (GPa) | Cp (J/(K mol of atoms)) | Entropy (J/(K mol of atoms)) |
| --- | --- | --- | --- | --- | --- | --- | --- | --- |
| Main | 5.84 | 8.23 | 17.12 | 31.35 | 0.49 | 25.03 | 23.53 | 36.54 |
| Repeated | 6.12 | 7.98 | 16.96 | 31.19 | 0.49 | 25.04 | 23.53 | 36.55 |

The fit over volume was repeated without an outer volume.

| Fit | B (GPa) | α volume (10⁻⁶/K) |
| --- | --- | --- |
| All volumes | 23.20 | 32.06 |
| Without the smallest | 22.68 | 33.23 |

The potential was tested against r²SCAN+rVV10 in a cell of 28 atoms of ordering F3-1, at rest and with every atom moved at random by about 0.06 Å along each axis, one way and then the opposite way. The part of the forces that changes sign is harmonic, and the part that keeps its sign is anharmonic.

| Part | DFT's rms force (eV/Å) | The potential's over DFT's, by least squares | Rms miss |
| --- | --- | --- | --- |
| Harmonic | 0.5118 | 1.05 | 5% |
| Anharmonic | 0.1164 | 1.04 | 5% |

Scaling each set of constants to match DFT gives a further row. The expansion goes as the cubic constants over the square of the harmonic ones, γ as their plain ratio, B as the harmonic ones, and the entropy as −1.5R times their logarithm.

| Value | Source | Arithmetic | Change |
| --- | --- | --- | --- |
| Volume expansion, first order (10⁻⁶/K) | supercell, mesh and strain | 31.19 − 31.35 | −0.16 |
| Volume expansion, first order (10⁻⁶/K) | the two theories | 32.06 − 31.35 | 0.71 |
| Volume expansion, first order (10⁻⁶/K) | the potential against DFT | 31.35 × (1.05²/1.04 − 1) | 1.88 |
| Volume expansion, quasi-harmonic over volume (10⁻⁶/K) | the two theories | 31.35 − 32.06 | −0.71 |
| Volume expansion, quasi-harmonic over volume (10⁻⁶/K) | the fit's range | 33.23 − 32.06 | 1.17 |
| Volume expansion, quasi-harmonic over volume (10⁻⁶/K) | the potential against DFT | 32.06 × (1.05²/1.04 − 1) | 1.93 |
| Grüneisen parameter, αBV/Cv | supercell, mesh and strain | 0.49 − 0.49 | 0.00 |
| Grüneisen parameter, αBV/Cv | the two theories | 0.71 × 0.0158, which is BV/Cv in 10⁶ K | 0.01 |
| Grüneisen parameter, αBV/Cv | the potential against DFT | 0.49 × (1.05/1.04 − 1) | 0.00 |
| Cp (J/(K mol of atoms)) | supercell, mesh and strain | 23.53 − 23.53 | 0.00 |
| Cp (J/(K mol of atoms)) | the expansion's bar | 2 × 2.02/31.35 × 0.12, which is Cp − Cv | 0.02 |
| Vibrational entropy (J/(K mol of atoms)) | supercell, mesh and strain | 36.55 − 36.54 | 0.01 |
| Vibrational entropy (J/(K mol of atoms)) | the potential against DFT | 1.5R × ln 1.05 | 0.61 |
| Static bulk modulus (GPa) | supercell, mesh and strain | 25.04 − 25.03 | 0.01 |
| Static bulk modulus (GPa) | the potential against DFT | 25.03 × (1/1.05 − 1) | −1.19 |
| Bulk modulus, quasi-harmonic over volume (GPa) | the fit's range | 22.68 − 23.20 | −0.52 |
| Bulk modulus, quasi-harmonic over volume (GPa) | the potential against DFT | 23.20 × (1/1.05 − 1) | −1.10 |

A value's bar is the root of the sum of the squares of its changes, and at least one in the last place that is printed.

### Ordering F3-2

The ordering (P1, 28 atoms) was taken from DFT and relaxed again in the learned potential, since phonons need a structure at rest in the forces that are used. Its volume went from 24.662 to 24.597 Å³ per atom, a change of −0.3%, and the furthest that an atom moved within the cell was 0.033 Å. The conventional cell is then a = 7.490, b = 7.492 and c = 13.840 Å, with α = 86.7°, β = 86.7° and γ = 62.7°.

The force constants come from moving each of the 28 atoms of the primitive cell by ±0.02 Å along three axes, in a supercell of 1736 atoms whose shortest repeat is 36.8 Å. On a mesh of 10×10×6 wave vectors, which avoids Γ, the frequencies reach 10.06 THz and average 4.87 THz. The lowest is 0.14 THz, so none is imaginary.

The mesh's modes are spread as follows, per atom of the crystal. Each mode is divided among the elements by their shares of its kinetic energy.

| Frequency (THz) | All | S | Cl | Zn | Se | Sb |
| --- | --- | --- | --- | --- | --- | --- |
| 0.00 to 0.34 | 0.0018 | 0.0001 | 0.0002 | 0.0007 | 0.0006 | 0.0002 |
| 0.34 to 0.67 | 0.0155 | 0.0005 | 0.0017 | 0.0055 | 0.0059 | 0.0019 |
| 0.67 to 1.01 | 0.0415 | 0.0009 | 0.0050 | 0.0135 | 0.0165 | 0.0057 |
| 1.01 to 1.34 | 0.0875 | 0.0015 | 0.0156 | 0.0275 | 0.0317 | 0.0112 |
| 1.34 to 1.68 | 0.1488 | 0.0026 | 0.0363 | 0.0484 | 0.0429 | 0.0186 |
| 1.68 to 2.01 | 0.2012 | 0.0037 | 0.0524 | 0.0689 | 0.0469 | 0.0292 |
| 2.01 to 2.35 | 0.2352 | 0.0056 | 0.0483 | 0.1000 | 0.0542 | 0.0272 |
| 2.35 to 2.68 | 0.1896 | 0.0058 | 0.0405 | 0.0844 | 0.0437 | 0.0153 |
| 2.68 to 3.02 | 0.1936 | 0.0045 | 0.0407 | 0.0811 | 0.0501 | 0.0171 |
| 3.02 to 3.35 | 0.1695 | 0.0029 | 0.0510 | 0.0705 | 0.0361 | 0.0090 |
| 3.35 to 3.69 | 0.0479 | 0.0006 | 0.0118 | 0.0205 | 0.0132 | 0.0017 |
| 3.69 to 4.02 | 0.0421 | 0.0004 | 0.0163 | 0.0229 | 0.0021 | 0.0005 |
| 4.02 to 4.36 | 0.0207 | 0.0005 | 0.0032 | 0.0091 | 0.0077 | 0.0003 |
| 4.36 to 4.69 | 0.0533 | 0.0008 | 0.0036 | 0.0178 | 0.0298 | 0.0013 |
| 4.69 to 5.03 | 0.0426 | 0.0008 | 0.0028 | 0.0187 | 0.0190 | 0.0012 |
| 5.03 to 5.36 | 0.1008 | 0.0010 | 0.0043 | 0.0313 | 0.0504 | 0.0138 |
| 5.36 to 5.70 | 0.0745 | 0.0007 | 0.0038 | 0.0394 | 0.0268 | 0.0038 |
| 5.70 to 6.04 | 0.1189 | 0.0005 | 0.0026 | 0.0489 | 0.0571 | 0.0099 |
| 6.04 to 6.37 | 0.1107 | 0.0007 | 0.0070 | 0.0319 | 0.0617 | 0.0095 |
| 6.37 to 6.71 | 0.1426 | 0.0010 | 0.0176 | 0.0468 | 0.0695 | 0.0077 |
| 6.71 to 7.04 | 0.1757 | 0.0010 | 0.0300 | 0.0694 | 0.0702 | 0.0051 |
| 7.04 to 7.38 | 0.2161 | 0.0012 | 0.0336 | 0.0727 | 0.0895 | 0.0190 |
| 7.38 to 7.71 | 0.1051 | 0.0010 | 0.0395 | 0.0367 | 0.0234 | 0.0045 |
| 7.71 to 8.05 | 0.0714 | 0.0022 | 0.0421 | 0.0242 | 0.0026 | 0.0003 |
| 8.05 to 8.38 | 0.0717 | 0.0017 | 0.0463 | 0.0216 | 0.0019 | 0.0001 |
| 8.38 to 8.72 | 0.0788 | 0.0063 | 0.0535 | 0.0175 | 0.0014 | 0.0001 |
| 8.72 to 9.05 | 0.0464 | 0.0160 | 0.0210 | 0.0091 | 0.0003 | 0.0000 |
| 9.05 to 9.39 | 0.0888 | 0.0668 | 0.0063 | 0.0146 | 0.0011 | 0.0001 |
| 9.39 to 9.72 | 0.0604 | 0.0460 | 0.0041 | 0.0098 | 0.0004 | 0.0000 |
| 9.72 to 10.06 | 0.0470 | 0.0370 | 0.0018 | 0.0080 | 0.0002 | 0.0000 |

#### Heat capacity and entropy

With x = hν/kT, a mode adds k·x²eˣ/(eˣ − 1)² to the heat capacity, k[x/(eˣ − 1) − ln(1 − e⁻ˣ)] to the entropy, and hν/2 + kT ln(1 − e⁻ˣ) to the free energy. These are averaged over the mesh, and given per atom. The mean square frequency is 30.64 THz², which corresponds to a Debye temperature of (h/k)·√(5⟨ν²⟩/3) = 343 K.

| T (K) | Free energy (meV) | Energy (meV) | Entropy (k) | Cv (k) | Cv (J/(g K)) |
| --- | --- | --- | --- | --- | --- |
| 0 | 30.21 | 30.21 | 0.0000 | 0.0000 | 0.0000 |
| 30 | 30.01 | 30.69 | 0.2607 | 0.5518 | 0.0711 |
| 40 | 29.70 | 31.28 | 0.4563 | 0.8150 | 0.1051 |
| 50 | 29.22 | 32.08 | 0.6637 | 1.0488 | 0.1352 |
| 75 | 27.23 | 34.90 | 1.1874 | 1.5488 | 0.1997 |
| 100 | 24.12 | 38.67 | 1.6879 | 1.9295 | 0.2487 |
| 125 | 19.98 | 43.13 | 2.1494 | 2.2005 | 0.2837 |
| 150 | 14.89 | 48.09 | 2.5684 | 2.3899 | 0.3081 |
| 200 | 2.22 | 58.94 | 3.2910 | 2.6197 | 0.3377 |
| 250 | −13.29 | 70.52 | 3.8902 | 2.7438 | 0.3537 |
| 300 | −31.17 | 82.51 | 4.3974 | 2.8169 | 0.3631 |
| 350 | −51.09 | 94.75 | 4.8354 | 2.8631 | 0.3691 |
| 400 | −72.76 | 107.16 | 5.2198 | 2.8939 | 0.3731 |
| 450 | −96.01 | 119.68 | 5.5620 | 2.9155 | 0.3758 |
| 500 | −120.65 | 132.28 | 5.8700 | 2.9312 | 0.3779 |
| 600 | −173.61 | 157.63 | 6.4065 | 2.9518 | 0.3805 |
| 700 | −230.83 | 183.13 | 6.8625 | 2.9645 | 0.3822 |
| 800 | −291.71 | 208.71 | 7.2589 | 2.9727 | 0.3832 |
| 900 | −355.80 | 234.35 | 7.6094 | 2.9784 | 0.3840 |
| 1000 | −422.75 | 260.04 | 7.9234 | 2.9825 | 0.3845 |

#### Stiffness

The cell was strained by ±0.6% in each of the six Voigt directions, with shears as engineering strains, and its atoms were relaxed each time. x, y and z are the Cartesian axes in which the conventional cell's unit vectors are a = (1.000, 0.001, 0.002), b = (0.457, 0.889, 0.002), c = (0.055, 0.034, 0.998). Stresses are in GPa, and positive in tension.

| Strain | xx | yy | zz | yz | xz | xy | Energy (meV/atom) | Largest shift (Å) |
| --- | --- | --- | --- | --- | --- | --- | --- | --- |
| +xx | 0.390 | 0.160 | 0.078 | −0.021 | 0.008 | 0.006 | 0.183 | 0.017 |
| −xx | −0.399 | −0.164 | −0.082 | 0.022 | −0.009 | −0.007 | 0.185 | 0.017 |
| +yy | 0.158 | 0.420 | 0.093 | 0.023 | −0.005 | −0.034 | 0.196 | 0.017 |
| −yy | −0.165 | −0.427 | −0.097 | −0.025 | 0.005 | 0.035 | 0.199 | 0.017 |
| +zz | 0.076 | 0.091 | 0.165 | −0.004 | −0.006 | −0.015 | 0.080 | 0.028 |
| −zz | −0.084 | −0.100 | −0.183 | 0.004 | 0.008 | 0.015 | 0.085 | 0.027 |
| +yz | −0.022 | 0.023 | −0.006 | 0.075 | −0.014 | 0.004 | 0.037 | 0.018 |
| −yz | 0.021 | −0.025 | 0.001 | −0.076 | 0.015 | −0.004 | 0.038 | 0.018 |
| +xz | 0.008 | −0.006 | −0.009 | −0.013 | 0.062 | −0.016 | 0.031 | 0.019 |
| −xz | −0.009 | 0.004 | 0.004 | 0.016 | −0.059 | 0.016 | 0.030 | 0.020 |
| +xy | 0.007 | −0.035 | −0.015 | 0.004 | −0.016 | 0.152 | 0.073 | 0.007 |
| −xy | −0.006 | 0.033 | 0.015 | −0.004 | 0.016 | −0.152 | 0.073 | 0.007 |

Each column of the stiffness is the difference between two such stresses over 0.012. So C₁₁ = (0.390 − (−0.399))/0.012 = 65.7 GPa. Making the matrix symmetric and giving it the relaxed structure's symmetry changes no entry by more than 0.1 GPa.

| C (GPa) | xx | yy | zz | yz | xz | xy |
| --- | --- | --- | --- | --- | --- | --- |
| xx | 65.7 | 27.0 | 13.3 | −3.6 | 1.4 | 1.0 |
| yy | 27.0 | 70.5 | 15.9 | 4.0 | −0.8 | −5.7 |
| zz | 13.3 | 15.9 | 29.0 | −0.7 | −1.1 | −2.5 |
| yz | −3.6 | 4.0 | −0.7 | 12.6 | −2.4 | 0.6 |
| xz | 1.4 | −0.8 | −1.1 | −2.4 | 10.1 | −2.7 |
| xy | 1.0 | −5.7 | −2.5 | 0.6 | −2.7 | 25.4 |

Its least eigenvalue is 8.2 GPa, so it resists every strain. Its inverse is the compliance S, and one over the sum of S's upper left nine entries is the static bulk modulus under even pressure, 24.2 GPa.

#### Grüneisen parameters

The force constants were calculated again in each of the twelve strained cells. A mode with eigenvector e and angular frequency ω then has γᵢ = −⟨e|∂D/∂εᵢ|e⟩/(2ω²) = −∂ln ω/∂εᵢ, where D is the dynamical matrix, and its volume parameter is the mean of γ along x, y and z. The optical modes at Γ are these. Modes within 0.005 THz share their mean. No separate long-range electric term is added to the phonons, so the splitting of longitudinal from transverse optical modes is missing at Γ and rough near it.

| Mode | THz | Mostly | γ xx | γ yy | γ zz | γ volume |
| --- | --- | --- | --- | --- | --- | --- |
| 4 | 0.87 | Zn 37% | 1.26 | 0.89 | 3.45 | 1.86 |
| 5 | 0.96 | Zn 34% | 0.77 | 1.01 | 2.95 | 1.58 |
| 6 | 1.49 | Cl 72% | −2.66 | −2.19 | −0.73 | −1.86 |
| 7 | 1.56 | Se 45% | 0.00 | −0.05 | 0.14 | 0.03 |
| 8 | 1.60 | Se 41% | −0.98 | −0.29 | −0.35 | −0.54 |
| 9 | 1.64 | Se 43% | 0.25 | −0.10 | 0.35 | 0.17 |
| 10 | 1.66 | Zn 52% | −0.86 | −0.87 | 1.00 | −0.24 |
| 11 | 1.76 | Zn 36% | 0.12 | 0.06 | 0.57 | 0.25 |
| 12 | 1.79 | Zn 37% | −0.35 | −0.70 | 0.12 | −0.31 |
| 13 | 1.83 | Zn 34% | −0.26 | −0.30 | 0.44 | −0.04 |
| 14 | 1.83 | Zn 35% | −0.14 | −0.20 | 0.01 | −0.11 |
| 15 | 1.90 | Se 29% | 1.16 | 0.96 | 2.00 | 1.37 |
| 16 | 1.97 | Zn 47% | −0.42 | −0.66 | 0.01 | −0.36 |
| 17 | 2.01 | Cl 60% | 0.56 | 1.72 | 1.24 | 1.17 |
| 18 | 2.11 | Zn 44% | −0.75 | −0.59 | −0.10 | −0.48 |
| 19 | 2.14 | Zn 43% | −0.18 | 0.06 | −0.26 | −0.13 |
| 20 | 2.20 | Zn 69% | −0.62 | −0.74 | −0.48 | −0.61 |
| 21 | 2.22 | Zn 59% | −0.31 | −0.02 | 0.10 | −0.07 |
| 22 | 2.23 | Zn 57% | −0.15 | −0.49 | −0.06 | −0.23 |
| 23 | 2.28 | Zn 42% | 0.27 | −0.23 | 0.17 | 0.07 |
| 24 | 2.34 | Zn 50% | −0.44 | −0.52 | 0.23 | −0.25 |
| 25 | 2.35 | Zn 43% | 0.34 | 0.04 | 0.62 | 0.33 |
| 26 | 2.51 | Zn 44% | −0.06 | 0.40 | 0.36 | 0.23 |
| 27 | 2.55 | Zn 43% | 0.03 | 0.02 | −0.31 | −0.09 |
| 28 | 2.58 | Zn 48% | 0.05 | 0.16 | 0.30 | 0.17 |
| 29 | 2.65 | Se 49% | 0.35 | 0.38 | 1.20 | 0.64 |
| 30 | 2.74 | Se 51% | 0.58 | 0.52 | 0.61 | 0.57 |
| 31 | 2.89 | Zn 59% | −0.01 | 0.05 | 0.06 | 0.04 |
| 32 | 2.98 | Cl 51% | 1.17 | 1.10 | 1.98 | 1.42 |
| 33 | 3.08 | Se 45% | 0.23 | 0.28 | 0.50 | 0.34 |
| 34 | 3.11 | Cl 45% | 0.35 | 0.34 | 0.57 | 0.42 |
| 35 | 3.26 | Cl 53% | 0.34 | 0.42 | 0.69 | 0.48 |
| 36 | 3.34 | Zn 52% | 0.31 | 0.49 | 0.64 | 0.48 |
| 37 | 3.36 | Se 45% | 0.16 | 0.46 | 0.49 | 0.37 |
| 38 | 3.73 | Zn 58% | 0.78 | 0.83 | 0.99 | 0.87 |
| 39 | 3.88 | Zn 50% | 0.30 | 0.52 | 0.47 | 0.43 |
| 40 | 4.64 | Se 62% | 0.69 | 0.86 | 0.26 | 0.60 |
| 41 | 4.97 | Se 62% | 0.74 | 0.70 | 0.14 | 0.52 |
| 42 | 5.10 | Se 68% | 1.11 | 1.64 | 0.63 | 1.13 |
| 43 | 5.15 | Se 69% | 1.14 | 1.74 | 0.70 | 1.19 |
| 44 | 5.45 | Zn 55% | 0.60 | 0.70 | 0.30 | 0.53 |
| 45 | 5.59 | Zn 67% | 0.61 | 0.56 | 0.31 | 0.49 |
| 46 | 5.66 | Zn 58% | 1.24 | 1.34 | 0.38 | 0.98 |
| 47 | 5.79 | Zn 64% | 1.00 | 0.84 | 0.33 | 0.72 |
| 48 | 5.83 | Se 45% | 1.20 | 1.38 | 0.61 | 1.06 |
| 49 | 5.93 | Se 53% | 1.28 | 1.12 | 0.33 | 0.91 |
| 50 | 6.00 | Se 48% | 1.35 | 1.31 | 0.28 | 0.98 |
| 51 | 6.07 | Zn 46% | 0.85 | 1.12 | 0.28 | 0.75 |
| 52 | 6.18 | Se 60% | 1.27 | 1.70 | 0.31 | 1.09 |
| 53 | 6.40 | Se 49% | 1.36 | 0.99 | 0.57 | 0.98 |
| 54 | 6.51 | Se 55% | 0.83 | 1.07 | 0.34 | 0.75 |
| 55 | 6.57 | Se 50% | 1.09 | 1.15 | 0.68 | 0.97 |
| 56 | 6.59 | Se 57% | 0.89 | 1.02 | 0.47 | 0.79 |
| 57 | 6.62 | Se 46% | 0.76 | 0.94 | 0.42 | 0.71 |
| 58 | 6.65 | Zn 52% | 0.55 | 0.97 | 0.32 | 0.61 |
| 59 | 6.73 | Se 48% | 1.01 | 1.36 | 0.41 | 0.92 |
| 60 | 6.87 | Zn 43% | 0.96 | 1.11 | 0.54 | 0.87 |
| 61 | 6.92 | Se 50% | 1.14 | 1.07 | 0.33 | 0.85 |
| 62 | 7.01 | Se 51% | 0.30 | 0.76 | 0.46 | 0.51 |
| 63 | 7.09 | Zn 37% | 1.16 | 0.90 | 0.42 | 0.83 |
| 64 | 7.14 | Zn 40% | 0.81 | 1.11 | −0.01 | 0.63 |
| 65 | 7.20 | Zn 54% | 1.13 | 0.97 | 0.06 | 0.72 |
| 66 | 7.21 | Se 40% | 0.89 | 0.94 | 0.32 | 0.72 |
| 67 | 7.29 | Se 59% | 0.73 | 0.68 | 0.27 | 0.56 |
| 68 | 7.34 | Se 52% | 0.93 | 0.89 | 0.15 | 0.66 |
| 69 | 7.44 | Cl 66% | 0.68 | 0.81 | 0.49 | 0.66 |
| 70 | 7.52 | Cl 68% | 0.96 | 1.43 | 1.26 | 1.22 |
| 71 | 7.58 | Cl 57% | 0.79 | 1.43 | 0.59 | 0.94 |
| 72 | 7.60 | Se 35% | 0.77 | 0.98 | 0.16 | 0.63 |
| 73 | 7.99 | Cl 51% | 0.83 | 0.61 | 0.64 | 0.69 |
| 74 | 8.09 | Cl 62% | 1.10 | 1.24 | 0.97 | 1.10 |
| 75 | 8.31 | Cl 72% | 0.79 | 0.70 | 0.43 | 0.64 |
| 76 | 8.41 | Cl 64% | 0.60 | 0.63 | 0.27 | 0.50 |
| 77 | 8.61 | Cl 54% | 0.83 | 0.76 | 0.45 | 0.68 |
| 78 | 8.74 | Cl 79% | 0.50 | 0.50 | 0.22 | 0.41 |
| 79 | 8.95 | S 69% | 1.41 | 1.35 | 0.39 | 1.05 |
| 80 | 9.20 | S 72% | 0.91 | 0.92 | 0.26 | 0.70 |
| 81 | 9.29 | S 72% | 0.64 | 0.91 | 0.33 | 0.63 |
| 82 | 9.31 | S 81% | 1.13 | 1.26 | 0.61 | 1.00 |
| 83 | 9.45 | S 84% | 1.46 | 0.84 | 0.48 | 0.93 |
| 84 | 9.93 | S 80% | 0.76 | 0.66 | 0.37 | 0.60 |

Over the whole mesh, with the branches numbered by frequency at each wave vector:

| Branch | Range (THz) | Mean γ | Its standard deviation | Heat capacity at 300 K (k) | Mostly |
| --- | --- | --- | --- | --- | --- |
| 1 | 0.14 to 1.04 | 0.13 | 1.47 | 0.999 | Se 43% |
| 2 | 0.20 to 1.20 | 0.27 | 0.86 | 0.998 | Se 37% |
| 3 | 0.32 to 1.34 | 0.46 | 0.81 | 0.997 | Se 36% |
| 4 | 0.81 to 1.41 | 0.48 | 0.49 | 0.997 | Zn 34% |
| 5 | 0.84 to 1.51 | 0.21 | 0.54 | 0.996 | Se 33% |
| 6 | 1.34 to 1.62 | 0.33 | 0.51 | 0.995 | Zn 33% |
| 7 | 1.48 to 1.67 | 0.01 | 0.47 | 0.995 | Zn 32% |
| 8 | 1.53 to 1.72 | 0.03 | 0.37 | 0.994 | Zn 33% |
| 9 | 1.60 to 1.77 | 0.13 | 0.34 | 0.994 | Zn 33% |
| 10 | 1.65 to 1.82 | 0.16 | 0.24 | 0.993 | Zn 34% |
| 11 | 1.68 to 1.89 | 0.06 | 0.26 | 0.993 | Zn 34% |
| 12 | 1.77 to 1.96 | 0.12 | 0.22 | 0.993 | Zn 34% |
| 13 | 1.82 to 2.03 | 0.16 | 0.21 | 0.992 | Zn 35% |
| 14 | 1.84 to 2.09 | 0.20 | 0.21 | 0.992 | Zn 37% |
| 15 | 1.90 to 2.15 | 0.28 | 0.23 | 0.991 | Zn 38% |
| 16 | 1.95 to 2.18 | 0.25 | 0.26 | 0.991 | Zn 40% |
| 17 | 2.01 to 2.25 | 0.18 | 0.23 | 0.990 | Zn 42% |
| 18 | 2.07 to 2.33 | 0.19 | 0.21 | 0.990 | Zn 43% |
| 19 | 2.10 to 2.41 | 0.21 | 0.26 | 0.989 | Zn 41% |
| 20 | 2.17 to 2.44 | 0.17 | 0.22 | 0.989 | Zn 45% |
| 21 | 2.22 to 2.51 | 0.16 | 0.15 | 0.988 | Zn 44% |
| 22 | 2.25 to 2.57 | 0.16 | 0.16 | 0.988 | Zn 45% |
| 23 | 2.28 to 2.63 | 0.23 | 0.13 | 0.987 | Zn 44% |
| 24 | 2.34 to 2.72 | 0.25 | 0.15 | 0.986 | Zn 46% |
| 25 | 2.36 to 2.76 | 0.24 | 0.16 | 0.986 | Zn 48% |
| 26 | 2.49 to 2.80 | 0.27 | 0.15 | 0.985 | Zn 46% |
| 27 | 2.53 to 2.85 | 0.31 | 0.14 | 0.984 | Zn 45% |
| 28 | 2.58 to 2.89 | 0.31 | 0.14 | 0.984 | Zn 45% |
| 29 | 2.66 to 2.98 | 0.37 | 0.14 | 0.983 | Zn 40% |
| 30 | 2.72 to 3.03 | 0.42 | 0.12 | 0.982 | Zn 37% |
| 31 | 2.84 to 3.07 | 0.49 | 0.22 | 0.982 | Zn 41% |
| 32 | 2.88 to 3.10 | 0.65 | 0.27 | 0.981 | Zn 39% |
| 33 | 3.03 to 3.18 | 0.45 | 0.17 | 0.980 | Zn 42% |
| 34 | 3.08 to 3.21 | 0.49 | 0.13 | 0.979 | Zn 43% |
| 35 | 3.15 to 3.30 | 0.51 | 0.12 | 0.978 | Cl 39% |
| 36 | 3.27 to 3.38 | 0.41 | 0.12 | 0.977 | Zn 47% |
| 37 | 3.34 to 3.44 | 0.32 | 0.04 | 0.976 | Zn 38% |
| 38 | 3.44 to 3.91 | 0.45 | 0.18 | 0.971 | Zn 56% |
| 39 | 3.76 to 4.23 | 0.73 | 0.12 | 0.966 | Zn 49% |
| 40 | 4.30 to 4.63 | 0.67 | 0.04 | 0.958 | Se 54% |
| 41 | 4.54 to 4.97 | 0.62 | 0.05 | 0.954 | Se 61% |
| 42 | 4.64 to 5.19 | 0.81 | 0.19 | 0.949 | Se 44% |
| 43 | 4.81 to 5.37 | 0.89 | 0.17 | 0.946 | Se 44% |
| 44 | 5.13 to 5.44 | 0.91 | 0.22 | 0.943 | Se 50% |
| 45 | 5.22 to 5.59 | 0.80 | 0.19 | 0.941 | Zn 44% |
| 46 | 5.33 to 5.72 | 0.77 | 0.17 | 0.938 | Zn 53% |
| 47 | 5.60 to 5.80 | 0.87 | 0.09 | 0.934 | Zn 53% |
| 48 | 5.71 to 5.90 | 1.00 | 0.09 | 0.931 | Se 49% |
| 49 | 5.83 to 5.97 | 0.97 | 0.05 | 0.928 | Se 50% |
| 50 | 5.89 to 6.04 | 0.93 | 0.07 | 0.927 | Se 49% |
| 51 | 6.06 to 6.34 | 0.93 | 0.07 | 0.923 | Se 54% |
| 52 | 6.13 to 6.36 | 0.92 | 0.09 | 0.921 | Se 56% |
| 53 | 6.26 to 6.46 | 0.85 | 0.05 | 0.918 | Se 56% |
| 54 | 6.31 to 6.54 | 0.84 | 0.05 | 0.917 | Se 53% |
| 55 | 6.36 to 6.61 | 0.87 | 0.06 | 0.915 | Se 49% |
| 56 | 6.52 to 6.67 | 0.78 | 0.06 | 0.912 | Se 47% |
| 57 | 6.61 to 6.70 | 0.80 | 0.08 | 0.911 | Se 48% |
| 58 | 6.65 to 6.79 | 0.84 | 0.07 | 0.908 | Se 46% |
| 59 | 6.74 to 6.92 | 0.85 | 0.04 | 0.906 | Zn 41% |
| 60 | 6.87 to 6.96 | 0.82 | 0.04 | 0.904 | Zn 38% |
| 61 | 6.93 to 7.01 | 0.77 | 0.07 | 0.903 | Se 40% |
| 62 | 6.98 to 7.06 | 0.68 | 0.08 | 0.901 | Zn 41% |
| 63 | 7.01 to 7.12 | 0.73 | 0.10 | 0.900 | Se 40% |
| 64 | 7.04 to 7.20 | 0.71 | 0.05 | 0.899 | Se 41% |
| 65 | 7.07 to 7.22 | 0.69 | 0.04 | 0.898 | Se 42% |
| 66 | 7.14 to 7.31 | 0.68 | 0.05 | 0.896 | Se 40% |
| 67 | 7.23 to 7.36 | 0.65 | 0.05 | 0.894 | Se 47% |
| 68 | 7.26 to 7.44 | 0.70 | 0.05 | 0.893 | Se 38% |
| 69 | 7.35 to 7.49 | 0.69 | 0.08 | 0.891 | Zn 34% |
| 70 | 7.46 to 7.59 | 0.69 | 0.13 | 0.888 | Zn 36% |
| 71 | 7.52 to 7.76 | 0.71 | 0.14 | 0.884 | Cl 57% |
| 72 | 7.58 to 7.91 | 0.83 | 0.13 | 0.881 | Cl 59% |
| 73 | 7.97 to 8.05 | 0.85 | 0.07 | 0.874 | Cl 58% |
| 74 | 8.08 to 8.17 | 0.92 | 0.09 | 0.870 | Cl 58% |
| 75 | 8.21 to 8.35 | 0.69 | 0.03 | 0.866 | Cl 71% |
| 76 | 8.40 to 8.57 | 0.60 | 0.05 | 0.860 | Cl 70% |
| 77 | 8.55 to 8.70 | 0.62 | 0.04 | 0.856 | Cl 68% |
| 78 | 8.70 to 8.80 | 0.51 | 0.06 | 0.852 | Cl 66% |
| 79 | 8.95 to 9.11 | 0.74 | 0.16 | 0.843 | S 71% |
| 80 | 9.06 to 9.29 | 0.76 | 0.09 | 0.837 | S 74% |
| 81 | 9.29 to 9.39 | 0.91 | 0.03 | 0.833 | S 77% |
| 82 | 9.31 to 9.65 | 0.86 | 0.05 | 0.826 | S 78% |
| 83 | 9.45 to 9.89 | 0.76 | 0.05 | 0.822 | S 74% |
| 84 | 9.90 to 10.06 | 0.61 | 0.02 | 0.814 | S 80% |

#### Expansion to first order

Warming at a fixed cell builds up a thermal pressure, positive in compression, whose slope with temperature is Σ c·γᵢ/V over the modes, where c is a mode's heat capacity. Letting the cell yield turns that into α = S·Σ c·γ/V. At 300 K, Cv = 2.8169 k per atom and V = 24.597 Å³ per atom, so Cv/V = 1.5812 MPa/K.

| Direction | γ, weighted by heat capacity | Thermal pressure's slope (MPa/K) | α (10⁻⁶/K) |
| --- | --- | --- | --- |
| xx | 0.548 | 0.866 | 6.69 |
| yy | 0.625 | 0.989 | 7.39 |
| zz | 0.448 | 0.709 | 17.33 |
| yz | 0.004 | 0.007 | 1.47 |
| xz | 0.003 | 0.005 | 2.06 |
| xy | −0.074 | −0.117 | −1.33 |

The first three add up to a volume coefficient of 31.4×10⁻⁶/K, and the shears are engineering strains. The tensor's principal values are 6.1, 7.8, 17.5×10⁻⁶/K. Zero-point motion alone swells the static cell by 0.43% in volume. The heat capacity at constant pressure adds T·V·α·C·α, which is 0.0137 k per atom at 300 K.

| T (K) | γ = αBV/Cv | α along a (10⁻⁶/K) | along b | along c | α volume | Volume over the static one (%) | Cp (J/(K mol of atoms)) |
| --- | --- | --- | --- | --- | --- | --- | --- |
| 30 | 0.412 | −0.56 | −0.55 | 6.62 | 5.27 | 0.433 | 4.588 |
| 40 | 0.406 | −0.44 | −0.43 | 8.77 | 7.67 | 0.439 | 6.777 |
| 50 | 0.413 | −0.08 | −0.05 | 10.37 | 10.04 | 0.448 | 8.723 |
| 75 | 0.437 | 1.37 | 1.42 | 12.92 | 15.70 | 0.480 | 12.884 |
| 100 | 0.454 | 2.83 | 2.88 | 14.42 | 20.31 | 0.525 | 16.058 |
| 125 | 0.464 | 3.96 | 4.01 | 15.39 | 23.66 | 0.581 | 18.322 |
| 150 | 0.470 | 4.78 | 4.82 | 16.04 | 26.03 | 0.643 | 19.909 |
| 200 | 0.476 | 5.80 | 5.83 | 16.81 | 28.92 | 0.781 | 21.844 |
| 250 | 0.479 | 6.36 | 6.38 | 17.21 | 30.49 | 0.930 | 22.902 |
| 300 | 0.481 | 6.69 | 6.71 | 17.45 | 31.41 | 1.085 | 23.535 |
| 350 | 0.482 | 6.90 | 6.91 | 17.60 | 32.00 | 1.244 | 23.943 |
| 400 | 0.483 | 7.04 | 7.05 | 17.70 | 32.39 | 1.405 | 24.223 |
| 450 | 0.483 | 7.14 | 7.15 | 17.77 | 32.66 | 1.567 | 24.426 |
| 500 | 0.483 | 7.21 | 7.22 | 17.82 | 32.86 | 1.731 | 24.580 |
| 600 | 0.484 | 7.31 | 7.31 | 17.88 | 33.12 | 2.061 | 24.798 |
| 700 | 0.484 | 7.37 | 7.37 | 17.93 | 33.28 | 2.393 | 24.948 |
| 800 | 0.484 | 7.41 | 7.41 | 17.95 | 33.39 | 2.727 | 25.062 |
| 900 | 0.484 | 7.43 | 7.43 | 17.97 | 33.46 | 3.061 | 25.154 |
| 1000 | 0.485 | 7.45 | 7.45 | 17.98 | 33.51 | 3.396 | 25.233 |

Under 30 K the mesh is too coarse for the few modes that count.

#### The quasi-harmonic approximation over volume

At each of these volumes the cell's shape and the atoms were relaxed in the static potential, and the phonons were calculated again. Energies are in meV per atom, the static one being measured from the static minimum.

| Change (%) | Volume (Å³/atom) | Static energy | Static pressure (GPa) | Lowest mode (THz) | Mean (THz) | Phonons' free energy at 0 K | 300 K | 600 K | 900 K | In the fit |
| --- | --- | --- | --- | --- | --- | --- | --- | --- | --- | --- |
| −3.5 | 23.736 | 2.62 | 1.042 | 0.15 | 4.972 | 30.84 | −29.68 | −170.79 | −351.63 | yes |
| −2.0 | 24.105 | 0.81 | 0.547 | 0.15 | 4.925 | 30.55 | −30.35 | −172.04 | −353.48 | yes |
| −1.0 | 24.351 | 0.19 | 0.258 | 0.14 | 4.896 | 30.37 | −30.77 | −172.84 | −354.66 | yes |
| 0.0 | 24.597 | 0.00 | 0.000 | 0.13 | 4.869 | 30.21 | −31.17 | −173.61 | −355.80 | yes |
| 1.0 | 24.843 | 0.18 | −0.227 | 0.13 | 4.845 | 30.05 | −31.57 | −174.37 | −356.94 | yes |
| 2.0 | 25.089 | 0.68 | −0.421 | 0.12 | 4.823 | 29.92 | −31.95 | −175.09 | −358.01 | yes |
| 3.5 | 25.458 | 1.93 | −0.658 | 0.11 | 4.796 | 29.75 | −32.40 | −175.95 | −359.28 | yes |
| 5.0 | 25.827 | 3.66 | −0.830 | 0.09 | 4.775 | 29.62 | −32.79 | −176.70 | −360.40 | yes |
| 7.0 | 26.318 | 6.40 | −0.926 | 0.05 | 4.760 | 29.53 | −33.09 | −177.25 | −361.20 | yes |
| 9.5 | 26.933 | 9.84 | −0.843 | 0.25i | 4.766 | 29.57 | −33.05 | −177.15 | −361.01 | no |

Modes that are imaginary or under 0.1 THz are left out of the sums, and take their entropy with them. So the fit uses the longest run of volumes round the static one in which a real lowest mode keeps a third of its frequency, the share that is left out changes by under 0.05%, the cell relaxed, and the results lie on smooth curves.

The static energy is fitted by a third-order Birch–Murnaghan curve, which gives the calculated pressures within 0.05 GPa, and the phonons' free energy by a parabola, which misses it at 300 K by at most 0.045 meV per atom. Their sum F is least at the equilibrium volume. There B = V·∂²F/∂V², α = (∂s/∂V)/B with s the entropy, and Cp = Cv + T·V·B·α².

| T (K) | Volume (Å³/atom) | B (GPa) | α volume (10⁻⁶/K) | The same to first order | Cp (J/(K mol of atoms)) |
| --- | --- | --- | --- | --- | --- |
| 0 | 24.6921 | 23.8 | 0.0 | 0.0 | 0.000 |
| 50 | 24.6972 | 23.7 | 9.5 | 10.0 | 8.743 |
| 75 | 24.7050 | 23.6 | 14.9 | 15.7 | 12.911 |
| 100 | 24.7153 | 23.6 | 19.3 | 20.3 | 16.086 |
| 125 | 24.7282 | 23.5 | 22.5 | 23.7 | 18.347 |
| 150 | 24.7431 | 23.4 | 24.8 | 26.0 | 19.929 |
| 200 | 24.7753 | 23.2 | 27.4 | 28.9 | 21.855 |
| 250 | 24.8102 | 23.1 | 28.7 | 30.5 | 22.903 |
| 300 | 24.8464 | 22.9 | 29.4 | 31.4 | 23.526 |
| 350 | 24.8832 | 22.8 | 29.7 | 32.0 | 23.924 |
| 400 | 24.9200 | 22.6 | 29.8 | 32.4 | 24.194 |
| 450 | 24.9574 | 22.5 | 29.7 | 32.7 | 24.386 |
| 500 | 24.9942 | 22.4 | 29.6 | 32.9 | 24.528 |
| 600 | 25.0678 | 22.2 | 29.1 | 33.1 | 24.722 |
| 700 | 25.1401 | 22.1 | 28.5 | 33.3 | 24.845 |
| 800 | 25.2112 | 22.0 | 27.8 | 33.4 | 24.928 |
| 900 | 25.2809 | 21.9 | 27.1 | 33.5 | 24.988 |
| 1000 | 25.3481 | 21.9 | 26.2 | 33.5 | 25.031 |

#### Error bars

The first-order calculation was repeated with a supercell of 672 atoms, a mesh of 8×8×4 and strains of ±1.0%. Its lowest mode is 0.16 THz. At 300 K the two runs give the following.

| Run | α along a (10⁻⁶/K) | along b | along c | α volume | γ = αBV/Cv | Static B (GPa) | Cp (J/(K mol of atoms)) | Entropy (J/(K mol of atoms)) |
| --- | --- | --- | --- | --- | --- | --- | --- | --- |
| Main | 6.69 | 6.71 | 17.45 | 31.41 | 0.48 | 24.21 | 23.53 | 36.56 |
| Repeated | 6.66 | 6.31 | 17.80 | 31.66 | 0.49 | 24.23 | 23.54 | 36.57 |

The fit over volume was repeated without an outer volume.

| Fit | B (GPa) | α volume (10⁻⁶/K) |
| --- | --- | --- |
| All volumes | 22.91 | 29.37 |
| Without the smallest | 23.49 | 29.57 |
| Without the largest | 22.58 | 30.33 |

The potential was tested against r²SCAN+rVV10 in a cell of 28 atoms of ordering F3-2, at rest and with every atom moved at random by about 0.06 Å along each axis, one way and then the opposite way. The part of the forces that changes sign is harmonic, and the part that keeps its sign is anharmonic.

| Part | DFT's rms force (eV/Å) | The potential's over DFT's, by least squares | Rms miss |
| --- | --- | --- | --- |
| Harmonic | 0.4683 | 1.05 | 5% |
| Anharmonic | 0.1036 | 1.03 | 5% |

Scaling each set of constants to match DFT gives a further row. The expansion goes as the cubic constants over the square of the harmonic ones, γ as their plain ratio, B as the harmonic ones, and the entropy as −1.5R times their logarithm.

| Value | Source | Arithmetic | Change |
| --- | --- | --- | --- |
| Volume expansion, first order (10⁻⁶/K) | supercell, mesh and strain | 31.66 − 31.41 | 0.25 |
| Volume expansion, first order (10⁻⁶/K) | the two theories | 29.37 − 31.41 | −2.04 |
| Volume expansion, first order (10⁻⁶/K) | the potential against DFT | 31.41 × (1.05²/1.03 − 1) | 2.21 |
| Volume expansion, quasi-harmonic over volume (10⁻⁶/K) | the two theories | 31.41 − 29.37 | 2.04 |
| Volume expansion, quasi-harmonic over volume (10⁻⁶/K) | the fit's range | 30.33 − 29.37 | 0.96 |
| Volume expansion, quasi-harmonic over volume (10⁻⁶/K) | the potential against DFT | 29.37 × (1.05²/1.03 − 1) | 2.07 |
| Grüneisen parameter, αBV/Cv | supercell, mesh and strain | 0.49 − 0.48 | 0.01 |
| Grüneisen parameter, αBV/Cv | the two theories | −2.04 × 0.0153, which is BV/Cv in 10⁶ K | −0.03 |
| Grüneisen parameter, αBV/Cv | the potential against DFT | 0.48 × (1.05/1.03 − 1) | 0.01 |
| Cp (J/(K mol of atoms)) | supercell, mesh and strain | 23.54 − 23.53 | 0.01 |
| Cp (J/(K mol of atoms)) | the expansion's bar | 2 × 3.02/31.41 × 0.11, which is Cp − Cv | 0.02 |
| Vibrational entropy (J/(K mol of atoms)) | supercell, mesh and strain | 36.57 − 36.56 | 0.01 |
| Vibrational entropy (J/(K mol of atoms)) | the potential against DFT | 1.5R × ln 1.05 | 0.61 |
| Static bulk modulus (GPa) | supercell, mesh and strain | 24.23 − 24.21 | 0.02 |
| Static bulk modulus (GPa) | the potential against DFT | 24.21 × (1/1.05 − 1) | −1.15 |
| Bulk modulus, quasi-harmonic over volume (GPa) | the fit's range | 23.49 − 22.91 | 0.58 |
| Bulk modulus, quasi-harmonic over volume (GPa) | the potential against DFT | 22.91 × (1/1.05 − 1) | −1.09 |

A value's bar is the root of the sum of the squares of its changes, and at least one in the last place that is printed.

### Ordering F3-6

The ordering (P1, 28 atoms) was taken from DFT and relaxed again in the learned potential, since phonons need a structure at rest in the forces that are used. Its volume went from 24.752 to 24.739 Å³ per atom, a change of −0.1%, and the furthest that an atom moved within the cell was 0.038 Å. The conventional cell is then a = 7.529, b = 7.530 and c = 13.839 Å, with α = 86.9°, β = 86.9° and γ = 62.2°.

The force constants come from moving each of the 28 atoms of the primitive cell by ±0.02 Å along three axes, in a supercell of 1736 atoms whose shortest repeat is 36.7 Å. On a mesh of 10×10×6 wave vectors, which avoids Γ, the frequencies reach 10.43 THz and average 4.86 THz. The lowest is 0.13 THz, so none is imaginary.

The mesh's modes are spread as follows, per atom of the crystal. Each mode is divided among the elements by their shares of its kinetic energy.

| Frequency (THz) | All | S | Cl | Zn | Se | Sb |
| --- | --- | --- | --- | --- | --- | --- |
| 0.00 to 0.35 | 0.0021 | 0.0001 | 0.0003 | 0.0008 | 0.0007 | 0.0003 |
| 0.35 to 0.70 | 0.0176 | 0.0007 | 0.0021 | 0.0063 | 0.0064 | 0.0021 |
| 0.70 to 1.04 | 0.0462 | 0.0014 | 0.0067 | 0.0154 | 0.0165 | 0.0062 |
| 1.04 to 1.39 | 0.0908 | 0.0021 | 0.0182 | 0.0297 | 0.0289 | 0.0119 |
| 1.39 to 1.74 | 0.1756 | 0.0037 | 0.0466 | 0.0570 | 0.0470 | 0.0213 |
| 1.74 to 2.09 | 0.2271 | 0.0047 | 0.0539 | 0.0823 | 0.0560 | 0.0301 |
| 2.09 to 2.43 | 0.2344 | 0.0056 | 0.0456 | 0.1020 | 0.0550 | 0.0261 |
| 2.43 to 2.78 | 0.1861 | 0.0042 | 0.0405 | 0.0809 | 0.0461 | 0.0144 |
| 2.78 to 3.13 | 0.2023 | 0.0039 | 0.0565 | 0.0799 | 0.0456 | 0.0163 |
| 3.13 to 3.48 | 0.1070 | 0.0028 | 0.0260 | 0.0482 | 0.0241 | 0.0059 |
| 3.48 to 3.83 | 0.0574 | 0.0037 | 0.0156 | 0.0267 | 0.0097 | 0.0016 |
| 3.83 to 4.17 | 0.0290 | 0.0031 | 0.0083 | 0.0151 | 0.0024 | 0.0002 |
| 4.17 to 4.52 | 0.0255 | 0.0020 | 0.0035 | 0.0128 | 0.0068 | 0.0004 |
| 4.52 to 4.87 | 0.0475 | 0.0024 | 0.0033 | 0.0194 | 0.0212 | 0.0012 |
| 4.87 to 5.22 | 0.0813 | 0.0063 | 0.0034 | 0.0237 | 0.0387 | 0.0092 |
| 5.22 to 5.56 | 0.1087 | 0.0060 | 0.0047 | 0.0491 | 0.0403 | 0.0086 |
| 5.56 to 5.91 | 0.1024 | 0.0018 | 0.0017 | 0.0436 | 0.0488 | 0.0064 |
| 5.91 to 6.26 | 0.1254 | 0.0036 | 0.0095 | 0.0331 | 0.0672 | 0.0119 |
| 6.26 to 6.61 | 0.1421 | 0.0021 | 0.0181 | 0.0408 | 0.0722 | 0.0089 |
| 6.61 to 6.96 | 0.2033 | 0.0028 | 0.0274 | 0.0767 | 0.0915 | 0.0050 |
| 6.96 to 7.30 | 0.2215 | 0.0025 | 0.0282 | 0.0773 | 0.0940 | 0.0196 |
| 7.30 to 7.65 | 0.1180 | 0.0030 | 0.0376 | 0.0426 | 0.0289 | 0.0059 |
| 7.65 to 8.00 | 0.0557 | 0.0003 | 0.0329 | 0.0200 | 0.0023 | 0.0003 |
| 8.00 to 8.35 | 0.1055 | 0.0015 | 0.0675 | 0.0330 | 0.0034 | 0.0001 |
| 8.35 to 8.69 | 0.0665 | 0.0030 | 0.0484 | 0.0139 | 0.0011 | 0.0001 |
| 8.69 to 9.04 | 0.0423 | 0.0045 | 0.0279 | 0.0093 | 0.0005 | 0.0000 |
| 9.04 to 9.39 | 0.0667 | 0.0500 | 0.0042 | 0.0116 | 0.0008 | 0.0001 |
| 9.39 to 9.74 | 0.0405 | 0.0300 | 0.0026 | 0.0075 | 0.0003 | 0.0000 |
| 9.74 to 10.08 | 0.0390 | 0.0307 | 0.0010 | 0.0070 | 0.0003 | 0.0000 |
| 10.08 to 10.43 | 0.0324 | 0.0258 | 0.0005 | 0.0058 | 0.0003 | 0.0001 |

#### Heat capacity and entropy

With x = hν/kT, a mode adds k·x²eˣ/(eˣ − 1)² to the heat capacity, k[x/(eˣ − 1) − ln(1 − e⁻ˣ)] to the entropy, and hν/2 + kT ln(1 − e⁻ˣ) to the free energy. These are averaged over the mesh, and given per atom. The mean square frequency is 30.41 THz², which corresponds to a Debye temperature of (h/k)·√(5⟨ν²⟩/3) = 342 K.

| T (K) | Free energy (meV) | Energy (meV) | Entropy (k) | Cv (k) | Cv (J/(g K)) |
| --- | --- | --- | --- | --- | --- |
| 0 | 30.12 | 30.12 | 0.0000 | 0.0000 | 0.0000 |
| 30 | 29.92 | 30.60 | 0.2615 | 0.5519 | 0.0711 |
| 40 | 29.62 | 31.19 | 0.4569 | 0.8137 | 0.1049 |
| 50 | 29.13 | 32.00 | 0.6641 | 1.0476 | 0.1351 |
| 75 | 27.14 | 34.81 | 1.1877 | 1.5504 | 0.1999 |
| 100 | 24.03 | 38.59 | 1.6891 | 1.9329 | 0.2492 |
| 125 | 19.89 | 43.06 | 2.1513 | 2.2042 | 0.2841 |
| 150 | 14.79 | 48.03 | 2.5709 | 2.3932 | 0.3085 |
| 200 | 2.11 | 58.88 | 3.2944 | 2.6221 | 0.3380 |
| 250 | −13.42 | 70.47 | 3.8940 | 2.7456 | 0.3539 |
| 300 | −31.32 | 82.47 | 4.4016 | 2.8182 | 0.3633 |
| 350 | −51.25 | 94.72 | 4.8397 | 2.8641 | 0.3692 |
| 400 | −72.95 | 107.13 | 5.2243 | 2.8947 | 0.3732 |
| 450 | −96.21 | 119.65 | 5.5665 | 2.9161 | 0.3759 |
| 500 | −120.86 | 132.25 | 5.8746 | 2.9317 | 0.3779 |
| 600 | −173.87 | 157.61 | 6.4111 | 2.9522 | 0.3806 |
| 700 | −231.13 | 183.11 | 6.8672 | 2.9647 | 0.3822 |
| 800 | −292.05 | 208.70 | 7.2637 | 2.9729 | 0.3832 |
| 900 | −356.18 | 234.34 | 7.6142 | 2.9785 | 0.3840 |
| 1000 | −423.17 | 260.03 | 7.9282 | 2.9826 | 0.3845 |

#### Stiffness

The cell was strained by ±0.6% in each of the six Voigt directions, with shears as engineering strains, and its atoms were relaxed each time. x, y and z are the Cartesian axes in which the conventional cell's unit vectors are a = (1.000, 0.001, 0.002), b = (0.465, 0.885, 0.002), c = (0.053, 0.032, 0.998). Stresses are in GPa, and positive in tension.

| Strain | xx | yy | zz | yz | xz | xy | Energy (meV/atom) | Largest shift (Å) |
| --- | --- | --- | --- | --- | --- | --- | --- | --- |
| +xx | 0.381 | 0.161 | 0.078 | −0.021 | 0.007 | 0.008 | 0.180 | 0.017 |
| −xx | −0.389 | −0.165 | −0.082 | 0.023 | −0.008 | −0.008 | 0.182 | 0.018 |
| +yy | 0.159 | 0.415 | 0.091 | 0.022 | −0.005 | −0.038 | 0.195 | 0.017 |
| −yy | −0.166 | −0.421 | −0.096 | −0.024 | 0.006 | 0.040 | 0.195 | 0.017 |
| +zz | 0.076 | 0.089 | 0.158 | −0.004 | −0.007 | −0.012 | 0.075 | 0.028 |
| −zz | −0.084 | −0.098 | −0.175 | 0.005 | 0.009 | 0.013 | 0.082 | 0.028 |
| +yz | −0.023 | 0.022 | −0.007 | 0.073 | −0.013 | 0.004 | 0.036 | 0.018 |
| −yz | 0.021 | −0.023 | 0.002 | −0.074 | 0.014 | −0.004 | 0.037 | 0.018 |
| +xz | 0.007 | −0.006 | −0.011 | −0.012 | 0.060 | −0.016 | 0.030 | 0.019 |
| −xz | −0.008 | 0.005 | 0.005 | 0.016 | −0.058 | 0.016 | 0.027 | 0.020 |
| +xy | 0.008 | −0.040 | −0.013 | 0.004 | −0.016 | 0.152 | 0.073 | 0.008 |
| −xy | −0.008 | 0.038 | 0.013 | −0.004 | 0.016 | −0.152 | 0.073 | 0.008 |

Each column of the stiffness is the difference between two such stresses over 0.012. So C₁₁ = (0.381 − (−0.389))/0.012 = 64.1 GPa. Making the matrix symmetric and giving it the relaxed structure's symmetry changes no entry by more than 0.1 GPa.

| C (GPa) | xx | yy | zz | yz | xz | xy |
| --- | --- | --- | --- | --- | --- | --- |
| xx | 64.1 | 27.1 | 13.3 | −3.6 | 1.2 | 1.3 |
| yy | 27.1 | 69.6 | 15.6 | 3.8 | −0.9 | −6.5 |
| zz | 13.3 | 15.6 | 27.8 | −0.8 | −1.3 | −2.1 |
| yz | −3.6 | 3.8 | −0.8 | 12.2 | −2.3 | 0.7 |
| xz | 1.2 | −0.9 | −1.3 | −2.3 | 9.8 | −2.7 |
| xy | 1.3 | −6.5 | −2.1 | 0.7 | −2.7 | 25.3 |

Its least eigenvalue is 8.0 GPa, so it resists every strain. Its inverse is the compliance S, and one over the sum of S's upper left nine entries is the static bulk modulus under even pressure, 23.5 GPa.

#### Grüneisen parameters

The force constants were calculated again in each of the twelve strained cells. A mode with eigenvector e and angular frequency ω then has γᵢ = −⟨e|∂D/∂εᵢ|e⟩/(2ω²) = −∂ln ω/∂εᵢ, where D is the dynamical matrix, and its volume parameter is the mean of γ along x, y and z. The optical modes at Γ are these. Modes within 0.005 THz share their mean. No separate long-range electric term is added to the phonons, so the splitting of longitudinal from transverse optical modes is missing at Γ and rough near it.

| Mode | THz | Mostly | γ xx | γ yy | γ zz | γ volume |
| --- | --- | --- | --- | --- | --- | --- |
| 4 | 0.87 | Se 39% | 0.97 | 0.65 | 3.18 | 1.60 |
| 5 | 0.94 | Se 36% | 0.65 | 1.10 | 2.63 | 1.46 |
| 6 | 1.45 | Cl 78% | −2.93 | −2.53 | −0.76 | −2.07 |
| 7 | 1.57 | Zn 46% | −1.07 | −0.73 | 1.34 | −0.15 |
| 8 | 1.58 | Se 45% | 0.09 | 0.35 | 0.46 | 0.30 |
| 9 | 1.64 | Sb 31% | −0.64 | −0.33 | 0.05 | −0.31 |
| 10 | 1.70 | Zn 33% | 0.33 | 0.80 | −0.34 | 0.26 |
| 11 | 1.76 | Zn 41% | −0.58 | −0.07 | 0.41 | −0.08 |
| 12 | 1.77 | Zn 40% | −0.07 | −0.75 | 0.04 | −0.26 |
| 13 | 1.84 | Se 30% | 0.05 | −0.20 | 0.74 | 0.20 |
| 14 | 1.88 | Zn 52% | −0.45 | −0.65 | −0.30 | −0.47 |
| 15 | 1.90 | Sb 35% | 0.72 | 0.34 | 1.16 | 0.74 |
| 16 | 1.92 | Zn 49% | −0.28 | −0.57 | 0.09 | −0.25 |
| 17 | 2.02 | Cl 56% | 0.60 | 1.55 | 1.08 | 1.08 |
| 18 | 2.05 | Zn 60% | −0.63 | −0.76 | −0.36 | −0.58 |
| 19 | 2.11 | Zn 43% | −0.14 | 0.11 | −0.05 | −0.03 |
| 20 | 2.14 | Zn 45% | −0.48 | −0.34 | 0.09 | −0.24 |
| 21 | 2.20 | Zn 56% | −0.37 | −0.39 | −0.09 | −0.28 |
| 22 | 2.21 | Zn 55% | −0.25 | −0.34 | 0.08 | −0.17 |
| 23 | 2.25 | Zn 46% | −0.54 | −0.64 | 0.08 | −0.37 |
| 24 | 2.34 | Zn 49% | −0.12 | −0.30 | 0.19 | −0.08 |
| 25 | 2.39 | Zn 48% | 0.11 | −0.05 | 0.58 | 0.21 |
| 26 | 2.50 | Zn 39% | −0.02 | 0.32 | −0.11 | 0.06 |
| 27 | 2.53 | Zn 44% | −0.02 | 0.16 | 0.08 | 0.07 |
| 28 | 2.57 | Zn 40% | 0.01 | 0.39 | 0.11 | 0.17 |
| 29 | 2.71 | Se 54% | 0.62 | 0.59 | 0.73 | 0.65 |
| 30 | 2.81 | Se 34% | 0.39 | 0.26 | 0.60 | 0.42 |
| 31 | 2.85 | Zn 54% | 0.08 | 0.07 | 0.05 | 0.07 |
| 32 | 2.98 | Cl 56% | 1.10 | 1.11 | 1.91 | 1.38 |
| 33 | 3.06 | Cl 50% | 0.43 | 0.47 | 0.79 | 0.57 |
| 34 | 3.12 | Se 41% | 0.24 | 0.33 | 0.70 | 0.42 |
| 35 | 3.26 | Zn 42% | 0.33 | 0.27 | 0.62 | 0.41 |
| 36 | 3.36 | Zn 41% | 0.40 | 0.49 | 0.53 | 0.47 |
| 37 | 3.70 | Zn 54% | 0.72 | 0.72 | 1.00 | 0.81 |
| 38 | 3.85 | Cl 50% | 0.26 | 0.57 | 0.48 | 0.44 |
| 39 | 3.94 | Zn 45% | 0.22 | 0.29 | 0.32 | 0.28 |
| 40 | 4.84 | Se 57% | 0.64 | 0.71 | 0.14 | 0.50 |
| 41 | 5.02 | Se 70% | 1.32 | 1.73 | 0.78 | 1.28 |
| 42 | 5.27 | Se 64% | 1.01 | 1.55 | 0.53 | 1.03 |
| 43 | 5.47 | Zn 57% | 0.50 | 0.65 | 0.38 | 0.51 |
| 44 | 5.51 | Se 46% | 0.99 | 1.10 | 0.20 | 0.76 |
| 45 | 5.60 | Zn 66% | 0.67 | 0.63 | 0.33 | 0.54 |
| 46 | 5.65 | Zn 55% | 1.36 | 1.08 | 0.42 | 0.95 |
| 47 | 5.70 | Zn 79% | 0.92 | 0.49 | 0.30 | 0.57 |
| 48 | 5.82 | Se 55% | 1.28 | 1.76 | 0.59 | 1.21 |
| 49 | 5.83 | Se 53% | 1.22 | 1.10 | 0.34 | 0.89 |
| 50 | 5.98 | Se 50% | 1.29 | 1.32 | 0.25 | 0.95 |
| 51 | 6.08 | Se 45% | 1.02 | 1.18 | 0.43 | 0.88 |
| 52 | 6.16 | Se 63% | 1.24 | 1.66 | 0.31 | 1.07 |
| 53 | 6.21 | Se 58% | 1.29 | 1.12 | 0.53 | 0.98 |
| 54 | 6.45 | Se 54% | 1.04 | 0.98 | 0.48 | 0.83 |
| 55 | 6.51 | Se 37% | 0.89 | 0.96 | 0.65 | 0.83 |
| 56 | 6.56 | Se 62% | 0.81 | 0.79 | 0.42 | 0.67 |
| 57 | 6.61 | Se 52% | 0.84 | 0.99 | 0.43 | 0.75 |
| 58 | 6.64 | Se 54% | 1.37 | 1.22 | 0.74 | 1.11 |
| 59 | 6.68 | Se 48% | 1.00 | 1.11 | 0.37 | 0.83 |
| 60 | 6.73 | Se 54% | 1.12 | 1.01 | 0.48 | 0.87 |
| 61 | 6.85 | Se 55% | 1.06 | 1.10 | 0.50 | 0.89 |
| 62 | 6.89 | Se 34% | 0.91 | 0.99 | 0.53 | 0.81 |
| 63 | 6.96 | Se 52% | 0.67 | 1.22 | 0.44 | 0.78 |
| 64 | 7.03 | Zn 49% | 0.89 | 0.97 | 0.27 | 0.71 |
| 65 | 7.06 | Zn 41% | 1.02 | 0.87 | 0.41 | 0.77 |
| 66 | 7.16 | Zn 44% | 1.27 | 1.24 | 0.38 | 0.96 |
| 67 | 7.17 | Zn 52% | 0.99 | 0.95 | 0.00 | 0.65 |
| 68 | 7.25 | Se 53% | 0.74 | 0.40 | 0.24 | 0.46 |
| 69 | 7.33 | Se 37% | 0.75 | 0.85 | 0.02 | 0.54 |
| 70 | 7.47 | Cl 62% | 0.51 | 0.70 | 0.49 | 0.57 |
| 71 | 7.56 | Cl 70% | 1.01 | 1.46 | 1.26 | 1.24 |
| 72 | 7.59 | Se 34% | 0.74 | 0.99 | 0.23 | 0.65 |
| 73 | 7.62 | Cl 57% | 0.83 | 1.41 | 0.71 | 0.98 |
| 74 | 8.05 | Cl 49% | 0.58 | 0.55 | 0.59 | 0.57 |
| 75 | 8.13 | Cl 66% | 1.10 | 1.30 | 0.97 | 1.12 |
| 76 | 8.30 | Cl 72% | 0.93 | 0.81 | 0.49 | 0.74 |
| 77 | 8.52 | Cl 72% | 0.59 | 0.52 | 0.17 | 0.43 |
| 78 | 8.72 | Cl 79% | 0.48 | 0.54 | 0.27 | 0.43 |
| 79 | 8.73 | Cl 64% | 0.73 | 0.72 | 0.40 | 0.62 |
| 80 | 9.22 | S 81% | 0.90 | 1.07 | 0.28 | 0.75 |
| 81 | 9.25 | S 66% | 0.72 | 0.80 | 0.29 | 0.60 |
| 82 | 9.29 | S 78% | 1.28 | 0.94 | 0.28 | 0.83 |
| 83 | 9.98 | S 78% | 0.43 | 0.80 | −0.01 | 0.40 |
| 84 | 10.06 | S 81% | 0.35 | 0.98 | 0.36 | 0.56 |

Over the whole mesh, with the branches numbered by frequency at each wave vector:

| Branch | Range (THz) | Mean γ | Its standard deviation | Heat capacity at 300 K (k) | Mostly |
| --- | --- | --- | --- | --- | --- |
| 1 | 0.13 to 1.08 | −0.12 | 1.57 | 0.999 | Se 39% |
| 2 | 0.18 to 1.24 | 0.26 | 0.87 | 0.998 | Zn 35% |
| 3 | 0.30 to 1.35 | 0.50 | 0.78 | 0.997 | Se 32% |
| 4 | 0.80 to 1.40 | 0.36 | 0.48 | 0.997 | Zn 33% |
| 5 | 0.84 to 1.52 | 0.26 | 0.49 | 0.996 | Zn 33% |
| 6 | 1.37 to 1.61 | 0.09 | 0.53 | 0.995 | Zn 31% |
| 7 | 1.46 to 1.69 | −0.18 | 0.54 | 0.995 | Zn 31% |
| 8 | 1.53 to 1.71 | −0.01 | 0.33 | 0.994 | Zn 32% |
| 9 | 1.60 to 1.78 | 0.02 | 0.31 | 0.994 | Zn 33% |
| 10 | 1.62 to 1.82 | 0.00 | 0.32 | 0.994 | Zn 33% |
| 11 | 1.68 to 1.91 | −0.01 | 0.27 | 0.993 | Zn 34% |
| 12 | 1.74 to 1.98 | −0.03 | 0.22 | 0.993 | Zn 36% |
| 13 | 1.79 to 2.06 | 0.02 | 0.22 | 0.992 | Zn 37% |
| 14 | 1.83 to 2.09 | 0.08 | 0.23 | 0.992 | Zn 38% |
| 15 | 1.90 to 2.13 | 0.15 | 0.21 | 0.991 | Zn 36% |
| 16 | 1.95 to 2.17 | 0.21 | 0.24 | 0.991 | Zn 40% |
| 17 | 1.99 to 2.23 | 0.22 | 0.28 | 0.990 | Zn 41% |
| 18 | 2.04 to 2.27 | 0.19 | 0.26 | 0.990 | Zn 42% |
| 19 | 2.09 to 2.38 | 0.18 | 0.22 | 0.989 | Zn 41% |
| 20 | 2.14 to 2.44 | 0.12 | 0.21 | 0.989 | Zn 42% |
| 21 | 2.19 to 2.51 | 0.12 | 0.18 | 0.988 | Zn 45% |
| 22 | 2.22 to 2.54 | 0.12 | 0.15 | 0.988 | Zn 45% |
| 23 | 2.26 to 2.60 | 0.18 | 0.17 | 0.987 | Zn 45% |
| 24 | 2.34 to 2.66 | 0.19 | 0.15 | 0.987 | Zn 47% |
| 25 | 2.37 to 2.72 | 0.17 | 0.14 | 0.986 | Zn 48% |
| 26 | 2.47 to 2.77 | 0.24 | 0.12 | 0.985 | Zn 44% |
| 27 | 2.53 to 2.84 | 0.25 | 0.12 | 0.985 | Zn 44% |
| 28 | 2.57 to 2.92 | 0.28 | 0.13 | 0.984 | Zn 44% |
| 29 | 2.70 to 3.00 | 0.40 | 0.15 | 0.983 | Zn 39% |
| 30 | 2.79 to 3.01 | 0.46 | 0.28 | 0.982 | Zn 40% |
| 31 | 2.83 to 3.06 | 0.49 | 0.22 | 0.982 | Zn 39% |
| 32 | 2.86 to 3.10 | 0.59 | 0.27 | 0.981 | Zn 38% |
| 33 | 3.00 to 3.15 | 0.68 | 0.20 | 0.980 | Zn 36% |
| 34 | 3.10 to 3.22 | 0.50 | 0.13 | 0.979 | Zn 40% |
| 35 | 3.21 to 3.31 | 0.46 | 0.14 | 0.978 | Zn 44% |
| 36 | 3.31 to 3.40 | 0.36 | 0.10 | 0.976 | Zn 48% |
| 37 | 3.38 to 3.77 | 0.44 | 0.18 | 0.972 | Zn 48% |
| 38 | 3.64 to 3.89 | 0.42 | 0.10 | 0.970 | Zn 48% |
| 39 | 3.89 to 4.58 | 0.62 | 0.14 | 0.964 | Zn 54% |
| 40 | 4.42 to 4.84 | 0.61 | 0.05 | 0.956 | Se 54% |
| 41 | 4.56 to 5.16 | 0.83 | 0.23 | 0.951 | Zn 42% |
| 42 | 4.74 to 5.36 | 0.86 | 0.19 | 0.946 | Zn 41% |
| 43 | 5.07 to 5.46 | 0.84 | 0.19 | 0.944 | Se 45% |
| 44 | 5.13 to 5.52 | 0.80 | 0.13 | 0.943 | Se 43% |
| 45 | 5.15 to 5.60 | 0.69 | 0.14 | 0.940 | Zn 57% |
| 46 | 5.41 to 5.67 | 0.86 | 0.21 | 0.938 | Zn 43% |
| 47 | 5.56 to 5.78 | 0.93 | 0.06 | 0.934 | Se 47% |
| 48 | 5.73 to 5.86 | 1.01 | 0.11 | 0.932 | Se 50% |
| 49 | 5.84 to 5.94 | 0.99 | 0.06 | 0.929 | Se 51% |
| 50 | 5.94 to 6.08 | 0.97 | 0.06 | 0.926 | Se 53% |
| 51 | 6.05 to 6.30 | 0.91 | 0.06 | 0.923 | Se 53% |
| 52 | 6.14 to 6.37 | 0.90 | 0.07 | 0.921 | Se 54% |
| 53 | 6.19 to 6.41 | 0.90 | 0.04 | 0.920 | Se 53% |
| 54 | 6.25 to 6.47 | 0.86 | 0.04 | 0.918 | Se 52% |
| 55 | 6.36 to 6.56 | 0.84 | 0.06 | 0.916 | Se 52% |
| 56 | 6.42 to 6.61 | 0.80 | 0.06 | 0.913 | Se 51% |
| 57 | 6.56 to 6.70 | 0.82 | 0.05 | 0.911 | Se 46% |
| 58 | 6.65 to 6.78 | 0.84 | 0.07 | 0.910 | Se 50% |
| 59 | 6.69 to 6.80 | 0.93 | 0.04 | 0.908 | Se 50% |
| 60 | 6.73 to 6.84 | 0.85 | 0.03 | 0.907 | Se 41% |
| 61 | 6.82 to 6.94 | 0.84 | 0.04 | 0.905 | Se 42% |
| 62 | 6.88 to 6.98 | 0.80 | 0.04 | 0.904 | Zn 41% |
| 63 | 6.92 to 7.03 | 0.76 | 0.05 | 0.902 | Zn 41% |
| 64 | 6.97 to 7.06 | 0.76 | 0.07 | 0.901 | Zn 39% |
| 65 | 7.04 to 7.16 | 0.71 | 0.06 | 0.900 | Zn 39% |
| 66 | 7.10 to 7.20 | 0.72 | 0.11 | 0.898 | Se 45% |
| 67 | 7.17 to 7.24 | 0.67 | 0.08 | 0.896 | Se 48% |
| 68 | 7.20 to 7.34 | 0.66 | 0.08 | 0.895 | Se 44% |
| 69 | 7.27 to 7.47 | 0.74 | 0.08 | 0.892 | Zn 34% |
| 70 | 7.37 to 7.52 | 0.68 | 0.08 | 0.890 | Zn 37% |
| 71 | 7.53 to 7.60 | 0.72 | 0.19 | 0.887 | Zn 36% |
| 72 | 7.57 to 7.77 | 0.69 | 0.11 | 0.883 | Cl 56% |
| 73 | 7.62 to 7.93 | 0.81 | 0.14 | 0.880 | Cl 59% |
| 74 | 8.04 to 8.15 | 0.76 | 0.15 | 0.871 | Cl 56% |
| 75 | 8.13 to 8.23 | 0.96 | 0.08 | 0.868 | Cl 65% |
| 76 | 8.21 to 8.36 | 0.76 | 0.08 | 0.865 | Cl 71% |
| 77 | 8.48 to 8.70 | 0.56 | 0.09 | 0.858 | Cl 73% |
| 78 | 8.57 to 8.74 | 0.52 | 0.07 | 0.854 | Cl 73% |
| 79 | 8.72 to 8.82 | 0.51 | 0.07 | 0.851 | Cl 65% |
| 80 | 9.05 to 9.27 | 0.59 | 0.05 | 0.840 | S 72% |
| 81 | 9.23 to 9.45 | 0.76 | 0.07 | 0.833 | S 79% |
| 82 | 9.32 to 9.69 | 0.70 | 0.05 | 0.827 | S 73% |
| 83 | 9.83 to 10.08 | 0.44 | 0.02 | 0.814 | S 78% |
| 84 | 10.06 to 10.43 | 0.54 | 0.02 | 0.803 | S 80% |

#### Expansion to first order

Warming at a fixed cell builds up a thermal pressure, positive in compression, whose slope with temperature is Σ c·γᵢ/V over the modes, where c is a mode's heat capacity. Letting the cell yield turns that into α = S·Σ c·γ/V. At 300 K, Cv = 2.8182 k per atom and V = 24.739 Å³ per atom, so Cv/V = 1.5728 MPa/K.

| Direction | γ, weighted by heat capacity | Thermal pressure's slope (MPa/K) | α (10⁻⁶/K) |
| --- | --- | --- | --- |
| xx | 0.521 | 0.820 | 6.51 |
| yy | 0.598 | 0.941 | 7.05 |
| zz | 0.417 | 0.656 | 16.34 |
| yz | −0.002 | −0.003 | 0.63 |
| xz | −0.012 | −0.020 | −0.53 |
| xy | −0.086 | −0.135 | −2.58 |

The first three add up to a volume coefficient of 29.9×10⁻⁶/K, and the shears are engineering strains. The tensor's principal values are 5.5, 8.1, 16.4×10⁻⁶/K. Zero-point motion alone swells the static cell by 0.41% in volume. The heat capacity at constant pressure adds T·V·α·C·α, which is 0.0124 k per atom at 300 K.

| T (K) | γ = αBV/Cv | α along a (10⁻⁶/K) | along b | along c | α volume | Volume over the static one (%) | Cp (J/(K mol of atoms)) |
| --- | --- | --- | --- | --- | --- | --- | --- |
| 30 | 0.327 | −0.74 | −1.00 | 5.76 | 4.29 | 0.419 | 4.589 |
| 40 | 0.333 | −0.64 | −0.99 | 7.69 | 6.44 | 0.424 | 6.767 |
| 50 | 0.350 | −0.25 | −0.67 | 9.18 | 8.71 | 0.432 | 8.712 |
| 75 | 0.390 | 1.28 | 0.77 | 11.69 | 14.37 | 0.461 | 12.897 |
| 100 | 0.414 | 2.77 | 2.22 | 13.24 | 18.99 | 0.503 | 16.084 |
| 125 | 0.426 | 3.89 | 3.31 | 14.24 | 22.33 | 0.555 | 18.349 |
| 150 | 0.434 | 4.69 | 4.09 | 14.89 | 24.66 | 0.614 | 19.932 |
| 200 | 0.441 | 5.66 | 5.05 | 15.66 | 27.48 | 0.745 | 21.858 |
| 250 | 0.445 | 6.19 | 5.56 | 16.06 | 29.00 | 0.886 | 22.908 |
| 300 | 0.446 | 6.50 | 5.87 | 16.29 | 29.89 | 1.034 | 23.535 |
| 350 | 0.448 | 6.70 | 6.06 | 16.44 | 30.46 | 1.185 | 23.938 |
| 400 | 0.448 | 6.83 | 6.19 | 16.53 | 30.83 | 1.338 | 24.215 |
| 450 | 0.449 | 6.92 | 6.28 | 16.60 | 31.10 | 1.493 | 24.414 |
| 500 | 0.449 | 6.99 | 6.34 | 16.65 | 31.29 | 1.649 | 24.565 |
| 600 | 0.450 | 7.08 | 6.43 | 16.71 | 31.54 | 1.963 | 24.777 |
| 700 | 0.450 | 7.13 | 6.48 | 16.75 | 31.69 | 2.279 | 24.923 |
| 800 | 0.450 | 7.17 | 6.52 | 16.78 | 31.79 | 2.597 | 25.032 |
| 900 | 0.450 | 7.19 | 6.54 | 16.79 | 31.86 | 2.915 | 25.120 |
| 1000 | 0.450 | 7.21 | 6.56 | 16.81 | 31.91 | 3.234 | 25.194 |

Under 30 K the mesh is too coarse for the few modes that count.

#### The quasi-harmonic approximation over volume

At each of these volumes the cell's shape and the atoms were relaxed in the static potential, and the phonons were calculated again. Energies are in meV per atom, the static one being measured from the static minimum.

| Change (%) | Volume (Å³/atom) | Static energy | Static pressure (GPa) | Lowest mode (THz) | Mean (THz) | Phonons' free energy at 0 K | 300 K | 600 K | 900 K | In the fit |
| --- | --- | --- | --- | --- | --- | --- | --- | --- | --- | --- |
| −3.5 | 23.873 | 2.56 | 1.010 | 0.15 | 4.952 | 30.72 | −29.92 | −171.24 | −352.28 | yes |
| −2.0 | 24.244 | 0.79 | 0.531 | 0.14 | 4.908 | 30.45 | −30.55 | −172.41 | −354.02 | yes |
| −1.0 | 24.491 | 0.19 | 0.250 | 0.13 | 4.881 | 30.28 | −30.94 | −173.15 | −355.12 | yes |
| 0.0 | 24.739 | 0.00 | 0.000 | 0.13 | 4.856 | 30.12 | −31.32 | −173.87 | −356.18 | yes |
| 1.0 | 24.986 | 0.17 | −0.220 | 0.12 | 4.832 | 29.98 | −31.68 | −174.57 | −357.22 | yes |
| 2.0 | 25.234 | 0.66 | −0.410 | 0.12 | 4.811 | 29.85 | −32.04 | −175.24 | −358.23 | yes |
| 3.5 | 25.605 | 1.90 | −0.645 | 0.10 | 4.785 | 29.68 | −32.48 | −176.08 | −359.47 | yes |
| 5.0 | 25.976 | 3.60 | −0.814 | 0.08 | 4.764 | 29.55 | −32.87 | −176.84 | −360.60 | yes |
| 7.0 | 26.471 | 6.29 | −0.900 | 0.02i | 4.750 | 29.47 | −33.20 | −177.45 | −361.49 | no |
| 9.5 | 27.089 | 9.65 | −0.821 | 0.23i | 4.756 | 29.51 | −33.14 | −177.32 | −361.27 | no |

Modes that are imaginary or under 0.1 THz are left out of the sums, and take their entropy with them. So the fit uses the longest run of volumes round the static one in which a real lowest mode keeps a third of its frequency, the share that is left out changes by under 0.05%, the cell relaxed, and the results lie on smooth curves.

The static energy is fitted by a third-order Birch–Murnaghan curve, which gives the calculated pressures within 0.02 GPa, and the phonons' free energy by a parabola, which misses it at 300 K by at most 0.023 meV per atom. Their sum F is least at the equilibrium volume. There B = V·∂²F/∂V², α = (∂s/∂V)/B with s the entropy, and Cp = Cv + T·V·B·α².

| T (K) | Volume (Å³/atom) | B (GPa) | α volume (10⁻⁶/K) | The same to first order | Cp (J/(K mol of atoms)) |
| --- | --- | --- | --- | --- | --- |
| 0 | 24.8387 | 23.0 | 0.0 | 0.0 | 0.000 |
| 50 | 24.8429 | 22.9 | 8.6 | 8.7 | 8.729 |
| 75 | 24.8502 | 22.8 | 14.1 | 14.4 | 12.921 |
| 100 | 24.8602 | 22.7 | 18.7 | 19.0 | 16.110 |
| 125 | 24.8728 | 22.6 | 22.0 | 22.3 | 18.373 |
| 150 | 24.8875 | 22.5 | 24.3 | 24.7 | 19.952 |
| 200 | 24.9196 | 22.3 | 27.1 | 27.5 | 21.870 |
| 250 | 24.9543 | 22.1 | 28.6 | 29.0 | 22.913 |
| 300 | 24.9911 | 21.9 | 29.5 | 29.9 | 23.532 |
| 350 | 25.0284 | 21.7 | 30.1 | 30.5 | 23.929 |
| 400 | 25.0663 | 21.5 | 30.5 | 30.8 | 24.199 |
| 450 | 25.1047 | 21.3 | 30.7 | 31.1 | 24.392 |
| 500 | 25.1430 | 21.1 | 30.9 | 31.3 | 24.536 |
| 600 | 25.2214 | 20.7 | 31.0 | 31.5 | 24.735 |
| 700 | 25.2997 | 20.3 | 31.1 | 31.7 | 24.865 |
| 800 | 25.3786 | 20.0 | 31.0 | 31.8 | 24.958 |
| 900 | 25.4569 | 19.7 | 30.9 | 31.9 | 25.028 |
| 1000 | 25.5357 | 19.4 | 30.7 | 31.9 | 25.084 |

#### Error bars

The first-order calculation was repeated with a supercell of 672 atoms, a mesh of 8×8×4 and strains of ±1.0%. Its lowest mode is 0.17 THz. At 300 K the two runs give the following.

| Run | α along a (10⁻⁶/K) | along b | along c | α volume | γ = αBV/Cv | Static B (GPa) | Cp (J/(K mol of atoms)) | Entropy (J/(K mol of atoms)) |
| --- | --- | --- | --- | --- | --- | --- | --- | --- |
| Main | 6.50 | 5.87 | 16.29 | 29.89 | 0.45 | 23.49 | 23.53 | 36.60 |
| Repeated | 6.31 | 6.13 | 16.52 | 30.13 | 0.45 | 23.51 | 23.54 | 36.61 |

The fit over volume was repeated without an outer volume.

| Fit | B (GPa) | α volume (10⁻⁶/K) |
| --- | --- | --- |
| All volumes | 21.88 | 29.53 |
| Without the smallest | 22.11 | 29.46 |
| Without the largest | 21.84 | 29.93 |

The potential was tested against r²SCAN+rVV10 in a cell of 28 atoms of ordering F3-6, at rest and with every atom moved at random by about 0.06 Å along each axis, one way and then the opposite way. The part of the forces that changes sign is harmonic, and the part that keeps its sign is anharmonic.

| Part | DFT's rms force (eV/Å) | The potential's over DFT's, by least squares | Rms miss |
| --- | --- | --- | --- |
| Harmonic | 0.4627 | 1.05 | 5% |
| Anharmonic | 0.1062 | 1.04 | 5% |

Scaling each set of constants to match DFT gives a further row. The expansion goes as the cubic constants over the square of the harmonic ones, γ as their plain ratio, B as the harmonic ones, and the entropy as −1.5R times their logarithm.

| Value | Source | Arithmetic | Change |
| --- | --- | --- | --- |
| Volume expansion, first order (10⁻⁶/K) | supercell, mesh and strain | 30.13 − 29.89 | 0.24 |
| Volume expansion, first order (10⁻⁶/K) | the two theories | 29.53 − 29.89 | −0.36 |
| Volume expansion, first order (10⁻⁶/K) | the potential against DFT | 29.89 × (1.05²/1.04 − 1) | 1.80 |
| Volume expansion, quasi-harmonic over volume (10⁻⁶/K) | the two theories | 29.89 − 29.53 | 0.36 |
| Volume expansion, quasi-harmonic over volume (10⁻⁶/K) | the fit's range | 29.93 − 29.53 | 0.40 |
| Volume expansion, quasi-harmonic over volume (10⁻⁶/K) | the potential against DFT | 29.53 × (1.05²/1.04 − 1) | 1.77 |
| Grüneisen parameter, αBV/Cv | supercell, mesh and strain | 0.45 − 0.45 | 0.00 |
| Grüneisen parameter, αBV/Cv | the two theories | −0.36 × 0.0149, which is BV/Cv in 10⁶ K | −0.01 |
| Grüneisen parameter, αBV/Cv | the potential against DFT | 0.45 × (1.05/1.04 − 1) | 0.00 |
| Cp (J/(K mol of atoms)) | supercell, mesh and strain | 23.54 − 23.53 | 0.01 |
| Cp (J/(K mol of atoms)) | the expansion's bar | 2 × 1.85/29.89 × 0.10, which is Cp − Cv | 0.01 |
| Vibrational entropy (J/(K mol of atoms)) | supercell, mesh and strain | 36.61 − 36.60 | 0.01 |
| Vibrational entropy (J/(K mol of atoms)) | the potential against DFT | 1.5R × ln 1.05 | 0.61 |
| Static bulk modulus (GPa) | supercell, mesh and strain | 23.51 − 23.49 | 0.02 |
| Static bulk modulus (GPa) | the potential against DFT | 23.49 × (1/1.05 − 1) | −1.12 |
| Bulk modulus, quasi-harmonic over volume (GPa) | the fit's range | 22.11 − 21.88 | 0.23 |
| Bulk modulus, quasi-harmonic over volume (GPa) | the potential against DFT | 21.88 × (1/1.05 − 1) | −1.04 |

A value's bar is the root of the sum of the squares of its changes, and at least one in the last place that is printed.

### The polymorph's values

| At 300 K | Value | Error bar | The bar covers | Spread among orderings |
| --- | --- | --- | --- | --- |
| Volume expansion, first order (10⁻⁶/K) | 31.3 | ±2.4 | supercell, mesh and strain; the two theories; the potential against DFT | 0.4 |
| Volume expansion, quasi-harmonic over volume (10⁻⁶/K) | 30.8 | ±2.6 | the two theories; the fit's range; the potential against DFT | 1.3 |
| Grüneisen parameter, αBV/Cv | 0.49 | ±0.02 | supercell, mesh and strain; the two theories; the potential against DFT | 0.01 |
| Cp (J/(K mol of atoms)) | 23.53 | ±0.02 | supercell, mesh and strain; the expansion's bar | 0.00 |
| Vibrational entropy (J/(K mol of atoms)) | 36.55 | ±0.61 | supercell, mesh and strain; the potential against DFT | 0.02 |
| Static bulk modulus (GPa) | 24.6 | ±1.2 | supercell, mesh and strain; the potential against DFT | 0.5 |
| Bulk modulus, quasi-harmonic over volume (GPa) | 23.0 | ±1.2 | the fit's range; the potential against DFT | 0.3 |
| Cp (J/(g K)) | 0.365 | ±0.001 | supercell, mesh and strain; the expansion's bar | 0.000 |
| Debye temperature of the hot limit, from the mean square frequency (K) | 343 | not calculated | nothing | 1 |

The linear expansion of ordering F3-1 at 300 K, to first order and in 10⁻⁶/K, is:

| Run | Along a | Along b | Along c | Least principal value | Middle | Greatest |
| --- | --- | --- | --- | --- | --- | --- |
| Main | 5.8 | 8.2 | 17.1 | 5.8 | 8.2 | 17.4 |
| Repeated with other settings | 6.1 | 8.0 | 17.0 | 6.1 | 8.0 | 17.1 |

As a test, six supercells were drawn from the harmonic phonons' own distribution of displacements, with zero-point motion. This is the rms force that the harmonic constants miss in them, as a share of the whole, at the first of 100, 300 and 600 K where it passes 40%. The test's supercell is smaller than the phonons', and has harmonic constants of its own. A large share need not shift an element's mean frequency much.

| T (K) | All atoms of ordering F3-1 | S | Cl | Zn | Se | Sb |
| --- | --- | --- | --- | --- | --- | --- |
| 600 | 35% | 29% | 41% | 37% | 30% | 29% |

| T (K) | All atoms of ordering F3-2 | S | Cl | Zn | Se | Sb |
| --- | --- | --- | --- | --- | --- | --- |
| 600 | 34% | 29% | 41% | 37% | 29% | 29% |

| T (K) | All atoms of ordering F3-6 | S | Cl | Zn | Se | Sb |
| --- | --- | --- | --- | --- | --- | --- |
| 600 | 34% | 29% | 42% | 37% | 29% | 27% |

Each error bar is the weighted mean of the orderings' own. No bar covers anharmonicity beyond the quasi-harmonic level or the functional's error. The test against DFT enters only as overall ratios of the forces in a fixed cell, and strains nothing, so the potential's error can be far over these bars, most of all in the bulk modulus. For Cl in ordering F3-1 41% of the rms force isn't harmonic at 600 K, so that element's motion is rough from there. For Cl in ordering F3-2 41% of the rms force isn't harmonic at 600 K, so that element's motion is rough from there. For Cl in ordering F3-6 42% of the rms force isn't harmonic at 600 K, so that element's motion is rough from there. No separate long-range electric term is added to the phonons, so the splitting of longitudinal from transverse optical modes is missing at Γ and rough near it. Values above room temperature assume that the phase survives.

## Thermal conductivity of the lattice of polymorph F3

The phonons here are calculated in the learned interatomic potential that was used for the structure search.

Phonons carry heat in two ways. Each mode travels as a particle until it is scattered, which gives κ = Σ c·v·v·τ/V from its heat capacity c, group velocity v and lifetime τ. Where branches lie closer together than their widths, heat also passes between them like a wave. That second part, the coherence, comes from the terms of the Green–Kubo formula that join two different branches at one wave vector, each weighted by a Lorentzian of their difference in frequency with the sum of their widths. It is negligible in simple crystals, but its share grows with temperature, and it can dominate in large or soft cells. Both need the modes' widths, and so the cubic part of the energy.

Polymorph F3 is an ensemble of orderings. The values are for ordering F3-1 (Pm, 14 atoms), ordering F3-2 (P1, 28 atoms) and ordering F3-6 (P1, 28 atoms), which stand for 54%, 38% and 7% of its weight at 300 K, each for itself and for any uncalculated orderings that are assigned to it. Its values are their averages with those weights, scaled to add up to one, at every temperature, and a spread is their weighted standard deviation. Each is a periodic ordering, so disorder within a crystal isn't included.

### Ordering F3-1

The structure (14 atoms in the primitive cell) is at rest in the potential, and its harmonic constants come from a supercell of 1568 atoms.

#### How anharmonic it is

Six supercells were drawn at each temperature from the harmonic phonons' own distribution of displacements, with zero-point motion and without modes under 0.3 THz. The measure is the rms of the force that the harmonic constants miss, over the rms of the whole force. The test's supercell is smaller than the phonons', and has harmonic constants of its own. Perturbation theory is taken here to be rough where that passes 0.4.

| T (K) | All atoms | S | Cl | Zn | Se | Sb |
| --- | --- | --- | --- | --- | --- | --- |
| 100 | 0.175 | 0.157 | 0.202 | 0.202 | 0.145 | 0.109 |
| 300 | 0.260 | 0.253 | 0.285 | 0.299 | 0.217 | 0.194 |
| 600 | 0.345 | 0.290 | 0.408 | 0.374 | 0.301 | 0.285 |

#### Third-order force constants

Each atom of the primitive cell was moved by ±0.03 Å along each axis, together with each atom within 6.31 Å of it, in a supercell of 112 atoms. That took 20,952 supercells. From the force F on a third atom, Φ = −[F(+,+) − F(+,−) − F(−,+) + F(−,−)]/(4h²), where h is the step. The constants were kept for the 12,110 ordered sets of three atoms, the first in the primitive cell, that all lie within that range of one another. They should not depend on the order of the three, and averaging over the orders changed them by 1.24%. They should also sum to zero over any one atom, since moving the whole crystal costs nothing. The cut-off breaks that rule slightly, and restoring it changed them by 1.11%.

#### Widths

A mode decays into two others, or merges with one, at a rate given by the golden rule, and its width is that rate over 2π. The sum runs over a mesh of 576 wave vectors, of which 171 are distinct, with tetrahedra for the conservation of energy. Natural isotopes add a width that doesn't depend on temperature. Widths here are full widths in THz, and a lifetime is τ = 1/(2π × width). These are the optical modes at Γ. The rule fails for a mode that is wider than its frequency, and overstates the isotopes' width in a flat branch. No separate long-range electric term is added to the phonons, so the splitting of longitudinal from transverse optical modes is missing at Γ and rough near it.

| Mode | THz | Width at 100 K | 300 K | 600 K | From isotopes | Lifetime at 300 K (ps) |
| --- | --- | --- | --- | --- | --- | --- |
| 4 | 0.88 | 0.0038 | 0.0122 | 0.0247 | 0.0000 | 13.0 |
| 5 | 0.94 | 0.0070 | 0.0236 | 0.0479 | 0.0000 | 6.73 |
| 6 | 1.46 | 0.0097 | 0.0338 | 0.0690 | 0.0009 | 4.59 |
| 7 | 1.62 | 0.0040 | 0.0146 | 0.0299 | 0.0005 | 10.6 |
| 8 | 1.67 | 0.0058 | 0.0208 | 0.0424 | 0.0004 | 7.53 |
| 9 | 1.76 | 0.0064 | 0.0218 | 0.0443 | 0.0006 | 7.09 |
| 10 | 1.87 | 0.0080 | 0.0278 | 0.0567 | 0.0006 | 5.61 |
| 11 | 1.90 | 0.0063 | 0.0220 | 0.0449 | 0.0009 | 6.95 |
| 12 | 2.10 | 0.0056 | 0.0205 | 0.0421 | 0.0013 | 7.28 |
| 13 | 2.28 | 0.0034 | 0.0121 | 0.0247 | 0.0024 | 10.9 |
| 14 | 2.35 | 0.0075 | 0.0264 | 0.0537 | 0.0010 | 5.82 |
| 15 | 2.41 | 0.0033 | 0.0158 | 0.0335 | 0.0029 | 8.50 |
| 16 | 2.55 | 0.0058 | 0.0191 | 0.0387 | 0.0012 | 7.83 |
| 17 | 2.64 | 0.0120 | 0.0382 | 0.0769 | 0.0007 | 4.09 |
| 18 | 3.12 | 0.0109 | 0.0392 | 0.0804 | 0.0064 | 3.49 |
| 19 | 3.33 | 0.0251 | 0.0866 | 0.1763 | 0.0110 | 1.63 |
| 20 | 3.74 | 0.0225 | 0.0725 | 0.1464 | 0.0007 | 2.17 |
| 21 | 4.59 | 0.0410 | 0.1324 | 0.2673 | 0.0023 | 1.18 |
| 22 | 5.09 | 0.0213 | 0.0669 | 0.1346 | 0.0040 | 2.24 |
| 23 | 5.43 | 0.0274 | 0.0869 | 0.1753 | 0.0029 | 1.77 |
| 24 | 5.69 | 0.0237 | 0.0770 | 0.1554 | 0.0424 | 1.33 |
| 25 | 5.96 | 0.0148 | 0.0416 | 0.0827 | 0.0516 | 1.71 |
| 26 | 6.05 | 0.0303 | 0.0983 | 0.1990 | 0.0006 | 1.61 |
| 27 | 6.37 | 0.0311 | 0.0954 | 0.1917 | 0.0197 | 1.38 |
| 28 | 6.52 | 0.0263 | 0.0731 | 0.1451 | 0.0080 | 1.96 |
| 29 | 6.66 | 0.0261 | 0.0781 | 0.1565 | 0.0286 | 1.49 |
| 30 | 6.75 | 0.0286 | 0.0797 | 0.1584 | 0.0009 | 1.97 |
| 31 | 7.01 | 0.0364 | 0.0969 | 0.1913 | 0.0457 | 1.12 |
| 32 | 7.13 | 0.0312 | 0.0960 | 0.1932 | 0.0325 | 1.24 |
| 33 | 7.20 | 0.0265 | 0.0808 | 0.1623 | 0.0332 | 1.40 |
| 34 | 7.36 | 0.0386 | 0.1020 | 0.2013 | 0.0200 | 1.30 |
| 35 | 7.46 | 0.0127 | 0.0415 | 0.0841 | 0.0858 | 1.25 |
| 36 | 7.58 | 0.0263 | 0.0692 | 0.1366 | 0.0071 | 2.09 |
| 37 | 7.88 | 0.0269 | 0.0785 | 0.1569 | 0.0101 | 1.80 |
| 38 | 8.46 | 0.0367 | 0.0987 | 0.1952 | 0.0442 | 1.11 |
| 39 | 8.72 | 0.0672 | 0.1672 | 0.3272 | 0.0231 | 0.837 |
| 40 | 8.96 | 0.0754 | 0.1822 | 0.3553 | 0.0080 | 0.837 |
| 41 | 9.28 | 0.0554 | 0.1344 | 0.2623 | 0.0721 | 0.771 |
| 42 | 10.10 | 0.0906 | 0.2137 | 0.4149 | 0.0296 | 0.654 |

Over the whole mesh at 300 K, with the branches numbered by frequency and the means weighted by heat capacity:

| Branch | Mean THz | Heat capacity (kJ/(m³ K)) | Mean speed (km/s) | Mean width (THz) | Particle conductivity (mW/(m K)) |
| --- | --- | --- | --- | --- | --- |
| 1 | 1.03 | 40.0 | 0.886 | 0.0175 | 238.8 |
| 2 | 1.29 | 40.0 | 0.914 | 0.0157 | 352.8 |
| 3 | 1.43 | 39.9 | 0.869 | 0.0184 | 274.0 |
| 4 | 1.56 | 40.0 | 0.813 | 0.0195 | 107.0 |
| 5 | 1.70 | 39.9 | 0.740 | 0.0191 | 105.0 |
| 6 | 1.83 | 39.9 | 0.565 | 0.0196 | 46.0 |
| 7 | 1.94 | 39.9 | 0.596 | 0.0199 | 52.0 |
| 8 | 2.07 | 39.8 | 0.583 | 0.0183 | 59.9 |
| 9 | 2.16 | 39.8 | 0.549 | 0.0201 | 48.5 |
| 10 | 2.29 | 39.8 | 0.585 | 0.0210 | 50.8 |
| 11 | 2.40 | 39.7 | 0.591 | 0.0235 | 45.8 |
| 12 | 2.53 | 39.7 | 0.660 | 0.0264 | 55.4 |
| 13 | 2.64 | 39.6 | 0.560 | 0.0261 | 44.5 |
| 14 | 2.72 | 39.6 | 0.670 | 0.0289 | 53.2 |
| 15 | 2.84 | 39.5 | 0.698 | 0.0349 | 40.0 |
| 16 | 2.95 | 39.5 | 0.672 | 0.0391 | 47.2 |
| 17 | 3.10 | 39.4 | 0.500 | 0.0564 | 16.0 |
| 18 | 3.23 | 39.3 | 0.391 | 0.0748 | 14.5 |
| 19 | 3.53 | 39.1 | 0.569 | 0.0659 | 19.8 |
| 20 | 4.33 | 38.6 | 0.914 | 0.1168 | 19.3 |
| 21 | 4.75 | 38.3 | 0.691 | 0.1174 | 14.5 |
| 22 | 5.20 | 38.0 | 0.618 | 0.1077 | 10.7 |
| 23 | 5.36 | 37.8 | 0.496 | 0.1066 | 6.3 |
| 24 | 5.74 | 37.5 | 0.306 | 0.1047 | 2.3 |
| 25 | 5.95 | 37.3 | 0.205 | 0.0986 | 1.3 |
| 26 | 6.19 | 37.1 | 0.382 | 0.0805 | 4.5 |
| 27 | 6.34 | 36.9 | 0.308 | 0.0938 | 2.6 |
| 28 | 6.50 | 36.8 | 0.365 | 0.1066 | 3.5 |
| 29 | 6.67 | 36.6 | 0.235 | 0.1139 | 1.2 |
| 30 | 6.82 | 36.4 | 0.295 | 0.1144 | 2.0 |
| 31 | 7.00 | 36.3 | 0.223 | 0.1186 | 1.2 |
| 32 | 7.12 | 36.1 | 0.296 | 0.1072 | 1.9 |
| 33 | 7.21 | 36.0 | 0.287 | 0.1112 | 1.8 |
| 34 | 7.32 | 35.9 | 0.236 | 0.1137 | 1.4 |
| 35 | 7.46 | 35.8 | 0.264 | 0.1183 | 2.1 |
| 36 | 7.69 | 35.5 | 0.455 | 0.0978 | 6.6 |
| 37 | 7.98 | 35.2 | 0.257 | 0.1456 | 1.4 |
| 38 | 8.38 | 34.7 | 0.265 | 0.2085 | 1.1 |
| 39 | 8.71 | 34.3 | 0.373 | 0.1386 | 2.5 |
| 40 | 9.24 | 33.6 | 0.314 | 0.1869 | 2.4 |
| 41 | 9.66 | 33.1 | 0.361 | 0.1514 | 2.7 |
| 42 | 9.96 | 32.7 | 0.370 | 0.2121 | 1.3 |

The heat capacity comes to 1.58 MJ/(m³ K), and the last column to 1.77 W/(m K). The mean mode moves at 0.51 km/s and has a width of 0.079 THz, against a mean spacing between branches of 10.27/42 = 0.24 THz. Weighted by the particle conductivity, the median speed is 1.35 km/s, the median lifetime 11 ps and the median mean free path 13 nm.

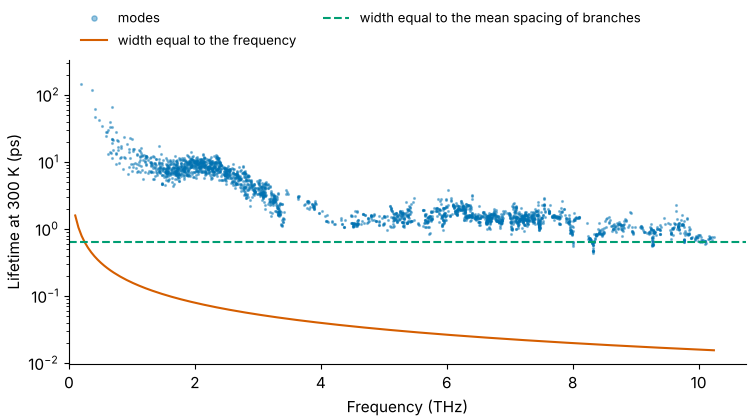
The lifetimes at 300 K of 2,500 modes of ordering F3-1, picked at random from the mesh's distinct wave vectors. Modes below the dashed line overlap their neighbours, as do some above it where branches crowd. Below the solid line a mode would hardly oscillate, and none of those drawn lies there.

#### The conductivity

Conductivities are in W/(m K). x, y and z are the Cartesian axes in which the conventional cell's unit vectors are a = (0.000, 1.000, −0.001), b = (−1.000, 0.000, 0.000), c = (0.000, −0.065, 0.998).

| T (K) | xx | yy | zz | yz | xz | xy | Mean as particles | Mean between branches | Mean in total | Width ÷ frequency, capped at 100%, mean by heat capacity |
| --- | --- | --- | --- | --- | --- | --- | --- | --- | --- | --- |
| 50 | 19.539 | 11.058 | 2.669 | −0.246 | 0.006 | 0.001 | 11.078 | 0.010 | 11.089 | 0.2% |
| 100 | 9.930 | 5.079 | 1.211 | −0.110 | 0.003 | 0.001 | 5.371 | 0.036 | 5.407 | 0.4% |
| 150 | 6.650 | 3.332 | 0.807 | −0.072 | 0.002 | 0.000 | 3.538 | 0.058 | 3.596 | 0.6% |
| 200 | 5.032 | 2.509 | 0.621 | −0.054 | 0.001 | 0.000 | 2.646 | 0.075 | 2.720 | 0.9% |
| 300 | 3.430 | 1.718 | 0.447 | −0.038 | 0.001 | 0.000 | 1.766 | 0.099 | 1.865 | 1.3% |
| 400 | 2.633 | 1.336 | 0.367 | −0.031 | 0.001 | 0.000 | 1.328 | 0.117 | 1.445 | 1.7% |
| 500 | 2.156 | 1.111 | 0.323 | −0.026 | 0.001 | 0.000 | 1.065 | 0.131 | 1.197 | 2.2% |
| 600 | 1.839 | 0.964 | 0.296 | −0.023 | 0.001 | 0.000 | 0.890 | 0.144 | 1.033 | 2.6% |
| 750 | 1.523 | 0.820 | 0.273 | −0.020 | 0.000 | 0.000 | 0.713 | 0.159 | 0.872 | 3.3% |
| 900 | 1.314 | 0.727 | 0.260 | −0.017 | 0.000 | 0.000 | 0.596 | 0.171 | 0.767 | 3.9% |

At 300 K the principal values are 0.446, 1.72 and 3.43, and the terms between branches give 5% of the mean. From 300 to 600 K the mean goes as T to the power −0.85, where particles with a classical heat capacity would give −1. The value at 50 K hangs on few modes, and is the least sure.

With the heat capacity C, the mean conductivity gives the diffusivity κ/C, which sets how fast a change of temperature spreads, and the effusivity √(κC), which sets how much heat a surface takes up.

| T (K) | κ (W/(m K)) | C (MJ/(m³ K)) | Diffusivity (mm²/s) | Effusivity (W √s/(m² K)) |
| --- | --- | --- | --- | --- |
| 100 | 5.41 | 1.09 | 4.98 | 2420 |
| 300 | 1.87 | 1.58 | 1.18 | 1720 |
| 600 | 1.03 | 1.66 | 0.622 | 1310 |

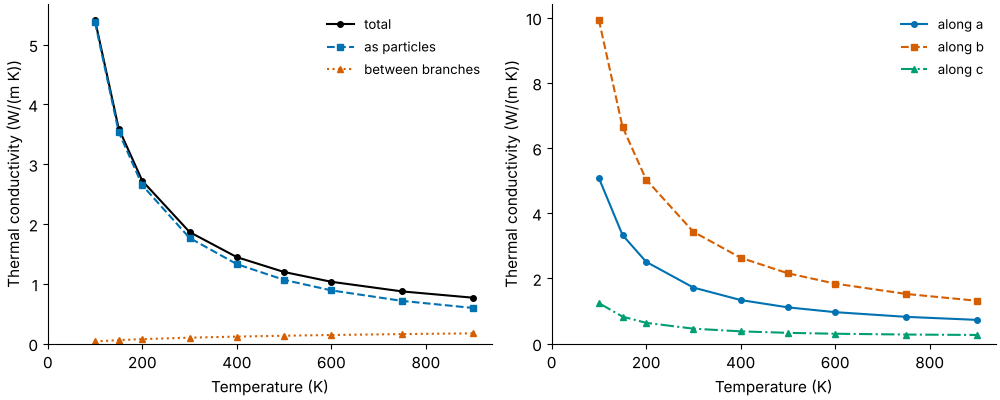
The lattice's thermal conductivity of ordering F3-1, from the first run (on a mesh, with Lorentzian lines), as the mean over directions with its two parts (left), and in total along the conventional cell's axes (right).

#### Which phonons carry it

| Frequency (THz) | Particle conductivity at 300 K (mW/(m K)) |
| --- | --- |
| 0.00 to 0.51 | 192.4 |
| 0.51 to 1.03 | 495.6 |
| 1.03 to 1.54 | 313.1 |
| 1.54 to 2.06 | 249.9 |
| 2.06 to 2.57 | 247.3 |
| 2.57 to 3.09 | 127.8 |
| 3.09 to 3.60 | 35.9 |
| 3.60 to 4.12 | 16.7 |
| 4.12 to 4.63 | 11.0 |
| 4.63 to 5.15 | 20.8 |
| 5.15 to 5.66 | 11.5 |
| 5.66 to 6.18 | 6.3 |
| 6.18 to 6.69 | 9.1 |
| 6.69 to 7.21 | 6.1 |
| 7.21 to 7.72 | 10.0 |
| 7.72 to 8.24 | 2.9 |
| 8.24 to 8.75 | 2.6 |
| 8.75 to 9.27 | 3.2 |
| 9.27 to 9.78 | 2.9 |
| 9.78 to 10.30 | 1.3 |

| Mean free path up to (nm) | Share of the particle conductivity |
| --- | --- |
| 0.48 | 0.6% |
| 0.96 | 2.1% |
| 1.9 | 5.2% |
| 3.9 | 11.8% |
| 7.7 | 29.9% |
| 15 | 54.0% |
| 31 | 67.1% |
| 62 | 77.1% |
| 124 | 92.2% |

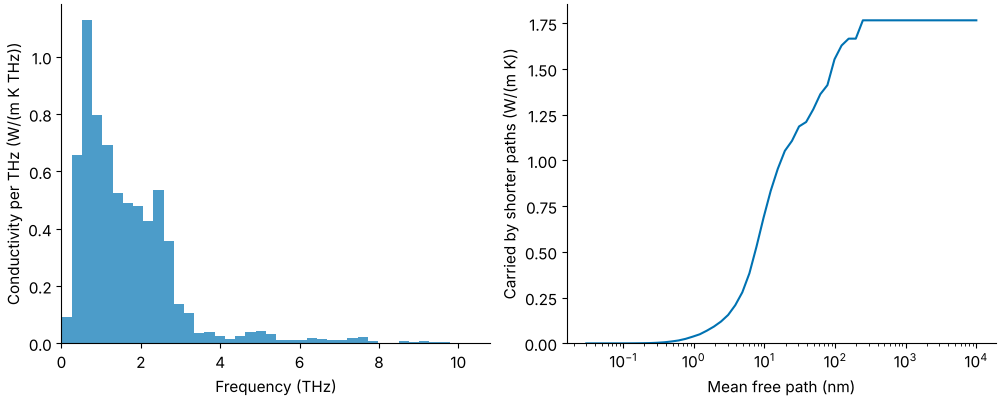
Which phonons of ordering F3-1 carry the particle part of the conductivity at 300 K, by frequency (left) and accumulated over mean free path (right). Half of it comes from under 1.3 THz, and half from paths shorter than 13 nm.

Walls a distance L apart add a rate of about v/L to each mode. This is the mean conductivity with them, taking the terms between branches as unchanged, beside that of an isotopically pure crystal.

| T (K) | Large crystal | L = 10 nm | L = 30 nm | L = 100 nm | L = 1,000 nm | No isotopes |
| --- | --- | --- | --- | --- | --- | --- |
| 100 | 5.41 | 1.10 | 2.01 | 3.16 | 4.82 | 5.92 |
| 300 | 1.87 | 0.820 | 1.16 | 1.49 | 1.80 | 1.93 |
| 600 | 1.03 | 0.623 | 0.784 | 0.914 | 1.02 | 1.05 |

#### Convergence

At 300 K, as means over directions in W/(m K):

| Run | Wave vectors | Range of the constants (Å) | As particles | Between branches | Total |
| --- | --- | --- | --- | --- | --- |
| Main | 576 | 6.31 | 1.766 | 0.099 | 1.865 |
| Coarser mesh | 231 | 6.31 | 1.608 | 0.103 | 1.711 |
| Coarser mesh and shorter range | 231 | 5.17 | 1.901 | 0.098 | 1.999 |

The bar below also uses the test against r²SCAN+rVV10 that was made for the thermal expansion, in which the potential's harmonic forces were 1.05 times DFT's, and its anharmonic ones 1.04 times.

The runs' differences give an error bar on the mean at 300 K. Where the finer mesh gives more, what a mesh misses is taken to go as its spacing. The particle part goes as the harmonic constants to the power 3.5, over the square of the cubic ones, and the coherence roughly as the root of the harmonic ones. Scaling each set to match DFT's forces gives the last two rows.

| Source | Arithmetic | Change (W/(m K)) |
| --- | --- | --- |
| Mesh, carried on to an endless one | (1.865 − 1.711)/(∛(576/231) − 1) | 0.433 |
| Range of the constants | 1.999 − 1.711 | 0.288 |
| The potential against DFT, in the particle part | 1.766 × (1.04²/1.05^3.5 − 1) | −0.156 |
| The potential against DFT, in the coherence | 0.099 × (1/√1.05 − 1) | −0.002 |

The root of the sum of their squares is 0.543 W/(m K).

A finite mesh misses the longest sound waves, and relaxation times treat collisions that keep the crystal momentum as if they resisted the flow. Both tend to make the value too low, and leaving out four-phonon scattering and defects makes it too high.

### Ordering F3-2

The structure (28 atoms in the primitive cell) is at rest in the potential, and its harmonic constants come from a supercell of 1736 atoms.

#### How anharmonic it is

Six supercells were drawn at each temperature from the harmonic phonons' own distribution of displacements, with zero-point motion and without modes under 0.3 THz. The measure is the rms of the force that the harmonic constants miss, over the rms of the whole force. The test's supercell is smaller than the phonons', and has harmonic constants of its own. Perturbation theory is taken here to be rough where that passes 0.4.

| T (K) | All atoms | S | Cl | Zn | Se | Sb |
| --- | --- | --- | --- | --- | --- | --- |
| 100 | 0.180 | 0.158 | 0.201 | 0.207 | 0.153 | 0.118 |
| 300 | 0.241 | 0.198 | 0.285 | 0.264 | 0.215 | 0.200 |
| 600 | 0.338 | 0.293 | 0.410 | 0.368 | 0.291 | 0.291 |

#### Third-order force constants

Each atom of the primitive cell was moved by ±0.03 Å along each axis, together with each atom within 6.27 Å of it, in a supercell of 112 atoms. That took 41,832 supercells. From the force F on a third atom, Φ = −[F(+,+) − F(+,−) − F(−,+) + F(−,−)]/(4h²), where h is the step. The constants were kept for the 24,154 ordered sets of three atoms, the first in the primitive cell, that all lie within that range of one another. They should not depend on the order of the three, and averaging over the orders changed them by 1.34%. They should also sum to zero over any one atom, since moving the whole crystal costs nothing. The cut-off breaks that rule slightly, and restoring it changed them by 1.09%.

#### Widths

A mode decays into two others, or merges with one, at a rate given by the golden rule, and its width is that rate over 2π. The sum runs over a mesh of 196 wave vectors, of which 99 are distinct, with tetrahedra for the conservation of energy. Natural isotopes add a width that doesn't depend on temperature. Widths here are full widths in THz, and a lifetime is τ = 1/(2π × width). These are the optical modes at Γ. The rule fails for a mode that is wider than its frequency, and overstates the isotopes' width in a flat branch. No separate long-range electric term is added to the phonons, so the splitting of longitudinal from transverse optical modes is missing at Γ and rough near it.

| Mode | THz | Width at 100 K | 300 K | 600 K | From isotopes | Lifetime at 300 K (ps) |
| --- | --- | --- | --- | --- | --- | --- |
| 4 | 0.87 | 0.0034 | 0.0111 | 0.0223 | 0.0000 | 14.4 |
| 5 | 0.96 | 0.0066 | 0.0224 | 0.0455 | 0.0000 | 7.09 |
| 6 | 1.49 | 0.0097 | 0.0335 | 0.0682 | 0.0010 | 4.61 |
| 7 | 1.56 | 0.0063 | 0.0223 | 0.0454 | 0.0005 | 6.99 |
| 8 | 1.60 | 0.0077 | 0.0263 | 0.0534 | 0.0007 | 5.90 |
| 9 | 1.64 | 0.0064 | 0.0221 | 0.0450 | 0.0009 | 6.92 |
| 10 | 1.66 | 0.0046 | 0.0173 | 0.0355 | 0.0005 | 8.95 |
| 11 | 1.76 | 0.0067 | 0.0230 | 0.0467 | 0.0007 | 6.73 |
| 12 | 1.79 | 0.0057 | 0.0201 | 0.0409 | 0.0007 | 7.67 |
| 13 | 1.83 | 0.0061 | 0.0212 | 0.0432 | 0.0009 | 7.19 |
| 14 | 1.83 | 0.0038 | 0.0140 | 0.0285 | 0.0008 | 10.8 |
| 15 | 1.90 | 0.0081 | 0.0274 | 0.0555 | 0.0007 | 5.66 |
| 16 | 1.97 | 0.0039 | 0.0146 | 0.0301 | 0.0007 | 10.4 |
| 17 | 2.01 | 0.0077 | 0.0260 | 0.0526 | 0.0017 | 5.76 |
| 18 | 2.11 | 0.0058 | 0.0212 | 0.0435 | 0.0016 | 6.96 |
| 19 | 2.14 | 0.0031 | 0.0111 | 0.0226 | 0.0010 | 13.2 |
| 20 | 2.20 | 0.0030 | 0.0120 | 0.0249 | 0.0017 | 11.6 |
| 21 | 2.22 | 0.0041 | 0.0164 | 0.0340 | 0.0014 | 8.92 |
| 22 | 2.23 | 0.0053 | 0.0219 | 0.0454 | 0.0011 | 6.92 |
| 23 | 2.28 | 0.0038 | 0.0134 | 0.0273 | 0.0010 | 11.1 |
| 24 | 2.34 | 0.0040 | 0.0165 | 0.0345 | 0.0018 | 8.68 |
| 25 | 2.35 | 0.0070 | 0.0247 | 0.0505 | 0.0014 | 6.09 |
| 26 | 2.51 | 0.0091 | 0.0319 | 0.0650 | 0.0012 | 4.80 |
| 27 | 2.55 | 0.0049 | 0.0178 | 0.0365 | 0.0014 | 8.28 |
| 28 | 2.58 | 0.0099 | 0.0344 | 0.0703 | 0.0018 | 4.40 |
| 29 | 2.65 | 0.0125 | 0.0402 | 0.0812 | 0.0010 | 3.86 |
| 30 | 2.74 | 0.0137 | 0.0447 | 0.0904 | 0.0017 | 3.43 |
| 31 | 2.89 | 0.0099 | 0.0336 | 0.0685 | 0.0053 | 4.09 |
| 32 | 2.98 | 0.0137 | 0.0435 | 0.0876 | 0.0034 | 3.39 |
| 33 | 3.08 | 0.0101 | 0.0337 | 0.0683 | 0.0060 | 4.01 |
| 34 | 3.11 | 0.0098 | 0.0340 | 0.0694 | 0.0104 | 3.58 |
| 35 | 3.26 | 0.0140 | 0.0447 | 0.0901 | 0.0084 | 3.00 |
| 36 | 3.34 | 0.0285 | 0.0942 | 0.1907 | 0.0138 | 1.47 |
| 37 | 3.36 | 0.0447 | 0.1353 | 0.2710 | 0.0183 | 1.04 |
| 38 | 3.73 | 0.0228 | 0.0732 | 0.1478 | 0.0010 | 2.14 |
| 39 | 3.88 | 0.0215 | 0.0693 | 0.1401 | 0.0084 | 2.05 |
| 40 | 4.64 | 0.0419 | 0.1347 | 0.2717 | 0.0024 | 1.16 |
| 41 | 4.97 | 0.0446 | 0.1501 | 0.3041 | 0.0006 | 1.06 |
| 42 | 5.10 | 0.0187 | 0.0583 | 0.1172 | 0.0063 | 2.46 |
| 43 | 5.15 | 0.0243 | 0.0764 | 0.1538 | 0.0186 | 1.67 |
| 44 | 5.45 | 0.0312 | 0.1032 | 0.2090 | 0.0033 | 1.49 |
| 45 | 5.59 | 0.0331 | 0.1148 | 0.2339 | 0.0009 | 1.38 |
| 46 | 5.66 | 0.0219 | 0.0716 | 0.1446 | 0.0331 | 1.52 |
| 47 | 5.79 | 0.0264 | 0.0926 | 0.1889 | 0.0016 | 1.69 |
| 48 | 5.83 | 0.0256 | 0.0831 | 0.1680 | 0.0042 | 1.82 |
| 49 | 5.93 | 0.0161 | 0.0455 | 0.0904 | 0.0620 | 1.48 |
| 50 | 6.00 | 0.0139 | 0.0424 | 0.0851 | 0.0239 | 2.40 |
| 51 | 6.07 | 0.0334 | 0.1017 | 0.2041 | 0.0027 | 1.52 |
| 52 | 6.18 | 0.0153 | 0.0438 | 0.0873 | 0.0172 | 2.61 |
| 53 | 6.40 | 0.0355 | 0.1128 | 0.2278 | 0.0259 | 1.15 |
| 54 | 6.51 | 0.0304 | 0.0893 | 0.1786 | 0.0056 | 1.68 |
| 55 | 6.57 | 0.0314 | 0.0981 | 0.1977 | 0.0320 | 1.22 |
| 56 | 6.59 | 0.0324 | 0.1013 | 0.2042 | 0.0133 | 1.39 |
| 57 | 6.62 | 0.0298 | 0.0874 | 0.1747 | 0.0197 | 1.49 |
| 58 | 6.65 | 0.0230 | 0.0669 | 0.1335 | 0.0173 | 1.89 |
| 59 | 6.73 | 0.0328 | 0.1003 | 0.2016 | 0.0091 | 1.45 |
| 60 | 6.87 | 0.0364 | 0.1196 | 0.2423 | 0.0315 | 1.05 |
| 61 | 6.92 | 0.0264 | 0.0811 | 0.1632 | 0.0337 | 1.39 |
| 62 | 7.01 | 0.0312 | 0.0858 | 0.1702 | 0.0384 | 1.28 |
| 63 | 7.09 | 0.0242 | 0.0713 | 0.1426 | 0.0423 | 1.40 |
| 64 | 7.14 | 0.0281 | 0.0811 | 0.1618 | 0.0193 | 1.59 |
| 65 | 7.20 | 0.0476 | 0.1264 | 0.2495 | 0.0438 | 0.935 |
| 66 | 7.21 | 0.0277 | 0.0756 | 0.1499 | 0.0107 | 1.84 |
| 67 | 7.29 | 0.0204 | 0.0547 | 0.1083 | 0.0283 | 1.92 |
| 68 | 7.34 | 0.0335 | 0.0892 | 0.1762 | 0.0315 | 1.32 |
| 69 | 7.44 | 0.0376 | 0.1078 | 0.2149 | 0.0206 | 1.24 |
| 70 | 7.52 | 0.0142 | 0.0449 | 0.0905 | 0.0532 | 1.62 |
| 71 | 7.58 | 0.0149 | 0.0427 | 0.0851 | 0.0313 | 2.15 |
| 72 | 7.60 | 0.0262 | 0.0688 | 0.1357 | 0.0119 | 1.97 |
| 73 | 7.99 | 0.0252 | 0.0716 | 0.1426 | 0.1419 | 0.746 |
| 74 | 8.09 | 0.0221 | 0.0612 | 0.1216 | 0.0266 | 1.81 |
| 75 | 8.31 | 0.0412 | 0.1110 | 0.2195 | 0.1607 | 0.586 |
| 76 | 8.41 | 0.0358 | 0.0920 | 0.1810 | 0.0007 | 1.72 |
| 77 | 8.61 | 0.0728 | 0.1836 | 0.3600 | 0.0577 | 0.660 |
| 78 | 8.74 | 0.0278 | 0.0705 | 0.1384 | 0.2510 | 0.495 |
| 79 | 8.95 | 0.0576 | 0.1452 | 0.2848 | 0.0030 | 1.07 |
| 80 | 9.20 | 0.0529 | 0.1284 | 0.2504 | 0.0300 | 1.01 |
| 81 | 9.29 | 0.0695 | 0.1687 | 0.3292 | 0.0001 | 0.943 |
| 82 | 9.31 | 0.0615 | 0.1476 | 0.2874 | 0.0288 | 0.902 |
| 83 | 9.45 | 0.0352 | 0.0853 | 0.1664 | 0.0048 | 1.76 |
| 84 | 9.93 | 0.0668 | 0.1603 | 0.3120 | 0.3798 | 0.295 |

Over the whole mesh at 300 K, with the branches numbered by frequency and the means weighted by heat capacity:

| Branch | Mean THz | Heat capacity (kJ/(m³ K)) | Mean speed (km/s) | Mean width (THz) | Particle conductivity (mW/(m K)) |
| --- | --- | --- | --- | --- | --- |
| 1 | 0.75 | 19.9 | 1.008 | 0.0124 | 162.5 |
| 2 | 0.97 | 19.9 | 1.182 | 0.0128 | 323.6 |
| 3 | 1.14 | 19.9 | 1.049 | 0.0173 | 220.7 |
| 4 | 1.24 | 20.0 | 0.742 | 0.0183 | 47.1 |
| 5 | 1.37 | 20.0 | 0.814 | 0.0199 | 74.1 |
| 6 | 1.48 | 20.0 | 0.524 | 0.0219 | 19.4 |
| 7 | 1.57 | 19.9 | 0.448 | 0.0221 | 15.3 |
| 8 | 1.63 | 19.9 | 0.447 | 0.0215 | 18.1 |
| 9 | 1.69 | 19.9 | 0.368 | 0.0215 | 8.4 |
| 10 | 1.76 | 19.9 | 0.417 | 0.0202 | 13.6 |
| 11 | 1.81 | 19.9 | 0.356 | 0.0201 | 9.0 |
| 12 | 1.87 | 19.9 | 0.431 | 0.0196 | 15.4 |
| 13 | 1.93 | 19.9 | 0.410 | 0.0195 | 15.9 |
| 14 | 1.99 | 19.9 | 0.362 | 0.0188 | 9.8 |
| 15 | 2.04 | 19.9 | 0.372 | 0.0195 | 9.8 |
| 16 | 2.09 | 19.9 | 0.356 | 0.0191 | 8.8 |
| 17 | 2.14 | 19.9 | 0.445 | 0.0196 | 14.8 |
| 18 | 2.20 | 19.8 | 0.332 | 0.0192 | 7.8 |
| 19 | 2.25 | 19.8 | 0.401 | 0.0202 | 11.8 |
| 20 | 2.31 | 19.8 | 0.382 | 0.0202 | 12.0 |
| 21 | 2.36 | 19.8 | 0.535 | 0.0205 | 20.2 |
| 22 | 2.43 | 19.8 | 0.538 | 0.0215 | 19.0 |
| 23 | 2.48 | 19.8 | 0.535 | 0.0232 | 16.9 |
| 24 | 2.54 | 19.8 | 0.572 | 0.0250 | 17.0 |
| 25 | 2.59 | 19.8 | 0.439 | 0.0280 | 9.9 |
| 26 | 2.65 | 19.7 | 0.534 | 0.0286 | 15.1 |
| 27 | 2.72 | 19.7 | 0.409 | 0.0314 | 8.1 |
| 28 | 2.78 | 19.7 | 0.527 | 0.0361 | 13.8 |
| 29 | 2.85 | 19.7 | 0.471 | 0.0346 | 10.0 |
| 30 | 2.91 | 19.7 | 0.364 | 0.0391 | 4.2 |
| 31 | 2.96 | 19.7 | 0.422 | 0.0388 | 7.0 |
| 32 | 3.01 | 19.7 | 0.396 | 0.0426 | 5.3 |
| 33 | 3.09 | 19.6 | 0.292 | 0.0428 | 2.9 |
| 34 | 3.14 | 19.6 | 0.292 | 0.0429 | 3.3 |
| 35 | 3.23 | 19.6 | 0.268 | 0.0595 | 1.9 |
| 36 | 3.32 | 19.6 | 0.221 | 0.0840 | 1.0 |
| 37 | 3.39 | 19.6 | 0.195 | 0.1023 | 0.7 |
| 38 | 3.72 | 19.5 | 0.749 | 0.0667 | 11.9 |
| 39 | 4.02 | 19.4 | 0.666 | 0.0975 | 7.1 |
| 40 | 4.51 | 19.2 | 0.529 | 0.1223 | 3.8 |
| 41 | 4.71 | 19.1 | 0.552 | 0.1241 | 3.3 |
| 42 | 4.94 | 19.0 | 0.966 | 0.1095 | 11.4 |
| 43 | 5.13 | 19.0 | 0.755 | 0.1113 | 6.8 |
| 44 | 5.26 | 18.9 | 0.432 | 0.1113 | 2.4 |
| 45 | 5.37 | 18.9 | 0.462 | 0.1069 | 2.7 |
| 46 | 5.47 | 18.8 | 0.524 | 0.1151 | 3.2 |
| 47 | 5.69 | 18.7 | 0.276 | 0.1122 | 0.9 |
| 48 | 5.79 | 18.7 | 0.308 | 0.1045 | 1.2 |
| 49 | 5.92 | 18.6 | 0.213 | 0.0932 | 0.6 |
| 50 | 5.97 | 18.6 | 0.225 | 0.0965 | 0.8 |
| 51 | 6.16 | 18.5 | 0.386 | 0.0832 | 2.0 |
| 52 | 6.22 | 18.5 | 0.382 | 0.0824 | 2.0 |
| 53 | 6.35 | 18.4 | 0.254 | 0.0986 | 0.8 |
| 54 | 6.40 | 18.4 | 0.325 | 0.1061 | 1.4 |
| 55 | 6.49 | 18.3 | 0.319 | 0.1151 | 1.1 |
| 56 | 6.58 | 18.3 | 0.213 | 0.1182 | 0.6 |
| 57 | 6.65 | 18.3 | 0.131 | 0.1261 | 0.2 |
| 58 | 6.75 | 18.2 | 0.167 | 0.1259 | 0.4 |
| 59 | 6.84 | 18.2 | 0.233 | 0.1211 | 0.6 |
| 60 | 6.91 | 18.1 | 0.144 | 0.1311 | 0.2 |
| 61 | 6.97 | 18.1 | 0.147 | 0.1254 | 0.2 |
| 62 | 7.02 | 18.1 | 0.150 | 0.1267 | 0.2 |
| 63 | 7.07 | 18.0 | 0.173 | 0.1130 | 0.3 |
| 64 | 7.12 | 18.0 | 0.212 | 0.1156 | 0.5 |
| 65 | 7.16 | 18.0 | 0.199 | 0.1112 | 0.4 |
| 66 | 7.22 | 18.0 | 0.256 | 0.0989 | 0.9 |
| 67 | 7.28 | 17.9 | 0.187 | 0.1008 | 0.5 |
| 68 | 7.34 | 17.9 | 0.205 | 0.1072 | 0.6 |
| 69 | 7.41 | 17.9 | 0.255 | 0.1072 | 0.9 |
| 70 | 7.51 | 17.8 | 0.181 | 0.1106 | 0.4 |
| 71 | 7.66 | 17.7 | 0.291 | 0.1092 | 0.9 |
| 72 | 7.77 | 17.7 | 0.474 | 0.0962 | 4.9 |
| 73 | 8.00 | 17.5 | 0.104 | 0.3320 | 0.1 |
| 74 | 8.12 | 17.5 | 0.136 | 0.1759 | 0.1 |
| 75 | 8.29 | 17.4 | 0.191 | 0.2732 | 0.1 |
| 76 | 8.48 | 17.2 | 0.265 | 0.2217 | 0.6 |
| 77 | 8.61 | 17.2 | 0.222 | 0.2271 | 0.3 |
| 78 | 8.75 | 17.1 | 0.148 | 0.2403 | 0.1 |
| 79 | 9.04 | 16.9 | 0.221 | 0.2162 | 0.4 |
| 80 | 9.20 | 16.8 | 0.290 | 0.1700 | 0.7 |
| 81 | 9.34 | 16.7 | 0.129 | 0.2199 | 0.1 |
| 82 | 9.56 | 16.6 | 0.310 | 0.1567 | 0.9 |
| 83 | 9.69 | 16.5 | 0.463 | 0.1529 | 1.9 |
| 84 | 9.93 | 16.3 | 0.144 | 0.4243 | 0.2 |

The heat capacity comes to 1.58 MJ/(m³ K), and the last column to 1.26 W/(m K). The mean mode moves at 0.39 km/s and has a width of 0.088 THz, against a mean spacing between branches of 10.06/84 = 0.12 THz. Weighted by the particle conductivity, the median speed is 1.41 km/s, the median lifetime 14 ps and the median mean free path 20 nm.

#### The conductivity

Conductivities are in W/(m K). x, y and z are the Cartesian axes in which the conventional cell's unit vectors are a = (1.000, 0.001, 0.002), b = (0.457, 0.889, 0.002), c = (0.055, 0.034, 0.998).

| T (K) | xx | yy | zz | yz | xz | xy | Mean as particles | Mean between branches | Mean in total | Width ÷ frequency, capped at 100%, mean by heat capacity |
| --- | --- | --- | --- | --- | --- | --- | --- | --- | --- | --- |
| 50 | 10.623 | 12.185 | 2.458 | 0.087 | 0.289 | −2.029 | 8.393 | 0.029 | 8.422 | 0.2% |
| 100 | 4.953 | 5.870 | 1.105 | 0.040 | 0.119 | −1.138 | 3.894 | 0.082 | 3.976 | 0.4% |
| 150 | 3.294 | 3.943 | 0.740 | 0.026 | 0.075 | −0.799 | 2.538 | 0.121 | 2.659 | 0.6% |
| 200 | 2.512 | 3.022 | 0.574 | 0.020 | 0.056 | −0.625 | 1.889 | 0.147 | 2.036 | 0.9% |
| 300 | 1.759 | 2.126 | 0.421 | 0.014 | 0.038 | −0.447 | 1.256 | 0.179 | 1.435 | 1.3% |
| 400 | 1.391 | 1.683 | 0.350 | 0.011 | 0.029 | −0.356 | 0.943 | 0.198 | 1.141 | 1.8% |
| 500 | 1.172 | 1.418 | 0.311 | 0.009 | 0.024 | −0.299 | 0.755 | 0.212 | 0.967 | 2.2% |
| 600 | 1.026 | 1.241 | 0.288 | 0.008 | 0.020 | −0.259 | 0.630 | 0.221 | 0.852 | 2.7% |
| 750 | 0.882 | 1.063 | 0.267 | 0.007 | 0.017 | −0.218 | 0.505 | 0.232 | 0.737 | 3.3% |
| 900 | 0.786 | 0.943 | 0.256 | 0.006 | 0.014 | −0.188 | 0.422 | 0.240 | 0.662 | 4.0% |

At 300 K the principal values are 0.419, 1.46 and 2.43, and the terms between branches give 12% of the mean. From 300 to 600 K the mean goes as T to the power −0.75, where particles with a classical heat capacity would give −1. The value at 50 K hangs on few modes, and is the least sure.

With the heat capacity C, the mean conductivity gives the diffusivity κ/C, which sets how fast a change of temperature spreads, and the effusivity √(κC), which sets how much heat a surface takes up.

| T (K) | κ (W/(m K)) | C (MJ/(m³ K)) | Diffusivity (mm²/s) | Effusivity (W √s/(m² K)) |
| --- | --- | --- | --- | --- |
| 100 | 3.98 | 1.08 | 3.67 | 2070 |
| 300 | 1.44 | 1.58 | 0.908 | 1510 |
| 600 | 0.852 | 1.66 | 0.514 | 1190 |

#### Which phonons carry it

| Frequency (THz) | Particle conductivity at 300 K (mW/(m K)) |
| --- | --- |
| 0.00 to 0.50 | 177.6 |
| 0.50 to 1.01 | 451.9 |
| 1.01 to 1.51 | 214.7 |
| 1.51 to 2.02 | 109.2 |
| 2.02 to 2.52 | 123.4 |
| 2.52 to 3.02 | 84.4 |
| 3.02 to 3.53 | 16.3 |
| 3.53 to 4.03 | 12.0 |
| 4.03 to 4.54 | 6.7 |
| 4.54 to 5.04 | 15.4 |
| 5.04 to 5.54 | 14.7 |
| 5.54 to 6.05 | 4.3 |
| 6.05 to 6.55 | 7.3 |
| 6.55 to 7.06 | 2.5 |
| 7.06 to 7.56 | 4.4 |
| 7.56 to 8.06 | 5.9 |
| 8.06 to 8.57 | 0.9 |
| 8.57 to 9.07 | 0.8 |
| 9.07 to 9.58 | 2.2 |
| 9.58 to 10.08 | 1.5 |

| Mean free path up to (nm) | Share of the particle conductivity |
| --- | --- |
| 0.48 | 0.7% |
| 0.96 | 2.4% |
| 1.9 | 6.4% |
| 3.9 | 15.4% |
| 7.7 | 30.0% |
| 15 | 45.6% |
| 31 | 56.4% |
| 62 | 72.4% |
| 124 | 88.0% |

Walls a distance L apart add a rate of about v/L to each mode. This is the mean conductivity with them, taking the terms between branches as unchanged, beside that of an isotopically pure crystal.

| T (K) | Large crystal | L = 10 nm | L = 30 nm | L = 100 nm | L = 1,000 nm | No isotopes |
| --- | --- | --- | --- | --- | --- | --- |
| 100 | 3.98 | 0.818 | 1.41 | 2.20 | 3.50 | 4.25 |
| 300 | 1.44 | 0.662 | 0.894 | 1.13 | 1.38 | 1.47 |
| 600 | 0.852 | 0.541 | 0.656 | 0.757 | 0.839 | 0.861 |

#### Convergence

At 300 K, as means over directions in W/(m K):

| Run | Wave vectors | Range of the constants (Å) | As particles | Between branches | Total |
| --- | --- | --- | --- | --- | --- |
| Main | 196 | 6.27 | 1.256 | 0.179 | 1.435 |
| Coarser mesh | 75 | 6.27 | 1.057 | 0.177 | 1.233 |
| Coarser mesh and shorter range | 75 | 5.14 | 1.184 | 0.172 | 1.356 |

The bar below also uses the test against r²SCAN+rVV10 that was made for the thermal expansion, in which the potential's harmonic forces were 1.05 times DFT's, and its anharmonic ones 1.03 times.

The runs' differences give an error bar on the mean at 300 K. Where the finer mesh gives more, what a mesh misses is taken to go as its spacing. The particle part goes as the harmonic constants to the power 3.5, over the square of the cubic ones, and the coherence roughly as the root of the harmonic ones. Scaling each set to match DFT's forces gives the last two rows.

| Source | Arithmetic | Change (W/(m K)) |
| --- | --- | --- |
| Mesh, carried on to an endless one | (1.435 − 1.233)/(∛(196/75) − 1) | 0.535 |
| Range of the constants | 1.356 − 1.233 | 0.123 |
| The potential against DFT, in the particle part | 1.256 × (1.03²/1.05^3.5 − 1) | −0.133 |
| The potential against DFT, in the coherence | 0.179 × (1/√1.05 − 1) | −0.004 |

The root of the sum of their squares is 0.565 W/(m K).

A finite mesh misses the longest sound waves, and relaxation times treat collisions that keep the crystal momentum as if they resisted the flow. Both tend to make the value too low, and leaving out four-phonon scattering and defects makes it too high.

### Ordering F3-6

The structure (28 atoms in the primitive cell) is at rest in the potential, and its harmonic constants come from a supercell of 1736 atoms.

#### How anharmonic it is

Six supercells were drawn at each temperature from the harmonic phonons' own distribution of displacements, with zero-point motion and without modes under 0.3 THz. The measure is the rms of the force that the harmonic constants miss, over the rms of the whole force. The test's supercell is smaller than the phonons', and has harmonic constants of its own. Perturbation theory is taken here to be rough where that passes 0.4.

| T (K) | All atoms | S | Cl | Zn | Se | Sb |
| --- | --- | --- | --- | --- | --- | --- |
| 100 | 0.177 | 0.149 | 0.209 | 0.200 | 0.145 | 0.142 |
| 300 | 0.268 | 0.211 | 0.321 | 0.297 | 0.233 | 0.207 |
| 600 | 0.340 | 0.290 | 0.419 | 0.373 | 0.295 | 0.272 |

#### Third-order force constants

Each atom of the primitive cell was moved by ±0.03 Å along each axis, together with each atom within 6.33 Å of it, in a supercell of 112 atoms. That took 41,760 supercells. From the force F on a third atom, Φ = −[F(+,+) − F(+,−) − F(−,+) + F(−,−)]/(4h²), where h is the step. The constants were kept for the 24,046 ordered sets of three atoms, the first in the primitive cell, that all lie within that range of one another. They should not depend on the order of the three, and averaging over the orders changed them by 0.88%. They should also sum to zero over any one atom, since moving the whole crystal costs nothing. The cut-off breaks that rule slightly, and restoring it changed them by 1.03%.

#### Widths

A mode decays into two others, or merges with one, at a rate given by the golden rule, and its width is that rate over 2π. The sum runs over a mesh of 196 wave vectors, of which 99 are distinct, with tetrahedra for the conservation of energy. Natural isotopes add a width that doesn't depend on temperature. Widths here are full widths in THz, and a lifetime is τ = 1/(2π × width). These are the optical modes at Γ. The rule fails for a mode that is wider than its frequency, and overstates the isotopes' width in a flat branch. No separate long-range electric term is added to the phonons, so the splitting of longitudinal from transverse optical modes is missing at Γ and rough near it.

| Mode | THz | Width at 100 K | 300 K | 600 K | From isotopes | Lifetime at 300 K (ps) |
| --- | --- | --- | --- | --- | --- | --- |
| 4 | 0.87 | 0.0031 | 0.0101 | 0.0205 | 0.0000 | 15.7 |
| 5 | 0.94 | 0.0055 | 0.0186 | 0.0377 | 0.0000 | 8.55 |
| 6 | 1.45 | 0.0103 | 0.0409 | 0.0847 | 0.0011 | 3.80 |
| 7 | 1.57 | 0.0041 | 0.0158 | 0.0326 | 0.0005 | 9.78 |
| 8 | 1.58 | 0.0053 | 0.0184 | 0.0374 | 0.0004 | 8.47 |
| 9 | 1.64 | 0.0081 | 0.0280 | 0.0570 | 0.0005 | 5.58 |
| 10 | 1.70 | 0.0100 | 0.0337 | 0.0683 | 0.0008 | 4.61 |
| 11 | 1.76 | 0.0059 | 0.0212 | 0.0434 | 0.0008 | 7.22 |
| 12 | 1.77 | 0.0057 | 0.0207 | 0.0424 | 0.0008 | 7.41 |
| 13 | 1.84 | 0.0045 | 0.0166 | 0.0340 | 0.0007 | 9.22 |
| 14 | 1.88 | 0.0036 | 0.0135 | 0.0278 | 0.0007 | 11.2 |
| 15 | 1.90 | 0.0056 | 0.0193 | 0.0392 | 0.0006 | 7.99 |
| 16 | 1.92 | 0.0044 | 0.0164 | 0.0336 | 0.0007 | 9.34 |
| 17 | 2.02 | 0.0064 | 0.0217 | 0.0440 | 0.0017 | 6.82 |
| 18 | 2.05 | 0.0028 | 0.0128 | 0.0268 | 0.0015 | 11.1 |
| 19 | 2.11 | 0.0028 | 0.0104 | 0.0213 | 0.0006 | 14.5 |
| 20 | 2.14 | 0.0082 | 0.0290 | 0.0591 | 0.0013 | 5.26 |
| 21 | 2.20 | 0.0044 | 0.0172 | 0.0355 | 0.0018 | 8.39 |
| 22 | 2.21 | 0.0047 | 0.0175 | 0.0359 | 0.0012 | 8.52 |
| 23 | 2.25 | 0.0038 | 0.0158 | 0.0329 | 0.0020 | 8.97 |
| 24 | 2.34 | 0.0044 | 0.0166 | 0.0341 | 0.0013 | 8.87 |
| 25 | 2.39 | 0.0067 | 0.0246 | 0.0504 | 0.0012 | 6.17 |
| 26 | 2.50 | 0.0126 | 0.0412 | 0.0834 | 0.0018 | 3.69 |
| 27 | 2.53 | 0.0102 | 0.0350 | 0.0712 | 0.0013 | 4.39 |
| 28 | 2.57 | 0.0101 | 0.0335 | 0.0680 | 0.0013 | 4.57 |
| 29 | 2.71 | 0.0125 | 0.0408 | 0.0825 | 0.0010 | 3.81 |
| 30 | 2.81 | 0.0101 | 0.0336 | 0.0680 | 0.0016 | 4.52 |
| 31 | 2.85 | 0.0117 | 0.0388 | 0.0787 | 0.0041 | 3.71 |
| 32 | 2.98 | 0.0168 | 0.0531 | 0.1069 | 0.0087 | 2.58 |
| 33 | 3.06 | 0.0100 | 0.0346 | 0.0705 | 0.0119 | 3.42 |
| 34 | 3.12 | 0.0128 | 0.0439 | 0.0895 | 0.0063 | 3.17 |
| 35 | 3.26 | 0.0134 | 0.0463 | 0.0944 | 0.0068 | 3.00 |
| 36 | 3.36 | 0.0286 | 0.0899 | 0.1812 | 0.0138 | 1.53 |
| 37 | 3.70 | 0.0260 | 0.0820 | 0.1652 | 0.0049 | 1.83 |
| 38 | 3.85 | 0.0225 | 0.0732 | 0.1479 | 0.0128 | 1.85 |
| 39 | 3.94 | 0.0405 | 0.1326 | 0.2685 | 0.0107 | 1.11 |
| 40 | 4.84 | 0.0412 | 0.1348 | 0.2725 | 0.0008 | 1.17 |
| 41 | 5.02 | 0.0261 | 0.0826 | 0.1662 | 0.0050 | 1.82 |
| 42 | 5.27 | 0.0186 | 0.0578 | 0.1161 | 0.0056 | 2.51 |
| 43 | 5.47 | 0.0375 | 0.1245 | 0.2523 | 0.0044 | 1.23 |
| 44 | 5.51 | 0.0246 | 0.0787 | 0.1586 | 0.0027 | 1.96 |
| 45 | 5.60 | 0.0271 | 0.0959 | 0.1956 | 0.0026 | 1.62 |
| 46 | 5.65 | 0.0249 | 0.0801 | 0.1617 | 0.0078 | 1.81 |
| 47 | 5.70 | 0.0273 | 0.0948 | 0.1928 | 0.0015 | 1.65 |
| 48 | 5.82 | 0.0200 | 0.0606 | 0.1215 | 0.0093 | 2.28 |
| 49 | 5.83 | 0.0132 | 0.0383 | 0.0765 | 0.0277 | 2.41 |
| 50 | 5.98 | 0.0109 | 0.0323 | 0.0646 | 0.0251 | 2.77 |
| 51 | 6.08 | 0.0272 | 0.0818 | 0.1640 | 0.0123 | 1.69 |
| 52 | 6.16 | 0.0174 | 0.0494 | 0.0984 | 0.0171 | 2.39 |
| 53 | 6.21 | 0.0297 | 0.0893 | 0.1790 | 0.0215 | 1.44 |
| 54 | 6.45 | 0.0287 | 0.0863 | 0.1730 | 0.0194 | 1.51 |
| 55 | 6.51 | 0.0342 | 0.1008 | 0.2018 | 0.0192 | 1.33 |
| 56 | 6.56 | 0.0251 | 0.0770 | 0.1549 | 0.0259 | 1.55 |
| 57 | 6.61 | 0.0291 | 0.0818 | 0.1626 | 0.0118 | 1.70 |
| 58 | 6.64 | 0.0410 | 0.1329 | 0.2689 | 0.0090 | 1.12 |
| 59 | 6.68 | 0.0289 | 0.0844 | 0.1687 | 0.0246 | 1.46 |
| 60 | 6.73 | 0.0292 | 0.0890 | 0.1788 | 0.0127 | 1.57 |
| 61 | 6.85 | 0.0560 | 0.1855 | 0.3755 | 0.0325 | 0.730 |
| 62 | 6.89 | 0.0288 | 0.0864 | 0.1733 | 0.0145 | 1.58 |
| 63 | 6.96 | 0.0306 | 0.0892 | 0.1783 | 0.0321 | 1.31 |
| 64 | 7.03 | 0.0575 | 0.1928 | 0.3924 | 0.0148 | 0.767 |
| 65 | 7.06 | 0.0382 | 0.1222 | 0.2473 | 0.0090 | 1.21 |
| 66 | 7.16 | 0.0351 | 0.1018 | 0.2033 | 0.0674 | 0.941 |
| 67 | 7.17 | 0.0301 | 0.0823 | 0.1631 | 0.0231 | 1.51 |
| 68 | 7.25 | 0.0218 | 0.0585 | 0.1157 | 0.0251 | 1.90 |
| 69 | 7.33 | 0.0318 | 0.0894 | 0.1780 | 0.0094 | 1.61 |
| 70 | 7.47 | 0.0407 | 0.1134 | 0.2253 | 0.0380 | 1.05 |
| 71 | 7.56 | 0.0114 | 0.0323 | 0.0643 | 0.2612 | 0.542 |
| 72 | 7.59 | 0.0316 | 0.0840 | 0.1660 | 0.0032 | 1.82 |
| 73 | 7.62 | 0.0159 | 0.0453 | 0.0901 | 0.0439 | 1.79 |
| 74 | 8.05 | 0.0310 | 0.0832 | 0.1646 | 0.0017 | 1.87 |
| 75 | 8.13 | 0.0238 | 0.0638 | 0.1261 | 0.0903 | 1.03 |
| 76 | 8.30 | 0.0713 | 0.1874 | 0.3693 | 0.1585 | 0.460 |
| 77 | 8.52 | 0.0332 | 0.0848 | 0.1666 | 0.0367 | 1.31 |
| 78 | 8.72 | 0.0521 | 0.1327 | 0.2604 | 0.0239 | 1.02 |
| 79 | 8.73 | 0.0712 | 0.1803 | 0.3537 | 0.0000 | 0.883 |
| 80 | 9.22 | 0.0537 | 0.1307 | 0.2550 | 0.0117 | 1.12 |
| 81 | 9.25 | 0.0694 | 0.1683 | 0.3282 | 0.0026 | 0.931 |
| 82 | 9.29 | 0.0496 | 0.1207 | 0.2354 | 0.0295 | 1.06 |
| 83 | 9.98 | 0.0756 | 0.1760 | 0.3414 | 0.0446 | 0.721 |
| 84 | 10.06 | 0.0862 | 0.2006 | 0.3890 | 0.0031 | 0.781 |

Over the whole mesh at 300 K, with the branches numbered by frequency and the means weighted by heat capacity:

| Branch | Mean THz | Heat capacity (kJ/(m³ K)) | Mean speed (km/s) | Mean width (THz) | Particle conductivity (mW/(m K)) |
| --- | --- | --- | --- | --- | --- |
| 1 | 0.76 | 19.8 | 1.058 | 0.0127 | 179.7 |
| 2 | 0.97 | 19.8 | 1.193 | 0.0126 | 321.4 |
| 3 | 1.14 | 19.8 | 1.125 | 0.0166 | 221.6 |
| 4 | 1.24 | 19.9 | 0.844 | 0.0174 | 61.5 |
| 5 | 1.38 | 19.9 | 0.856 | 0.0199 | 81.5 |
| 6 | 1.48 | 19.8 | 0.539 | 0.0227 | 19.5 |
| 7 | 1.57 | 19.8 | 0.499 | 0.0230 | 16.7 |
| 8 | 1.63 | 19.8 | 0.510 | 0.0205 | 20.9 |
| 9 | 1.69 | 19.8 | 0.481 | 0.0203 | 17.7 |
| 10 | 1.75 | 19.8 | 0.436 | 0.0199 | 16.1 |
| 11 | 1.81 | 19.8 | 0.447 | 0.0184 | 14.3 |
| 12 | 1.86 | 19.8 | 0.366 | 0.0191 | 10.5 |
| 13 | 1.92 | 19.8 | 0.480 | 0.0184 | 20.0 |
| 14 | 1.98 | 19.8 | 0.417 | 0.0188 | 13.9 |
| 15 | 2.03 | 19.8 | 0.369 | 0.0190 | 10.4 |
| 16 | 2.08 | 19.7 | 0.318 | 0.0187 | 8.1 |
| 17 | 2.13 | 19.7 | 0.444 | 0.0211 | 13.8 |
| 18 | 2.18 | 19.7 | 0.377 | 0.0206 | 10.0 |
| 19 | 2.23 | 19.7 | 0.399 | 0.0209 | 12.1 |
| 20 | 2.29 | 19.7 | 0.419 | 0.0213 | 11.7 |
| 21 | 2.34 | 19.7 | 0.428 | 0.0226 | 10.3 |
| 22 | 2.41 | 19.7 | 0.508 | 0.0232 | 14.4 |
| 23 | 2.46 | 19.7 | 0.575 | 0.0238 | 19.4 |
| 24 | 2.51 | 19.7 | 0.418 | 0.0281 | 9.8 |
| 25 | 2.56 | 19.7 | 0.576 | 0.0253 | 17.5 |
| 26 | 2.64 | 19.6 | 0.464 | 0.0293 | 11.6 |
| 27 | 2.70 | 19.6 | 0.548 | 0.0347 | 17.5 |
| 28 | 2.76 | 19.6 | 0.424 | 0.0388 | 7.6 |
| 29 | 2.85 | 19.6 | 0.439 | 0.0327 | 8.5 |
| 30 | 2.91 | 19.6 | 0.316 | 0.0364 | 3.9 |
| 31 | 2.96 | 19.6 | 0.383 | 0.0382 | 5.3 |
| 32 | 3.01 | 19.6 | 0.436 | 0.0417 | 6.9 |
| 33 | 3.08 | 19.5 | 0.317 | 0.0440 | 3.0 |
| 34 | 3.16 | 19.5 | 0.217 | 0.0504 | 1.4 |
| 35 | 3.27 | 19.5 | 0.222 | 0.0625 | 1.1 |
| 36 | 3.35 | 19.5 | 0.193 | 0.0873 | 0.8 |
| 37 | 3.65 | 19.4 | 0.604 | 0.0900 | 8.9 |
| 38 | 3.76 | 19.3 | 0.349 | 0.0987 | 1.5 |
| 39 | 4.16 | 19.2 | 0.941 | 0.1130 | 10.0 |
| 40 | 4.61 | 19.1 | 0.513 | 0.1323 | 2.3 |
| 41 | 4.88 | 18.9 | 1.006 | 0.1251 | 11.7 |
| 42 | 5.10 | 18.9 | 0.841 | 0.1259 | 7.1 |
| 43 | 5.21 | 18.8 | 0.471 | 0.1242 | 2.7 |
| 44 | 5.26 | 18.8 | 0.503 | 0.1134 | 3.1 |
| 45 | 5.39 | 18.7 | 0.451 | 0.1188 | 2.4 |
| 46 | 5.48 | 18.7 | 0.360 | 0.0952 | 1.9 |
| 47 | 5.66 | 18.6 | 0.311 | 0.0872 | 1.5 |
| 48 | 5.79 | 18.6 | 0.210 | 0.0729 | 0.7 |
| 49 | 5.89 | 18.5 | 0.196 | 0.0851 | 0.6 |
| 50 | 6.01 | 18.5 | 0.216 | 0.0794 | 0.8 |
| 51 | 6.14 | 18.4 | 0.328 | 0.0913 | 1.5 |
| 52 | 6.22 | 18.4 | 0.275 | 0.0837 | 1.1 |
| 53 | 6.28 | 18.3 | 0.324 | 0.0819 | 1.5 |
| 54 | 6.37 | 18.3 | 0.304 | 0.0920 | 1.2 |
| 55 | 6.44 | 18.3 | 0.261 | 0.1011 | 0.8 |
| 56 | 6.54 | 18.2 | 0.270 | 0.1036 | 1.2 |
| 57 | 6.63 | 18.2 | 0.196 | 0.1216 | 0.5 |
| 58 | 6.69 | 18.1 | 0.184 | 0.1284 | 0.3 |
| 59 | 6.77 | 18.1 | 0.150 | 0.1440 | 0.2 |
| 60 | 6.81 | 18.1 | 0.118 | 0.1560 | 0.2 |
| 61 | 6.88 | 18.0 | 0.171 | 0.1374 | 0.3 |
| 62 | 6.93 | 18.0 | 0.154 | 0.1284 | 0.2 |
| 63 | 6.98 | 18.0 | 0.176 | 0.1360 | 0.3 |
| 64 | 7.03 | 18.0 | 0.128 | 0.1375 | 0.2 |
| 65 | 7.08 | 17.9 | 0.177 | 0.1295 | 0.3 |
| 66 | 7.15 | 17.9 | 0.162 | 0.1123 | 0.3 |
| 67 | 7.20 | 17.9 | 0.137 | 0.1173 | 0.2 |
| 68 | 7.26 | 17.8 | 0.234 | 0.1127 | 0.6 |
| 69 | 7.34 | 17.8 | 0.262 | 0.1095 | 0.9 |
| 70 | 7.43 | 17.7 | 0.202 | 0.1261 | 0.5 |
| 71 | 7.56 | 17.7 | 0.140 | 0.1724 | 0.2 |
| 72 | 7.68 | 17.6 | 0.254 | 0.1226 | 0.6 |
| 73 | 7.80 | 17.5 | 0.474 | 0.1131 | 4.5 |
| 74 | 8.10 | 17.4 | 0.225 | 0.1409 | 0.4 |
| 75 | 8.19 | 17.3 | 0.125 | 0.1832 | 0.1 |
| 76 | 8.29 | 17.2 | 0.191 | 0.2643 | 0.2 |
| 77 | 8.55 | 17.1 | 0.317 | 0.2725 | 0.7 |
| 78 | 8.65 | 17.0 | 0.266 | 0.2033 | 0.4 |
| 79 | 8.76 | 17.0 | 0.145 | 0.2851 | 0.1 |
| 80 | 9.11 | 16.7 | 0.261 | 0.2460 | 0.5 |
| 81 | 9.34 | 16.6 | 0.260 | 0.2041 | 0.3 |
| 82 | 9.54 | 16.5 | 0.389 | 0.1953 | 1.0 |
| 83 | 9.92 | 16.2 | 0.242 | 0.2261 | 0.3 |
| 84 | 10.25 | 16.0 | 0.485 | 0.2524 | 1.2 |

The heat capacity comes to 1.57 MJ/(m³ K), and the last column to 1.30 W/(m K). The mean mode moves at 0.40 km/s and has a width of 0.088 THz, against a mean spacing between branches of 10.43/84 = 0.12 THz. Weighted by the particle conductivity, the median speed is 1.43 km/s, the median lifetime 13 ps and the median mean free path 20 nm.

#### The conductivity

Conductivities are in W/(m K). x, y and z are the Cartesian axes in which the conventional cell's unit vectors are a = (1.000, 0.001, 0.002), b = (0.465, 0.885, 0.002), c = (0.053, 0.032, 0.998).

| T (K) | xx | yy | zz | yz | xz | xy | Mean as particles | Mean between branches | Mean in total | Width ÷ frequency, capped at 100%, mean by heat capacity |
| --- | --- | --- | --- | --- | --- | --- | --- | --- | --- | --- |
| 50 | 11.059 | 12.850 | 2.686 | 0.071 | 0.214 | −2.029 | 8.837 | 0.028 | 8.865 | 0.2% |
| 100 | 5.106 | 6.134 | 1.195 | 0.026 | 0.091 | −1.104 | 4.062 | 0.083 | 4.145 | 0.4% |
| 150 | 3.376 | 4.102 | 0.795 | 0.015 | 0.059 | −0.768 | 2.635 | 0.123 | 2.758 | 0.7% |
| 200 | 2.566 | 3.139 | 0.614 | 0.011 | 0.044 | −0.601 | 1.957 | 0.150 | 2.106 | 0.9% |
| 300 | 1.790 | 2.207 | 0.446 | 0.007 | 0.029 | −0.433 | 1.298 | 0.183 | 1.481 | 1.4% |
| 400 | 1.412 | 1.749 | 0.369 | 0.006 | 0.022 | −0.347 | 0.974 | 0.203 | 1.177 | 1.8% |
| 500 | 1.188 | 1.475 | 0.326 | 0.005 | 0.018 | −0.293 | 0.780 | 0.217 | 0.996 | 2.3% |
| 600 | 1.040 | 1.292 | 0.300 | 0.004 | 0.015 | −0.256 | 0.651 | 0.227 | 0.877 | 2.8% |
| 750 | 0.893 | 1.107 | 0.276 | 0.003 | 0.012 | −0.217 | 0.521 | 0.237 | 0.759 | 3.5% |
| 900 | 0.795 | 0.982 | 0.263 | 0.003 | 0.010 | −0.189 | 0.435 | 0.245 | 0.680 | 4.2% |

At 300 K the principal values are 0.445, 1.52 and 2.48, and the terms between branches give 12% of the mean. From 300 to 600 K the mean goes as T to the power −0.76, where particles with a classical heat capacity would give −1. The value at 50 K hangs on few modes, and is the least sure.

With the heat capacity C, the mean conductivity gives the diffusivity κ/C, which sets how fast a change of temperature spreads, and the effusivity √(κC), which sets how much heat a surface takes up.

| T (K) | κ (W/(m K)) | C (MJ/(m³ K)) | Diffusivity (mm²/s) | Effusivity (W √s/(m² K)) |
| --- | --- | --- | --- | --- |
| 100 | 4.15 | 1.08 | 3.84 | 2110 |
| 300 | 1.48 | 1.57 | 0.942 | 1530 |
| 600 | 0.877 | 1.65 | 0.532 | 1200 |

#### Which phonons carry it

| Frequency (THz) | Particle conductivity at 300 K (mW/(m K)) |
| --- | --- |
| 0.00 to 0.52 | 235.3 |
| 0.52 to 1.04 | 419.5 |
| 1.04 to 1.56 | 235.6 |
| 1.56 to 2.08 | 140.0 |
| 2.08 to 2.61 | 118.3 |
| 2.61 to 3.13 | 67.8 |
| 3.13 to 3.65 | 10.7 |
| 3.65 to 4.17 | 7.4 |
| 4.17 to 4.69 | 10.5 |
| 4.69 to 5.21 | 16.6 |
| 5.21 to 5.73 | 11.5 |
| 5.73 to 6.25 | 4.8 |
| 6.25 to 6.77 | 5.7 |
| 6.77 to 7.29 | 2.4 |
| 7.29 to 7.82 | 6.2 |
| 7.82 to 8.34 | 1.3 |
| 8.34 to 8.86 | 1.2 |
| 8.86 to 9.38 | 0.8 |
| 9.38 to 9.90 | 1.1 |
| 9.90 to 10.42 | 1.5 |

| Mean free path up to (nm) | Share of the particle conductivity |
| --- | --- |
| 0.48 | 0.8% |
| 0.96 | 2.4% |
| 1.9 | 5.9% |
| 3.9 | 13.7% |
| 7.7 | 29.5% |
| 15 | 45.5% |
| 31 | 58.4% |
| 62 | 72.7% |
| 124 | 87.2% |

Walls a distance L apart add a rate of about v/L to each mode. This is the mean conductivity with them, taking the terms between branches as unchanged, beside that of an isotopically pure crystal.

| T (K) | Large crystal | L = 10 nm | L = 30 nm | L = 100 nm | L = 1,000 nm | No isotopes |
| --- | --- | --- | --- | --- | --- | --- |
| 100 | 4.15 | 0.840 | 1.46 | 2.30 | 3.66 | 4.43 |
| 300 | 1.48 | 0.680 | 0.923 | 1.17 | 1.43 | 1.52 |
| 600 | 0.877 | 0.556 | 0.676 | 0.781 | 0.864 | 0.886 |

#### Convergence

At 300 K, as means over directions in W/(m K):

| Run | Wave vectors | Range of the constants (Å) | As particles | Between branches | Total |
| --- | --- | --- | --- | --- | --- |
| Main | 196 | 6.33 | 1.298 | 0.183 | 1.481 |
| Coarser mesh | 75 | 6.33 | 1.120 | 0.182 | 1.301 |
| Coarser mesh and shorter range | 75 | 5.19 | 1.192 | 0.178 | 1.370 |

The bar below also uses the test against r²SCAN+rVV10 that was made for the thermal expansion, in which the potential's harmonic forces were 1.05 times DFT's, and its anharmonic ones 1.04 times.

The runs' differences give an error bar on the mean at 300 K. Where the finer mesh gives more, what a mesh misses is taken to go as its spacing. The particle part goes as the harmonic constants to the power 3.5, over the square of the cubic ones, and the coherence roughly as the root of the harmonic ones. Scaling each set to match DFT's forces gives the last two rows.

| Source | Arithmetic | Change (W/(m K)) |
| --- | --- | --- |
| Mesh, carried on to an endless one | (1.481 − 1.301)/(∛(196/75) − 1) | 0.477 |
| Range of the constants | 1.370 − 1.301 | 0.069 |
| The potential against DFT, in the particle part | 1.298 × (1.04²/1.05^3.5 − 1) | −0.114 |
| The potential against DFT, in the coherence | 0.183 × (1/√1.05 − 1) | −0.004 |

The root of the sum of their squares is 0.495 W/(m K).

A finite mesh misses the longest sound waves, and relaxation times treat collisions that keep the crystal momentum as if they resisted the flow. Both tend to make the value too low, and leaving out four-phonon scattering and defects makes it too high.

### The polymorph's values

| T (K) | Mean over directions (W/(m K)) | Share from coherence between branches | Spread among orderings |
| --- | --- | --- | --- |
| 100 | 4.77 | 1% | 0.70 |
| 200 | 2.41 | 4% | 0.34 |
| 300 | 1.67 | 8% | 0.21 |
| 600 | 0.953 | 19% | 0.089 |
| 900 | 0.720 | 28% | 0.051 |

At 300 K the mean is 1.7 ± 0.5 W/(m K). That bar is the mean's alone, and covers the mesh and the range of the third-order constants, and the potential's difference from DFT. It doesn't cover the harmonic supercell's size, four-phonon scattering, the shift of frequencies with temperature or defects, which may matter more.

At 300 K ordering F3-1 conducts 1.72, 3.43 and 0.458 W/(m K) along its conventional axes a, b and c. Half of its particle part comes from mean free paths under 13 nm, and grains of 30 nm would bring the average over the orderings down to 1.04 W/(m K).

The error bar is the weighted mean of the orderings' own, which are 0.543 for ordering F3-1, 0.565 for ordering F3-2 and 0.495 for ordering F3-6. In ordering F3-1 a shorter range for the third-order constants changes the value by 17%, so it isn't converged in that range. In ordering F3-2 a coarser mesh changes the value at 300 K by −14%, so it isn't converged to better than that. In ordering F3-6 a coarser mesh changes the value at 300 K by −12%, so it isn't converged to better than that. For Cl in ordering F3-1 41% of the rms force isn't harmonic at 600 K, so that element's motion is rough from there. For Cl in ordering F3-2 41% of the rms force isn't harmonic at 600 K, so that element's motion is rough from there. For Cl in ordering F3-6 42% of the rms force isn't harmonic at 600 K, so that element's motion is rough from there. No separate long-range electric term is added to the phonons, so the splitting of longitudinal from transverse optical modes is missing at Γ and rough near it. The values are for a perfect crystal, and assume that the phase survives at each temperature.



## Powder patterns and thermal motion of polymorph F3

DFT here is VASP in r²SCAN+rVV10.

The phonons here are calculated in the learned interatomic potential that was used for the structure search.

A powder pattern is how a laboratory would recognise the phase. The lines' places follow from the cell by Bragg's law, λ = 2d sin θ, and their strengths from the structure factor F = Σ f·exp(−2π² g·U·g)·exp(2πi g·r), summed over the atoms. Here g is the reciprocal vector of length 1/d, r an atom's place, U its tensor of mean square displacements, and f its scattering strength. For X-rays f starts at the atomic number and falls with sin θ/λ, and for neutrons it's a fixed length, which doesn't grow with the atomic number. Both come from standard tables for neutral, natural atoms. The wavelength is set to λ = 1.5406 Å (copper Kα₁) throughout.

Polymorph F3 is an ensemble of orderings. Patterns were simulated for ordering F3-1 (Pm, 14 atoms), ordering F3-2 (P1, 28 atoms) and ordering F3-6 (P1, 28 atoms), which stand for 54%, 38% and 7% of its weight at 300 K, each for itself and for any uncalculated orderings that are assigned to it. The drawn pattern is their sum with those weights. Each is a periodic ordering, so disorder within a crystal isn't included.

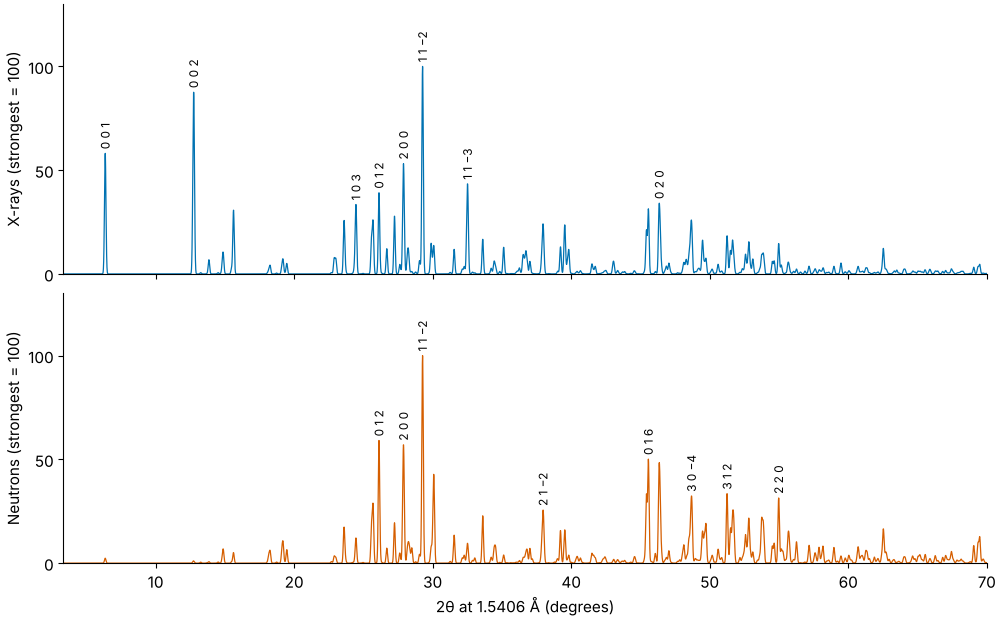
The calculated powder pattern of ordering F3-1, ordering F3-2 and ordering F3-6, added by their weights as separate crystallites, for X-rays (top) and neutrons (bottom). Lines are given a full width of 0.12°, and some strong peaks are labelled, in the conventional cell of ordering F3-1, by the reflection that adds the most at their top.

### Ordering F3-1

DFT's static cell, in Pm, has a = 6.386, b = 3.904 and c = 13.807 Å, with α = 90.0°, β = 93.7° and γ = 90.0°. The thermal strain comes from the learned potential's phonons in twelve strained cells. To first order it is the elastic compliance times Σ E·γ/V, where E is a mode's energy with its zero-point part, γ its Grüneisen tensor and V the volume. At 300 K that gives 0.22%, 0.30% and 0.55% along a, b and c. The cell then has a = 6.401, b = 3.916 and c = 13.883 Å, with α = 90.0°, β = 93.7° and γ = 90.0°, which is 1.1% larger in volume. The fractional coordinates are left as DFT's.

#### Thermal motion

An atom of mass m has U = Σ E·e·e*/(m·ω²), averaged over the mesh's wave vectors and summed over the branches, where E is a mode's energy with its zero-point part and e the atom's part of its eigenvector. These come from the learned potential's harmonic phonons, on a mesh of 20×12×6. A finite mesh misses a little of the longest waves' motion. At 300 K the distinct sites have the following, in Å², with B = 8π²U for the mean.

| Element and Wyckoff letter | x | y | z | Least U | Middle | Greatest | Mean U | B |
| --- | --- | --- | --- | --- | --- | --- | --- | --- |
| S a | 0.7485 | 0.0000 | 0.1241 | 0.0105 | 0.0109 | 0.0161 | 0.0125 | 0.99 |
| Cl b | 0.7491 | 0.4997 | 0.8982 | 0.0135 | 0.0168 | 0.0389 | 0.0231 | 1.82 |
| Cl b | 0.7780 | 0.5014 | 0.3558 | 0.0150 | 0.0175 | 0.0545 | 0.0290 | 2.29 |
| Cl a | 0.2321 | 0.9996 | 0.9654 | 0.0170 | 0.0182 | 0.0418 | 0.0257 | 2.03 |
| Zn a | 0.8758 | 0.9998 | 0.9717 | 0.0151 | 0.0181 | 0.0192 | 0.0175 | 1.38 |
| Zn b | 0.4151 | 0.5002 | 0.3747 | 0.0125 | 0.0151 | 0.0223 | 0.0166 | 1.31 |
| Zn a | 0.4780 | 0.0003 | 0.6297 | 0.0127 | 0.0129 | 0.0272 | 0.0176 | 1.39 |
| Zn b | 0.8780 | 0.5001 | 0.1993 | 0.0134 | 0.0134 | 0.0175 | 0.0148 | 1.17 |
| Zn a | 0.3823 | 0.9995 | 0.1224 | 0.0135 | 0.0136 | 0.0192 | 0.0154 | 1.22 |
| Se a | 0.3218 | 0.0003 | 0.4639 | 0.0103 | 0.0133 | 0.0287 | 0.0174 | 1.38 |
| Se b | 0.3308 | 0.5004 | 0.7103 | 0.0107 | 0.0121 | 0.0173 | 0.0134 | 1.05 |
| Se b | 0.2604 | 0.4997 | 0.2069 | 0.0106 | 0.0108 | 0.0157 | 0.0124 | 0.98 |
| Se a | 0.8454 | 0.0002 | 0.6893 | 0.0108 | 0.0112 | 0.0232 | 0.0151 | 1.19 |
| Sb b | 0.0117 | 0.5001 | 0.5872 | 0.0114 | 0.0127 | 0.0183 | 0.0141 | 1.12 |

| T (K) | Mean U of S | Mean U of Cl | Mean U of Zn | Mean U of Se | Mean U of Sb |
| --- | --- | --- | --- | --- | --- |
| 0 | 0.0026 | 0.0043 | 0.0025 | 0.0020 | 0.0017 |
| 100 | 0.0050 | 0.0095 | 0.0060 | 0.0053 | 0.0050 |
| 200 | 0.0087 | 0.0176 | 0.0111 | 0.0098 | 0.0095 |
| 300 | 0.0125 | 0.0259 | 0.0164 | 0.0146 | 0.0141 |
| 400 | 0.0164 | 0.0344 | 0.0217 | 0.0193 | 0.0188 |
| 600 | 0.0244 | 0.0513 | 0.0325 | 0.0289 | 0.0281 |
| 900 | 0.0364 | 0.0768 | 0.0486 | 0.0432 | 0.0421 |

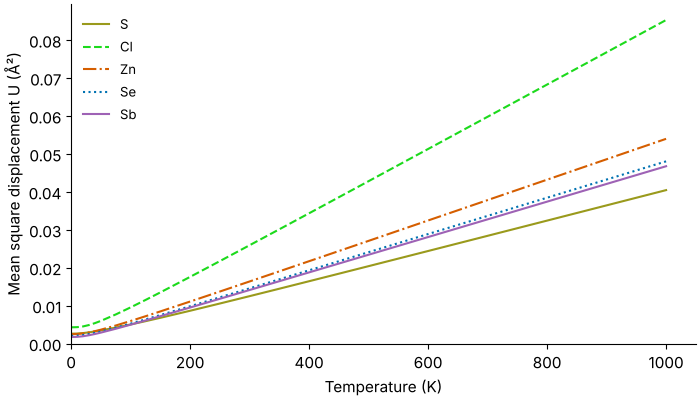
The harmonic mean square displacement along one direction in ordering F3-1, averaged over directions and over each element's atoms. What remains at 0 K is zero-point motion.

#### The strongest X-ray line, worked through

For 1 1 −2, d = 3.0477 Å, so 2θ = 29.28° and sin θ/λ = 0.1641 per Å. Each element's sum is over its atoms in the calculated cell of 14, and holds their phases and thermal factors.

| Element | f (electrons) | Sum, real part | Imaginary part |
| --- | --- | --- | --- |
| S | 12.14 | 0.847 | −0.484 |
| Cl | 13.13 | 1.380 | −1.698 |
| Zn | 25.59 | −3.728 | −0.168 |
| Se | 28.53 | 1.632 | −3.384 |
| Sb | 43.16 | 0.028 | −0.971 |

Adding f times each sum gives |F| = 172.0 electrons. The line's strength is |F|² times the number of equivalent reflections, 4, times the Lorentz and polarisation factor (1 + cos²2θ)/(sin²θ·cos θ) = 28.5. Neutrons have the same form without the factor 1 + cos²2θ.

#### Lines

From 2θ = 3.1° to 70°, 163 distinct reflections reach 1% of the strongest for X-rays or for neutrons. These are the 150 strongest. Reflections that overlap are listed apart.

| h k l | d (Å) | 2θ (°) | Equivalents | X-ray F (electrons) | X-ray strength (strongest = 100) | Neutron F (fm) | Neutron strength (strongest = 100) |
| --- | --- | --- | --- | --- | --- | --- | --- |
| 0 0 1 | 13.8545 | 6.37 | 2 | 38.5 | 56.8 | 2.0 | 1.5 |
| 0 0 2 | 6.9273 | 12.77 | 2 | 96.9 | 88.5 | 2.3 | 0.5 |
| 1 0 0 | 6.3877 | 13.85 | 2 | 34.1 | 9.3 | 3.6 | 1.0 |
| 1 0 −1 | 5.9470 | 14.88 | 2 | 41.9 | 12.1 | 11.0 | 8.4 |
| 1 0 1 | 5.6650 | 15.63 | 2 | 67.5 | 28.4 | 7.4 | 3.5 |
| 1 0 −2 | 4.8529 | 18.27 | 2 | 37.9 | 6.5 | 14.0 | 9.2 |
| 0 0 3 | 4.6182 | 19.20 | 2 | 47.8 | 9.4 | 18.2 | 14.0 |
| 1 0 2 | 4.5533 | 19.48 | 2 | 32.9 | 4.3 | 13.1 | 7.1 |
| 1 0 −3 | 3.8614 | 23.01 | 2 | 62.8 | 11.1 | 11.4 | 3.9 |
| 0 1 1 | 3.7682 | 23.59 | 4 | 68.7 | 25.1 | 17.9 | 18.3 |
| 1 0 3 | 3.6340 | 24.48 | 2 | 125.0 | 38.6 | 23.8 | 15.1 |
| 0 0 4 | 3.4636 | 25.70 | 2 | 129.9 | 37.6 | 41.9 | 42.4 |
| 0 1 2 | 3.4087 | 26.12 | 4 | 93.4 | 37.6 | 34.2 | 54.7 |
| 1 1 0 | 3.3385 | 26.68 | 4 | 51.6 | 11.0 | 12.6 | 7.1 |
| 1 1 −1 | 3.2707 | 27.24 | 4 | 79.8 | 25.1 | 20.6 | 18.3 |
| 2 0 0 | 3.1938 | 27.91 | 2 | 178.3 | 59.5 | 55.9 | 64.4 |
| 2 0 −1 | 3.1566 | 28.25 | 2 | 94.5 | 16.3 | 25.1 | 12.7 |
| 1 0 −4 | 3.1297 | 28.50 | 2 | 27.7 | 1.4 | 23.8 | 11.2 |
| 2 0 1 | 3.0696 | 29.07 | 2 | 62.1 | 6.6 | 14.8 | 4.2 |
| 1 1 −2 | 3.0477 | 29.28 | 4 | 172.0 | 100.0 | 51.5 | 100.0 |
| 0 1 3 | 2.9864 | 29.90 | 4 | 67.6 | 14.8 | 13.7 | 6.8 |
| 2 0 −2 | 2.9735 | 30.03 | 2 | 21.1 | 0.7 | 12.5 | 2.8 |
| 1 1 2 | 2.9687 | 30.08 | 4 | 38.2 | 4.7 | 25.9 | 24.0 |
| 1 0 4 | 2.9665 | 30.10 | 2 | 73.8 | 8.7 | 32.4 | 18.8 |
| 2 0 2 | 2.8325 | 31.56 | 2 | 95.1 | 13.0 | 30.1 | 14.8 |
| 0 0 5 | 2.7709 | 32.28 | 2 | 63.2 | 5.5 | 19.5 | 6.0 |
| 1 1 −3 | 2.7498 | 32.54 | 4 | 132.3 | 47.2 | 18.2 | 10.2 |
| 2 0 −3 | 2.7090 | 33.04 | 2 | 26.9 | 0.9 | 16.8 | 4.3 |
| 1 1 3 | 2.6634 | 33.62 | 4 | 74.3 | 13.9 | 26.2 | 20.0 |
| 1 0 −5 | 2.6034 | 34.42 | 2 | 77.3 | 7.1 | 22.7 | 7.2 |
| 0 1 4 | 2.5941 | 34.55 | 4 | 39.1 | 3.6 | 18.3 | 9.3 |
| 2 0 3 | 2.5517 | 35.14 | 2 | 105.0 | 12.6 | 16.1 | 3.5 |
| 1 0 5 | 2.4848 | 36.12 | 2 | 38.4 | 1.6 | 6.6 | 0.6 |
| 2 1 0 | 2.4749 | 36.27 | 4 | 29.7 | 1.9 | 8.3 | 1.7 |
| 2 1 −1 | 2.4576 | 36.53 | 4 | 71.5 | 10.7 | 11.9 | 3.5 |
| 1 1 −4 | 2.4451 | 36.73 | 4 | 83.2 | 14.3 | 16.4 | 6.6 |
| 2 0 −4 | 2.4264 | 37.02 | 2 | 97.8 | 9.7 | 30.4 | 11.2 |
| 2 1 1 | 2.4157 | 37.19 | 4 | 3.3 | 0.0 | 7.7 | 1.4 |
| 2 1 −2 | 2.3682 | 37.96 | 4 | 115.0 | 25.4 | 32.8 | 25.1 |
| 1 1 4 | 2.3643 | 38.03 | 4 | 72.5 | 10.1 | 23.9 | 13.2 |
| 0 0 6 | 2.3091 | 38.97 | 2 | 14.3 | 0.2 | 11.6 | 1.5 |
| 2 1 2 | 2.2948 | 39.23 | 4 | 76.4 | 10.4 | 24.7 | 13.4 |
| 2 0 4 | 2.2767 | 39.55 | 2 | 178.5 | 28.0 | 42.3 | 19.4 |
| 0 1 5 | 2.2617 | 39.83 | 4 | 100.1 | 17.3 | 16.8 | 6.0 |
| 2 1 −3 | 2.2279 | 40.45 | 4 | 7.4 | 0.1 | 10.5 | 2.3 |
| 1 0 −6 | 2.2173 | 40.66 | 2 | 51.6 | 2.2 | 18.6 | 3.6 |
| 1 1 −5 | 2.1683 | 41.62 | 4 | 34.1 | 1.8 | 15.2 | 4.6 |
| 2 0 −5 | 2.1624 | 41.74 | 2 | 87.0 | 5.9 | 20.6 | 4.2 |
| 1 0 6 | 2.1286 | 42.43 | 2 | 4.9 | 0.0 | 18.2 | 3.1 |
| 3 0 −1 | 2.1250 | 42.51 | 2 | 59.3 | 2.6 | 14.9 | 2.1 |
| 1 1 5 | 2.0978 | 43.08 | 4 | 67.1 | 6.5 | 10.7 | 2.1 |
| 3 0 1 | 2.0846 | 43.37 | 2 | 53.4 | 2.0 | 15.2 | 2.1 |
| 2 1 −4 | 2.0627 | 43.86 | 4 | 37.1 | 1.9 | 11.1 | 2.2 |
| 2 0 5 | 2.0298 | 44.60 | 2 | 45.7 | 1.4 | 20.6 | 3.7 |
| 3 0 2 | 1.9997 | 45.31 | 2 | 46.4 | 1.4 | 17.0 | 2.4 |
| 0 1 6 | 1.9888 | 45.57 | 4 | 187.3 | 44.8 | 65.4 | 72.1 |
| 2 1 4 | 1.9680 | 46.08 | 4 | 35.7 | 1.6 | 17.2 | 4.9 |
| 0 2 0 | 1.9580 | 46.33 | 2 | 269.1 | 44.6 | 88.5 | 64.1 |
| 2 0 −6 | 1.9307 | 47.03 | 2 | 60.1 | 2.2 | 17.8 | 2.5 |
| 1 1 −6 | 1.9296 | 47.06 | 4 | 71.5 | 6.1 | 21.4 | 7.3 |
| 1 0 −7 | 1.9256 | 47.16 | 2 | 52.1 | 1.6 | 9.4 | 0.7 |
| 2 1 −5 | 1.8931 | 48.02 | 4 | 33.0 | 1.2 | 17.5 | 4.7 |
| 3 0 3 | 1.8883 | 48.15 | 2 | 101.9 | 5.9 | 35.4 | 9.6 |
| 0 2 2 | 1.8841 | 48.26 | 4 | 74.3 | 6.2 | 4.5 | 0.3 |
| 3 1 0 | 1.8705 | 48.64 | 4 | 67.9 | 5.1 | 21.6 | 7.0 |
| 1 1 6 | 1.8699 | 48.65 | 4 | 113.1 | 14.1 | 27.8 | 11.6 |
| 3 0 −4 | 1.8679 | 48.71 | 2 | 155.0 | 13.2 | 54.1 | 22.0 |
| 3 1 −1 | 1.8677 | 48.72 | 4 | 105.1 | 12.1 | 33.3 | 16.6 |
| 1 2 −1 | 1.8598 | 48.94 | 4 | 33.9 | 1.2 | 12.4 | 2.3 |
| 1 2 1 | 1.8505 | 49.20 | 4 | 51.7 | 2.9 | 8.5 | 1.1 |
| 3 1 1 | 1.8400 | 49.50 | 4 | 126.8 | 17.0 | 33.0 | 15.9 |
| 3 1 −2 | 1.8319 | 49.73 | 4 | 106.3 | 11.8 | 45.7 | 30.2 |
| 2 0 6 | 1.8170 | 50.17 | 2 | 75.5 | 2.9 | 24.4 | 4.2 |
| 1 2 −2 | 1.8159 | 50.20 | 4 | 28.6 | 0.8 | 11.3 | 1.8 |
| 0 2 3 | 1.8025 | 50.60 | 4 | 30.9 | 1.0 | 14.4 | 2.9 |
| 2 1 5 | 1.8020 | 50.62 | 4 | 65.0 | 4.3 | 18.0 | 4.5 |
| 1 2 2 | 1.7986 | 50.72 | 4 | 22.8 | 0.5 | 10.8 | 1.6 |
| 3 1 2 | 1.7808 | 51.26 | 4 | 136.7 | 18.3 | 49.4 | 33.7 |
| 3 1 −3 | 1.7686 | 51.64 | 4 | 155.4 | 23.3 | 45.3 | 28.0 |
| 0 1 7 | 1.7662 | 51.71 | 4 | 73.7 | 5.2 | 34.3 | 15.9 |
| 3 0 4 | 1.7643 | 51.77 | 2 | 93.1 | 4.1 | 40.2 | 10.9 |
| 1 2 −3 | 1.7465 | 52.34 | 4 | 47.0 | 2.1 | 11.9 | 1.9 |
| 3 0 −5 | 1.7429 | 52.46 | 2 | 51.9 | 1.3 | 29.2 | 5.7 |
| 2 0 −7 | 1.7326 | 52.79 | 2 | 51.2 | 1.2 | 15.5 | 1.6 |
| 0 0 8 | 1.7318 | 52.82 | 2 | 125.7 | 7.2 | 40.2 | 10.6 |
| 2 1 −6 | 1.7318 | 52.82 | 4 | 134.1 | 16.4 | 41.7 | 22.8 |
| 1 1 −7 | 1.7282 | 52.94 | 4 | 74.6 | 5.1 | 23.3 | 7.1 |
| 1 2 3 | 1.7236 | 53.09 | 4 | 94.9 | 8.1 | 22.3 | 6.5 |
| 0 2 4 | 1.7043 | 53.74 | 4 | 95.0 | 7.9 | 39.1 | 19.6 |
| 3 1 3 | 1.7008 | 53.86 | 4 | 89.8 | 7.1 | 34.7 | 15.3 |
| 1 0 −8 | 1.6991 | 53.92 | 2 | 120.7 | 6.4 | 38.7 | 9.5 |
| 1 1 7 | 1.6780 | 54.65 | 4 | 109.9 | 10.2 | 35.6 | 15.8 |
| 2 2 0 | 1.6692 | 54.96 | 4 | 132.8 | 14.7 | 50.6 | 31.5 |
| 2 2 −1 | 1.6639 | 55.16 | 4 | 68.4 | 3.9 | 22.3 | 6.1 |
| 1 2 −4 | 1.6601 | 55.29 | 4 | 19.2 | 0.3 | 20.0 | 4.9 |
| 2 2 1 | 1.6507 | 55.64 | 4 | 46.6 | 1.8 | 14.3 | 2.5 |
| 2 1 6 | 1.6481 | 55.73 | 4 | 76.7 | 4.8 | 37.0 | 16.5 |
| 3 0 5 | 1.6386 | 56.08 | 2 | 51.9 | 1.1 | 17.5 | 1.8 |
| 1 2 4 | 1.6340 | 56.25 | 4 | 52.1 | 2.2 | 27.9 | 9.2 |
| 3 0 −6 | 1.6176 | 56.87 | 2 | 76.7 | 2.3 | 10.8 | 0.7 |
| 2 2 2 | 1.6105 | 57.15 | 4 | 71.7 | 3.9 | 26.2 | 8.0 |
| 3 1 4 | 1.6085 | 57.23 | 4 | 24.7 | 0.5 | 15.5 | 2.8 |
| 0 2 5 | 1.5989 | 57.60 | 4 | 44.3 | 1.5 | 15.4 | 2.7 |
| 4 0 −1 | 1.5981 | 57.63 | 2 | 63.5 | 1.5 | 14.6 | 1.2 |
| 4 0 0 | 1.5969 | 57.68 | 2 | 37.8 | 0.5 | 19.1 | 2.1 |
| 3 1 −5 | 1.5924 | 57.86 | 4 | 18.0 | 0.2 | 17.0 | 3.3 |
| 2 2 −3 | 1.5870 | 58.08 | 4 | 20.2 | 0.3 | 13.3 | 2.0 |
| 2 1 −7 | 1.5846 | 58.17 | 4 | 62.7 | 2.9 | 33.8 | 12.9 |
| 0 1 8 | 1.5837 | 58.21 | 4 | 46.5 | 1.6 | 2.9 | 0.1 |
| 1 2 −5 | 1.5650 | 58.97 | 4 | 58.5 | 2.4 | 20.5 | 4.6 |
| 2 0 −8 | 1.5648 | 58.98 | 2 | 89.6 | 2.9 | 30.9 | 5.3 |
| 2 2 3 | 1.5532 | 59.46 | 4 | 84.5 | 5.0 | 17.2 | 3.2 |
| 4 0 −3 | 1.5399 | 60.03 | 2 | 66.6 | 1.5 | 28.2 | 4.3 |
| 0 0 9 | 1.5394 | 60.05 | 2 | 48.1 | 0.8 | 18.6 | 1.9 |
| 4 0 2 | 1.5348 | 60.25 | 2 | 4.8 | 0.0 | 19.5 | 2.0 |
| 2 2 −4 | 1.5239 | 60.73 | 4 | 77.7 | 4.0 | 28.9 | 8.8 |
| 3 0 6 | 1.5178 | 61.00 | 2 | 50.4 | 0.8 | 25.2 | 3.3 |
| 1 1 8 | 1.5166 | 61.05 | 4 | 46.0 | 1.4 | 15.3 | 2.5 |
| 3 1 5 | 1.5114 | 61.28 | 4 | 45.2 | 1.3 | 17.9 | 3.3 |
| 2 1 7 | 1.5096 | 61.36 | 4 | 79.1 | 4.1 | 27.0 | 7.6 |
| 3 0 −7 | 1.4981 | 61.88 | 2 | 55.1 | 1.0 | 29.0 | 4.3 |
| 4 0 −4 | 1.4867 | 62.41 | 2 | 69.7 | 1.5 | 23.2 | 2.7 |
| 2 2 4 | 1.4843 | 62.52 | 4 | 142.0 | 12.6 | 40.1 | 16.3 |
| 2 0 8 | 1.4833 | 62.57 | 2 | 36.9 | 0.4 | 22.5 | 2.6 |
| 4 0 3 | 1.4803 | 62.71 | 2 | 76.3 | 1.8 | 25.5 | 3.3 |
| 4 1 0 | 1.4786 | 62.79 | 4 | 49.2 | 1.5 | 17.9 | 3.2 |
| 1 0 9 | 1.4753 | 62.95 | 2 | 17.2 | 0.1 | 23.9 | 2.9 |
| 1 2 −6 | 1.4678 | 63.31 | 4 | 38.6 | 0.9 | 15.1 | 2.3 |
| 4 1 −2 | 1.4639 | 63.50 | 4 | 69.3 | 2.9 | 5.9 | 0.3 |
| 2 2 −5 | 1.4515 | 64.10 | 4 | 69.1 | 2.8 | 19.2 | 3.6 |
| 1 2 6 | 1.4409 | 64.63 | 4 | 7.8 | 0.0 | 14.7 | 2.1 |
| 3 2 −1 | 1.4399 | 64.68 | 4 | 48.1 | 1.3 | 13.7 | 1.8 |
| 4 1 −3 | 1.4331 | 65.03 | 4 | 51.9 | 1.5 | 19.1 | 3.5 |
| 0 1 9 | 1.4325 | 65.06 | 4 | 33.9 | 0.7 | 13.1 | 1.6 |
| 4 1 2 | 1.4289 | 65.24 | 4 | 13.4 | 0.1 | 12.5 | 1.5 |
| 4 0 −5 | 1.4235 | 65.52 | 2 | 80.3 | 1.8 | 19.7 | 1.8 |
| 2 0 −9 | 1.4227 | 65.56 | 2 | 62.4 | 1.1 | 29.0 | 4.0 |
| 4 0 4 | 1.4162 | 65.90 | 2 | 81.8 | 1.9 | 15.0 | 1.1 |
| 2 2 5 | 1.4091 | 66.28 | 4 | 37.7 | 0.8 | 18.0 | 3.0 |
| 3 0 7 | 1.4056 | 66.46 | 2 | 79.9 | 1.7 | 13.9 | 0.9 |
| 3 1 −7 | 1.3993 | 66.80 | 4 | 40.1 | 0.9 | 13.8 | 1.7 |
| 3 2 2 | 1.3989 | 66.82 | 4 | 37.9 | 0.8 | 15.4 | 2.2 |
| 3 0 −8 | 1.3876 | 67.44 | 2 | 119.2 | 3.8 | 41.0 | 7.6 |
| 2 1 8 | 1.3870 | 67.47 | 4 | 18.6 | 0.2 | 13.3 | 1.6 |
| 0 0 10 | 1.3855 | 67.56 | 2 | 65.9 | 1.1 | 20.2 | 1.8 |
| 1 1 9 | 1.3804 | 67.84 | 4 | 22.4 | 0.3 | 15.4 | 2.1 |
| 2 2 −6 | 1.3749 | 68.15 | 4 | 47.4 | 1.2 | 14.9 | 2.0 |
| 3 2 3 | 1.3591 | 69.05 | 4 | 79.2 | 3.2 | 31.2 | 8.5 |
| 3 2 −4 | 1.3516 | 69.49 | 4 | 120.6 | 7.3 | 48.0 | 20.1 |
| 4 0 5 | 1.3469 | 69.77 | 2 | 39.1 | 0.4 | 19.2 | 1.6 |

### Ordering F3-2

DFT's static cell, in P1, has a = 7.492, b = 7.495 and c = 13.871 Å, with α = 86.7°, β = 86.7° and γ = 62.7°. The thermal strain comes from the learned potential's phonons in twelve strained cells. To first order it is the elastic compliance times Σ E·γ/V, where E is a mode's energy with its zero-point part, γ its Grüneisen tensor and V the volume. At 300 K that gives 0.25%, 0.25% and 0.56% along a, b and c. The cell then has a = 7.511, b = 7.514 and c = 13.949 Å, with α = 86.7°, β = 86.7° and γ = 62.7°, which is 1.1% larger in volume. The fractional coordinates are left as DFT's.

#### Thermal motion

An atom of mass m has U = Σ E·e·e*/(m·ω²), averaged over the mesh's wave vectors and summed over the branches, where E is a mode's energy with its zero-point part and e the atom's part of its eigenvector. These come from the learned potential's harmonic phonons, on a mesh of 10×10×6. A finite mesh misses a little of the longest waves' motion. At 300 K the distinct sites have the following, in Å², with B = 8π²U for the mean.

| Element and Wyckoff letter | x | y | z | Least U | Middle | Greatest | Mean U | B |
| --- | --- | --- | --- | --- | --- | --- | --- | --- |
| S a | 0.0831 | 0.6640 | 0.8737 | 0.0105 | 0.0109 | 0.0156 | 0.0123 | 0.97 |
| S a | 0.5894 | 0.6710 | 0.7919 | 0.0104 | 0.0106 | 0.0146 | 0.0119 | 0.94 |
| Cl a | 0.3340 | 0.4184 | 0.1052 | 0.0141 | 0.0162 | 0.0398 | 0.0234 | 1.85 |
| Cl a | 0.3478 | 0.4388 | 0.6422 | 0.0148 | 0.0168 | 0.0547 | 0.0288 | 2.27 |
| Cl a | 0.8250 | 0.4157 | 0.0302 | 0.0165 | 0.0184 | 0.0421 | 0.0257 | 2.03 |
| Cl a | 0.8386 | 0.9177 | 0.1049 | 0.0139 | 0.0163 | 0.0410 | 0.0237 | 1.88 |
| Cl a | 0.8491 | 0.9219 | 0.6432 | 0.0152 | 0.0169 | 0.0567 | 0.0296 | 2.34 |
| Cl a | 0.3266 | 0.8987 | 0.0293 | 0.0167 | 0.0187 | 0.0437 | 0.0264 | 2.08 |
| Zn a | 0.1441 | 0.7247 | 0.0265 | 0.0156 | 0.0171 | 0.0197 | 0.0175 | 1.38 |
| Zn a | 0.1713 | 0.2523 | 0.6239 | 0.0126 | 0.0151 | 0.0216 | 0.0164 | 1.30 |
| Zn a | 0.9468 | 0.5316 | 0.3738 | 0.0126 | 0.0129 | 0.0271 | 0.0175 | 1.38 |
| Zn a | 0.3994 | 0.4948 | 0.7967 | 0.0131 | 0.0138 | 0.0172 | 0.0147 | 1.16 |
| Zn a | 0.8918 | 0.4870 | 0.8712 | 0.0133 | 0.0134 | 0.0181 | 0.0149 | 1.18 |
| Zn a | 0.6501 | 0.2330 | 0.0337 | 0.0158 | 0.0183 | 0.0202 | 0.0181 | 1.43 |
| Zn a | 0.6628 | 0.7437 | 0.6310 | 0.0126 | 0.0146 | 0.0207 | 0.0160 | 1.26 |
| Zn a | 0.4506 | 0.0283 | 0.3727 | 0.0126 | 0.0129 | 0.0269 | 0.0175 | 1.38 |
| Zn a | 0.9079 | 0.9761 | 0.7962 | 0.0131 | 0.0141 | 0.0181 | 0.0151 | 1.19 |
| Zn a | 0.4004 | 0.9685 | 0.8724 | 0.0133 | 0.0137 | 0.0189 | 0.0153 | 1.21 |
| Se a | 0.8686 | 0.4515 | 0.5387 | 0.0104 | 0.0130 | 0.0278 | 0.0171 | 1.35 |
| Se a | 0.1255 | 0.2074 | 0.2936 | 0.0109 | 0.0117 | 0.0173 | 0.0133 | 1.05 |
| Se a | 0.0907 | 0.1727 | 0.7897 | 0.0105 | 0.0109 | 0.0156 | 0.0123 | 0.97 |
| Se a | 0.1308 | 0.7145 | 0.3141 | 0.0105 | 0.0113 | 0.0229 | 0.0149 | 1.18 |
| Se a | 0.3721 | 0.9512 | 0.5382 | 0.0104 | 0.0133 | 0.0282 | 0.0173 | 1.37 |
| Se a | 0.5831 | 0.1661 | 0.8756 | 0.0106 | 0.0111 | 0.0172 | 0.0130 | 1.02 |
| Se a | 0.6258 | 0.7067 | 0.2907 | 0.0110 | 0.0118 | 0.0170 | 0.0133 | 1.05 |
| Se a | 0.6332 | 0.2127 | 0.3134 | 0.0105 | 0.0114 | 0.0229 | 0.0149 | 1.18 |
| Sb a | 0.9659 | 0.0475 | 0.4161 | 0.0115 | 0.0122 | 0.0183 | 0.0140 | 1.11 |
| Sb a | 0.4661 | 0.5475 | 0.4135 | 0.0115 | 0.0122 | 0.0176 | 0.0138 | 1.09 |

| T (K) | Mean U of S | Mean U of Cl | Mean U of Zn | Mean U of Se | Mean U of Sb |
| --- | --- | --- | --- | --- | --- |
| 0 | 0.0026 | 0.0043 | 0.0025 | 0.0020 | 0.0017 |
| 100 | 0.0049 | 0.0097 | 0.0059 | 0.0052 | 0.0049 |
| 200 | 0.0084 | 0.0178 | 0.0110 | 0.0098 | 0.0093 |
| 300 | 0.0121 | 0.0263 | 0.0163 | 0.0145 | 0.0139 |
| 400 | 0.0159 | 0.0348 | 0.0216 | 0.0192 | 0.0185 |
| 600 | 0.0236 | 0.0520 | 0.0323 | 0.0288 | 0.0276 |
| 900 | 0.0353 | 0.0778 | 0.0484 | 0.0431 | 0.0414 |

#### The strongest X-ray line, worked through

For 0 0 2, d = 6.9585 Å, so 2θ = 12.71° and sin θ/λ = 0.0719 per Å. Each element's sum is over its atoms in the calculated cell of 28, and holds their phases and thermal factors.

| Element | f (electrons) | Sum, real part | Imaginary part |
| --- | --- | --- | --- |
| S | 14.98 | −0.876 | −1.493 |
| Cl | 16.03 | 1.903 | 4.584 |
| Zn | 28.84 | 0.002 | −2.339 |
| Se | 32.59 | −2.199 | −2.972 |
| Sb | 48.88 | 0.953 | −1.742 |

Adding f times each sum gives |F| = 198.5 electrons. The line's strength is |F|² times the number of equivalent reflections, 2, times the Lorentz and polarisation factor (1 + cos²2θ)/(sin²θ·cos θ) = 160.2. Neutrons have the same form without the factor 1 + cos²2θ.

#### Lines

From 2θ = 3.1° to 70°, 251 distinct reflections reach 1% of the strongest for X-rays or for neutrons. These are the 150 strongest. Reflections that overlap are listed apart.

| h k l | d (Å) | 2θ (°) | Equivalents | X-ray F (electrons) | X-ray strength (strongest = 100) | Neutron F (fm) | Neutron strength (strongest = 100) |
| --- | --- | --- | --- | --- | --- | --- | --- |
| 0 0 1 | 13.9170 | 6.35 | 2 | 76.8 | 60.6 | 4.4 | 2.8 |
| 0 0 2 | 6.9585 | 12.71 | 2 | 198.5 | 100.0 | 7.9 | 2.3 |
| 1 1 0 | 6.3998 | 13.83 | 2 | 41.9 | 3.7 | 3.3 | 0.3 |
| 1 1 1 | 5.9699 | 14.83 | 2 | 77.7 | 11.2 | 17.9 | 8.7 |
| 1 1 −1 | 5.6706 | 15.61 | 2 | 146.6 | 35.9 | 21.6 | 11.5 |
| 1 1 2 | 4.8779 | 18.17 | 2 | 54.3 | 3.6 | 24.9 | 11.3 |
| 0 0 3 | 4.6390 | 19.12 | 2 | 90.7 | 9.1 | 35.0 | 20.2 |
| 1 1 −2 | 4.5592 | 19.45 | 2 | 79.9 | 6.8 | 24.1 | 9.3 |
| 1 1 3 | 3.8830 | 22.88 | 2 | 144.7 | 15.9 | 29.1 | 9.8 |
| −1 1 1 | 3.7641 | 23.62 | 2 | 135.8 | 13.1 | 32.7 | 11.7 |
| 1 −1 1 | 3.7640 | 23.62 | 2 | 135.5 | 13.1 | 32.6 | 11.6 |
| 1 1 −3 | 3.6407 | 24.43 | 2 | 228.4 | 34.5 | 39.5 | 16.0 |
| 0 0 4 | 3.4792 | 25.58 | 2 | 256.6 | 39.5 | 81.2 | 62.0 |
| −1 1 2 | 3.4086 | 26.12 | 2 | 183.7 | 19.4 | 70.8 | 45.3 |
| 1 −1 2 | 3.4085 | 26.12 | 2 | 183.5 | 19.4 | 70.7 | 45.1 |
| 0 2 0 | 3.3371 | 26.69 | 2 | 104.8 | 6.0 | 25.0 | 5.4 |
| 2 0 0 | 3.3357 | 26.70 | 2 | 105.2 | 6.1 | 25.3 | 5.5 |
| 0 2 1 | 3.2714 | 27.24 | 2 | 165.0 | 14.3 | 41.0 | 14.0 |
| 2 0 1 | 3.2701 | 27.25 | 2 | 165.5 | 14.4 | 41.3 | 14.2 |
| 2 2 0 | 3.1999 | 27.86 | 2 | 354.5 | 63.0 | 111.9 | 100.0 |
| 2 2 1 | 3.1657 | 28.17 | 2 | 194.2 | 18.5 | 50.5 | 20.0 |
| 1 1 4 | 3.1475 | 28.33 | 2 | 71.8 | 2.5 | 52.4 | 21.3 |
| 2 2 −1 | 3.0734 | 29.03 | 2 | 126.5 | 7.4 | 32.4 | 7.7 |
| 0 2 2 | 3.0513 | 29.25 | 2 | 328.2 | 48.7 | 99.3 | 71.8 |
| 2 0 2 | 3.0502 | 29.26 | 2 | 328.6 | 48.8 | 99.5 | 72.1 |
| −1 1 3 | 2.9896 | 29.86 | 2 | 129.0 | 7.2 | 25.2 | 4.4 |
| 1 −1 3 | 2.9895 | 29.86 | 2 | 129.3 | 7.2 | 25.2 | 4.4 |
| 2 2 2 | 2.9850 | 29.91 | 2 | 26.5 | 0.3 | 23.2 | 3.7 |
| 1 1 −4 | 2.9734 | 30.03 | 2 | 150.2 | 9.6 | 66.5 | 30.6 |
| 0 2 −2 | 2.9683 | 30.08 | 2 | 91.9 | 3.6 | 53.5 | 19.8 |
| 2 0 −2 | 2.9675 | 30.09 | 2 | 92.8 | 3.7 | 53.4 | 19.7 |
| 2 2 −2 | 2.8353 | 31.53 | 2 | 171.6 | 11.3 | 55.6 | 19.6 |
| 0 0 5 | 2.7834 | 32.13 | 2 | 123.3 | 5.6 | 38.1 | 8.9 |
| 0 2 3 | 2.7555 | 32.47 | 2 | 271.5 | 26.6 | 38.8 | 9.0 |
| 2 0 3 | 2.7547 | 32.48 | 2 | 271.8 | 26.7 | 38.7 | 9.0 |
| 2 2 3 | 2.7216 | 32.88 | 2 | 77.4 | 2.1 | 28.5 | 4.7 |
| 0 2 −3 | 2.6647 | 33.60 | 2 | 167.9 | 9.4 | 56.9 | 18.2 |
| 2 0 −3 | 2.6641 | 33.61 | 2 | 168.3 | 9.5 | 57.1 | 18.3 |
| 1 1 5 | 2.6181 | 34.22 | 2 | 146.8 | 6.9 | 44.1 | 10.6 |
| −1 1 4 | 2.5992 | 34.48 | 2 | 96.6 | 3.0 | 37.4 | 7.5 |
| 1 −1 4 | 2.5991 | 34.48 | 2 | 97.3 | 3.0 | 37.4 | 7.5 |
| 2 2 −3 | 2.5544 | 35.10 | 2 | 223.3 | 15.2 | 35.7 | 6.6 |
| 1 3 1 | 2.4609 | 36.48 | 2 | 111.9 | 3.5 | 13.5 | 0.9 |
| 3 1 1 | 2.4598 | 36.50 | 2 | 111.4 | 3.5 | 13.1 | 0.8 |
| 0 2 4 | 2.4520 | 36.62 | 2 | 150.9 | 6.3 | 27.0 | 3.5 |
| 2 0 4 | 2.4514 | 36.63 | 2 | 150.4 | 6.3 | 26.9 | 3.5 |
| 2 2 4 | 2.4390 | 36.82 | 2 | 195.3 | 10.5 | 60.8 | 17.6 |
| 1 3 2 | 2.3730 | 37.88 | 2 | 201.4 | 10.5 | 59.3 | 15.8 |
| 3 1 2 | 2.3720 | 37.90 | 2 | 201.0 | 10.4 | 59.2 | 15.8 |
| 0 2 −4 | 2.3669 | 37.98 | 2 | 121.0 | 3.8 | 39.1 | 6.9 |
| 2 0 −4 | 2.3665 | 37.99 | 2 | 121.1 | 3.8 | 39.2 | 6.9 |
| 1 3 −2 | 2.2957 | 39.21 | 2 | 173.3 | 7.2 | 55.7 | 13.1 |
| 3 1 −2 | 2.2949 | 39.23 | 2 | 173.8 | 7.2 | 56.0 | 13.3 |
| 2 2 −4 | 2.2796 | 39.50 | 2 | 329.9 | 25.6 | 77.3 | 24.9 |
| −1 1 5 | 2.2675 | 39.72 | 2 | 170.8 | 6.8 | 24.1 | 2.4 |
| 1 −1 5 | 2.2674 | 39.72 | 2 | 169.6 | 6.7 | 23.8 | 2.4 |
| 1 1 6 | 2.2296 | 40.42 | 2 | 107.6 | 2.6 | 38.8 | 6.0 |
| 0 2 5 | 2.1756 | 41.47 | 2 | 88.0 | 1.6 | 33.6 | 4.3 |
| 2 0 5 | 2.1752 | 41.48 | 2 | 88.9 | 1.7 | 34.0 | 4.4 |
| 2 2 5 | 2.1742 | 41.50 | 2 | 195.6 | 8.1 | 45.6 | 8.0 |
| 1 1 −6 | 2.1349 | 42.30 | 2 | 26.1 | 0.1 | 35.7 | 4.7 |
| 0 2 −5 | 2.1013 | 43.01 | 2 | 145.4 | 4.1 | 15.5 | 0.9 |
| 2 0 −5 | 2.1010 | 43.02 | 2 | 144.1 | 4.0 | 15.1 | 0.8 |
| 2 2 −5 | 2.0330 | 44.53 | 2 | 121.8 | 2.7 | 44.9 | 6.8 |
| −1 1 6 | 1.9949 | 45.43 | 2 | 390.1 | 26.1 | 135.4 | 59.8 |
| 1 −1 6 | 1.9948 | 45.43 | 2 | 390.3 | 26.2 | 135.4 | 59.9 |
| 1 3 −4 | 1.9696 | 46.05 | 2 | 45.1 | 0.3 | 34.6 | 3.8 |
| 3 1 −4 | 1.9691 | 46.06 | 2 | 44.6 | 0.3 | 34.8 | 3.9 |
| 2 −2 0 | 1.9549 | 46.41 | 2 | 535.4 | 46.9 | 176.1 | 97.6 |
| 2 2 6 | 1.9415 | 46.75 | 2 | 130.5 | 2.7 | 38.9 | 4.7 |
| 3 3 −3 | 1.8902 | 48.10 | 2 | 206.4 | 6.4 | 69.8 | 14.4 |
| −2 2 2 | 1.8820 | 48.32 | 2 | 151.7 | 3.4 | 11.4 | 0.4 |
| 2 −2 2 | 1.8820 | 48.32 | 2 | 151.1 | 3.4 | 11.2 | 0.4 |
| 3 3 4 | 1.8761 | 48.48 | 2 | 302.2 | 13.5 | 106.7 | 33.3 |
| 0 2 −6 | 1.8738 | 48.55 | 2 | 201.6 | 6.0 | 46.8 | 6.4 |
| 2 0 −6 | 1.8736 | 48.55 | 2 | 201.6 | 6.0 | 46.9 | 6.4 |
| 2 4 0 | 1.8730 | 48.57 | 2 | 135.0 | 2.7 | 42.1 | 5.2 |
| 4 2 0 | 1.8723 | 48.59 | 2 | 133.4 | 2.6 | 42.0 | 5.1 |
| 2 4 1 | 1.8710 | 48.62 | 2 | 208.2 | 6.4 | 64.3 | 12.0 |
| 4 2 1 | 1.8703 | 48.64 | 2 | 209.8 | 6.5 | 64.8 | 12.2 |
| 2 4 −1 | 1.8418 | 49.44 | 2 | 254.0 | 9.1 | 65.0 | 11.9 |
| 4 2 −1 | 1.8412 | 49.46 | 2 | 255.6 | 9.3 | 65.5 | 12.1 |
| 2 4 2 | 1.8362 | 49.61 | 2 | 211.4 | 6.3 | 90.7 | 23.1 |
| 4 2 2 | 1.8356 | 49.63 | 2 | 211.1 | 6.3 | 90.8 | 23.2 |
| 2 2 −6 | 1.8204 | 50.07 | 2 | 120.9 | 2.0 | 38.8 | 4.2 |
| 1 3 −5 | 1.8039 | 50.56 | 2 | 127.7 | 2.2 | 34.6 | 3.3 |
| 3 1 −5 | 1.8036 | 50.57 | 2 | 128.4 | 2.2 | 34.7 | 3.3 |
| 2 4 −2 | 1.7822 | 51.22 | 2 | 271.7 | 9.7 | 98.4 | 25.8 |
| 4 2 −2 | 1.7816 | 51.23 | 2 | 271.7 | 9.7 | 98.7 | 26.0 |
| 2 4 3 | 1.7738 | 51.48 | 2 | 311.5 | 12.6 | 90.5 | 21.7 |
| 4 2 3 | 1.7732 | 51.50 | 2 | 313.4 | 12.7 | 91.5 | 22.1 |
| −1 1 7 | 1.7722 | 51.53 | 2 | 134.3 | 2.3 | 66.2 | 11.6 |
| 1 −1 7 | 1.7722 | 51.53 | 2 | 134.3 | 2.3 | 66.2 | 11.6 |
| 3 3 −4 | 1.7661 | 51.72 | 2 | 196.0 | 4.9 | 85.4 | 19.1 |
| 3 3 5 | 1.7514 | 52.19 | 2 | 111.7 | 1.6 | 58.2 | 8.8 |
| 0 0 8 | 1.7396 | 52.56 | 2 | 235.9 | 6.9 | 77.3 | 15.3 |
| 1 3 6 | 1.7391 | 52.58 | 2 | 264.7 | 8.6 | 83.4 | 17.8 |
| 3 1 6 | 1.7387 | 52.60 | 2 | 264.8 | 8.6 | 83.4 | 17.8 |
| 0 2 7 | 1.7352 | 52.71 | 2 | 157.0 | 3.0 | 51.6 | 6.8 |
| 2 0 7 | 1.7349 | 52.72 | 2 | 156.7 | 3.0 | 51.4 | 6.7 |
| 1 −3 3 | 1.7225 | 53.13 | 2 | 170.6 | 3.5 | 36.9 | 3.4 |
| −3 1 3 | 1.7221 | 53.14 | 2 | 172.4 | 3.6 | 37.4 | 3.5 |
| 1 1 8 | 1.7082 | 53.61 | 2 | 225.8 | 6.0 | 71.3 | 12.6 |
| −2 2 4 | 1.7043 | 53.74 | 2 | 186.1 | 4.1 | 75.0 | 13.9 |
| 2 −2 4 | 1.7043 | 53.74 | 2 | 186.3 | 4.1 | 75.3 | 14.0 |
| 2 4 −3 | 1.7020 | 53.82 | 2 | 183.9 | 4.0 | 71.0 | 12.4 |
| 4 2 −3 | 1.7015 | 53.84 | 2 | 184.9 | 4.0 | 71.4 | 12.5 |
| 0 2 −7 | 1.6821 | 54.51 | 2 | 239.4 | 6.5 | 73.9 | 13.2 |
| 2 0 −7 | 1.6819 | 54.51 | 2 | 239.0 | 6.5 | 73.8 | 13.1 |
| 0 4 0 | 1.6685 | 54.99 | 2 | 262.1 | 7.6 | 100.7 | 24.1 |
| 4 0 0 | 1.6679 | 55.01 | 2 | 262.2 | 7.6 | 100.8 | 24.1 |
| 0 4 1 | 1.6636 | 55.16 | 2 | 138.6 | 2.1 | 43.9 | 4.6 |
| 4 0 1 | 1.6630 | 55.19 | 2 | 139.9 | 2.2 | 44.5 | 4.7 |
| −1 3 4 | 1.6608 | 55.27 | 2 | 49.5 | 0.3 | 44.3 | 4.6 |
| 3 −1 4 | 1.6604 | 55.28 | 2 | 51.2 | 0.3 | 44.6 | 4.7 |
| 1 3 −6 | 1.6504 | 55.65 | 2 | 162.9 | 2.9 | 78.2 | 14.3 |
| 3 1 −6 | 1.6501 | 55.66 | 2 | 163.0 | 2.9 | 78.3 | 14.3 |
| 1 −3 4 | 1.6336 | 56.27 | 2 | 105.6 | 1.2 | 56.8 | 7.4 |
| −3 1 4 | 1.6333 | 56.28 | 2 | 106.3 | 1.2 | 57.3 | 7.5 |
| 0 4 −2 | 1.6097 | 57.18 | 2 | 127.3 | 1.6 | 47.4 | 5.0 |
| 4 0 −2 | 1.6091 | 57.20 | 2 | 127.5 | 1.7 | 47.7 | 5.1 |
| 4 4 0 | 1.5999 | 57.56 | 2 | 76.6 | 0.6 | 39.0 | 3.4 |
| 1 3 7 | 1.5917 | 57.89 | 2 | 143.7 | 2.0 | 70.5 | 10.9 |
| 3 1 7 | 1.5914 | 57.90 | 2 | 144.4 | 2.1 | 70.9 | 11.0 |
| 2 2 8 | 1.5737 | 58.61 | 2 | 128.2 | 1.6 | 40.0 | 3.4 |
| −1 3 5 | 1.5666 | 58.91 | 2 | 110.6 | 1.2 | 39.3 | 3.3 |
| 3 −1 5 | 1.5662 | 58.92 | 2 | 110.9 | 1.2 | 39.3 | 3.3 |
| 0 0 9 | 1.5463 | 59.75 | 2 | 138.0 | 1.8 | 50.7 | 5.4 |
| 4 4 3 | 1.5451 | 59.81 | 2 | 117.0 | 1.3 | 49.2 | 5.0 |
| 0 4 4 | 1.5256 | 60.65 | 2 | 153.8 | 2.1 | 57.6 | 6.8 |
| 4 0 4 | 1.5251 | 60.67 | 2 | 155.0 | 2.1 | 58.0 | 6.9 |
| 3 3 −6 | 1.5197 | 60.91 | 2 | 83.5 | 0.6 | 47.7 | 4.6 |
| 1 3 −7 | 1.5122 | 61.25 | 2 | 147.8 | 1.9 | 51.2 | 5.3 |
| 3 1 −7 | 1.5120 | 61.26 | 2 | 147.9 | 1.9 | 51.4 | 5.3 |
| 3 3 7 | 1.5062 | 61.52 | 2 | 127.1 | 1.4 | 60.9 | 7.4 |
| 4 4 4 | 1.4925 | 62.14 | 2 | 155.1 | 2.0 | 52.2 | 5.4 |
| 2 2 −8 | 1.4867 | 62.41 | 2 | 91.4 | 0.7 | 50.9 | 5.1 |
| 0 4 −4 | 1.4842 | 62.53 | 2 | 260.9 | 5.7 | 72.9 | 10.4 |
| 4 0 −4 | 1.4837 | 62.55 | 2 | 260.9 | 5.7 | 72.7 | 10.3 |
| 4 4 −3 | 1.4819 | 62.64 | 2 | 132.5 | 1.5 | 42.7 | 3.6 |
| 1 1 −9 | 1.4804 | 62.71 | 2 | 55.0 | 0.3 | 51.0 | 5.1 |
| 0 4 5 | 1.4539 | 63.98 | 2 | 155.7 | 1.9 | 43.3 | 3.5 |
| 4 0 5 | 1.4534 | 64.01 | 2 | 154.8 | 1.9 | 42.9 | 3.5 |
| 2 2 9 | 1.4308 | 65.15 | 2 | 150.0 | 1.7 | 71.0 | 9.3 |
| 3 3 8 | 1.3952 | 67.02 | 2 | 224.4 | 3.6 | 77.0 | 10.5 |
| 1 5 −3 | 1.3591 | 69.05 | 2 | 157.2 | 1.7 | 60.0 | 6.1 |
| 5 1 −3 | 1.3586 | 69.08 | 2 | 160.0 | 1.7 | 61.5 | 6.4 |
| 1 5 4 | 1.3539 | 69.35 | 2 | 233.6 | 3.6 | 93.9 | 14.9 |
| 5 1 4 | 1.3533 | 69.39 | 2 | 234.8 | 3.7 | 94.8 | 15.1 |
| 4 4 −5 | 1.3482 | 69.69 | 2 | 83.9 | 0.5 | 43.8 | 3.2 |

### Ordering F3-6

DFT's static cell, in P1, has a = 7.534, b = 7.536 and c = 13.831 Å, with α = 87.0°, β = 86.9° and γ = 62.2°. The thermal strain comes from the learned potential's phonons in twelve strained cells. To first order it is the elastic compliance times Σ E·γ/V, where E is a mode's energy with its zero-point part, γ its Grüneisen tensor and V the volume. At 300 K that gives 0.24%, 0.22% and 0.52% along a, b and c. The cell then has a = 7.552, b = 7.553 and c = 13.903 Å, with α = 87.0°, β = 87.0° and γ = 62.2°, which is 1.0% larger in volume. The fractional coordinates are left as DFT's.

#### Thermal motion

An atom of mass m has U = Σ E·e·e*/(m·ω²), averaged over the mesh's wave vectors and summed over the branches, where E is a mode's energy with its zero-point part and e the atom's part of its eigenvector. These come from the learned potential's harmonic phonons, on a mesh of 10×10×6. A finite mesh misses a little of the longest waves' motion. At 300 K the distinct sites have the following, in Å², with B = 8π²U for the mean.

| Element and Wyckoff letter | x | y | z | Least U | Middle | Greatest | Mean U | B |
| --- | --- | --- | --- | --- | --- | --- | --- | --- |
| S a | 0.8744 | 0.4588 | 0.5381 | 0.0107 | 0.0139 | 0.0251 | 0.0166 | 1.31 |
| S a | 0.5883 | 0.6669 | 0.7872 | 0.0108 | 0.0108 | 0.0149 | 0.0122 | 0.96 |
| Cl a | 0.3364 | 0.4205 | 0.1098 | 0.0146 | 0.0164 | 0.0420 | 0.0243 | 1.92 |
| Cl a | 0.3473 | 0.4321 | 0.6378 | 0.0154 | 0.0169 | 0.0577 | 0.0300 | 2.37 |
| Cl a | 0.8190 | 0.4110 | 0.0297 | 0.0170 | 0.0195 | 0.0442 | 0.0269 | 2.13 |
| Cl a | 0.8400 | 0.9212 | 0.1096 | 0.0144 | 0.0164 | 0.0435 | 0.0248 | 1.96 |
| Cl a | 0.8426 | 0.9223 | 0.6388 | 0.0158 | 0.0170 | 0.0596 | 0.0308 | 2.43 |
| Cl a | 0.3294 | 0.9021 | 0.0274 | 0.0172 | 0.0195 | 0.0444 | 0.0271 | 2.14 |
| Zn a | 0.1479 | 0.7292 | 0.0331 | 0.0162 | 0.0180 | 0.0210 | 0.0184 | 1.45 |
| Zn a | 0.1599 | 0.2581 | 0.6197 | 0.0124 | 0.0153 | 0.0214 | 0.0164 | 1.29 |
| Zn a | 0.9465 | 0.5322 | 0.3803 | 0.0127 | 0.0129 | 0.0243 | 0.0166 | 1.31 |
| Zn a | 0.4057 | 0.4874 | 0.7919 | 0.0134 | 0.0145 | 0.0180 | 0.0153 | 1.21 |
| Zn a | 0.8833 | 0.4789 | 0.8709 | 0.0138 | 0.0142 | 0.0187 | 0.0155 | 1.23 |
| Zn a | 0.6459 | 0.2295 | 0.0338 | 0.0162 | 0.0183 | 0.0213 | 0.0186 | 1.47 |
| Zn a | 0.6684 | 0.7345 | 0.6264 | 0.0125 | 0.0148 | 0.0204 | 0.0159 | 1.25 |
| Zn a | 0.4514 | 0.0304 | 0.3730 | 0.0127 | 0.0129 | 0.0268 | 0.0175 | 1.38 |
| Zn a | 0.9001 | 0.9822 | 0.7915 | 0.0136 | 0.0148 | 0.0190 | 0.0158 | 1.25 |
| Zn a | 0.3975 | 0.9655 | 0.8679 | 0.0136 | 0.0141 | 0.0193 | 0.0156 | 1.23 |
| Se a | 0.0806 | 0.6612 | 0.8746 | 0.0109 | 0.0115 | 0.0171 | 0.0132 | 1.04 |
| Se a | 0.1243 | 0.2116 | 0.2953 | 0.0109 | 0.0119 | 0.0172 | 0.0133 | 1.05 |
| Se a | 0.0863 | 0.1712 | 0.7854 | 0.0109 | 0.0111 | 0.0158 | 0.0126 | 0.99 |
| Se a | 0.1304 | 0.7147 | 0.3206 | 0.0104 | 0.0116 | 0.0228 | 0.0150 | 1.18 |
| Se a | 0.3707 | 0.9510 | 0.5376 | 0.0102 | 0.0130 | 0.0277 | 0.0170 | 1.34 |
| Se a | 0.5789 | 0.1627 | 0.8747 | 0.0109 | 0.0116 | 0.0175 | 0.0133 | 1.05 |
| Se a | 0.6295 | 0.7064 | 0.2925 | 0.0110 | 0.0119 | 0.0169 | 0.0133 | 1.05 |
| Se a | 0.6335 | 0.2140 | 0.3159 | 0.0105 | 0.0114 | 0.0231 | 0.0150 | 1.18 |
| Sb a | 0.9679 | 0.0527 | 0.4186 | 0.0116 | 0.0120 | 0.0183 | 0.0140 | 1.10 |
| Sb a | 0.4707 | 0.5505 | 0.4161 | 0.0115 | 0.0120 | 0.0177 | 0.0137 | 1.08 |

| T (K) | Mean U of S | Mean U of Cl | Mean U of Zn | Mean U of Se | Mean U of Sb |
| --- | --- | --- | --- | --- | --- |
| 0 | 0.0028 | 0.0044 | 0.0025 | 0.0020 | 0.0017 |
| 100 | 0.0057 | 0.0100 | 0.0060 | 0.0051 | 0.0049 |
| 200 | 0.0099 | 0.0185 | 0.0112 | 0.0095 | 0.0093 |
| 300 | 0.0144 | 0.0273 | 0.0166 | 0.0141 | 0.0139 |
| 400 | 0.0189 | 0.0362 | 0.0220 | 0.0187 | 0.0184 |
| 600 | 0.0281 | 0.0541 | 0.0328 | 0.0279 | 0.0275 |
| 900 | 0.0420 | 0.0809 | 0.0492 | 0.0418 | 0.0413 |

#### The strongest X-ray line, worked through

For 0 0 2, d = 6.9384 Å, so 2θ = 12.75° and sin θ/λ = 0.0721 per Å. Each element's sum is over its atoms in the calculated cell of 28, and holds their phases and thermal factors.

| Element | f (electrons) | Sum, real part | Imaginary part |
| --- | --- | --- | --- |
| S | 14.98 | −0.005 | 0.009 |
| Cl | 16.02 | 1.906 | 4.603 |
| Zn | 28.84 | 0.042 | −2.154 |
| Se | 32.58 | −3.008 | −4.501 |
| Sb | 48.87 | 1.008 | −1.710 |

Adding f times each sum gives |F| = 219.1 electrons. The line's strength is |F|² times the number of equivalent reflections, 2, times the Lorentz and polarisation factor (1 + cos²2θ)/(sin²θ·cos θ) = 159.3. Neutrons have the same form without the factor 1 + cos²2θ.

#### Lines

From 2θ = 3.1° to 70°, 250 distinct reflections reach 1% of the strongest for X-rays or for neutrons. These are the 150 strongest. Reflections that overlap are listed apart.

| h k l | d (Å) | 2θ (°) | Equivalents | X-ray F (electrons) | X-ray strength (strongest = 100) | Neutron F (fm) | Neutron strength (strongest = 100) |
| --- | --- | --- | --- | --- | --- | --- | --- |
| 0 0 1 | 13.8767 | 6.36 | 2 | 59.8 | 30.2 | 10.5 | 16.8 |
| 0 0 2 | 6.9384 | 12.75 | 2 | 219.1 | 100.0 | 13.5 | 6.9 |
| 1 1 0 | 6.4537 | 13.71 | 2 | 27.5 | 1.4 | 11.5 | 4.4 |
| 1 1 1 | 5.9954 | 14.76 | 2 | 66.9 | 6.9 | 13.3 | 5.0 |
| 1 1 −1 | 5.7180 | 15.48 | 2 | 142.1 | 28.3 | 22.2 | 12.7 |
| 1 1 2 | 4.8785 | 18.17 | 2 | 56.1 | 3.2 | 24.1 | 10.9 |
| 0 0 3 | 4.6256 | 19.17 | 2 | 91.6 | 7.6 | 33.2 | 18.7 |
| 1 1 −2 | 4.5860 | 19.34 | 2 | 66.3 | 3.9 | 17.9 | 5.4 |
| 1 1 3 | 3.8749 | 22.93 | 2 | 161.3 | 16.2 | 33.8 | 13.7 |
| 1 −1 1 | 3.7566 | 23.67 | 2 | 161.3 | 15.2 | 39.2 | 17.4 |
| −1 1 1 | 3.7562 | 23.67 | 2 | 160.8 | 15.1 | 39.1 | 17.3 |
| 1 1 −3 | 3.6540 | 24.34 | 2 | 205.0 | 23.2 | 31.0 | 10.3 |
| 0 0 4 | 3.4692 | 25.66 | 2 | 257.7 | 32.7 | 81.8 | 64.7 |
| 1 −1 2 | 3.4014 | 26.18 | 2 | 185.4 | 16.2 | 73.7 | 50.6 |
| −1 1 2 | 3.4008 | 26.18 | 2 | 185.4 | 16.2 | 73.7 | 50.6 |
| 0 2 0 | 3.3393 | 26.67 | 2 | 117.6 | 6.3 | 15.9 | 2.3 |
| 2 0 0 | 3.3390 | 26.68 | 2 | 118.3 | 6.4 | 15.9 | 2.3 |
| 0 2 1 | 3.2704 | 27.25 | 2 | 149.0 | 9.6 | 36.6 | 11.6 |
| 2 0 1 | 3.2704 | 27.25 | 2 | 148.7 | 9.6 | 36.8 | 11.7 |
| 2 2 0 | 3.2268 | 27.62 | 2 | 332.5 | 46.6 | 108.7 | 99.3 |
| 2 2 1 | 3.1868 | 27.98 | 2 | 211.8 | 18.4 | 53.5 | 23.5 |
| 1 1 4 | 3.1378 | 28.42 | 2 | 96.7 | 3.7 | 59.6 | 28.3 |
| 2 2 −1 | 3.1009 | 28.77 | 2 | 166.9 | 10.8 | 43.4 | 14.7 |
| 2 0 2 | 3.0473 | 29.28 | 2 | 310.6 | 35.9 | 96.0 | 69.3 |
| 0 2 2 | 3.0471 | 29.29 | 2 | 309.9 | 35.8 | 95.8 | 69.1 |
| 1 −1 3 | 2.9829 | 29.93 | 2 | 120.9 | 5.2 | 22.7 | 3.7 |
| −1 1 3 | 2.9822 | 29.94 | 2 | 119.3 | 5.1 | 22.3 | 3.6 |
| 1 1 −4 | 2.9797 | 29.96 | 2 | 152.5 | 8.2 | 68.2 | 33.5 |
| 0 2 −2 | 2.9722 | 30.04 | 2 | 116.3 | 4.8 | 56.9 | 23.2 |
| 2 0 −2 | 2.9715 | 30.05 | 2 | 117.0 | 4.8 | 56.8 | 23.1 |
| 2 2 −2 | 2.8590 | 31.26 | 2 | 161.8 | 8.5 | 51.7 | 17.8 |
| 0 0 5 | 2.7753 | 32.23 | 2 | 132.5 | 5.3 | 38.8 | 9.5 |
| 2 0 3 | 2.7497 | 32.54 | 2 | 261.6 | 20.3 | 36.8 | 8.4 |
| 0 2 3 | 2.7494 | 32.54 | 2 | 261.5 | 20.3 | 36.9 | 8.4 |
| 0 2 −3 | 2.6675 | 33.57 | 2 | 180.7 | 9.1 | 60.6 | 21.4 |
| 2 0 −3 | 2.6668 | 33.58 | 2 | 182.3 | 9.2 | 61.0 | 21.7 |
| 1 1 5 | 2.6089 | 34.35 | 2 | 131.1 | 4.5 | 39.3 | 8.6 |
| 1 −1 4 | 2.5930 | 34.56 | 2 | 88.9 | 2.1 | 27.3 | 4.1 |
| −1 1 4 | 2.5924 | 34.57 | 2 | 88.4 | 2.0 | 27.6 | 4.2 |
| 2 2 −3 | 2.5728 | 34.84 | 2 | 232.4 | 13.8 | 38.4 | 8.0 |
| 2 0 4 | 2.4454 | 36.72 | 2 | 167.6 | 6.4 | 30.6 | 4.6 |
| 0 2 4 | 2.4451 | 36.73 | 2 | 167.6 | 6.4 | 30.6 | 4.6 |
| 2 2 4 | 2.4393 | 36.82 | 2 | 212.1 | 10.2 | 66.3 | 21.6 |
| 1 3 −1 | 2.4279 | 37.00 | 2 | 71.5 | 1.1 | 31.2 | 4.8 |
| 3 1 −1 | 2.4275 | 37.00 | 2 | 71.8 | 1.2 | 31.3 | 4.8 |
| 1 3 2 | 2.3772 | 37.81 | 2 | 188.6 | 7.6 | 57.7 | 15.6 |
| 3 1 2 | 2.3772 | 37.81 | 2 | 188.8 | 7.6 | 57.7 | 15.6 |
| 0 2 −4 | 2.3685 | 37.96 | 2 | 115.6 | 2.8 | 37.6 | 6.6 |
| 2 0 −4 | 2.3679 | 37.97 | 2 | 113.5 | 2.7 | 37.1 | 6.4 |
| 1 3 −2 | 2.3064 | 39.02 | 2 | 189.8 | 7.2 | 60.0 | 15.9 |
| 3 1 −2 | 2.3060 | 39.03 | 2 | 188.8 | 7.1 | 59.8 | 15.8 |
| 2 2 −4 | 2.2930 | 39.26 | 2 | 301.8 | 17.9 | 69.0 | 20.8 |
| 1 −1 5 | 2.2619 | 39.82 | 2 | 157.7 | 4.7 | 19.7 | 1.7 |
| −1 1 5 | 2.2614 | 39.83 | 2 | 158.6 | 4.8 | 20.1 | 1.7 |
| 1 1 6 | 2.2213 | 40.58 | 2 | 90.6 | 1.5 | 31.4 | 4.1 |
| 2 2 5 | 2.1717 | 41.55 | 2 | 186.0 | 6.0 | 41.9 | 7.0 |
| 2 0 5 | 2.1690 | 41.61 | 2 | 93.6 | 1.5 | 37.1 | 5.4 |
| 0 2 5 | 2.1686 | 41.61 | 2 | 92.4 | 1.5 | 36.6 | 5.3 |
| 3 3 1 | 2.1460 | 42.07 | 2 | 108.8 | 2.0 | 30.8 | 3.7 |
| 0 2 −5 | 2.1018 | 43.00 | 2 | 139.2 | 3.1 | 14.8 | 0.8 |
| 2 0 −5 | 2.1013 | 43.01 | 2 | 139.0 | 3.1 | 14.7 | 0.8 |
| 2 2 −5 | 2.0425 | 44.31 | 2 | 137.9 | 2.9 | 47.8 | 8.1 |
| 3 3 3 | 1.9985 | 45.34 | 2 | 68.1 | 0.7 | 34.8 | 4.1 |
| 1 −1 6 | 1.9898 | 45.55 | 2 | 410.9 | 23.8 | 142.4 | 68.3 |
| −1 1 6 | 1.9894 | 45.56 | 2 | 411.0 | 23.8 | 142.4 | 68.2 |
| 0 0 7 | 1.9824 | 45.73 | 2 | 96.8 | 1.3 | 31.0 | 3.2 |
| 2 −2 0 | 1.9510 | 46.51 | 2 | 533.5 | 38.3 | 175.4 | 100.0 |
| 2 2 6 | 1.9375 | 46.85 | 2 | 147.6 | 2.9 | 44.2 | 6.3 |
| 3 3 −3 | 1.9060 | 47.68 | 2 | 213.0 | 5.8 | 72.4 | 16.3 |
| 2 4 0 | 1.8840 | 48.27 | 2 | 133.2 | 2.2 | 42.0 | 5.4 |
| 4 2 0 | 1.8838 | 48.27 | 2 | 133.2 | 2.2 | 42.0 | 5.4 |
| 3 3 4 | 1.8812 | 48.34 | 2 | 314.9 | 12.2 | 112.4 | 38.4 |
| 2 4 1 | 1.8805 | 48.36 | 2 | 236.5 | 6.9 | 68.6 | 14.3 |
| 4 2 1 | 1.8804 | 48.37 | 2 | 235.7 | 6.8 | 68.4 | 14.2 |
| 2 −2 2 | 1.8783 | 48.42 | 2 | 169.8 | 3.5 | 17.9 | 1.0 |
| −2 2 2 | 1.8781 | 48.43 | 2 | 169.0 | 3.5 | 17.8 | 1.0 |
| 0 2 −6 | 1.8736 | 48.55 | 2 | 168.7 | 3.5 | 35.1 | 3.7 |
| 2 0 −6 | 1.8732 | 48.56 | 2 | 168.5 | 3.5 | 35.0 | 3.7 |
| 2 4 −1 | 1.8535 | 49.11 | 2 | 266.7 | 8.5 | 66.0 | 12.9 |
| 4 2 −1 | 1.8533 | 49.12 | 2 | 267.3 | 8.5 | 66.3 | 13.0 |
| 2 4 2 | 1.8436 | 49.40 | 2 | 181.3 | 3.9 | 84.6 | 21.0 |
| 4 2 2 | 1.8435 | 49.40 | 2 | 182.2 | 3.9 | 84.8 | 21.1 |
| 2 2 −6 | 1.8270 | 49.87 | 2 | 103.5 | 1.2 | 34.8 | 3.5 |
| 1 3 −5 | 1.8098 | 50.38 | 2 | 140.6 | 2.2 | 40.2 | 4.6 |
| 3 1 −5 | 1.8094 | 50.39 | 2 | 141.4 | 2.2 | 40.4 | 4.6 |
| 2 4 −2 | 1.7938 | 50.86 | 2 | 260.6 | 7.5 | 96.7 | 26.1 |
| 4 2 −2 | 1.7935 | 50.87 | 2 | 261.2 | 7.5 | 96.8 | 26.2 |
| 3 3 −4 | 1.7796 | 51.30 | 2 | 205.9 | 4.6 | 87.1 | 20.9 |
| 2 4 3 | 1.7788 | 51.32 | 2 | 310.0 | 10.3 | 92.5 | 23.6 |
| 4 2 3 | 1.7788 | 51.32 | 2 | 311.2 | 10.4 | 92.9 | 23.8 |
| 1 −1 7 | 1.7675 | 51.67 | 2 | 118.2 | 1.5 | 60.7 | 10.0 |
| −1 1 7 | 1.7672 | 51.68 | 2 | 117.3 | 1.5 | 60.4 | 9.9 |
| 3 3 5 | 1.7536 | 52.11 | 2 | 127.8 | 1.7 | 53.2 | 7.6 |
| 3 1 6 | 1.7354 | 52.70 | 2 | 256.1 | 6.6 | 87.0 | 19.9 |
| 1 3 6 | 1.7353 | 52.71 | 2 | 256.1 | 6.6 | 87.1 | 20.0 |
| 0 0 8 | 1.7346 | 52.73 | 2 | 212.0 | 4.5 | 73.8 | 14.3 |
| 2 0 7 | 1.7292 | 52.91 | 2 | 152.1 | 2.3 | 49.6 | 6.5 |
| 0 2 7 | 1.7290 | 52.91 | 2 | 152.0 | 2.3 | 49.6 | 6.4 |
| 2 4 −3 | 1.7127 | 53.46 | 2 | 198.9 | 3.9 | 76.2 | 14.9 |
| 4 2 −3 | 1.7125 | 53.46 | 2 | 197.8 | 3.8 | 75.9 | 14.8 |
| 1 1 8 | 1.7018 | 53.83 | 2 | 215.6 | 4.5 | 67.9 | 11.8 |
| 2 −2 4 | 1.7007 | 53.86 | 2 | 186.2 | 3.3 | 75.1 | 14.3 |
| −2 2 4 | 1.7004 | 53.87 | 2 | 186.2 | 3.3 | 75.0 | 14.3 |
| 0 2 −7 | 1.6813 | 54.54 | 2 | 242.3 | 5.5 | 71.4 | 12.7 |
| 2 0 −7 | 1.6810 | 54.55 | 2 | 243.1 | 5.5 | 71.7 | 12.8 |
| 0 4 0 | 1.6697 | 54.95 | 2 | 243.1 | 5.4 | 97.4 | 23.4 |
| 4 0 0 | 1.6695 | 54.95 | 2 | 243.6 | 5.5 | 97.1 | 23.2 |
| 0 4 1 | 1.6640 | 55.15 | 2 | 152.5 | 2.1 | 46.8 | 5.4 |
| 4 0 1 | 1.6639 | 55.15 | 2 | 153.4 | 2.1 | 47.2 | 5.5 |
| 3 −1 4 | 1.6570 | 55.41 | 2 | 69.9 | 0.4 | 51.1 | 6.3 |
| −1 3 4 | 1.6567 | 55.41 | 2 | 69.4 | 0.4 | 50.9 | 6.3 |
| 1 3 −6 | 1.6548 | 55.49 | 2 | 162.8 | 2.4 | 79.0 | 15.2 |
| 3 1 −6 | 1.6545 | 55.50 | 2 | 163.0 | 2.4 | 78.8 | 15.1 |
| 0 4 −1 | 1.6515 | 55.61 | 2 | 127.7 | 1.5 | 41.4 | 4.1 |
| 3 3 −5 | 1.6515 | 55.61 | 2 | 132.4 | 1.6 | 44.8 | 4.8 |
| 4 0 −1 | 1.6512 | 55.61 | 2 | 125.9 | 1.4 | 41.1 | 4.1 |
| 1 1 −8 | 1.6497 | 55.67 | 2 | 115.4 | 1.2 | 35.9 | 3.1 |
| 1 −3 4 | 1.6324 | 56.31 | 2 | 106.1 | 1.0 | 58.3 | 8.0 |
| −3 1 4 | 1.6321 | 56.33 | 2 | 106.7 | 1.0 | 58.3 | 8.1 |
| 4 4 0 | 1.6134 | 57.04 | 2 | 75.2 | 0.5 | 37.9 | 3.3 |
| 0 4 −2 | 1.6117 | 57.10 | 2 | 122.7 | 1.3 | 44.5 | 4.6 |
| 4 0 −2 | 1.6114 | 57.11 | 2 | 119.8 | 1.2 | 43.8 | 4.5 |
| 3 1 7 | 1.5875 | 58.05 | 2 | 164.8 | 2.2 | 70.9 | 11.3 |
| 1 3 7 | 1.5874 | 58.06 | 2 | 164.8 | 2.2 | 70.7 | 11.3 |
| 0 4 −3 | 1.5547 | 59.40 | 2 | 184.8 | 2.6 | 38.0 | 3.1 |
| 4 0 −3 | 1.5544 | 59.41 | 2 | 185.5 | 2.7 | 38.4 | 3.2 |
| 4 4 3 | 1.5536 | 59.45 | 2 | 108.8 | 0.9 | 38.1 | 3.2 |
| 0 0 9 | 1.5419 | 59.95 | 2 | 146.7 | 1.6 | 50.3 | 5.4 |
| 3 3 −6 | 1.5287 | 60.52 | 2 | 66.4 | 0.3 | 42.2 | 3.8 |
| 4 0 4 | 1.5237 | 60.74 | 2 | 165.9 | 2.0 | 62.1 | 8.1 |
| 0 4 4 | 1.5236 | 60.74 | 2 | 166.9 | 2.0 | 62.4 | 8.2 |
| 0 2 −8 | 1.5196 | 60.91 | 2 | 96.6 | 0.7 | 38.5 | 3.1 |
| 1 3 −7 | 1.5154 | 61.10 | 2 | 141.5 | 1.5 | 53.7 | 6.0 |
| 3 1 −7 | 1.5151 | 61.12 | 2 | 138.9 | 1.4 | 53.0 | 5.9 |
| 3 3 7 | 1.5050 | 61.57 | 2 | 145.2 | 1.5 | 57.5 | 6.8 |
| 4 4 4 | 1.4989 | 61.85 | 2 | 157.2 | 1.7 | 55.4 | 6.3 |
| 2 2 −8 | 1.4898 | 62.27 | 2 | 98.2 | 0.7 | 52.9 | 5.7 |
| 0 4 −4 | 1.4861 | 62.44 | 2 | 236.6 | 3.9 | 64.5 | 8.4 |
| 4 0 −4 | 1.4858 | 62.46 | 2 | 236.9 | 3.9 | 64.4 | 8.4 |
| 1 1 −9 | 1.4791 | 62.77 | 2 | 77.6 | 0.4 | 57.2 | 6.6 |
| 4 0 5 | 1.4514 | 64.11 | 2 | 147.9 | 1.4 | 39.9 | 3.1 |
| 2 2 9 | 1.4260 | 65.39 | 2 | 145.1 | 1.3 | 69.6 | 9.2 |
| 0 4 −5 | 1.4110 | 66.18 | 2 | 115.7 | 0.8 | 44.3 | 3.7 |
| 4 0 −5 | 1.4107 | 66.19 | 2 | 113.7 | 0.8 | 43.3 | 3.5 |
| 3 3 8 | 1.3931 | 67.14 | 2 | 197.9 | 2.3 | 75.4 | 10.4 |
| 1 5 −3 | 1.3635 | 68.80 | 2 | 161.8 | 1.5 | 62.5 | 6.9 |
| 5 1 −3 | 1.3633 | 68.81 | 2 | 163.8 | 1.5 | 63.2 | 7.0 |
| 4 4 −5 | 1.3588 | 69.07 | 2 | 88.9 | 0.4 | 45.9 | 3.7 |
| 5 1 4 | 1.3542 | 69.34 | 2 | 244.4 | 3.3 | 99.2 | 17.2 |
| 1 5 4 | 1.3542 | 69.34 | 2 | 243.4 | 3.3 | 98.9 | 17.1 |

### Limits

As a test, six supercells were drawn from the harmonic phonons' own distribution of displacements, with zero-point motion. This is the rms force that the harmonic constants miss in them, as a share of the whole, at the first of 100, 300 and 600 K where it passes 40%. The test's supercell is smaller than the phonons', and has harmonic constants of its own. A large share need not shift an element's mean frequency much.

| T (K) | All atoms of ordering F3-1 | S | Cl | Zn | Se | Sb |
| --- | --- | --- | --- | --- | --- | --- |
| 600 | 35% | 29% | 41% | 37% | 30% | 29% |

| T (K) | All atoms of ordering F3-2 | S | Cl | Zn | Se | Sb |
| --- | --- | --- | --- | --- | --- | --- |
| 600 | 34% | 29% | 41% | 37% | 29% | 29% |

| T (K) | All atoms of ordering F3-6 | S | Cl | Zn | Se | Sb |
| --- | --- | --- | --- | --- | --- | --- |
| 600 | 34% | 29% | 42% | 37% | 29% | 27% |

Texture, absorption, anomalous scattering and diffuse scattering are left out. Each ordering is periodic, so lines that come only from its order would be weaker, broader or absent in a disordered sample. For Cl in ordering F3-1 41% of the rms force isn't harmonic at 600 K, so that element's motion is rough from there. For Cl in ordering F3-2 41% of the rms force isn't harmonic at 600 K, so that element's motion is rough from there. For Cl in ordering F3-6 42% of the rms force isn't harmonic at 600 K, so that element's motion is rough from there. No separate long-range electric term is added to the phonons, so the splitting of longitudinal from transverse optical modes is missing at Γ and rough near it.

## Optical properties of Zn5SbSe4SCl3 in polymorph F3

Values are weighted means over 2 orderings of this polymorph, ordering F3-1 (Pm) (54%) and ordering F3-2 (P1) (38%), which together stand for 93% of its weight at 300 K. Each one's share includes the orderings that it stands for, which have no DFT of their own.

### Ordering F3-1 (Pm)

#### Set-up

The cell has 14 atoms, and these vectors in Å, which fix the axes x, y and z and all fractional coordinates: a₁ = (3.9043, 0.0007, 0.0018); a₂ = (-0.0006, 6.3864, -0.0015); a₃ = (-0.0026, -0.8921, 13.7779). The ground state is that of r²SCAN+rVV10 in VASP, at 600 eV on a 6×4×2 mesh, with 126 valence electrons.

```
       N       E                     dE             d eps       ncg     rms          rms(c)
DAV:   1    -0.162208355959E+03   -0.16221E+03   -0.37543E+00  8152   0.336E+01    0.250E+00
DAV:   2    -0.162100777593E+03    0.10758E+00   -0.83257E-01  6656   0.305E+01    0.116E+00
DAV:   3    -0.162119705492E+03   -0.18928E-01   -0.18570E-01  7288   0.120E+01    0.628E-01
DAV:   4    -0.162118388354E+03    0.13171E-02   -0.36847E-02  6656   0.943E+00    0.256E-01
DAV:   5    -0.162120139908E+03   -0.17516E-02   -0.21260E-02  8276   0.228E+00    0.109E-01
DAV:   6    -0.162119959624E+03    0.18028E-03   -0.19950E-03  7536   0.142E+00    0.527E-02
DAV:   7    -0.162119977823E+03   -0.18199E-04   -0.72701E-04  7744   0.451E-01    0.190E-02
DAV:   8    -0.162120007224E+03   -0.29401E-04   -0.10401E-04  7820   0.233E-01    0.144E-02
DAV:   9    -0.162120020528E+03   -0.13304E-04   -0.84550E-06  3932   0.120E-01    0.911E-03
DAV:  10    -0.162120031803E+03   -0.11274E-04   -0.33067E-06  3124   0.771E-02    0.329E-03
DAV:  11    -0.162120031349E+03    0.45329E-06   -0.97274E-06  3816   0.109E-01
   1 F= -.16212003E+03 E0= -.16212003E+03  d E =-.156847E-16
```

Its density was then held while many empty bands were found on other meshes. ε₂ is the sum of the squared dipoles of all the vertical transitions at each energy, integrated by tetrahedra, and ε₁ follows from it by the Kramers–Kronig relation. This treats electrons and holes as independent, so it has no excitons, no local fields and no transitions that need a phonon. These are the optical run's main settings.

```
ENCUT = 600
NBANDS = 172
ISMEAR = -5
SIGMA = 0.03
METAGGA = R2SCAN
LUSE_VDW = True
BPARAM = 11.95
CPARAM = 0.0093
ICHARG = 11
LOPTICS = True
OMEGAMAX = 120
NEDOS = 12001
CSHIFT = 1e-06
```

#### Convergence

On the 8×4×2 mesh VASP's real part begins with the static tensor:

```
  frequency dependent      REAL DIELECTRIC FUNCTION (independent particle, no local field effects) density-density
     E(ev)        X           Y           Z          XY          YZ          ZX
    0.000000    6.280850    5.817493    5.456493    0.003762   -0.318257   -0.000945
```

On the 10×6×3 mesh VASP's real part begins with the static tensor:

```
  frequency dependent      REAL DIELECTRIC FUNCTION (independent particle, no local field effects) density-density
     E(ev)        X           Y           Z          XY          YZ          ZX
    0.000000    6.288275    5.816270    5.455729    0.003526   -0.320347   -0.001121
```

| Mesh | Distinct points | Bands | Complete to (eV) | Least direct gap (eV) | ε₁(0) along x | Along y | Along z | Mean |
| --- | --- | --- | --- | --- | --- | --- | --- | --- |
| 8×4×2 | 36 | 176 | 24.88 | 1.913 | 6.281 | 5.817 | 5.457 | 5.852 |
| 10×6×3 | 92 | 176 | 24.85 | 1.942 | 6.288 | 5.816 | 5.456 | 5.853 |

A run is complete up to its top band's lowest level, measured from the valence top. VASP rounds the number of bands up to suit its processors, so two meshes can have unlike numbers. The finer mesh is the one used from here on. As a check, the static limit was also summed directly from the dipoles at the mesh's points, as ε = 1 + (8π e²/V) Σ w r²/ΔE, where r² is the squared dipole as a mean over x, y and z, with e² = 14.400 eV Å, V = 343.54 Å³ and w each point's weight with its spins. That gives 5.879, against 5.853 from VASP. Up to 22 eV, where both runs are complete, this sum is 5.862 on the coarser mesh and 5.841 on the finer. The table shows how this sum and the oscillator strengths build up with the transitions' energy.

| Up to (eV) | ε₁(0) so far | Electrons' worth of strength |
| --- | --- | --- |
| 2 | 1.004 | 0.00 |
| 3 | 1.327 | 0.58 |
| 4 | 2.030 | 2.79 |
| 5 | 2.824 | 6.81 |
| 6 | 3.608 | 12.77 |
| 7 | 4.165 | 18.59 |
| 8 | 4.624 | 25.00 |
| 9 | 4.970 | 31.21 |
| 10 | 5.217 | 36.73 |
| 12 | 5.520 | 45.75 |
| 14 | 5.664 | 51.68 |
| 16 | 5.740 | 55.92 |
| 18 | 5.788 | 59.34 |
| 20 | 5.819 | 62.13 |
| 22 | 5.841 | 64.48 |
| 24 | 5.854 | 66.22 |
| 26 | 5.863 | 67.56 |
| 28 | 5.868 | 68.50 |
| 30 | 5.871 | 69.11 |
| all | 5.879 | 72.75 |

A complete set of bands would give about the cell's 126 electrons, so 53 are missing, all in transitions above 24.85 eV. One electron's strength at the energy ΔE adds (4π e² ħ²/mV)/ΔE² = 4.01 eV²/ΔE² to the static permittivity. So the permittivity here is too low, by at most 53 × 4.01/24.85² = 0.35, and by less as far as those transitions lie higher.

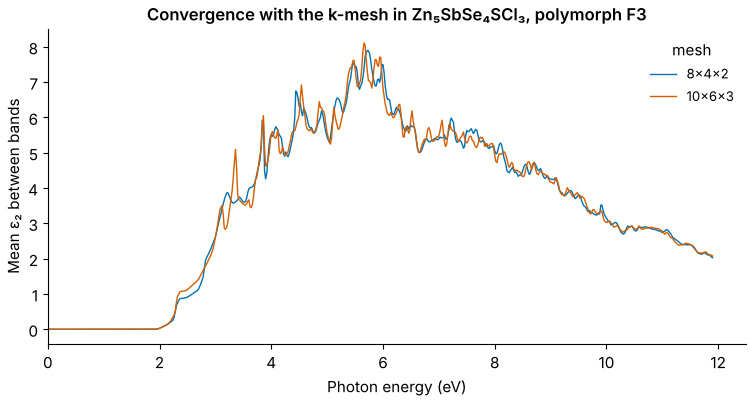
Ordering F3-1 (Pm). The mean ε₂ of transitions between bands on each k-mesh, as calculated, with no shift and no further smoothing.

#### The gap

The band edges were sought on the finer mesh and in a further run at the held density, at Γ and at the band edges' own points. These are VASP's levels in eV round the gap, where the edges and the least direct gap lie.

```
 k-point    34 :       0.1000    0.0000    0.3333
  band No.  band energies     occupation
     62       1.9027      2.00000
     63       2.1787      2.00000
     64       4.6309      0.00000
     65       4.9889      0.00000
 k-point     2 :       0.0000    0.0000    0.5000
  band No.  band energies     occupation
     62       2.0011      2.00000
     63       2.1743      2.00000
     64       4.0870      0.00000
     65       4.8671      0.00000
```

So r²SCAN+rVV10 has the valence top at (0.1, 0, 0.333) and the conduction bottom at (0, 0, 0.5), and its gap is 4.0870 − 2.1787 = 1.908 eV. The least direct gap is 1.913 eV, at (0, 0, 0.5).

A semilocal functional tends to make gaps too narrow, so the levels were calculated again in the hybrid HSE06. A gap needs fewer k-points than a spectrum does. It was run at 500 eV on a 4×3×2 mesh, with the band edges' own points added at no weight where the mesh lacks them. r²SCAN was run first with the same settings and no rVV10, to give the starting orbitals and a gap to compare with.

```
 k-point     8 :       0.0000    0.0000    0.5000
  band No.  band energies     occupation
     62       2.0194      2.00000
     63       2.1910      2.00000
     64       4.1287      0.00000
     65       4.9165      0.00000
```

Its gap is 4.1287 − 2.1910 = 1.938 eV, and its least direct gap among these few points 1.938 eV. The hybrid then took these settings and cycles.

```
ENCUT = 500
NBANDS = 74
GGA = PE
LHFCALC = True
HFSCREEN = 0.20787
PRECFOCK = Fast
```

```
       N       E                     dE             d eps       ncg     rms          rms(c)
DAV:   1    -0.541567541242E+02   -0.54157E+02   -0.16408E+00  4032   0.443E+01    0.128E+00
DAV:   2    -0.542298465871E+02   -0.73092E-01   -0.75052E-01  4052   0.705E+00    0.118E+00
DAV:   3    -0.542282368491E+02    0.16097E-02   -0.45384E-02  3328   0.435E+00    0.987E-01
DAV:   4    -0.542277166981E+02    0.52015E-03   -0.15149E-02  3086   0.166E+00    0.765E-01
DAV:   5    -0.542278254801E+02   -0.10878E-03   -0.53683E-03  3190   0.791E-01    0.571E-01
DAV:   6    -0.542277923435E+02    0.33137E-04   -0.63726E-04  1552   0.506E-01    0.432E-01
DAV:   7    -0.542277541231E+02    0.38220E-04   -0.28325E-04  1390   0.417E-01
   1 F= -.54227754E+02 E0= -.54227754E+02  d E =-.741631E-32
```

These are its levels at every point that was run.

```
 k-point     1 :       0.0000    0.0000    0.0000
  band No.  band energies     occupation
     62       1.6807      2.00000
     63       1.8447      2.00000
     64       4.3442      0.00000
     65       5.1230      0.00000
 k-point     2 :       0.2500    0.0000    0.0000
  band No.  band energies     occupation
     62       1.1388      2.00000
     63       1.5402      2.00000
     64       5.2803      0.00000
     65       5.5104      0.00000
 k-point     3 :       0.5000    0.0000    0.0000
  band No.  band energies     occupation
     62       0.6359      2.00000
     63       0.7127      2.00000
     64       5.1939      0.00000
     65       5.4612      0.00000
 k-point     4 :       0.0000    0.3333    0.0000
  band No.  band energies     occupation
     62       1.5412      2.00000
     63       1.6935      2.00000
     64       4.4295      0.00000
     65       5.6507      0.00000
 k-point     5 :       0.2500    0.3333    0.0000
  band No.  band energies     occupation
     62       1.0781      2.00000
     63       1.4917      2.00000
     64       5.0297      0.00000
     65       5.7224      0.00000
 k-point     6 :       0.5000    0.3333    0.0000
  band No.  band energies     occupation
     62       0.8125      2.00000
     63       0.9968      2.00000
     64       5.1625      0.00000
     65       5.4388      0.00000
 k-point     7 :      -0.2500    0.3333    0.0000
  band No.  band energies     occupation
     62       1.0780      2.00000
     63       1.4917      2.00000
     64       5.0299      0.00000
     65       5.7220      0.00000
 k-point     8 :       0.0000    0.0000    0.5000
  band No.  band energies     occupation
     62       1.6794      2.00000
     63       1.8899      2.00000
     64       4.2794      0.00000
     65       5.1648      0.00000
 k-point     9 :       0.2500    0.0000    0.5000
  band No.  band energies     occupation
     62       1.1592      2.00000
     63       1.5167      2.00000
     64       5.2858      0.00000
     65       5.4797      0.00000
 k-point    10 :       0.5000    0.0000    0.5000
  band No.  band energies     occupation
     62       0.6039      2.00000
     63       0.7103      2.00000
     64       5.2580      0.00000
     65       5.4839      0.00000
 k-point    11 :       0.0000    0.3333    0.5000
  band No.  band energies     occupation
     62       1.5326      2.00000
     63       1.7291      2.00000
     64       4.4556      0.00000
     65       5.7487      0.00000
 k-point    12 :       0.2500    0.3333    0.5000
  band No.  band energies     occupation
     62       1.0913      2.00000
     63       1.4664      2.00000
     64       5.0237      0.00000
     65       5.6987      0.00000
 k-point    13 :       0.5000    0.3333    0.5000
  band No.  band energies     occupation
     62       0.8229      2.00000
     63       1.0094      2.00000
     64       5.1885      0.00000
     65       5.4845      0.00000
 k-point    14 :      -0.2500    0.3333    0.5000
  band No.  band energies     occupation
     62       1.0912      2.00000
     63       1.4664      2.00000
     64       5.0237      0.00000
     65       5.6981      0.00000
```

The valence top lies at (0, 0, 0.5) and the conduction bottom at (0, 0, 0.5), so the gap is 4.2794 − 1.8899 = 2.389 eV. Among these points the least direct gap is 2.389 eV, at (0, 0, 0.5). At the same settings the hybrid thus changes the gap by +0.452 eV. Those settings, with no rVV10, a lower cutoff and fewer points, take the gap from r²SCAN+rVV10's 1.908 to 1.938 eV, which no error bar here covers. Against the gap of the spectrum's own bands, HSE06's lies 2.3895 − 1.9083 = 0.4812 eV higher. Moving all their empty levels up by that puts their least direct gap at 1.913 + 0.481 = 2.39 eV.

For an error bar both were run again on a 3×2×1 mesh. First r²SCAN, then HSE06:

```
 k-point     5 :       0.0000    0.0000    0.5000
  band No.  band energies     occupation
     62       2.0262      2.00000
     63       2.1991      2.00000
     64       4.1382      0.00000
     65       4.9221      0.00000
```

```
 k-point     5 :       0.0000    0.0000    0.5000
  band No.  band energies     occupation
     62       1.6864      2.00000
     63       1.8991      2.00000
     64       4.2983      0.00000
     65       5.1750      0.00000
```

Here the gaps are 4.1382 − 2.1991 = 1.939 eV and 4.2983 − 1.8991 = 2.399 eV, so the hybrid's change is +0.460 eV. HSE06's gaps on the two meshes differ by |2.3895 − 2.3992| = 0.0097 eV.

Heavy atoms' orbitals make up part of the band edges, so r²SCAN was also run with spinors and spin–orbit coupling, self-consistently on a 3×2×1 mesh with the band edges' own points added. Without the coupling it gave edges that are already printed above. These are the edges with it, where each level holds one electron.

```
 k-point     7 :       0.0000    0.0000    0.5000
  band No.  band energies     occupation
    123       2.0701      1.00000
    124       2.0701      1.00000
    125       2.2538      1.00000
    126       2.2538      1.00000
    127       4.1058      0.00000
    128       4.1059      0.00000
    129       4.9053      0.00000
    130       4.9053      0.00000
```

The gap goes from 4.1382 − 2.1991 = 1.939 eV to 4.1058 − 2.2538 = 1.852 eV, a change of -0.087 eV. Added to HSE06's gap, that gives 2.30 eV. The spectrum below leaves the coupling out.

#### Which transitions are allowed

A transition's oscillator strength along an axis is f = ΔE |r|² / (ħ²/2m), with r the dipole between its two states, read from VASP's file WAVEDER. It is added up over degenerate levels, for one spin. ħ²/2m is 3.810 eV Å². Here and below, physical constants are CODATA's. V1 is the highest filled band and C1 the lowest empty one. Here a transition counts as allowed if f reaches 0.05 along some axis, as forbidden if it stays under 0.001, and as weak in between. These are the lowest at the points of the further run, among those from at most the 11 highest filled bands to at most the 7 lowest empty ones, with r²SCAN+rVV10's own energies.

At (0, 0, 0.333):

| ΔE (eV) | From | To | r² along x, y, z (Å²) | f along x | f along y | f along z | Kind |
| --- | --- | --- | --- | --- | --- | --- | --- |
| 1.942 | V1 (Se p 75%) | C1 (Sb p 43%, Se s 16%, Se p 13% and Zn s 12%) | 0.0000, 0.2775, 0.8085 | 0.0000 | 0.1415 | 0.4122 | allowed |
| 2.103 | V2 (Se p 77% and Zn d 12%) | C1 (Sb p 43%, Se s 16%, Se p 13% and Zn s 12%) | 0.0186, 0.0000, 0.0000 | 0.0103 | 0.0000 | 0.0000 | weak |
| 2.173 | V3 (Se p 72%) | C1 (Sb p 43%, Se s 16%, Se p 13% and Zn s 12%) | 0.0000, 1.8618, 0.4931 | 0.0000 | 1.0618 | 0.2812 | allowed |
| 2.458 | V4 (Se p 70% and Zn d 14%) | C1 (Sb p 43%, Se s 16%, Se p 13% and Zn s 12%) | 3.9433, 0.0000, 0.0000 | 2.5443 | 0.0000 | 0.0000 | allowed |
| 2.698 | V1 (Se p 75%) | C2 (Zn s 34%, Se p 17% and Sb p 15%) | 0.0000, 0.0715, 0.1884 | 0.0000 | 0.0506 | 0.1334 | allowed |
| 2.859 | V2 (Se p 77% and Zn d 12%) | C2 (Zn s 34%, Se p 17% and Sb p 15%) | 0.3891, 0.0000, 0.0000 | 0.2920 | 0.0000 | 0.0000 | allowed |
| 2.878 | V5 (Se p 68%, Zn d 12% and Zn p 11%) | C1 (Sb p 43%, Se s 16%, Se p 13% and Zn s 12%) | 1.2166, 0.0001, 0.0000 | 0.9190 | 0.0001 | 0.0000 | allowed |
| 2.929 | V3 (Se p 72%) | C2 (Zn s 34%, Se p 17% and Sb p 15%) | 0.0000, 0.0002, 0.2171 | 0.0000 | 0.0001 | 0.1669 | allowed |
| 2.939 | V6 (Se p 43%, Zn d 20%, S p 16% and Cl p 11%) | C1 (Sb p 43%, Se s 16%, Se p 13% and Zn s 12%) | 0.0001, 1.0721, 0.0172 | 0.0001 | 0.8269 | 0.0133 | allowed |
| 3.034 | V7 (Se p 64% and Zn d 12%) | C1 (Sb p 43%, Se s 16%, Se p 13% and Zn s 12%) | 0.0000, 0.1489, 0.5419 | 0.0000 | 0.1185 | 0.4315 | allowed |
| 3.141 | V1 (Se p 75%) | C3 (Sb p 25%, Se p 24%, Zn s 19% and Se s 12%) | 0.0000, 0.8447, 0.0398 | 0.0000 | 0.6964 | 0.0328 | allowed |
| 3.214 | V4 (Se p 70% and Zn d 14%) | C2 (Zn s 34%, Se p 17% and Sb p 15%) | 0.2622, 0.0000, 0.0000 | 0.2212 | 0.0000 | 0.0000 | allowed |

At (0, 0, 0.5):

| ΔE (eV) | From | To | r² along x, y, z (Å²) | f along x | f along y | f along z | Kind |
| --- | --- | --- | --- | --- | --- | --- | --- |
| 1.913 | V1 (Se p 74%) | C1 (Sb p 42%, Se s 16%, Zn s 13% and Se p 12%) | 0.0000, 0.1775, 1.1277 | 0.0000 | 0.0891 | 0.5661 | allowed |
| 2.086 | V2 (Se p 77% and Zn d 12%) | C1 (Sb p 42%, Se s 16%, Zn s 13% and Se p 12%) | 0.0028, 0.0000, 0.0000 | 0.0015 | 0.0000 | 0.0000 | weak |
| 2.149 | V3 (Se p 72%) | C1 (Sb p 42%, Se s 16%, Zn s 13% and Se p 12%) | 0.0000, 2.1436, 0.6408 | 0.0000 | 1.2092 | 0.3615 | allowed |
| 2.436 | V4 (Se p 70% and Zn d 14%) | C1 (Sb p 42%, Se s 16%, Zn s 13% and Se p 12%) | 4.1779, 0.0000, 0.0000 | 2.6716 | 0.0000 | 0.0000 | allowed |
| 2.693 | V1 (Se p 74%) | C2 (Zn s 32%, Se p 19% and Sb p 18%) | 0.0000, 0.0000, 0.2492 | 0.0000 | 0.0000 | 0.1761 | allowed |
| 2.862 | V5 (Se p 68%, Zn d 12% and Zn p 11%) | C1 (Sb p 42%, Se s 16%, Zn s 13% and Se p 12%) | 1.1352, 0.0001, 0.0000 | 0.8529 | 0.0001 | 0.0000 | allowed |
| 2.866 | V2 (Se p 77% and Zn d 12%) | C2 (Zn s 32%, Se p 19% and Sb p 18%) | 0.1867, 0.0000, 0.0000 | 0.1404 | 0.0000 | 0.0000 | allowed |
| 2.923 | V6 (Se p 41%, Zn d 20%, S p 18% and Cl p 11%) | C1 (Sb p 42%, Se s 16%, Zn s 13% and Se p 12%) | 0.0001, 1.0455, 0.0056 | 0.0001 | 0.8021 | 0.0043 | allowed |
| 2.929 | V3 (Se p 72%) | C2 (Zn s 32%, Se p 19% and Sb p 18%) | 0.0000, 0.0011, 0.1225 | 0.0000 | 0.0009 | 0.0942 | allowed |
| 3.053 | V7 (Se p 66% and Zn d 12%) | C1 (Sb p 42%, Se s 16%, Zn s 13% and Se p 12%) | 0.0000, 0.2259, 0.4963 | 0.0000 | 0.1810 | 0.3977 | allowed |
| 3.183 | V1 (Se p 74%) | C3 (Se p 23%, Sb p 23%, Zn s 19% and Se s 11%) | 0.0000, 0.7407, 0.0590 | 0.0000 | 0.6189 | 0.0493 | allowed |
| 3.216 | V4 (Se p 70% and Zn d 14%) | C2 (Zn s 32%, Se p 19% and Sb p 18%) | 0.2195, 0.0000, 0.0000 | 0.1853 | 0.0000 | 0.0000 | allowed |

At Γ:

| ΔE (eV) | From | To | r² along x, y, z (Å²) | f along x | f along y | f along z | Kind |
| --- | --- | --- | --- | --- | --- | --- | --- |
| 2.013 | V1 (Se p 78%) | C1 (Sb p 44%, Se p 16% and Se s 15%) | 0.0000, 0.4753, 0.3280 | 0.0000 | 0.2511 | 0.1732 | allowed |
| 2.149 | V2 (Se p 77% and Zn d 12%) | C1 (Sb p 44%, Se p 16% and Se s 15%) | 0.0151, 0.0000, 0.0000 | 0.0085 | 0.0000 | 0.0000 | weak |
| 2.249 | V3 (Se p 70%) | C1 (Sb p 44%, Se p 16% and Se s 15%) | 0.0000, 1.1137, 0.0238 | 0.0000 | 0.6575 | 0.0140 | allowed |
| 2.521 | V4 (Se p 71% and Zn d 14%) | C1 (Sb p 44%, Se p 16% and Se s 15%) | 3.2936, 0.0000, 0.0000 | 2.1789 | 0.0000 | 0.0000 | allowed |
| 2.683 | V1 (Se p 78%) | C2 (Zn s 44%, Se s 14% and Se p 10%) | 0.0000, 0.4665, 0.0798 | 0.0000 | 0.3285 | 0.0562 | allowed |
| 2.820 | V2 (Se p 77% and Zn d 12%) | C2 (Zn s 44%, Se s 14% and Se p 10%) | 1.3655, 0.0000, 0.0000 | 1.0107 | 0.0000 | 0.0000 | allowed |
| 2.920 | V3 (Se p 70%) | C2 (Zn s 44%, Se s 14% and Se p 10%) | 0.0000, 0.0190, 0.7062 | 0.0000 | 0.0146 | 0.5413 | allowed |
| 2.921 | V5 (Se p 67%, Zn d 12% and Zn p 11%) | C1 (Sb p 44%, Se p 16% and Se s 15%) | 1.4431, 0.0002, 0.0001 | 1.1062 | 0.0002 | 0.0001 | allowed |
| 2.946 | V6 (Se p 59% and Zn d 13%) | C1 (Sb p 44%, Se p 16% and Se s 15%) | 0.0003, 1.0260, 0.4998 | 0.0002 | 0.7932 | 0.3864 | allowed |
| 3.041 | V7 (Se p 49%, Zn d 16% and S p 12%) | C1 (Sb p 44%, Se p 16% and Se s 15%) | 0.0000, 0.0062, 0.2870 | 0.0000 | 0.0049 | 0.2291 | allowed |
| 3.075 | V1 (Se p 78%) | C3 (Sb p 34% and Se p 27%) | 0.0000, 0.9987, 0.0334 | 0.0000 | 0.8060 | 0.0269 | allowed |
| 3.191 | V4 (Se p 71% and Zn d 14%) | C2 (Zn s 44%, Se s 14% and Se p 10%) | 0.3350, 0.0000, 0.0000 | 0.2806 | 0.0000 | 0.0000 | allowed |

The lowest transition, at (0, 0, 0.5), goes from Se p 74% to Sb p 42%, Se s 16%, Zn s 13% and Se p 12%. It is allowed, with f = 0.566 along z.

#### The spectrum

These are rows of VASP's imaginary part, every 0.1 eV and then every 0.5, on the 10×6×3 mesh, from just under the gap, before any shift.

```
  frequency dependent IMAGINARY DIELECTRIC FUNCTION (independent particle, no local field effects) density-density
     E(ev)      X         Y         Z        XY        YZ        ZX
    1.700000    0.000000    0.000000    0.000000    0.000000    0.000000    0.000000
    1.800000    0.000000    0.000000    0.000000    0.000000    0.000000    0.000000
    1.900000    0.000000    0.000000    0.000000    0.000000    0.000000    0.000000
    2.000000    0.000584    0.021175    0.054117    0.000528    0.000854   -0.001251
    2.100000    0.002180    0.088273    0.209960    0.001469   -0.014373   -0.002939
    2.200000    0.042883    0.254164    0.412515    0.008699   -0.129768   -0.004692
    2.300000    0.153745    1.102761    0.930817    0.015403   -0.749638   -0.006190
    2.400000    0.555032    1.569014    1.102069    0.006607   -1.018951   -0.003066
    2.500000    0.654636    1.640388    1.080763   -0.003359   -1.043265   -0.003390
    2.600000    1.092558    1.683561    1.024869   -0.024780   -1.025450   -0.012061
    2.700000    2.163182    1.283879    0.802729    0.003241   -0.656838   -0.002317
    2.800000    3.004429    1.368145    0.824096   -0.018649   -0.546192   -0.031184
    2.900000    4.017920    1.349287    0.754730    0.065949   -0.428584    0.007656
    3.000000    5.810442    1.381927    0.658828    0.083999   -0.289067   -0.074945
    3.100000    7.528963    1.887203    0.888136   -0.002852   -0.436458   -0.020703
    3.200000    5.436254    2.104727    1.069209    0.082649   -0.608438    0.006207
    3.300000    7.488200    2.809168    1.449960    0.070505   -0.956614   -0.011515
    3.400000    6.053987    3.134859    1.903997    0.016667   -1.094835    0.022693
    3.500000    5.261382    3.289863    2.106978   -0.002405   -1.078697    0.052088
    3.600000    5.098801    3.452535    2.501921   -0.019529   -1.001786    0.034429
    3.700000    5.898703    3.558677    2.531339    0.041558   -1.012726    0.006530
    3.800000    6.654803    5.166902    3.041318   -0.026836   -1.413459   -0.077082
    3.900000    5.532382    4.713422    3.572648   -0.115610   -1.506183   -0.027832
    4.000000    4.695623    7.611667    4.237160    0.026036   -1.597518   -0.067481
    4.100000    5.394700    6.734956    4.422741   -0.061566   -1.933116    0.181358
    4.200000    5.168238    6.046511    4.336330    0.024552   -2.024724    0.028290
    4.300000    5.015299    5.852972    4.254109    0.064123   -1.861469   -0.001469
    4.400000    5.621845    6.183220    4.969498    0.009391   -2.122636    0.047790
    4.500000    6.682473    5.903723    5.579072    0.045234   -1.800381   -0.067120
    4.600000    7.194648    5.266807    5.826660    0.011817   -1.559755    0.045286
    4.700000    6.760021    4.485851    5.810815   -0.042890   -1.206642    0.078072
    4.800000    6.757540    4.456233    5.827814   -0.071952   -0.520181    0.082237
    4.900000    6.877980    5.265254    6.681310    0.057442   -0.340411   -0.063701
    5.000000    6.091396    4.850834    5.701569    0.091340    0.054481   -0.006679
    5.100000    5.715763    5.427028    6.504495    0.090779    0.224817   -0.054328
    5.200000    5.705488    5.062407    6.180606   -0.006761    0.349530   -0.069417
    5.300000    6.364108    5.909119    6.645160    0.062024    0.728170   -0.027964
    5.400000    7.471711    6.666580    7.936564   -0.005555    0.874682    0.067729
    5.500000    7.322545    6.975670    8.038964    0.005671    1.122145    0.013065
    5.600000    7.208848    7.010767    6.945016    0.019177    1.132102    0.066112
    5.700000    7.317773    8.230308    7.367577   -0.132458    1.563132    0.013352
    5.800000    6.154835    7.632604    6.738261   -0.219347    1.126294   -0.039070
    5.900000    5.634817    9.587853    7.234484   -0.111104    1.362177    0.021321
    6.000000    5.635186    8.506102    6.368835   -0.082221    1.050120    0.033016
    6.100000    5.378149    7.314555    5.516820    0.006558    1.086657   -0.011881
    6.200000    5.395670    7.112806    5.498917   -0.019939    1.185613   -0.011141
    6.300000    6.171199    7.372104    5.602994    0.013468    1.098051    0.003427
    6.400000    5.907740    6.224780    5.016641    0.019284    0.887566   -0.020525
    6.500000    6.255787    6.344838    5.215619   -0.016391    0.752721   -0.004592
    6.600000    5.928651    5.524405    4.622544   -0.052750    0.811442   -0.012012
    6.700000    5.761222    5.281592    4.692761   -0.050758    0.738953   -0.009136
    6.800000    6.261257    5.341732    5.406343    0.031418    0.575762    0.010730
    6.900000    5.520509    5.010496    5.435544   -0.001949    0.411458    0.045031
    7.000000    5.686616    5.088440    5.647660    0.011144    0.667153   -0.037201
    7.100000    5.718825    4.780204    5.414278    0.016644    0.493022   -0.042723
    7.200000    5.946598    5.182991    6.301234    0.010614    0.306622   -0.047284
    7.300000    6.065338    5.447217    5.217924    0.042766    0.211652   -0.009805
    7.400000    5.458306    5.575805    5.283986   -0.062540    0.277040    0.026288
    7.500000    4.668608    5.517301    5.606684    0.007522   -0.203323   -0.031673
    7.600000    4.484909    5.525184    5.971402   -0.022434    0.038824    0.021194
    7.700000    4.448757    4.804320    6.500420   -0.015502    0.217881    0.002803
    7.800000    4.593832    5.127674    6.420452   -0.017810    0.360303   -0.015436
    7.900000    4.873139    4.827664    5.849571   -0.030811    0.401786    0.005660
    8.000000    4.387586    4.621985    5.741880    0.035714    0.303017   -0.031893
    8.100000    4.236228    4.906672    5.710328    0.002231    0.341906   -0.007721
    8.200000    3.963063    5.160554    5.583357    0.001375    0.400144   -0.015866
    8.300000    3.833563    4.922805    5.408169    0.030814    0.061572    0.025008
    8.400000    3.767172    4.495020    5.267846   -0.017773    0.166657    0.015224
    8.500000    3.677544    4.232455    5.079278   -0.014109    0.065817    0.021306
    8.600000    3.814122    4.676395    5.782291   -0.008533    0.012274   -0.009577
    8.700000    3.928566    4.685151    5.662227   -0.003727    0.012236   -0.030397
    8.800000    3.662292    4.403843    5.275484    0.029255    0.158724    0.025072
    8.900000    3.725774    4.244041    5.161434   -0.007324    0.226535    0.014727
    9.000000    3.391181    4.213934    4.897190    0.005218    0.075102    0.019811
    9.100000    3.606717    4.218546    5.123777    0.010798   -0.219672    0.028636
    9.200000    3.476288    3.615784    4.317448   -0.033483   -0.145863    0.013084
    9.300000    3.623085    3.965061    4.466405   -0.001821   -0.176229    0.010810
    9.400000    3.427721    3.704304    4.104763   -0.002122   -0.135766    0.003316
    9.500000    3.350043    3.789399    4.283730    0.026198   -0.250741   -0.005175
    9.600000    3.414879    3.678503    4.016223   -0.010057   -0.200577    0.005589
    9.700000    3.088630    3.300694    3.475339    0.007238   -0.028879   -0.016228
    9.800000    3.127163    3.309627    3.530586    0.011673    0.053692   -0.027056
    9.900000    3.012719    3.452437    3.652317    0.010098    0.284724    0.010607
   10.000000    2.994499    2.947955    3.208691    0.011512    0.064493    0.003642
   10.100000    3.052548    2.981689    2.933029   -0.015286    0.099258   -0.001211
   10.200000    3.021113    2.891791    2.892919   -0.007210    0.074259    0.007252
   10.300000    2.801165    2.703500    2.734656   -0.006376    0.132900   -0.004931
   10.400000    2.926309    2.954510    2.756097   -0.011388    0.076636    0.006541
   10.500000    2.789459    3.074013    2.697237    0.003294    0.002787    0.003185
   10.600000    2.857983    3.096254    2.764248    0.013124   -0.031472   -0.002699
   10.700000    2.926105    2.937050    2.739994   -0.011823   -0.090712    0.019830
   10.800000    2.919762    2.973576    2.786250    0.002936   -0.097563    0.007009
   10.900000    2.863727    2.907594    2.781622    0.007703   -0.057070   -0.008753
   11.000000    2.827795    2.815487    2.695841   -0.001741   -0.037380   -0.000402
   11.100000    2.716140    2.857328    2.558198   -0.000724    0.029021    0.002643
   11.200000    2.656257    2.644226    2.303154   -0.001511   -0.006589    0.014828
   11.300000    2.601031    2.424065    2.116413   -0.008246   -0.037117   -0.007987
   11.400000    2.678429    2.500460    2.069553   -0.009499   -0.073207   -0.009922
   11.500000    2.630172    2.461186    2.113434    0.002534   -0.021913    0.001787
   11.600000    2.411488    2.268413    2.027047   -0.005493   -0.038325    0.003013
   11.700000    2.264597    2.143248    2.058050    0.006416    0.007419   -0.003312
   11.800000    2.411371    2.077347    1.999714    0.003900    0.036601   -0.002477
   11.900000    2.110233    2.150593    1.956050    0.004812    0.061121   -0.005067
   12.000000    2.115941    1.978800    1.901939   -0.000690    0.048076    0.002399
   12.500000    1.658168    1.636940    1.717867    0.000147   -0.011666   -0.006047
   13.000000    1.360676    1.303419    1.515167   -0.002777   -0.055366    0.000524
   13.500000    1.252750    1.196624    1.282664    0.001267   -0.009091   -0.001877
   14.000000    1.052706    1.019360    1.046609   -0.002303   -0.034304    0.001148
   14.500000    0.921342    1.030461    1.017760    0.000700   -0.032226    0.001272
   15.000000    0.852392    0.942258    0.888780   -0.000506   -0.015740    0.000361
   15.500000    0.812842    0.851330    0.810886   -0.000420    0.008989   -0.000592
   16.000000    0.787277    0.753858    0.713192   -0.000196    0.022148   -0.000766
   16.500000    0.707198    0.741624    0.679717   -0.001131   -0.020267   -0.002413
   17.000000    0.611712    0.622712    0.611987   -0.001140    0.008614    0.001194
   17.500000    0.589044    0.567855    0.594394    0.000693   -0.000792    0.001308
   18.000000    0.531233    0.542642    0.570280   -0.001935   -0.026057   -0.000283
   18.500000    0.536044    0.499138    0.477221   -0.000174   -0.003606    0.001598
   19.000000    0.479895    0.439497    0.445787    0.000269   -0.003918   -0.001177
   19.500000    0.458503    0.400444    0.432506   -0.000210    0.004385   -0.000036
   20.000000    0.438597    0.390133    0.398437    0.000022    0.001948   -0.000542
   20.500000    0.421801    0.385850    0.386046    0.001794   -0.008935   -0.001406
   21.000000    0.359803    0.357605    0.344944   -0.000309   -0.012805    0.000635
   21.500000    0.321696    0.322439    0.310088   -0.000281   -0.000475   -0.000563
   22.000000    0.282910    0.283345    0.280655    0.000289   -0.007777   -0.000282
   22.500000    0.269328    0.268873    0.255101   -0.000877    0.000678    0.000299
   23.000000    0.256106    0.232086    0.233926   -0.000192   -0.001734   -0.000484
   23.500000    0.235606    0.218546    0.218493    0.000632   -0.001581   -0.000331
   24.000000    0.206328    0.200659    0.202226   -0.000515   -0.001740    0.000016
   24.500000    0.181065    0.180169    0.183349   -0.000227   -0.000957    0.000071
```

Every transition under 30 eV was moved up by the 0.481 eV that brings the gap to HSE06's, with its dipole kept, and ε₁ was found again. That takes the mean static permittivity from 5.85 to 5.46, with principal values from 4.96 to 5.84.

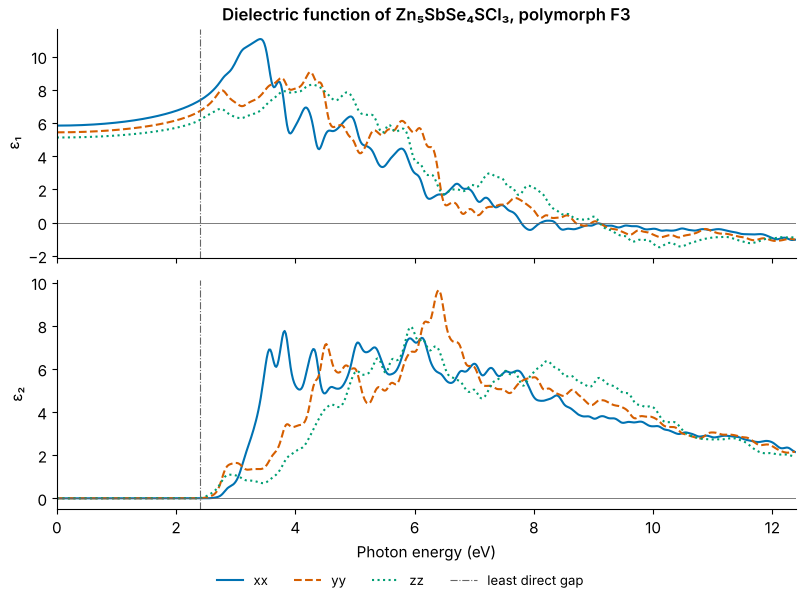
Ordering F3-1 (Pm). The real (top) and imaginary (bottom) diagonal parts of the dielectric tensor from independent transitions in r²SCAN+rVV10, moved up by 0.48 eV to HSE06's gap, smoothed by 0.05 eV.

The table gives the tensor that results, in the axes above, each value as a mean over 0.02 eV. The complex index is n + ik = √ε, the absorption coefficient is α = 4πk/λ, and the reflectance face on is |(√ε − 1)/(√ε + 1)|². In the table n, k and α are those of the mean of the tensor's diagonal, and R is the mean over its three principal polarisations.

| Energy (eV) | ε₁ xx | ε₁ yy | ε₁ zz | ε₁ xy | ε₁ xz | ε₁ yz | ε₂ xx | ε₂ yy | ε₂ zz | ε₂ xy | ε₂ xz | ε₂ yz | n | k | α (1/µm) | R (%) |
| --- | --- | --- | --- | --- | --- | --- | --- | --- | --- | --- | --- | --- | --- | --- | --- | --- |
| 0.0 | 5.84 | 5.43 | 5.12 | 0.00 | 0.00 | -0.27 | 0.00 | 0.00 | 0.00 | 0.00 | 0.00 | 0.00 | 2.337 | 0.000 | 0.00 | 16.0 |
| 0.5 | 5.88 | 5.47 | 5.15 | 0.00 | 0.00 | -0.28 | 0.00 | 0.00 | 0.00 | 0.00 | 0.00 | 0.00 | 2.345 | 0.000 | 0.00 | 16.1 |
| 1.0 | 6.02 | 5.58 | 5.24 | 0.00 | 0.00 | -0.30 | 0.00 | 0.00 | 0.00 | 0.00 | 0.00 | 0.00 | 2.369 | 0.000 | 0.00 | 16.5 |
| 1.4 | 6.21 | 5.73 | 5.37 | 0.00 | 0.00 | -0.33 | 0.00 | 0.00 | 0.00 | 0.00 | 0.00 | 0.00 | 2.402 | 0.000 | 0.00 | 17.0 |
| 1.5 | 6.28 | 5.79 | 5.41 | 0.00 | 0.00 | -0.35 | 0.00 | 0.00 | 0.00 | 0.00 | 0.00 | 0.00 | 2.413 | 0.000 | 0.00 | 17.1 |
| 1.6 | 6.35 | 5.84 | 5.46 | 0.00 | 0.00 | -0.36 | 0.00 | 0.00 | 0.00 | 0.00 | 0.00 | 0.00 | 2.425 | 0.000 | 0.00 | 17.3 |
| 1.7 | 6.43 | 5.91 | 5.51 | 0.00 | 0.00 | -0.37 | 0.00 | 0.00 | 0.00 | 0.00 | 0.00 | 0.00 | 2.439 | 0.000 | 0.00 | 17.5 |
| 1.8 | 6.52 | 5.98 | 5.57 | 0.00 | 0.00 | -0.39 | 0.00 | 0.00 | 0.00 | 0.00 | 0.00 | 0.00 | 2.453 | 0.000 | 0.00 | 17.7 |
| 1.9 | 6.61 | 6.06 | 5.63 | 0.00 | 0.00 | -0.41 | 0.00 | 0.00 | 0.00 | 0.00 | 0.00 | 0.00 | 2.470 | 0.000 | 0.00 | 17.9 |
| 2.0 | 6.73 | 6.15 | 5.70 | 0.01 | 0.00 | -0.44 | 0.00 | 0.00 | 0.00 | 0.00 | 0.00 | 0.00 | 2.489 | 0.000 | 0.00 | 18.2 |
| 2.1 | 6.85 | 6.25 | 5.79 | 0.01 | 0.00 | -0.47 | 0.00 | 0.00 | 0.00 | 0.00 | 0.00 | 0.00 | 2.510 | 0.000 | 0.00 | 18.4 |
| 2.2 | 7.00 | 6.38 | 5.89 | 0.01 | 0.00 | -0.51 | 0.00 | 0.00 | 0.00 | 0.00 | 0.00 | 0.00 | 2.534 | 0.000 | 0.00 | 18.8 |
| 2.3 | 7.16 | 6.52 | 6.01 | 0.01 | 0.00 | -0.55 | 0.00 | 0.00 | 0.00 | 0.00 | 0.00 | 0.00 | 2.562 | 0.000 | 0.00 | 19.2 |
| 2.4 | 7.36 | 6.71 | 6.17 | 0.01 | 0.00 | -0.62 | 0.00 | 0.00 | 0.00 | 0.00 | 0.00 | 0.00 | 2.597 | 0.000 | 0.00 | 19.6 |
| 2.5 | 7.59 | 6.96 | 6.41 | 0.01 | -0.01 | -0.71 | 0.00 | 0.03 | 0.08 | 0.00 | 0.00 | 0.00 | 2.643 | 0.007 | 0.19 | 20.3 |
| 2.6 | 7.89 | 7.26 | 6.60 | 0.01 | -0.01 | -0.87 | 0.01 | 0.10 | 0.24 | 0.00 | 0.00 | -0.02 | 2.692 | 0.022 | 0.57 | 20.9 |
| 2.7 | 8.26 | 7.74 | 6.82 | 0.01 | 0.00 | -1.16 | 0.05 | 0.33 | 0.48 | 0.01 | 0.00 | -0.19 | 2.759 | 0.052 | 1.42 | 21.7 |
| 2.8 | 8.82 | 8.07 | 6.83 | 0.00 | 0.00 | -1.25 | 0.21 | 1.46 | 1.08 | 0.02 | -0.01 | -0.98 | 2.817 | 0.163 | 4.62 | 22.7 |
| 2.9 | 9.03 | 7.45 | 6.49 | 0.00 | 0.00 | -0.74 | 0.55 | 1.58 | 1.10 | 0.01 | 0.00 | -1.03 | 2.774 | 0.195 | 5.72 | 22.3 |
| 3.0 | 9.66 | 7.22 | 6.34 | 0.00 | -0.01 | -0.45 | 0.73 | 1.65 | 1.07 | -0.01 | 0.00 | -1.04 | 2.790 | 0.206 | 6.27 | 22.5 |
| 3.1 | 10.55 | 6.85 | 6.21 | 0.03 | 0.00 | -0.05 | 1.43 | 1.54 | 0.94 | -0.01 | -0.01 | -0.90 | 2.814 | 0.231 | 7.26 | 22.7 |
| 3.2 | 10.61 | 7.20 | 6.45 | 0.01 | -0.02 | -0.15 | 2.31 | 1.30 | 0.82 | -0.01 | -0.01 | -0.63 | 2.855 | 0.259 | 8.40 | 23.2 |
| 3.3 | 10.84 | 7.35 | 6.53 | 0.07 | 0.01 | -0.17 | 3.16 | 1.37 | 0.81 | -0.01 | -0.03 | -0.52 | 2.887 | 0.308 | 10.32 | 23.7 |
| 3.4 | 11.07 | 7.55 | 6.68 | 0.04 | -0.03 | -0.24 | 4.24 | 1.34 | 0.74 | 0.07 | 0.00 | -0.41 | 2.927 | 0.359 | 12.39 | 24.3 |
| 3.5 | 10.86 | 7.98 | 7.06 | -0.01 | 0.02 | -0.46 | 6.23 | 1.41 | 0.68 | 0.10 | -0.07 | -0.30 | 2.975 | 0.466 | 16.52 | 25.6 |
| 3.6 | 7.90 | 8.36 | 7.38 | 0.01 | 0.07 | -0.71 | 7.51 | 2.05 | 0.96 | -0.03 | 0.01 | -0.52 | 2.872 | 0.611 | 22.28 | 26.0 |
| 3.7 | 8.76 | 8.53 | 7.67 | -0.02 | 0.03 | -0.79 | 5.71 | 2.18 | 1.13 | 0.08 | 0.00 | -0.65 | 2.930 | 0.513 | 19.23 | 25.7 |
| 3.8 | 8.23 | 8.96 | 8.01 | -0.12 | 0.08 | -0.88 | 8.17 | 3.06 | 1.58 | 0.07 | -0.02 | -1.06 | 2.985 | 0.715 | 27.55 | 27.8 |
| 3.9 | 5.04 | 7.89 | 7.81 | 0.01 | -0.02 | -0.33 | 5.88 | 3.19 | 1.98 | 0.00 | 0.03 | -1.12 | 2.716 | 0.678 | 26.80 | 25.0 |
| 4.0 | 5.78 | 8.09 | 7.85 | 0.02 | 0.00 | -0.24 | 5.13 | 3.33 | 2.13 | 0.00 | 0.06 | -1.05 | 2.766 | 0.638 | 25.87 | 24.8 |
| 4.1 | 6.37 | 8.12 | 7.75 | 0.00 | -0.05 | -0.34 | 4.84 | 3.35 | 2.26 | -0.01 | 0.03 | -1.03 | 2.793 | 0.623 | 25.90 | 24.8 |
| 4.2 | 7.07 | 8.86 | 8.23 | -0.04 | -0.12 | -0.41 | 6.24 | 3.70 | 2.76 | 0.03 | 0.00 | -1.02 | 2.928 | 0.723 | 30.77 | 27.0 |
| 4.3 | 6.45 | 9.19 | 8.38 | 0.02 | -0.02 | -0.57 | 6.77 | 5.36 | 3.16 | -0.02 | -0.07 | -1.49 | 2.957 | 0.862 | 37.56 | 28.4 |
| 4.4 | 4.07 | 8.69 | 8.20 | 0.02 | 0.02 | -0.04 | 5.22 | 5.03 | 3.67 | -0.04 | -0.06 | -1.55 | 2.773 | 0.836 | 37.29 | 26.5 |
| 4.5 | 5.36 | 7.35 | 7.77 | -0.01 | 0.08 | -0.28 | 4.68 | 7.88 | 4.25 | 0.01 | -0.07 | -1.77 | 2.798 | 1.001 | 45.64 | 27.4 |
| 4.6 | 5.39 | 5.48 | 7.47 | 0.08 | -0.03 | 0.34 | 5.65 | 6.45 | 4.82 | -0.02 | 0.21 | -2.05 | 2.686 | 1.050 | 48.95 | 27.3 |
| 4.7 | 5.58 | 5.71 | 7.27 | 0.04 | -0.03 | 0.57 | 5.16 | 5.87 | 4.23 | 0.04 | 0.02 | -1.93 | 2.665 | 0.955 | 45.49 | 26.3 |
| 4.8 | 6.10 | 6.05 | 7.70 | -0.08 | 0.03 | 0.66 | 5.16 | 6.01 | 4.30 | 0.02 | 0.02 | -1.89 | 2.739 | 0.942 | 45.83 | 26.9 |
| 4.9 | 6.37 | 4.98 | 7.94 | -0.03 | -0.04 | 1.15 | 5.69 | 5.97 | 5.20 | 0.03 | 0.04 | -2.12 | 2.736 | 1.027 | 50.99 | 27.9 |
| 5.0 | 6.44 | 5.14 | 7.46 | -0.17 | 0.06 | 1.56 | 7.20 | 6.38 | 6.01 | -0.06 | -0.04 | -1.96 | 2.780 | 1.175 | 59.54 | 29.9 |
| 5.1 | 4.55 | 3.99 | 6.45 | -0.04 | 0.08 | 2.03 | 6.94 | 4.89 | 5.60 | -0.01 | 0.07 | -1.42 | 2.516 | 1.155 | 59.68 | 27.7 |
| 5.2 | 4.64 | 4.68 | 6.45 | -0.01 | 0.02 | 2.24 | 6.78 | 4.27 | 5.87 | -0.04 | 0.09 | -1.12 | 2.546 | 1.108 | 58.38 | 27.3 |
| 5.3 | 4.52 | 5.75 | 6.71 | 0.04 | -0.04 | 2.10 | 6.90 | 4.59 | 5.95 | -0.05 | 0.01 | -0.54 | 2.624 | 1.108 | 59.50 | 27.7 |
| 5.4 | 3.36 | 5.35 | 5.70 | 0.04 | -0.01 | 2.31 | 6.69 | 5.26 | 6.65 | 0.05 | -0.07 | -0.30 | 2.515 | 1.233 | 67.48 | 28.5 |
| 5.5 | 3.26 | 5.32 | 5.31 | 0.03 | -0.07 | 2.27 | 6.00 | 4.81 | 5.52 | 0.11 | -0.03 | 0.17 | 2.426 | 1.122 | 62.53 | 26.2 |
| 5.6 | 3.95 | 5.65 | 5.99 | -0.12 | -0.07 | 2.00 | 5.89 | 5.83 | 7.08 | 0.05 | -0.07 | 0.53 | 2.582 | 1.214 | 68.90 | 28.0 |
| 5.7 | 4.36 | 5.66 | 5.46 | 0.00 | 0.01 | 1.78 | 5.84 | 5.04 | 6.19 | 0.00 | -0.07 | 0.29 | 2.534 | 1.122 | 64.84 | 26.5 |
| 5.8 | 4.59 | 6.25 | 5.64 | -0.05 | 0.07 | 1.85 | 6.50 | 6.14 | 6.62 | 0.07 | -0.02 | 0.80 | 2.641 | 1.216 | 71.47 | 28.4 |
| 5.9 | 3.70 | 5.67 | 5.13 | -0.08 | 0.02 | 1.81 | 7.51 | 6.63 | 8.09 | -0.04 | 0.07 | 1.03 | 2.616 | 1.417 | 84.74 | 30.8 |
| 6.0 | 2.79 | 5.05 | 3.36 | -0.06 | 0.03 | 1.51 | 7.11 | 6.64 | 7.61 | 0.00 | 0.03 | 1.26 | 2.426 | 1.467 | 89.22 | 30.3 |
| 6.1 | 2.91 | 6.14 | 3.95 | -0.10 | -0.02 | 1.25 | 7.42 | 7.45 | 7.27 | 0.06 | 0.08 | 1.16 | 2.539 | 1.453 | 89.85 | 30.9 |
| 6.2 | 1.22 | 4.39 | 2.49 | -0.08 | -0.05 | 0.70 | 6.93 | 8.04 | 6.97 | -0.15 | 0.01 | 1.49 | 2.291 | 1.596 | 100.30 | 31.7 |
| 6.3 | 1.50 | 5.12 | 3.10 | 0.00 | 0.00 | 0.59 | 6.07 | 8.17 | 6.93 | -0.23 | -0.01 | 1.11 | 2.345 | 1.504 | 96.04 | 30.5 |
| 6.4 | 1.87 | 3.30 | 1.97 | 0.09 | -0.03 | 0.52 | 5.66 | 9.64 | 7.05 | -0.08 | 0.01 | 1.45 | 2.259 | 1.649 | 106.97 | 31.8 |
| 6.5 | 1.59 | 0.82 | 1.55 | 0.08 | -0.01 | 0.35 | 5.53 | 8.13 | 6.15 | -0.05 | 0.04 | 1.07 | 2.007 | 1.645 | 108.39 | 31.3 |
| 6.6 | 1.97 | 1.26 | 2.13 | 0.02 | -0.01 | 0.39 | 5.35 | 7.26 | 5.57 | 0.00 | -0.02 | 1.14 | 2.013 | 1.506 | 100.72 | 28.7 |
| 6.7 | 2.47 | 1.32 | 1.97 | 0.05 | 0.00 | -0.09 | 5.52 | 7.26 | 5.43 | -0.02 | 0.00 | 1.07 | 2.036 | 1.491 | 101.25 | 28.5 |
| 6.8 | 1.86 | 0.06 | 1.75 | 0.00 | -0.02 | 0.08 | 6.06 | 6.94 | 5.47 | 0.00 | 0.01 | 1.19 | 1.937 | 1.590 | 109.57 | 30.3 |
| 6.9 | 2.14 | 0.85 | 2.04 | 0.01 | 0.01 | -0.19 | 6.05 | 6.20 | 4.98 | 0.02 | 0.00 | 0.90 | 1.957 | 1.467 | 102.62 | 28.1 |
| 7.0 | 1.77 | 0.62 | 2.20 | -0.03 | -0.02 | -0.05 | 6.42 | 6.42 | 5.69 | -0.06 | -0.03 | 0.82 | 1.987 | 1.554 | 110.28 | 29.9 |
| 7.1 | 0.99 | 0.35 | 2.27 | 0.03 | 0.01 | -0.24 | 5.53 | 5.29 | 4.54 | -0.04 | -0.02 | 0.75 | 1.798 | 1.424 | 102.47 | 27.2 |
| 7.2 | 1.64 | 0.90 | 2.91 | 0.06 | 0.04 | -0.28 | 5.89 | 5.24 | 4.79 | -0.05 | 0.00 | 0.74 | 1.927 | 1.378 | 100.53 | 26.6 |
| 7.3 | 1.09 | 0.92 | 2.94 | 0.02 | 0.00 | -0.32 | 6.28 | 5.33 | 5.52 | 0.02 | 0.04 | 0.55 | 1.948 | 1.465 | 108.42 | 28.4 |
| 7.4 | 0.96 | 1.10 | 2.73 | 0.02 | -0.05 | -0.18 | 5.47 | 5.05 | 5.53 | -0.01 | 0.04 | 0.40 | 1.895 | 1.411 | 105.86 | 27.2 |
| 7.5 | 1.17 | 1.06 | 2.86 | 0.03 | -0.03 | -0.30 | 5.85 | 5.11 | 5.84 | 0.03 | -0.05 | 0.66 | 1.943 | 1.441 | 109.56 | 27.8 |
| 7.6 | 0.65 | 1.24 | 2.05 | 0.02 | 0.01 | -0.42 | 5.64 | 4.71 | 5.19 | 0.02 | -0.04 | 0.47 | 1.825 | 1.420 | 109.35 | 27.1 |
| 7.7 | 0.46 | 1.49 | 1.54 | 0.00 | 0.04 | -0.38 | 5.88 | 5.18 | 5.99 | 0.01 | -0.05 | 0.30 | 1.867 | 1.522 | 118.80 | 29.2 |
| 7.8 | -0.24 | 1.29 | 1.70 | 0.00 | 0.04 | -0.31 | 5.84 | 5.47 | 5.07 | 0.06 | 0.01 | 0.24 | 1.796 | 1.520 | 120.19 | 29.4 |
| 7.9 | -0.47 | 1.05 | 2.48 | 0.01 | -0.03 | -0.53 | 5.32 | 5.56 | 5.65 | -0.04 | 0.01 | 0.19 | 1.820 | 1.514 | 121.22 | 30.0 |
| 8.0 | -0.34 | 0.86 | 2.25 | -0.01 | 0.02 | -0.27 | 4.56 | 5.61 | 5.78 | 0.01 | -0.02 | -0.26 | 1.778 | 1.496 | 121.30 | 29.5 |
| 8.1 | 0.00 | 0.09 | 1.79 | 0.00 | 0.01 | 0.16 | 4.55 | 5.43 | 6.01 | -0.02 | 0.02 | 0.12 | 1.731 | 1.540 | 126.41 | 30.1 |
| 8.2 | 0.17 | 0.68 | 1.49 | 0.00 | -0.02 | 0.09 | 4.53 | 4.99 | 6.54 | -0.01 | 0.00 | 0.25 | 1.759 | 1.521 | 126.42 | 29.3 |
| 8.3 | 0.10 | 0.16 | 0.82 | 0.00 | 0.02 | -0.05 | 4.50 | 4.93 | 6.14 | 0.01 | 0.00 | 0.34 | 1.668 | 1.556 | 130.89 | 30.1 |
| 8.4 | -0.18 | 0.34 | 0.83 | 0.03 | -0.02 | -0.16 | 4.89 | 4.87 | 5.98 | -0.02 | -0.02 | 0.39 | 1.671 | 1.569 | 133.61 | 30.5 |
| 8.5 | -0.51 | 0.35 | 0.33 | -0.01 | 0.01 | -0.17 | 4.23 | 4.55 | 5.52 | 0.03 | -0.02 | 0.29 | 1.553 | 1.535 | 132.28 | 30.2 |
| 8.6 | -0.37 | 0.43 | 0.53 | -0.01 | 0.01 | -0.14 | 4.23 | 4.98 | 5.68 | 0.01 | -0.01 | 0.36 | 1.606 | 1.544 | 134.57 | 30.2 |
| 8.7 | -0.41 | -0.25 | 0.14 | 0.00 | 0.04 | -0.40 | 3.96 | 5.04 | 5.49 | 0.00 | 0.00 | 0.30 | 1.527 | 1.582 | 139.52 | 31.4 |
| 8.8 | -0.28 | -0.26 | 0.17 | -0.02 | 0.03 | -0.35 | 3.86 | 4.82 | 5.43 | 0.02 | 0.03 | 0.05 | 1.513 | 1.553 | 138.52 | 30.8 |
| 8.9 | -0.09 | -0.21 | 0.14 | -0.01 | -0.01 | -0.33 | 3.79 | 4.42 | 5.20 | -0.03 | 0.01 | 0.12 | 1.486 | 1.504 | 135.71 | 29.6 |
| 9.0 | -0.22 | 0.12 | 0.48 | 0.01 | -0.01 | -0.31 | 3.58 | 4.25 | 5.14 | -0.01 | 0.01 | 0.01 | 1.492 | 1.449 | 132.20 | 28.4 |
| 9.1 | -0.03 | -0.11 | -0.10 | 0.01 | -0.02 | -0.21 | 3.88 | 4.60 | 5.71 | -0.01 | -0.02 | 0.01 | 1.525 | 1.551 | 143.08 | 30.4 |
| 9.2 | -0.26 | -0.30 | -0.49 | 0.02 | 0.03 | -0.17 | 3.85 | 4.59 | 5.52 | 0.01 | 0.00 | -0.04 | 1.469 | 1.584 | 147.70 | 31.6 |
| 9.3 | -0.13 | -0.38 | -0.43 | -0.01 | -0.01 | -0.02 | 3.72 | 4.37 | 5.32 | 0.02 | 0.01 | 0.27 | 1.444 | 1.548 | 145.93 | 30.8 |
| 9.4 | -0.32 | -0.37 | -0.73 | 0.01 | 0.01 | -0.32 | 3.68 | 4.28 | 5.12 | 0.01 | 0.01 | 0.22 | 1.398 | 1.558 | 148.46 | 31.4 |
| 9.5 | -0.15 | -0.59 | -0.85 | -0.02 | 0.00 | -0.39 | 3.46 | 4.20 | 4.84 | -0.01 | 0.02 | 0.05 | 1.355 | 1.538 | 148.04 | 31.3 |
| 9.6 | -0.22 | -0.85 | -1.07 | -0.03 | -0.03 | -0.29 | 3.60 | 4.04 | 5.02 | -0.01 | 0.00 | -0.21 | 1.335 | 1.580 | 153.76 | 32.6 |
| 9.7 | -0.20 | -0.54 | -1.13 | 0.02 | -0.01 | -0.24 | 3.57 | 3.62 | 4.30 | -0.02 | 0.01 | -0.15 | 1.276 | 1.500 | 147.47 | 31.2 |
| 9.8 | -0.31 | -0.57 | -1.09 | 0.01 | 0.00 | -0.18 | 3.56 | 3.90 | 4.39 | 0.01 | 0.00 | -0.19 | 1.294 | 1.527 | 151.63 | 31.7 |
| 9.9 | -0.47 | -0.51 | -0.93 | 0.02 | -0.01 | -0.19 | 3.39 | 3.75 | 4.17 | 0.00 | 0.00 | -0.19 | 1.262 | 1.493 | 149.85 | 31.2 |
| 10.0 | -0.39 | -0.76 | -1.29 | -0.02 | -0.02 | -0.01 | 3.30 | 3.69 | 4.18 | 0.01 | -0.02 | -0.24 | 1.224 | 1.520 | 154.08 | 32.3 |
| 10.1 | -0.46 | -0.92 | -1.60 | 0.00 | 0.00 | 0.16 | 3.42 | 3.61 | 3.87 | -0.02 | 0.01 | -0.15 | 1.177 | 1.543 | 157.92 | 33.7 |
| 10.2 | -0.41 | -0.80 | -1.26 | 0.00 | -0.02 | 0.11 | 3.09 | 3.27 | 3.45 | 0.01 | -0.02 | -0.03 | 1.128 | 1.448 | 149.72 | 31.8 |
| 10.3 | -0.53 | -0.77 | -1.23 | -0.01 | 0.02 | 0.09 | 3.06 | 3.29 | 3.50 | 0.01 | -0.01 | 0.04 | 1.128 | 1.455 | 151.88 | 32.0 |
| 10.4 | -0.48 | -0.94 | -1.46 | -0.01 | 0.00 | 0.01 | 2.99 | 3.45 | 3.53 | 0.01 | 0.00 | 0.30 | 1.118 | 1.487 | 156.78 | 33.1 |
| 10.5 | -0.28 | -0.75 | -1.44 | -0.01 | -0.01 | -0.06 | 3.05 | 2.95 | 3.09 | 0.00 | 0.00 | 0.06 | 1.076 | 1.407 | 149.78 | 31.7 |
| 10.6 | -0.49 | -0.78 | -1.27 | 0.00 | 0.01 | -0.05 | 2.98 | 2.91 | 2.89 | -0.01 | 0.00 | 0.09 | 1.048 | 1.395 | 149.89 | 31.8 |
| 10.7 | -0.55 | -0.67 | -1.18 | 0.00 | 0.00 | -0.03 | 2.95 | 2.86 | 2.84 | 0.00 | 0.00 | 0.09 | 1.047 | 1.376 | 149.25 | 31.3 |
| 10.8 | -0.36 | -0.47 | -1.02 | -0.01 | 0.00 | -0.12 | 2.86 | 2.73 | 2.75 | -0.01 | 0.00 | 0.12 | 1.056 | 1.316 | 144.07 | 29.2 |
| 10.9 | -0.41 | -0.35 | -0.96 | 0.01 | 0.01 | -0.17 | 2.92 | 3.01 | 2.76 | -0.01 | 0.01 | 0.06 | 1.090 | 1.328 | 146.73 | 29.1 |
| 11.0 | -0.46 | -0.57 | -0.88 | 0.02 | 0.00 | -0.17 | 2.78 | 3.04 | 2.71 | 0.01 | 0.00 | -0.01 | 1.067 | 1.331 | 148.42 | 29.5 |
| 11.1 | -0.40 | -0.71 | -0.93 | -0.01 | 0.01 | -0.13 | 2.82 | 3.01 | 2.71 | 0.01 | -0.01 | -0.01 | 1.060 | 1.343 | 151.13 | 30.0 |
| 11.2 | -0.47 | -0.65 | -0.85 | 0.01 | -0.01 | -0.12 | 2.89 | 2.95 | 2.76 | 0.00 | 0.01 | -0.11 | 1.068 | 1.341 | 152.18 | 29.8 |
| 11.3 | -0.57 | -0.73 | -0.90 | 0.01 | -0.01 | -0.05 | 2.90 | 2.96 | 2.80 | 0.01 | 0.00 | -0.09 | 1.060 | 1.361 | 155.90 | 30.5 |
| 11.4 | -0.59 | -0.81 | -1.05 | 0.00 | 0.01 | 0.00 | 2.89 | 2.91 | 2.76 | 0.02 | -0.01 | -0.04 | 1.037 | 1.376 | 158.95 | 31.4 |
| 11.5 | -0.74 | -0.88 | -1.15 | -0.01 | 0.01 | -0.02 | 2.75 | 2.80 | 2.65 | -0.01 | 0.00 | -0.04 | 0.990 | 1.380 | 160.86 | 32.5 |
| 11.6 | -0.71 | -1.02 | -1.28 | 0.00 | 0.00 | -0.06 | 2.71 | 2.82 | 2.50 | 0.00 | 0.00 | 0.01 | 0.963 | 1.389 | 163.35 | 33.6 |
| 11.7 | -0.74 | -1.10 | -1.21 | 0.00 | -0.01 | -0.06 | 2.62 | 2.59 | 2.26 | 0.00 | 0.01 | 0.00 | 0.914 | 1.362 | 161.49 | 33.9 |
| 11.8 | -0.68 | -0.95 | -1.09 | 0.00 | -0.01 | -0.07 | 2.62 | 2.44 | 2.11 | 0.00 | 0.00 | -0.04 | 0.908 | 1.316 | 157.44 | 32.7 |
| 11.9 | -0.78 | -0.94 | -0.96 | 0.00 | 0.01 | -0.02 | 2.69 | 2.53 | 2.08 | -0.01 | -0.01 | -0.08 | 0.922 | 1.320 | 159.18 | 32.4 |
| 12.0 | -0.94 | -1.11 | -0.96 | 0.00 | 0.00 | 0.03 | 2.62 | 2.44 | 2.11 | -0.01 | 0.00 | 0.00 | 0.891 | 1.340 | 162.96 | 33.7 |
| 12.1 | -1.05 | -1.11 | -0.91 | 0.01 | 0.00 | 0.01 | 2.35 | 2.23 | 2.01 | 0.00 | 0.00 | -0.04 | 0.836 | 1.312 | 160.96 | 34.3 |
| 12.2 | -0.84 | -1.05 | -0.88 | 0.01 | 0.00 | 0.05 | 2.31 | 2.12 | 2.05 | 0.01 | 0.00 | 0.01 | 0.844 | 1.279 | 158.17 | 33.0 |
| 12.3 | -1.11 | -0.93 | -0.93 | 0.00 | 0.00 | 0.04 | 2.33 | 2.10 | 1.95 | 0.00 | 0.00 | 0.04 | 0.824 | 1.291 | 160.98 | 34.0 |
| 12.5 | -1.04 | -1.08 | -0.91 | 0.00 | 0.00 | 0.01 | 2.09 | 1.94 | 1.87 | 0.00 | 0.00 | 0.06 | 0.774 | 1.269 | 160.77 | 34.9 |
| 13.0 | -0.96 | -0.94 | -0.77 | 0.00 | 0.00 | -0.07 | 1.64 | 1.62 | 1.70 | 0.00 | 0.00 | -0.02 | 0.704 | 1.177 | 155.03 | 34.4 |
| 13.5 | -0.77 | -0.79 | -0.78 | 0.00 | 0.00 | -0.02 | 1.37 | 1.30 | 1.52 | 0.00 | 0.00 | -0.05 | 0.639 | 1.091 | 149.28 | 34.1 |
| 14.0 | -0.64 | -0.66 | -0.77 | 0.00 | 0.00 | -0.04 | 1.24 | 1.17 | 1.25 | 0.00 | 0.00 | -0.02 | 0.597 | 1.023 | 145.14 | 33.6 |
| 14.5 | -0.55 | -0.53 | -0.55 | 0.00 | 0.00 | 0.00 | 1.05 | 1.01 | 1.04 | 0.00 | 0.00 | -0.03 | 0.558 | 0.924 | 135.86 | 32.0 |
| 15.0 | -0.41 | -0.40 | -0.49 | 0.00 | 0.00 | 0.01 | 0.92 | 1.01 | 1.00 | 0.00 | 0.00 | -0.03 | 0.565 | 0.866 | 131.70 | 29.4 |
| 15.5 | -0.31 | -0.31 | -0.36 | 0.00 | 0.00 | 0.00 | 0.86 | 0.95 | 0.89 | 0.00 | 0.00 | -0.02 | 0.562 | 0.802 | 126.03 | 27.1 |
| 16.0 | -0.22 | -0.27 | -0.26 | 0.00 | 0.00 | 0.01 | 0.82 | 0.86 | 0.82 | 0.00 | 0.00 | 0.01 | 0.556 | 0.749 | 121.54 | 25.5 |
| 16.5 | -0.19 | -0.21 | -0.24 | 0.00 | 0.00 | -0.01 | 0.78 | 0.76 | 0.71 | 0.00 | 0.00 | 0.02 | 0.531 | 0.706 | 118.11 | 25.3 |
| 17.0 | -0.17 | -0.19 | -0.18 | 0.00 | 0.00 | -0.01 | 0.70 | 0.74 | 0.68 | 0.00 | 0.00 | -0.02 | 0.523 | 0.672 | 115.79 | 24.5 |
| 17.5 | -0.08 | -0.14 | -0.11 | 0.00 | 0.00 | 0.00 | 0.61 | 0.62 | 0.61 | 0.00 | 0.00 | 0.01 | 0.507 | 0.604 | 107.22 | 23.1 |
| 18.0 | -0.06 | -0.07 | -0.07 | 0.00 | 0.00 | -0.01 | 0.58 | 0.56 | 0.58 | 0.00 | 0.00 | 0.00 | 0.506 | 0.569 | 103.82 | 21.9 |
| 18.5 | 0.02 | -0.03 | -0.01 | 0.00 | 0.00 | 0.01 | 0.52 | 0.53 | 0.56 | 0.00 | 0.00 | -0.02 | 0.515 | 0.524 | 98.20 | 19.9 |
| 19.0 | 0.06 | 0.01 | 0.02 | 0.00 | 0.00 | 0.01 | 0.53 | 0.50 | 0.48 | 0.00 | 0.00 | -0.01 | 0.518 | 0.486 | 93.61 | 18.5 |
| 19.5 | 0.12 | 0.08 | 0.10 | 0.00 | 0.00 | 0.00 | 0.49 | 0.44 | 0.45 | 0.00 | 0.00 | 0.00 | 0.533 | 0.431 | 85.13 | 15.9 |
| 20.0 | 0.14 | 0.12 | 0.13 | 0.00 | 0.00 | 0.00 | 0.46 | 0.40 | 0.43 | 0.00 | 0.00 | 0.00 | 0.538 | 0.401 | 81.23 | 14.8 |
| 20.5 | 0.15 | 0.16 | 0.15 | 0.00 | 0.00 | -0.01 | 0.44 | 0.39 | 0.40 | 0.00 | 0.00 | 0.00 | 0.544 | 0.377 | 78.24 | 13.9 |
| 21.0 | 0.14 | 0.19 | 0.16 | 0.00 | 0.00 | -0.01 | 0.42 | 0.39 | 0.38 | 0.00 | 0.00 | -0.01 | 0.544 | 0.362 | 77.07 | 13.5 |
| 21.5 | 0.17 | 0.20 | 0.19 | 0.00 | 0.00 | 0.00 | 0.36 | 0.36 | 0.36 | 0.00 | 0.00 | -0.01 | 0.545 | 0.331 | 72.19 | 12.7 |
| 22.0 | 0.22 | 0.23 | 0.23 | 0.00 | 0.00 | -0.01 | 0.32 | 0.32 | 0.31 | 0.00 | 0.00 | 0.00 | 0.553 | 0.289 | 64.48 | 11.3 |
| 22.5 | 0.24 | 0.25 | 0.24 | 0.00 | 0.00 | 0.00 | 0.28 | 0.28 | 0.28 | 0.00 | 0.00 | -0.01 | 0.553 | 0.253 | 57.65 | 10.6 |
| 23.0 | 0.28 | 0.28 | 0.28 | 0.00 | 0.00 | 0.01 | 0.27 | 0.27 | 0.25 | 0.00 | 0.00 | 0.00 | 0.574 | 0.230 | 53.51 | 9.3 |
| 23.5 | 0.30 | 0.30 | 0.31 | 0.00 | 0.00 | 0.00 | 0.26 | 0.23 | 0.23 | 0.00 | 0.00 | 0.00 | 0.587 | 0.205 | 48.74 | 8.3 |
| 24.0 | 0.31 | 0.33 | 0.34 | 0.00 | 0.00 | 0.00 | 0.23 | 0.22 | 0.22 | 0.00 | 0.00 | 0.00 | 0.601 | 0.186 | 45.20 | 7.5 |
| 24.5 | 0.34 | 0.34 | 0.36 | 0.00 | 0.00 | 0.00 | 0.20 | 0.20 | 0.20 | 0.00 | 0.00 | 0.00 | 0.611 | 0.164 | 40.78 | 6.8 |
| 25.0 | 0.36 | 0.37 | 0.37 | 0.00 | 0.00 | 0.00 | 0.18 | 0.18 | 0.18 | 0.00 | 0.00 | 0.00 | 0.621 | 0.145 | 36.74 | 6.2 |

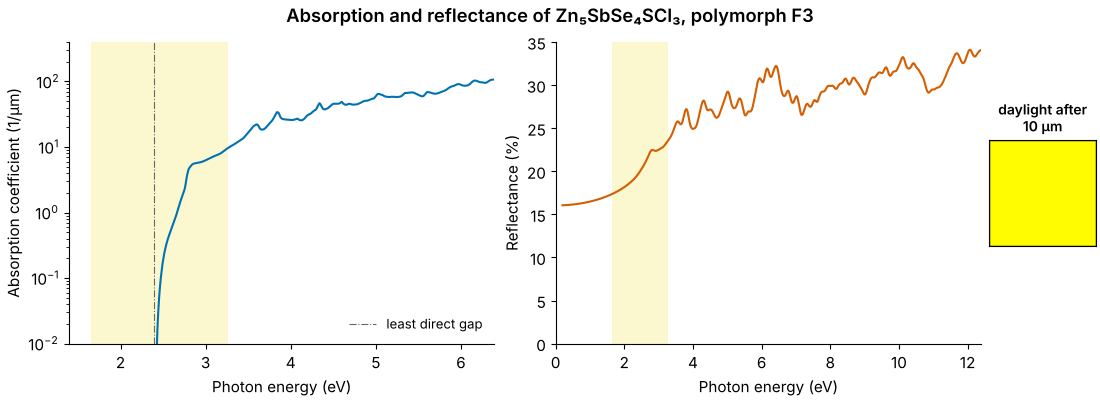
Ordering F3-1 (Pm). The absorption coefficient of the mean permittivity (left), and the reflectance face on as a mean over polarisations, smoothed by 0.05 eV (middle), moved up by 0.48 eV to HSE06's gap. Yellow marks the visible range. The square is the colour of daylight after 10 µm of the crystal, with no loss to reflection.

Daylight that has passed 10 µm of the crystal has the CIELAB coordinates L* 96, a* -18, b* 126, which is yellow. With no shift it has L* 32, a* 74, b* 55, which is dark red. Daylight and the eye are the CIE's standards, D65 and the observer of 1931.

These are the most prominent peaks of the mean ε₂ between bands below 12 eV, after smoothing by 0.1 eV. The shares are those of the transitions within 0.25 eV of each, by the shells on which they start and end.

| Energy (eV) | ε₂ | Largest shares |
| --- | --- | --- |
| 6.16 | 7.38 | Se p → Zn s 15% and Se p → Se p 10% |

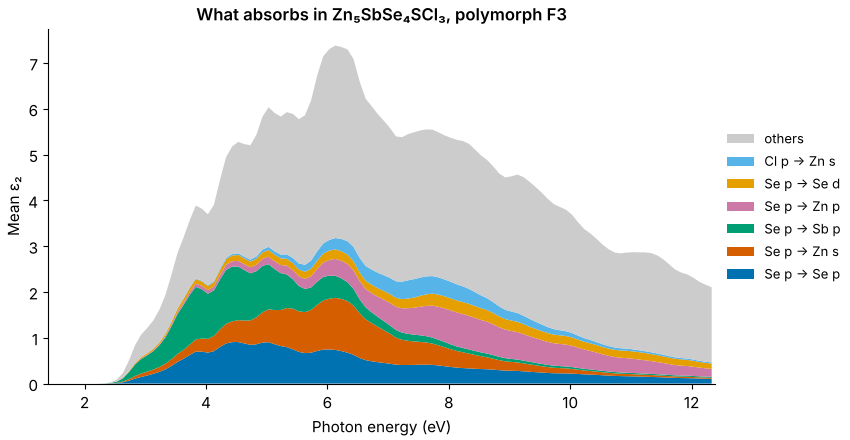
Ordering F3-1 (Pm). The mean ε₂, moved up by 0.48 eV to HSE06's gap, smoothed by 0.1 eV and split by the shells on which its transitions start and end. The shares are those at the coarser mesh's points, by the states' weights in the atoms' spheres.

#### Energy loss and films

A fast electron loses energy in proportion to −Im(1/ε), which peaks at a plasmon, where ε₁ passes through zero. A peak at which ε₁ stays far from zero comes from transitions between bands, and the main plasmon can lie above the range shown. Local fields, which are left out, move such peaks, and transitions above 30 eV count here only by their static part.

A free-standing film of thickness d passes the share |(1 − r²) e^(iδ) / (1 − r² e^(2iδ))|² of the light, with r = (√ε − 1)/(√ε + 1) and δ = 2π √ε d/λ. The table gives it in %, for the mean permittivity.

| Wavelength (nm) | 50 nm | 200 nm | 1000 nm |
| --- | --- | --- | --- |
| 193 | 0.3 | 0.0 | 0.0 |
| 248 | 3.1 | 0.0 | 0.0 |
| 355 | 29.6 | 2.2 | 0.0 |
| 405 | 38.7 | 15.7 | 0.1 |
| 486 | 43.3 | 64.2 | 58.5 |
| 589 | 48.6 | 58.4 | 47.4 |
| 656 | 52.3 | 48.5 | 48.6 |
| 1064 | 71.3 | 90.9 | 51.1 |
| 1550 | 83.5 | 54.6 | 98.4 |
| 2500 | 92.8 | 56.0 | 88.3 |

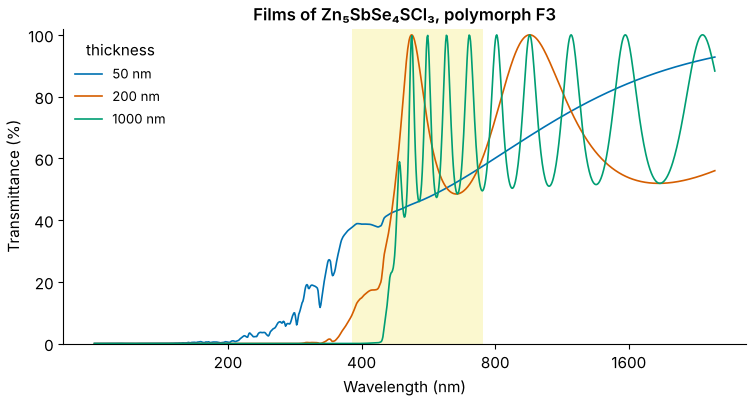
Ordering F3-1 (Pm). The transmittance of free-standing films of fine grains, with their interference fringes, moved up by 0.48 eV to HSE06's gap. Yellow marks the visible range.

#### Refractive index

Under the gap the principal indices are the roots of the tensor's eigenvalues, and the birefringence is the greatest less the least. The lattice's part, which lowers the index in the infrared, is left out.

| Wavelength (nm) | Least | Middle | Greatest | Mean | Birefringence |
| --- | --- | --- | --- | --- | --- |
| 589 | 2.346 | 2.560 | 2.619 | 2.508 | 0.273 |
| 656 | 2.318 | 2.510 | 2.570 | 2.466 | 0.252 |
| 1064 | 2.259 | 2.412 | 2.467 | 2.379 | 0.208 |
| 1550 | 2.242 | 2.386 | 2.439 | 2.356 | 0.197 |
| 2500 | 2.233 | 2.372 | 2.425 | 2.344 | 0.192 |
| 5000 | 2.229 | 2.366 | 2.418 | 2.338 | 0.189 |

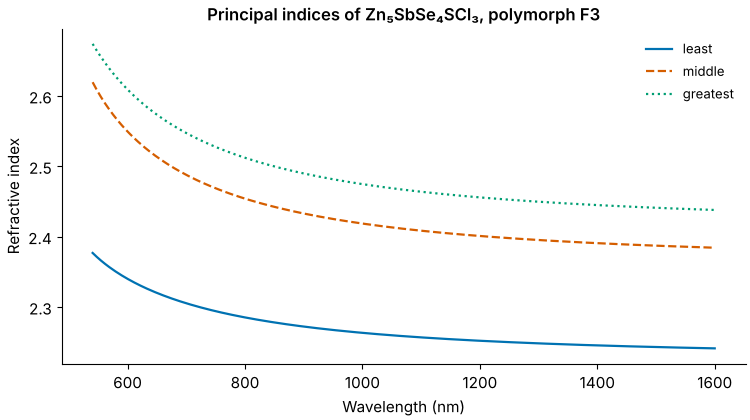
Ordering F3-1 (Pm). The three principal refractive indices where the crystal doesn't absorb by direct transitions, moved up by 0.48 eV to HSE06's gap. The lattice's part is left out.

Up to 1.80 eV the mean permittivity fits Sellmeier's form n² = 3.0302 + 2.4337 λ²/(λ² − 0.08809), with λ in µm, and misses by 2.0e-04 as a root mean square. From it come the group index, n − λ dn/dλ, and the dispersion of the group velocity, λ³/(2πc²) d²n/dλ². The lattice's part, which turns the dispersion negative in the infrared, is left out.

| Wavelength (nm) | Index | Group index | Dispersion (fs²/mm) |
| --- | --- | --- | --- |
| 1064 | 2.381 | 2.475 | 581 |
| 1550 | 2.357 | 2.398 | 351 |
| 2500 | 2.345 | 2.360 | 203 |

#### Excitons

The band structure's run gave the edges' curvatures along x, y and z, as inverse masses in units of the free electron's: -1.344, 1.386, 0.577 for holes and 6.373, 2.194, 0.882 for electrons. Their means are 0.206 and 3.150, so the reduced mass is μ = 1/(0.206 + 3.150) = 0.298. With the electronic permittivity ε = 5.46, the hydrogen model binds an exciton by 13.606 eV × μ/ε² = 136 meV, at a radius of 0.529 Å × ε/μ = 9.7 Å. The model leaves out the masses' anisotropy, and the lattice's own screening, which would lower the binding. kT at 300 K is 25.9 meV.

#### As a solar absorber

A film of thickness d with a mirror behind it absorbs the share 1 − exp(−2αd) of each energy in the standard spectrum AM1.5G (ASTM G173, 1000 W/m²), which gives its short-circuit current J. Its dark current is taken as the emission of a perfect absorber with its gap of 2.3895 eV, without spin–orbit coupling, at 300 K: J₀ = 2πq (kT)³ (x² + 2x + 2) exp(−x)/(h³c²) = 1.72e-34 mA/cm², with q the electron's charge and x the gap over kT. So a weak edge lowers the current, and isn't allowed to raise the open-circuit voltage, V = kT ln(J/J₀ + 1)/q. The efficiency is the greatest power on the diode's curve, J × V × the fill factor, over the sunlight's. All the sunlight above the gap would give 7.6 mA/cm² and 14.7%, which is Shockley and Queisser's limit. Defects, reflection and transport are left out.

| Thickness (nm) | J (mA/cm²) | Share of the light above the gap (%) | V (V) | Fill factor | Efficiency (%) |
| --- | --- | --- | --- | --- | --- |
| 50 | 2.07 | 27 | 2.029 | 0.932 | 3.9 |
| 100 | 3.03 | 40 | 2.039 | 0.933 | 5.8 |
| 200 | 3.96 | 52 | 2.045 | 0.933 | 7.5 |
| 500 | 4.92 | 64 | 2.051 | 0.933 | 9.4 |
| 1000 | 5.56 | 73 | 2.054 | 0.933 | 10.7 |
| 2000 | 6.11 | 80 | 2.057 | 0.933 | 11.7 |
| 5000 | 6.62 | 87 | 2.059 | 0.933 | 12.7 |

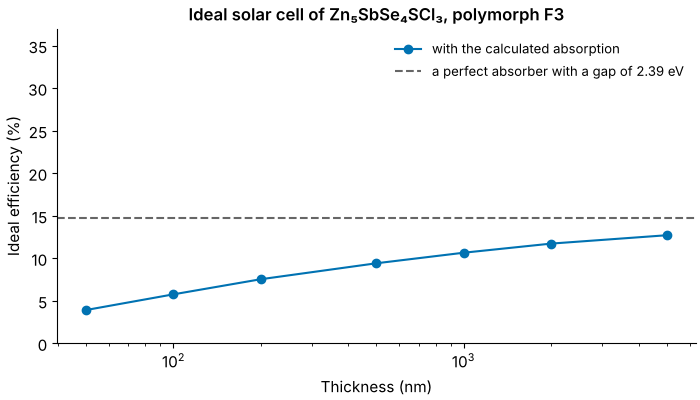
Ordering F3-1 (Pm). An ideal solar cell's efficiency against the film's thickness, with two passes of the light and a perfect absorber's dark current.

#### Error bars

Each value was found again from the coarser mesh's spectrum, and with the gap raised by its own error bar. Its error bar is the root of the sum of the two changes' squares. That covers the sampling of the Brillouin zone alone. The last column has each value with r²SCAN+rVV10's own gap, and so shows how much it hangs on the functional. Neither covers excitons, local fields or the lattice's motion.

|  | Finer mesh | Coarser mesh | Gap raised by its error bar | ± | With no shift |
| --- | --- | --- | --- | --- | --- |
| Mean electronic permittivity after the shift | 5.464 | 5.463 | 5.457 | 0.007 | 5.853 |
| Least principal permittivity | 4.964 | 4.966 | 4.958 | 0.006 | 5.268 |
| Greatest principal permittivity | 5.838 | 5.835 | 5.830 | 0.009 | 6.288 |
| Mean index at 589 nm | 2.5080 | 2.5051 | 2.5051 | 0.0041 | – |
| Birefringence at 589 nm without local fields | 0.2734 | 0.2664 | 0.2722 | 0.0070 | – |
| Energy at which absorption first reaches 1 per µm (eV) | 2.665 | 2.677 | 2.673 | 0.015 | 2.204 |
| Absorption 0.5 eV above the least direct gap (1/µm) | 5.70 | 4.65 | 5.72 | 1.05 | 4.70 |
| Absorption 1 eV above the least direct gap (1/µm) | 12.26 | 13.17 | 12.30 | 0.92 | 10.43 |
| Ideal solar efficiency of a 500 nm film (%) | 9.42 | 9.34 | 9.28 | 0.16 | 16.99 |
| Ideal solar efficiency of a 2 µm film (%) | 11.73 | 11.86 | 11.58 | 0.20 | 20.27 |
| Solar limit of a perfect absorber with the same gap (%) | 14.70 | 14.70 | 14.52 | 0.18 | 24.83 |
| Reflectance at 589 nm (%) | 18.46 | 18.42 | 18.42 | 0.06 | 21.26 |

The error bar of HSE06's gaps is the 0.0097 eV between its two meshes, and covers the mesh alone.

### Ordering F3-2 (P1)

#### Set-up

The cell has 28 atoms, and these vectors in Å, which fix the axes x, y and z and all fractional coordinates: a₁ = (7.4917, 0.0097, 0.0142); a₂ = (3.4288, 6.6644, 0.0149); a₃ = (0.7713, 0.4696, 13.8419). The ground state is that of r²SCAN+rVV10 in VASP, at 600 eV on a 3×3×2 mesh, with 252 valence electrons.

```
       N       E                     dE             d eps       ncg     rms          rms(c)
DAV:   1    -0.324253287730E+03   -0.32425E+03   -0.64371E+00  5216   0.334E+01    0.316E+00
DAV:   2    -0.324086916840E+03    0.16637E+00   -0.15418E+00  4144   0.337E+01    0.150E+00
DAV:   3    -0.324133609771E+03   -0.46693E-01   -0.65219E-01  4336   0.201E+01    0.947E-01
DAV:   4    -0.324154000483E+03   -0.20391E-01   -0.31197E-01  5208   0.111E+01    0.540E-01
DAV:   5    -0.324179950770E+03   -0.25950E-01   -0.28666E-01  5776   0.433E+00    0.257E-01
DAV:   6    -0.324179895296E+03    0.55474E-04   -0.23968E-02  4664   0.340E+00    0.129E-01
DAV:   7    -0.324179736370E+03    0.15893E-03   -0.71777E-03  5064   0.161E+00    0.600E-02
DAV:   8    -0.324179723904E+03    0.12467E-04   -0.37907E-03  5296   0.968E-01    0.319E-02
DAV:   9    -0.324179818934E+03   -0.95031E-04   -0.10801E-03  4728   0.430E-01    0.225E-02
DAV:  10    -0.324179744677E+03    0.74258E-04   -0.19957E-04  4824   0.214E-01    0.110E-02
DAV:  11    -0.324179808764E+03   -0.64088E-04   -0.41072E-05  3080   0.127E-01    0.635E-03
DAV:  12    -0.324179790921E+03    0.17844E-04   -0.12957E-05  2248   0.829E-02    0.347E-03
DAV:  13    -0.324179796153E+03   -0.52323E-05   -0.46180E-06  2128   0.602E-02
   1 F= -.32417980E+03 E0= -.32417980E+03  d E =-.558932E-22
```

Its density was then held while many empty bands were found on other meshes. ε₂ is the sum of the squared dipoles of all the vertical transitions at each energy, broadened by Gaussians of 0.1 eV, since tetrahedra need too much memory in so large a cell. This treats electrons and holes as independent, so it has no excitons, no local fields and no transitions that need a phonon. These are the optical run's main settings.

```
ENCUT = 600
NBANDS = 326
ISMEAR = 0
SIGMA = 0.1
METAGGA = R2SCAN
LUSE_VDW = True
BPARAM = 11.95
CPARAM = 0.0093
ICHARG = 11
LOPTICS = True
OMEGAMAX = 120
NEDOS = 12001
CSHIFT = 1e-06
```

#### Convergence

Both meshes are moved off Γ by half a step, along each axis that has more than one point. A point that lies right on a light band's edge gives that edge too much weight. Here the edge isn't at Γ, so the mesh whose least direct gap is nearer the true one may overshoot, and the other fall short.

On the 4×4×2 mesh VASP's real part begins with the static tensor:

```
  frequency dependent      REAL DIELECTRIC FUNCTION (independent particle, no local field effects) density-density
     E(ev)        X           Y           Z
    0.000000    5.930468    6.180023    5.422625
```

On the 5×5×3 mesh VASP's real part begins with the static tensor:

```
  frequency dependent      REAL DIELECTRIC FUNCTION (independent particle, no local field effects) density-density
     E(ev)        X           Y           Z
    0.000000    5.940299    6.165586    5.426975
```

| Mesh | Distinct points | Bands | Complete to (eV) | Least direct gap (eV) | ε₁(0) along x | Along y | Along z | Mean |
| --- | --- | --- | --- | --- | --- | --- | --- | --- |
| 4×4×2 | 16 | 336 | 24.05 | 2.094 | 5.929 | 6.179 | 5.422 | 5.843 |
| 5×5×3 | 38 | 336 | 23.95 | 2.026 | 5.939 | 6.164 | 5.426 | 5.843 |

A run is complete up to its top band's lowest level, measured from the valence top. VASP rounds the number of bands up to suit its processors, so two meshes can have unlike numbers. The finer mesh is the one used from here on. As a check, the static limit was also summed directly from the dipoles at the mesh's points, as ε = 1 + (8π e²/V) Σ w r²/ΔE, where r² is the squared dipole as a mean over x, y and z, with e² = 14.400 eV Å, V = 690.54 Å³ and w each point's weight with its spins. That gives 5.843, against 5.844 from VASP. Up to 21 eV, where both runs are complete, this sum is 5.799 on the coarser mesh and 5.799 on the finer. The table shows how this sum and the oscillator strengths build up with the transitions' energy.

| Up to (eV) | ε₁(0) so far | Electrons' worth of strength |
| --- | --- | --- |
| 3 | 1.323 | 1.16 |
| 4 | 2.010 | 5.49 |
| 5 | 2.800 | 13.52 |
| 6 | 3.575 | 25.32 |
| 7 | 4.143 | 37.23 |
| 8 | 4.597 | 50.00 |
| 9 | 4.944 | 62.48 |
| 10 | 5.186 | 73.36 |
| 12 | 5.490 | 91.48 |
| 14 | 5.632 | 103.30 |
| 16 | 5.708 | 111.80 |
| 18 | 5.756 | 118.67 |
| 20 | 5.787 | 124.27 |
| 22 | 5.809 | 128.95 |
| 24 | 5.822 | 132.43 |
| 26 | 5.830 | 134.91 |
| 28 | 5.834 | 136.49 |
| 30 | 5.837 | 137.50 |
| all | 5.843 | 143.30 |

A complete set of bands would give about the cell's 252 electrons, so 109 are missing, all in transitions above 23.95 eV. One electron's strength at the energy ΔE adds (4π e² ħ²/mV)/ΔE² = 2.00 eV²/ΔE² to the static permittivity. So the permittivity here is too low, by at most 109 × 2.00/23.95² = 0.38, and by less as far as those transitions lie higher.

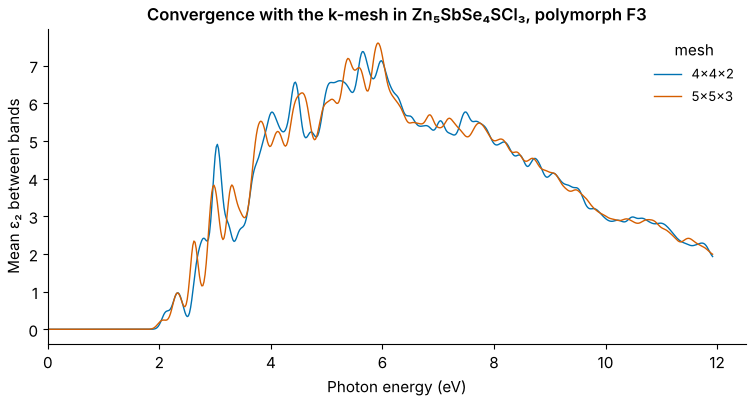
Ordering F3-2 (P1). The mean ε₂ of transitions between bands on each k-mesh, as calculated, with no shift and no further smoothing.

#### The gap

The band edges were sought on the finer mesh and in a further run at the held density, at Γ and at the band edges' own points. These are VASP's levels in eV round the gap, where the edges and the least direct gap lie.

```
 k-point    30 :      -0.1000    0.1000    0.5000
  band No.  band energies     occupation
    125       1.8512      2.00000
    126       2.1468      2.00000
    127       4.5905      0.00000
    128       4.7290      0.00000
 k-point     2 :       0.0000    0.0000   -0.5000
  band No.  band energies     occupation
    125       1.9653      2.00000
    126       2.1318      2.00000
    127       4.0544      0.00000
    128       4.7387      0.00000
```

So r²SCAN+rVV10 has the valence top at (-0.1, 0.1, 0.5) and the conduction bottom at (0, 0, -0.5), and its gap is 4.0544 − 2.1468 = 1.908 eV. The least direct gap is 1.923 eV, at (0, 0, -0.5).

A semilocal functional tends to make gaps too narrow, so the levels were calculated again in the hybrid HSE06. A gap needs fewer k-points than a spectrum does. It was run at 500 eV on a 3×3×2 mesh, with the band edges' own points added at no weight where the mesh lacks them. r²SCAN was run first with the same settings and no rVV10, to give the starting orbitals and a gap to compare with.

```
 k-point     6 :       0.0000    0.0000    0.5000
  band No.  band energies     occupation
    125       1.9779      2.00000
    126       2.1436      2.00000
    127       4.0899      0.00000
    128       4.7739      0.00000
```

Its gap is 4.0899 − 2.1436 = 1.946 eV, and its least direct gap among these few points 1.946 eV. The hybrid then took these settings and cycles.

```
ENCUT = 500
NBANDS = 144
GGA = PE
LHFCALC = True
HFSCREEN = 0.20787
PRECFOCK = Fast
```

```
       N       E                     dE             d eps       ncg     rms          rms(c)
DAV:   1    -0.108396924665E+03   -0.10840E+03   -0.35215E+00  5760   0.457E+01    0.184E+00
DAV:   2    -0.108538748442E+03   -0.14182E+00   -0.14373E+00  5752   0.636E+00    0.177E+00
DAV:   3    -0.108532036405E+03    0.67120E-02   -0.68421E-02  4896   0.366E+00    0.145E+00
DAV:   4    -0.108529864894E+03    0.21715E-02   -0.23226E-02  4704   0.183E+00    0.107E+00
DAV:   5    -0.108529797056E+03    0.67837E-04   -0.55893E-03  3832   0.751E-01    0.806E-01
DAV:   6    -0.108529697946E+03    0.99110E-04   -0.13235E-03  2296   0.446E-01    0.607E-01
DAV:   7    -0.108529633929E+03    0.64018E-04   -0.56628E-04  1944   0.373E-01
   1 F= -.10852963E+03 E0= -.10852963E+03  d E =-.144885E-28
```

These are its levels at every point that was run.

```
 k-point     1 :       0.0000    0.0000    0.0000
  band No.  band energies     occupation
    125       1.6451      2.00000
    126       1.7832      2.00000
    127       4.3030      0.00000
    128       4.9438      0.00000
 k-point     2 :       0.3333    0.0000    0.0000
  band No.  band energies     occupation
    125       1.4040      2.00000
    126       1.7032      2.00000
    127       4.9557      0.00000
    128       5.0905      0.00000
 k-point     3 :       0.0000    0.3333    0.0000
  band No.  band energies     occupation
    125       1.4057      2.00000
    126       1.7025      2.00000
    127       4.9571      0.00000
    128       5.0892      0.00000
 k-point     4 :       0.3333    0.3333    0.0000
  band No.  band energies     occupation
    125       1.4965      2.00000
    126       1.6592      2.00000
    127       4.3920      0.00000
    128       5.2407      0.00000
 k-point     5 :      -0.3333    0.3333    0.0000
  band No.  band energies     occupation
    125       1.1705      2.00000
    126       1.6942      2.00000
    127       5.2474      0.00000
    128       5.3013      0.00000
 k-point     6 :       0.0000    0.0000    0.5000
  band No.  band energies     occupation
    125       1.6426      2.00000
    126       1.8449      2.00000
    127       4.2374      0.00000
    128       4.9561      0.00000
 k-point     7 :       0.3333    0.0000    0.5000
  band No.  band energies     occupation
    125       1.3984      2.00000
    126       1.6935      2.00000
    127       4.9495      0.00000
    128       5.1098      0.00000
 k-point     8 :       0.0000    0.3333    0.5000
  band No.  band energies     occupation
    125       1.3999      2.00000
    126       1.6927      2.00000
    127       4.9507      0.00000
    128       5.1092      0.00000
 k-point     9 :       0.3333    0.3333    0.5000
  band No.  band energies     occupation
    125       1.4918      2.00000
    126       1.6997      2.00000
    127       4.4212      0.00000
    128       5.3053      0.00000
 k-point    10 :      -0.3333    0.3333    0.5000
  band No.  band energies     occupation
    125       1.1557      2.00000
    126       1.6857      2.00000
    127       5.2423      0.00000
    128       5.2891      0.00000
```

The valence top lies at (0, 0, 0.5) and the conduction bottom at (0, 0, 0.5), so the gap is 4.2374 − 1.8449 = 2.393 eV. Among these points the least direct gap is 2.393 eV, at (0, 0, 0.5). At the same settings the hybrid thus changes the gap by +0.446 eV. Those settings, with no rVV10, a lower cutoff and fewer points, take the gap from r²SCAN+rVV10's 1.908 to 1.946 eV, which no error bar here covers. Against the gap of the spectrum's own bands, HSE06's lies 2.3925 − 1.9076 = 0.4849 eV higher. Moving all their empty levels up by that puts their least direct gap at 1.923 + 0.485 = 2.41 eV.

For an error bar both were run again on a 2×2×1 mesh. First r²SCAN, then HSE06:

```
 k-point     5 :       0.0000    0.0000   -0.5000
  band No.  band energies     occupation
    125       1.9977      2.00000
    126       2.1588      2.00000
    127       4.1002      0.00000
    128       4.7848      0.00000
```

```
 k-point     5 :       0.0000    0.0000   -0.5000
  band No.  band energies     occupation
    125       1.6523      2.00000
    126       1.8589      2.00000
    127       4.2545      0.00000
    128       4.9732      0.00000
```

Here the gaps are 4.1002 − 2.1588 = 1.941 eV and 4.2545 − 1.8589 = 2.396 eV, so the hybrid's change is +0.454 eV. HSE06's gaps on the two meshes differ by |2.3925 − 2.3956| = 0.0031 eV.

Heavy atoms' orbitals make up part of the band edges, so r²SCAN was also run with spinors and spin–orbit coupling, self-consistently on a 2×2×1 mesh with the band edges' own points added. These are the edges without the coupling, and then with it, where each level holds one electron.

```
 k-point     5 :       0.0000    0.0000   -0.5000
  band No.  band energies     occupation
    125       1.9977      2.00000
    126       2.1588      2.00000
    127       4.1003      0.00000
    128       4.7849      0.00000
```

```
 k-point     5 :       0.0000    0.0000   -0.5000
  band No.  band energies     occupation
    249       2.0432      1.00000
    250       2.0432      1.00000
    251       2.2153      1.00000
    252       2.2154      1.00000
    253       4.0685      0.00000
    254       4.0685      0.00000
    255       4.7571      0.00000
    256       4.7572      0.00000
```

The gap goes from 4.1003 − 2.1588 = 1.942 eV to 4.0685 − 2.2154 = 1.853 eV, a change of -0.088 eV. Added to HSE06's gap, that gives 2.30 eV. The spectrum below leaves the coupling out.

#### Which transitions are allowed

A transition's oscillator strength along an axis is f = ΔE |r|² / (ħ²/2m), with r the dipole between its two states, read from VASP's file WAVEDER. It is added up over degenerate levels, for one spin. ħ²/2m is 3.810 eV Å². Here and below, physical constants are CODATA's. V1 is the highest filled band and C1 the lowest empty one. Here a transition counts as allowed if f reaches 0.05 along some axis, as forbidden if it stays under 0.001, and as weak in between. These are the lowest at the points of the further run, among those from at most the 11 highest filled bands to at most the 7 lowest empty ones, with r²SCAN+rVV10's own energies.

At (0.1, 0.1, 0.5):

| ΔE (eV) | From | To | r² along x, y, z (Å²) | f along x | f along y | f along z | Kind |
| --- | --- | --- | --- | --- | --- | --- | --- |
| 2.025 | V1 (Se p 68%) | C1 (Sb p 43%, Se p 16%, Se s 14% and Zn s 11%) | 0.1991, 0.0767, 1.2980 | 0.1058 | 0.0408 | 0.6901 | allowed |
| 2.180 | V2 (Se p 77% and Zn d 12%) | C1 (Sb p 43%, Se p 16%, Se s 14% and Zn s 11%) | 0.0167, 0.0480, 0.0000 | 0.0096 | 0.0275 | 0.0000 | weak |
| 2.337 | V3 (Se p 75%) | C1 (Sb p 43%, Se p 16%, Se s 14% and Zn s 11%) | 0.6790, 0.2530, 0.1595 | 0.4165 | 0.1552 | 0.0978 | allowed |
| 2.595 | V4 (Se p 66% and Zn d 14%) | C1 (Sb p 43%, Se p 16%, Se s 14% and Zn s 11%) | 1.1330, 2.7861, 0.0001 | 0.7717 | 1.8977 | 0.0001 | allowed |
| 2.701 | V1 (Se p 68%) | C2 (Se p 37% and Sb p 34%) | 0.0000, 0.0008, 0.0004 | 0.0000 | 0.0006 | 0.0003 | forbidden |
| 2.778 | V1 (Se p 68%) | C3 (Zn s 35%, Se p 17% and Sb p 15%) | 0.0003, 0.0001, 0.3394 | 0.0002 | 0.0001 | 0.2475 | allowed |
| 2.783 | V5 (Se p 83%) | C1 (Sb p 43%, Se p 16%, Se s 14% and Zn s 11%) | 0.0007, 0.0106, 0.0007 | 0.0005 | 0.0077 | 0.0005 | weak |
| 2.855 | V2 (Se p 77% and Zn d 12%) | C2 (Se p 37% and Sb p 34%) | 0.0000, 0.0003, 0.0006 | 0.0000 | 0.0003 | 0.0004 | forbidden |
| 2.933 | V2 (Se p 77% and Zn d 12%) | C3 (Zn s 35%, Se p 17% and Sb p 15%) | 0.0482, 0.1232, 0.0000 | 0.0371 | 0.0949 | 0.0000 | allowed |
| 2.942 | V6 (Se p 71%) | C1 (Sb p 43%, Se p 16%, Se s 14% and Zn s 11%) | 0.0008, 0.0332, 0.0048 | 0.0006 | 0.0256 | 0.0037 | weak |
| 2.971 | V7 (Se p 63%, Zn d 15% and Zn p 10%) | C1 (Sb p 43%, Se p 16%, Se s 14% and Zn s 11%) | 0.0467, 0.5492, 0.0603 | 0.0364 | 0.4283 | 0.0470 | allowed |
| 3.012 | V3 (Se p 75%) | C2 (Se p 37% and Sb p 34%) | 0.0002, 0.0015, 0.0002 | 0.0002 | 0.0012 | 0.0002 | weak |

At (0, 0, -0.5):

| ΔE (eV) | From | To | r² along x, y, z (Å²) | f along x | f along y | f along z | Kind |
| --- | --- | --- | --- | --- | --- | --- | --- |
| 1.923 | V1 (Se p 73%) | C1 (Sb p 42%, Se s 16%, Zn s 13% and Se p 12%) | 0.0720, 0.0257, 1.2648 | 0.0363 | 0.0130 | 0.6383 | allowed |
| 2.089 | V2 (Se p 77% and Zn d 11%) | C1 (Sb p 42%, Se s 16%, Zn s 13% and Se p 12%) | 0.0007, 0.0006, 0.0003 | 0.0004 | 0.0003 | 0.0001 | forbidden |
| 2.149 | V3 (Se p 74%) | C1 (Sb p 42%, Se s 16%, Zn s 13% and Se p 12%) | 1.5890, 0.5953, 0.5603 | 0.8961 | 0.3357 | 0.3160 | allowed |
| 2.493 | V4 (Se p 66% and Zn d 15%) | C1 (Sb p 42%, Se s 16%, Zn s 13% and Se p 12%) | 1.4283, 3.4018, 0.0000 | 0.9346 | 2.2260 | 0.0000 | allowed |
| 2.607 | V1 (Se p 73%) | C2 (Se p 36% and Sb p 34%) | 0.0000, 0.0000, 0.0001 | 0.0000 | 0.0000 | 0.0001 | forbidden |
| 2.686 | V1 (Se p 73%) | C3 (Zn s 34%, Se p 17% and Sb p 16%) | 0.0020, 0.0006, 0.2886 | 0.0014 | 0.0004 | 0.2035 | allowed |
| 2.707 | V5 (Se p 83%) | C1 (Sb p 42%, Se s 16%, Zn s 13% and Se p 12%) | 0.0001, 0.0071, 0.0007 | 0.0000 | 0.0051 | 0.0005 | weak |
| 2.773 | V2 (Se p 77% and Zn d 11%) | C2 (Se p 36% and Sb p 34%) | 0.0000, 0.0001, 0.0005 | 0.0000 | 0.0001 | 0.0003 | forbidden |
| 2.822 | V6 (Se p 72%) | C1 (Sb p 42%, Se s 16%, Zn s 13% and Se p 12%) | 0.0001, 0.0112, 0.0024 | 0.0001 | 0.0083 | 0.0018 | weak |
| 2.833 | V3 (Se p 74%) | C2 (Se p 36% and Sb p 34%) | 0.0002, 0.0024, 0.0002 | 0.0002 | 0.0018 | 0.0001 | weak |
| 2.853 | V2 (Se p 77% and Zn d 11%) | C3 (Zn s 34%, Se p 17% and Sb p 16%) | 0.0589, 0.1488, 0.0001 | 0.0441 | 0.1114 | 0.0001 | allowed |
| 2.866 | V7 (Se p 61% and Zn d 16%) | C1 (Sb p 42%, Se s 16%, Zn s 13% and Se p 12%) | 0.1221, 0.7586, 0.0024 | 0.0918 | 0.5706 | 0.0018 | allowed |

At Γ:

| ΔE (eV) | From | To | r² along x, y, z (Å²) | f along x | f along y | f along z | Kind |
| --- | --- | --- | --- | --- | --- | --- | --- |
| 2.037 | V1 (Se p 78%) | C1 (Sb p 44%, Se p 16% and Se s 14%) | 0.3067, 0.1135, 0.3040 | 0.1640 | 0.0607 | 0.1625 | allowed |
| 2.157 | V2 (Se p 77% and Zn d 11%) | C1 (Sb p 44%, Se p 16% and Se s 14%) | 0.0004, 0.0002, 0.0000 | 0.0002 | 0.0001 | 0.0000 | forbidden |
| 2.261 | V3 (Se p 71%) | C1 (Sb p 44%, Se p 16% and Se s 14%) | 0.8730, 0.3280, 0.0250 | 0.5182 | 0.1947 | 0.0148 | allowed |
| 2.576 | V4 (Se p 67% and Zn d 14%) | C1 (Sb p 44%, Se p 16% and Se s 14%) | 1.0884, 2.6418, 0.0000 | 0.7358 | 1.7859 | 0.0000 | allowed |
| 2.635 | V1 (Se p 78%) | C2 (Se p 33% and Sb p 30%) | 0.0464, 0.0140, 0.0072 | 0.0321 | 0.0097 | 0.0050 | weak |
| 2.665 | V1 (Se p 78%) | C3 (Zn s 40%, Se s 13% and Se p 13%) | 0.3238, 0.1172, 0.0393 | 0.2265 | 0.0820 | 0.0275 | allowed |
| 2.755 | V2 (Se p 77% and Zn d 11%) | C2 (Se p 33% and Sb p 30%) | 0.0403, 0.1169, 0.0004 | 0.0291 | 0.0846 | 0.0003 | allowed |
| 2.785 | V2 (Se p 77% and Zn d 11%) | C3 (Zn s 40%, Se s 13% and Se p 13%) | 0.2915, 0.7676, 0.0000 | 0.2131 | 0.5611 | 0.0000 | allowed |
| 2.802 | V5 (Se p 84%) | C1 (Sb p 44%, Se p 16% and Se s 14%) | 0.0000, 0.0065, 0.0003 | 0.0000 | 0.0047 | 0.0002 | weak |
| 2.859 | V3 (Se p 71%) | C2 (Se p 33% and Sb p 30%) | 0.0004, 0.0023, 0.0788 | 0.0003 | 0.0018 | 0.0591 | allowed |
| 2.889 | V3 (Se p 71%) | C3 (Zn s 40%, Se s 13% and Se p 13%) | 0.0023, 0.0001, 0.5996 | 0.0018 | 0.0001 | 0.4547 | allowed |
| 2.896 | V6 (Se p 72%) | C1 (Sb p 44%, Se p 16% and Se s 14%) | 0.0040, 0.1029, 0.0058 | 0.0030 | 0.0782 | 0.0044 | allowed |

The lowest transition, at (0, 0, -0.5), goes from Se p 73% to Sb p 42%, Se s 16%, Zn s 13% and Se p 12%. It is allowed, with f = 0.638 along z.

#### The spectrum

These are rows of VASP's imaginary part, every 0.1 eV and then every 0.5, on the 5×5×3 mesh, from just under the gap, before any shift.

```
  frequency dependent IMAGINARY DIELECTRIC FUNCTION (independent particle, no local field effects) density-density
     E(ev)      X         Y         Z
    1.700000    0.000001    0.000000    0.000008
    1.800000    0.000325    0.000125    0.002051
    1.900000    0.012400    0.004780    0.072678
    2.000000    0.083840    0.033141    0.410109
    2.100000    0.155801    0.076050    0.504110
    2.200000    0.507097    0.267263    0.478633
    2.300000    1.303650    0.849977    0.721315
    2.400000    0.847978    0.822069    0.543614
    2.500000    0.753063    0.803024    0.808869
    2.600000    2.498186    2.427537    1.710578
    2.700000    1.982736    1.877476    1.177150
    2.800000    1.438999    1.971544    0.425133
    2.900000    2.695957    5.720889    0.416732
    3.000000    3.288283    6.932634    0.902542
    3.100000    2.535225    4.360849    0.981819
    3.200000    3.184909    4.223443    1.061068
    3.300000    4.333388    5.762752    1.430358
    3.400000    3.938511    4.199623    1.823295
    3.500000    3.394096    3.452968    2.118621
    3.600000    3.471425    4.570553    1.903402
    3.700000    4.970346    6.404981    2.679448
    3.800000    6.082023    6.812368    3.528411
    3.900000    5.914076    6.002037    3.787578
    4.000000    5.929603    4.885319    3.848911
    4.100000    6.267797    5.167271    4.158515
    4.200000    5.820917    5.150307    4.185697
    4.300000    5.131915    5.555831    4.228950
    4.400000    5.823305    6.783311    4.862485
    4.500000    6.232045    7.081494    5.404029
    4.600000    6.219016    7.001637    5.457935
    4.700000    5.276841    5.963825    5.237791
    4.800000    4.550201    4.741151    5.829890
    4.900000    5.176997    5.331478    6.430396
    5.000000    5.756549    6.084408    6.302824
    5.100000    6.065655    6.320823    6.076454
    5.200000    5.967407    6.094501    5.867918
    5.300000    6.548267    6.975065    6.486588
    5.400000    6.639449    7.194254    7.593418
    5.500000    6.673398    6.742460    7.278726
    5.600000    6.959934    6.914914    6.917686
    5.700000    6.356571    6.185167    6.653713
    5.800000    7.109933    6.487812    6.558773
    5.900000    8.208900    7.548215    6.898108
    6.000000    8.126747    7.166076    6.419729
    6.100000    7.496850    6.536791    5.463709
    6.200000    6.865198    5.975474    5.645799
    6.300000    6.535738    5.757741    5.565097
    6.400000    6.088308    5.675586    5.130357
    6.500000    5.694312    5.656025    5.059082
    6.600000    5.569502    5.632933    5.242628
    6.700000    5.483178    5.553583    5.371602
    6.800000    5.450090    5.779445    5.625826
    6.900000    5.240914    5.909652    5.588521
    7.000000    5.090482    5.679763    5.304183
    7.100000    5.335594    5.551023    5.387504
    7.200000    5.469444    5.555566    5.757976
    7.300000    5.452562    5.349147    5.525330
    7.400000    5.356125    4.953835    5.502115
    7.500000    5.086781    4.438530    5.852665
    7.600000    4.971674    4.574872    6.138331
    7.700000    4.873201    4.839930    6.620691
    7.800000    4.848636    4.664216    6.707626
    7.900000    4.830035    4.512151    6.194164
    8.000000    4.591135    4.413035    5.992094
    8.100000    4.717116    4.493548    5.927245
    8.200000    4.836266    4.308913    5.783858
    8.300000    4.601172    3.998798    5.583140
    8.400000    4.343856    4.061336    5.695222
    8.500000    4.143718    3.941762    5.594061
    8.600000    4.139820    3.925040    5.368353
    8.700000    4.286281    3.896090    5.411160
    8.800000    4.093250    3.729426    5.203467
    8.900000    3.899690    3.702787    5.058727
    9.000000    3.884617    3.697477    4.949590
    9.100000    3.874853    3.750241    4.737198
    9.200000    3.731151    3.604940    4.325196
    9.300000    3.538661    3.438400    4.190917
    9.400000    3.537404    3.437173    4.034130
    9.500000    3.647829    3.515475    3.886241
    9.600000    3.449951    3.441730    3.755576
    9.700000    3.215846    3.250277    3.669344
    9.800000    3.144652    3.024920    3.430724
    9.900000    3.135922    2.949968    3.176123
   10.000000    3.071621    2.913015    3.029550
   10.100000    2.964930    2.966916    2.865949
   10.200000    2.912259    3.020126    2.768019
   10.300000    2.949260    2.920529    2.801004
   10.400000    3.045299    2.866087    2.855665
   10.500000    3.013941    2.898247    2.665773
   10.600000    2.955171    2.890042    2.611093
   10.700000    2.992099    2.940403    2.743082
   10.800000    2.979290    2.948790    2.810641
   10.900000    2.912657    2.847400    2.767701
   11.000000    2.786225    2.734574    2.580416
   11.100000    2.692514    2.723671    2.441054
   11.200000    2.562076    2.634310    2.276664
   11.300000    2.437706    2.517126    2.077563
   11.400000    2.435958    2.557269    2.068056
   11.500000    2.479241    2.567514    2.182709
   11.600000    2.378866    2.421037    2.157702
   11.700000    2.267730    2.338529    2.088278
   11.800000    2.171807    2.261797    1.988728
   11.900000    2.111768    2.085144    1.841513
   12.000000    2.052609    2.017259    1.790670
   12.500000    1.583226    1.597738    1.744431
   13.000000    1.252895    1.300351    1.490117
   13.500000    1.172298    1.222431    1.224405
   14.000000    1.054669    1.044335    1.072344
   14.500000    0.973190    0.950286    0.997935
   15.000000    0.899193    0.869218    0.891346
   15.500000    0.830540    0.810746    0.821634
   16.000000    0.767541    0.766437    0.711925
   16.500000    0.732923    0.711651    0.677930
   17.000000    0.631652    0.634551    0.619264
   17.500000    0.586837    0.583364    0.587975
   18.000000    0.534851    0.530889    0.541283
   18.500000    0.472074    0.489198    0.469821
   19.000000    0.454565    0.472786    0.446304
   19.500000    0.424566    0.459776    0.431905
   20.000000    0.397566    0.422592    0.410420
   20.500000    0.394410    0.401945    0.382469
   21.000000    0.353515    0.355030    0.349809
   21.500000    0.318597    0.318872    0.311669
   22.000000    0.284320    0.285652    0.279664
   22.500000    0.258658    0.258741    0.250300
   23.000000    0.236172    0.243873    0.225379
   23.500000    0.219224    0.223741    0.215083
```

Every transition under 30 eV was moved up by the 0.485 eV that brings the gap to HSE06's, with its dipole kept, and ε₁ was found again. That takes the mean static permittivity from 5.84 to 5.45, with principal values from 4.94 to 5.84.

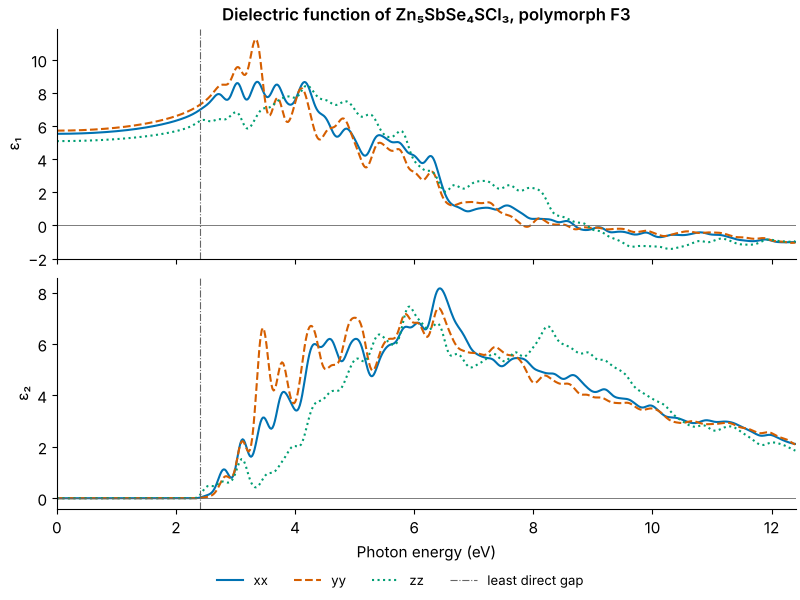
Ordering F3-2 (P1). The real (top) and imaginary (bottom) diagonal parts of the dielectric tensor from independent transitions in r²SCAN+rVV10, moved up by 0.48 eV to HSE06's gap, smoothed by 0.05 eV.

The table gives the tensor that results, in the axes above, each value as a mean over 0.02 eV. The complex index is n + ik = √ε, the absorption coefficient is α = 4πk/λ, and the reflectance face on is |(√ε − 1)/(√ε + 1)|². In the table n, k and α are those of the mean of the tensor's diagonal, and R is the mean over its three principal polarisations.

| Energy (eV) | ε₁ xx | ε₁ yy | ε₁ zz | ε₁ xy | ε₁ xz | ε₁ yz | ε₂ xx | ε₂ yy | ε₂ zz | ε₂ xy | ε₂ xz | ε₂ yz | n | k | α (1/µm) | R (%) |
| --- | --- | --- | --- | --- | --- | --- | --- | --- | --- | --- | --- | --- | --- | --- | --- | --- |
| 0.0 | 5.53 | 5.72 | 5.09 | -0.19 | 0.23 | 0.14 | 0.00 | 0.00 | 0.00 | 0.00 | 0.00 | 0.00 | 2.334 | 0.000 | 0.00 | 16.0 |
| 0.5 | 5.57 | 5.77 | 5.12 | -0.19 | 0.24 | 0.15 | 0.00 | 0.00 | 0.00 | 0.00 | 0.00 | 0.00 | 2.342 | 0.000 | 0.00 | 16.1 |
| 1.0 | 5.69 | 5.90 | 5.21 | -0.20 | 0.26 | 0.16 | 0.00 | 0.00 | 0.00 | 0.00 | 0.00 | 0.00 | 2.366 | 0.000 | 0.00 | 16.4 |
| 1.5 | 5.92 | 6.15 | 5.38 | -0.23 | 0.30 | 0.18 | 0.00 | 0.00 | 0.00 | 0.00 | 0.00 | 0.00 | 2.412 | 0.000 | 0.00 | 17.1 |
| 1.6 | 5.98 | 6.22 | 5.43 | -0.23 | 0.31 | 0.19 | 0.00 | 0.00 | 0.00 | 0.00 | 0.00 | 0.00 | 2.424 | 0.000 | 0.00 | 17.3 |
| 1.7 | 6.05 | 6.30 | 5.48 | -0.24 | 0.33 | 0.20 | 0.00 | 0.00 | 0.00 | 0.00 | 0.00 | 0.00 | 2.438 | 0.000 | 0.00 | 17.5 |
| 1.8 | 6.13 | 6.39 | 5.54 | -0.25 | 0.34 | 0.21 | 0.00 | 0.00 | 0.00 | 0.00 | 0.00 | 0.00 | 2.454 | 0.000 | 0.00 | 17.7 |
| 1.9 | 6.22 | 6.49 | 5.61 | -0.26 | 0.36 | 0.22 | 0.00 | 0.00 | 0.00 | 0.00 | 0.00 | 0.00 | 2.471 | 0.000 | 0.00 | 17.9 |
| 2.0 | 6.32 | 6.60 | 5.69 | -0.27 | 0.39 | 0.24 | 0.00 | 0.00 | 0.00 | 0.00 | 0.00 | 0.00 | 2.491 | 0.000 | 0.00 | 18.2 |
| 2.1 | 6.44 | 6.73 | 5.78 | -0.28 | 0.42 | 0.25 | 0.00 | 0.00 | 0.00 | 0.00 | 0.00 | 0.00 | 2.513 | 0.000 | 0.00 | 18.5 |
| 2.2 | 6.58 | 6.88 | 5.90 | -0.29 | 0.45 | 0.28 | 0.00 | 0.00 | 0.00 | 0.00 | 0.00 | 0.00 | 2.540 | 0.000 | 0.00 | 18.9 |
| 2.3 | 6.75 | 7.06 | 6.07 | -0.30 | 0.51 | 0.31 | 0.00 | 0.00 | 0.00 | 0.00 | 0.00 | 0.00 | 2.574 | 0.000 | 0.00 | 19.3 |
| 2.4 | 6.97 | 7.28 | 6.33 | -0.30 | 0.60 | 0.37 | 0.00 | 0.00 | 0.00 | 0.00 | 0.00 | 0.00 | 2.619 | 0.000 | 0.00 | 19.9 |
| 2.5 | 7.22 | 7.54 | 6.38 | -0.31 | 0.66 | 0.41 | 0.10 | 0.04 | 0.48 | 0.06 | 0.10 | 0.06 | 2.655 | 0.039 | 0.99 | 20.4 |
| 2.6 | 7.55 | 7.89 | 6.24 | -0.34 | 0.78 | 0.48 | 0.17 | 0.09 | 0.46 | 0.09 | 0.13 | 0.08 | 2.688 | 0.045 | 1.18 | 20.8 |
| 2.7 | 8.04 | 8.38 | 6.47 | -0.34 | 0.96 | 0.58 | 0.63 | 0.33 | 0.53 | 0.29 | 0.49 | 0.30 | 2.763 | 0.090 | 2.47 | 21.8 |
| 2.8 | 7.70 | 8.54 | 6.34 | -0.83 | 0.49 | 0.30 | 1.29 | 0.90 | 0.69 | 0.38 | 0.73 | 0.44 | 2.749 | 0.174 | 4.94 | 21.9 |
| 2.9 | 7.51 | 8.48 | 6.55 | -0.96 | 0.49 | 0.30 | 0.75 | 0.76 | 0.56 | -0.01 | 0.30 | 0.18 | 2.744 | 0.126 | 3.69 | 21.6 |
| 3.0 | 8.74 | 9.66 | 6.94 | -0.93 | 1.06 | 0.65 | 0.97 | 1.02 | 0.90 | -0.08 | 0.62 | 0.38 | 2.911 | 0.166 | 5.04 | 23.7 |
| 3.1 | 8.23 | 9.30 | 6.46 | -1.03 | 0.36 | 0.22 | 2.62 | 2.56 | 1.76 | -0.03 | 1.61 | 0.99 | 2.857 | 0.405 | 12.72 | 24.2 |
| 3.2 | 7.34 | 9.00 | 5.67 | -1.52 | -0.60 | -0.36 | 1.76 | 1.64 | 1.00 | 0.07 | 0.73 | 0.45 | 2.722 | 0.269 | 8.73 | 21.7 |
| 3.3 | 8.46 | 11.28 | 6.22 | -2.63 | -0.14 | -0.08 | 1.53 | 2.30 | 0.39 | -0.73 | 0.08 | 0.06 | 2.952 | 0.238 | 7.96 | 23.8 |
| 3.4 | 8.78 | 10.99 | 6.91 | -2.08 | 0.28 | 0.17 | 2.94 | 6.33 | 0.47 | -3.12 | 0.09 | 0.06 | 3.030 | 0.536 | 18.48 | 26.2 |
| 3.5 | 7.66 | 6.97 | 7.12 | 0.48 | 0.45 | 0.27 | 3.22 | 6.69 | 0.95 | -3.27 | 0.25 | 0.14 | 2.771 | 0.653 | 23.18 | 25.8 |
| 3.6 | 7.91 | 6.49 | 7.13 | 1.29 | 0.55 | 0.36 | 2.47 | 4.04 | 0.96 | -1.62 | 0.30 | 0.18 | 2.717 | 0.458 | 16.71 | 23.6 |
| 3.7 | 8.78 | 8.16 | 7.53 | 0.56 | 0.83 | 0.52 | 3.45 | 4.53 | 1.12 | -1.13 | 0.50 | 0.33 | 2.904 | 0.522 | 19.59 | 25.4 |
| 3.8 | 7.75 | 6.61 | 7.70 | 1.13 | 0.75 | 0.45 | 4.30 | 5.62 | 1.48 | -1.37 | 1.07 | 0.66 | 2.796 | 0.680 | 26.19 | 25.8 |
| 3.9 | 7.23 | 6.09 | 7.84 | 1.16 | 0.16 | 0.10 | 3.88 | 4.02 | 1.88 | -0.14 | 1.27 | 0.76 | 2.723 | 0.599 | 23.68 | 24.0 |
| 4.0 | 7.42 | 7.43 | 7.62 | -0.11 | -0.19 | -0.10 | 3.33 | 3.49 | 2.09 | -0.14 | 0.68 | 0.46 | 2.788 | 0.532 | 21.58 | 24.0 |
| 4.1 | 8.55 | 8.55 | 8.07 | -0.08 | 0.40 | 0.21 | 3.62 | 4.86 | 1.94 | -1.58 | 0.38 | 0.23 | 2.955 | 0.588 | 24.45 | 26.3 |
| 4.2 | 8.73 | 7.64 | 8.58 | 1.59 | 0.78 | 0.49 | 5.23 | 6.58 | 2.85 | -1.53 | 0.91 | 0.54 | 2.997 | 0.816 | 34.73 | 28.7 |
| 4.3 | 7.53 | 6.03 | 8.12 | 1.81 | 0.46 | 0.29 | 6.12 | 6.81 | 3.63 | -0.30 | 1.47 | 0.92 | 2.856 | 0.966 | 42.10 | 28.4 |
| 4.4 | 6.74 | 4.96 | 7.63 | 1.67 | -0.03 | -0.05 | 5.84 | 5.75 | 3.79 | 0.48 | 1.37 | 0.88 | 2.709 | 0.946 | 42.19 | 26.7 |
| 4.5 | 6.66 | 5.61 | 7.62 | 0.80 | 0.19 | 0.04 | 6.00 | 4.86 | 3.88 | 1.25 | 1.20 | 0.72 | 2.728 | 0.900 | 41.05 | 25.8 |
| 4.6 | 5.89 | 5.91 | 7.40 | -0.20 | 0.19 | 0.11 | 6.31 | 5.24 | 4.19 | 1.04 | 1.87 | 1.06 | 2.708 | 0.968 | 45.15 | 26.5 |
| 4.7 | 5.18 | 6.00 | 7.21 | -0.84 | -0.79 | -0.40 | 5.66 | 5.11 | 4.15 | 0.47 | 2.07 | 1.23 | 2.648 | 0.939 | 44.75 | 26.4 |
| 4.8 | 5.76 | 6.64 | 7.50 | -0.97 | -1.09 | -0.66 | 5.17 | 5.75 | 4.31 | -0.56 | 1.30 | 0.88 | 2.738 | 0.928 | 45.13 | 26.9 |
| 4.9 | 5.87 | 6.00 | 7.47 | -0.09 | -0.66 | -0.47 | 5.93 | 6.91 | 4.96 | -1.13 | 1.26 | 0.75 | 2.757 | 1.076 | 53.42 | 28.3 |
| 5.0 | 5.24 | 4.99 | 7.03 | 0.33 | -1.01 | -0.61 | 6.23 | 7.03 | 5.45 | -0.67 | 1.80 | 1.06 | 2.669 | 1.169 | 59.22 | 28.9 |
| 5.1 | 4.44 | 4.04 | 6.48 | 0.25 | -1.86 | -1.11 | 6.13 | 6.96 | 5.39 | -0.76 | 1.48 | 0.90 | 2.541 | 1.212 | 62.65 | 29.1 |
| 5.2 | 4.07 | 3.25 | 6.67 | 0.71 | -1.94 | -1.20 | 5.12 | 5.70 | 5.30 | -0.64 | 0.72 | 0.47 | 2.427 | 1.107 | 58.34 | 26.8 |
| 5.3 | 5.02 | 4.33 | 6.73 | 0.54 | -1.69 | -1.08 | 4.58 | 4.74 | 5.97 | -0.24 | 0.56 | 0.29 | 2.525 | 1.009 | 54.20 | 25.4 |
| 5.4 | 5.54 | 5.12 | 5.98 | 0.36 | -1.97 | -1.11 | 5.32 | 5.51 | 6.46 | -0.40 | 0.35 | 0.14 | 2.603 | 1.107 | 60.60 | 27.3 |
| 5.5 | 5.32 | 4.83 | 5.42 | 0.50 | -1.71 | -0.99 | 5.78 | 6.09 | 6.23 | -0.46 | -0.21 | -0.05 | 2.564 | 1.176 | 65.58 | 27.6 |
| 5.6 | 5.02 | 4.47 | 5.29 | 0.57 | -1.37 | -0.88 | 6.02 | 6.25 | 6.01 | -0.52 | -0.03 | 0.00 | 2.527 | 1.206 | 68.45 | 27.7 |
| 5.7 | 5.05 | 4.60 | 5.50 | 0.73 | -1.78 | -1.04 | 6.02 | 6.16 | 5.91 | -0.49 | 0.01 | -0.01 | 2.542 | 1.186 | 68.53 | 27.8 |
| 5.8 | 4.91 | 4.51 | 5.87 | 0.96 | -1.87 | -1.14 | 6.65 | 7.14 | 6.69 | -0.56 | -0.68 | -0.31 | 2.609 | 1.308 | 76.90 | 29.6 |
| 5.9 | 4.30 | 3.35 | 4.80 | 1.31 | -1.30 | -0.92 | 6.64 | 7.11 | 7.64 | -0.09 | -1.09 | -0.66 | 2.490 | 1.432 | 85.63 | 30.3 |
| 6.0 | 4.30 | 3.30 | 3.82 | 0.98 | -0.82 | -0.50 | 6.71 | 6.76 | 7.17 | 0.13 | -0.86 | -0.63 | 2.416 | 1.424 | 86.59 | 29.5 |
| 6.1 | 3.73 | 2.78 | 3.55 | 1.26 | -0.85 | -0.48 | 6.89 | 6.85 | 6.91 | 0.07 | -0.62 | -0.34 | 2.347 | 1.467 | 90.69 | 30.1 |
| 6.2 | 3.88 | 2.78 | 3.25 | 1.36 | -0.98 | -0.68 | 6.36 | 6.11 | 6.58 | 0.69 | -0.61 | -0.38 | 2.287 | 1.388 | 87.23 | 28.5 |
| 6.3 | 4.37 | 3.48 | 3.35 | 0.98 | -1.14 | -0.68 | 7.35 | 6.69 | 6.59 | 1.11 | -0.86 | -0.62 | 2.404 | 1.430 | 91.34 | 29.4 |
| 6.4 | 3.23 | 2.48 | 2.75 | 0.55 | -0.88 | -0.43 | 8.27 | 7.59 | 6.92 | 1.33 | -1.29 | -0.78 | 2.337 | 1.624 | 105.36 | 31.9 |
| 6.5 | 2.00 | 1.48 | 1.89 | -0.09 | -0.39 | -0.22 | 8.04 | 7.04 | 6.28 | 1.37 | -1.25 | -0.66 | 2.136 | 1.666 | 109.76 | 31.8 |
| 6.6 | 1.31 | 1.21 | 2.28 | -0.49 | -0.30 | -0.26 | 7.35 | 6.43 | 5.42 | 0.80 | -1.06 | -0.62 | 2.025 | 1.581 | 105.73 | 30.1 |
| 6.7 | 1.16 | 1.21 | 2.49 | -0.33 | -0.16 | -0.14 | 6.78 | 5.91 | 5.67 | 0.58 | -1.06 | -0.68 | 1.994 | 1.535 | 104.24 | 29.3 |
| 6.8 | 0.99 | 1.40 | 2.18 | -0.56 | -0.06 | -0.04 | 6.50 | 5.75 | 5.49 | 0.53 | -0.94 | -0.62 | 1.953 | 1.514 | 104.34 | 28.8 |
| 6.9 | 0.80 | 1.40 | 2.29 | -0.62 | 0.01 | 0.03 | 6.03 | 5.67 | 5.09 | 0.09 | -0.89 | -0.58 | 1.909 | 1.466 | 102.50 | 28.0 |
| 7.0 | 0.96 | 1.42 | 2.63 | -0.40 | 0.09 | 0.09 | 5.67 | 5.66 | 5.11 | -0.11 | -0.85 | -0.52 | 1.923 | 1.424 | 101.06 | 27.3 |
| 7.1 | 1.04 | 1.33 | 2.67 | -0.24 | 0.16 | 0.12 | 5.54 | 5.62 | 5.25 | -0.21 | -0.80 | -0.47 | 1.924 | 1.422 | 102.34 | 27.2 |
| 7.2 | 1.07 | 1.37 | 2.71 | -0.14 | 0.29 | 0.18 | 5.45 | 5.53 | 5.38 | -0.14 | -0.69 | -0.39 | 1.928 | 1.415 | 103.24 | 27.2 |
| 7.3 | 1.04 | 1.40 | 2.56 | -0.23 | 0.28 | 0.14 | 5.46 | 5.85 | 5.65 | -0.32 | -0.57 | -0.32 | 1.944 | 1.454 | 107.59 | 28.0 |
| 7.4 | 0.91 | 0.88 | 2.18 | 0.09 | 0.28 | 0.12 | 5.20 | 5.87 | 5.55 | -0.52 | -0.48 | -0.33 | 1.873 | 1.479 | 110.89 | 28.2 |
| 7.5 | 1.19 | 0.69 | 2.26 | 0.41 | 0.23 | 0.19 | 5.11 | 5.66 | 5.28 | -0.41 | -0.47 | -0.34 | 1.858 | 1.440 | 109.45 | 27.6 |
| 7.6 | 1.21 | 0.61 | 2.51 | 0.52 | 0.32 | 0.22 | 5.37 | 5.54 | 5.45 | -0.14 | -0.49 | -0.26 | 1.883 | 1.448 | 111.57 | 28.1 |
| 7.7 | 0.96 | 0.36 | 2.20 | 0.50 | 0.40 | 0.26 | 5.46 | 5.56 | 5.76 | -0.05 | -0.36 | -0.20 | 1.856 | 1.507 | 117.61 | 29.3 |
| 7.8 | 0.76 | 0.05 | 2.04 | 0.65 | 0.38 | 0.21 | 5.45 | 5.32 | 5.49 | 0.09 | -0.20 | -0.07 | 1.797 | 1.509 | 119.30 | 29.5 |
| 7.9 | 0.47 | -0.15 | 2.28 | 0.58 | 0.26 | 0.11 | 5.34 | 4.87 | 5.56 | 0.52 | -0.08 | -0.03 | 1.759 | 1.494 | 119.59 | 29.6 |
| 8.0 | 0.37 | 0.16 | 2.26 | 0.07 | 0.03 | -0.04 | 5.04 | 4.41 | 5.88 | 0.63 | -0.09 | -0.09 | 1.750 | 1.460 | 118.38 | 28.4 |
| 8.1 | 0.41 | 0.51 | 2.16 | -0.15 | -0.01 | 0.00 | 4.95 | 4.63 | 6.19 | 0.23 | -0.33 | -0.26 | 1.787 | 1.471 | 120.75 | 28.4 |
| 8.2 | 0.37 | 0.25 | 1.73 | 0.08 | 0.18 | 0.15 | 4.86 | 4.83 | 6.70 | 0.02 | -0.43 | -0.27 | 1.775 | 1.539 | 127.90 | 29.7 |
| 8.3 | 0.37 | 0.06 | 0.87 | 0.25 | 0.30 | 0.18 | 4.86 | 4.63 | 6.65 | 0.13 | -0.30 | -0.16 | 1.708 | 1.576 | 132.54 | 30.5 |
| 8.4 | 0.17 | 0.03 | 0.57 | 0.16 | 0.31 | 0.18 | 4.80 | 4.49 | 6.14 | 0.24 | -0.21 | -0.15 | 1.644 | 1.564 | 133.12 | 30.3 |
| 8.5 | 0.24 | 0.08 | 0.53 | 0.19 | 0.22 | 0.14 | 4.59 | 4.43 | 5.99 | 0.12 | -0.11 | -0.09 | 1.627 | 1.538 | 132.46 | 29.8 |
| 8.6 | 0.28 | -0.07 | 0.36 | 0.36 | 0.15 | 0.12 | 4.76 | 4.48 | 5.90 | 0.30 | -0.22 | -0.15 | 1.619 | 1.559 | 135.90 | 30.4 |
| 8.7 | -0.04 | -0.28 | 0.18 | 0.18 | 0.27 | 0.21 | 4.81 | 4.25 | 5.74 | 0.56 | -0.25 | -0.14 | 1.563 | 1.578 | 139.15 | 31.1 |
| 8.8 | -0.26 | -0.14 | 0.17 | -0.13 | 0.32 | 0.20 | 4.55 | 3.99 | 5.59 | 0.48 | -0.19 | -0.07 | 1.522 | 1.547 | 137.99 | 30.4 |
| 8.9 | -0.29 | -0.12 | 0.04 | -0.16 | 0.40 | 0.19 | 4.31 | 4.06 | 5.72 | 0.25 | -0.13 | -0.04 | 1.513 | 1.553 | 140.09 | 30.6 |
| 9.0 | -0.21 | -0.16 | -0.32 | -0.05 | 0.36 | 0.18 | 4.12 | 3.92 | 5.53 | 0.20 | 0.09 | 0.00 | 1.466 | 1.542 | 140.68 | 30.6 |
| 9.1 | -0.08 | -0.12 | -0.30 | -0.01 | 0.09 | 0.10 | 4.15 | 3.93 | 5.36 | 0.23 | 0.08 | 0.03 | 1.470 | 1.524 | 140.59 | 30.1 |
| 9.2 | -0.24 | -0.25 | -0.51 | -0.05 | 0.14 | 0.07 | 4.29 | 3.88 | 5.41 | 0.31 | -0.15 | -0.07 | 1.450 | 1.560 | 145.50 | 31.1 |
| 9.3 | -0.46 | -0.23 | -0.74 | -0.17 | 0.32 | 0.18 | 4.05 | 3.72 | 5.18 | 0.26 | -0.09 | -0.09 | 1.391 | 1.553 | 146.35 | 31.3 |
| 9.4 | -0.37 | -0.20 | -0.85 | -0.11 | 0.29 | 0.21 | 3.90 | 3.71 | 5.05 | 0.18 | 0.06 | 0.00 | 1.374 | 1.536 | 146.37 | 31.0 |
| 9.5 | -0.37 | -0.19 | -1.03 | -0.17 | 0.23 | 0.20 | 3.87 | 3.69 | 4.92 | 0.23 | 0.06 | 0.05 | 1.353 | 1.538 | 148.05 | 31.2 |
| 9.6 | -0.46 | -0.30 | -1.28 | -0.21 | 0.24 | 0.15 | 3.86 | 3.74 | 4.68 | 0.10 | 0.09 | 0.11 | 1.317 | 1.554 | 151.25 | 32.2 |
| 9.7 | -0.57 | -0.43 | -1.28 | -0.11 | 0.21 | 0.09 | 3.70 | 3.57 | 4.30 | 0.05 | 0.15 | 0.11 | 1.259 | 1.532 | 150.59 | 32.3 |
| 9.8 | -0.51 | -0.37 | -1.23 | -0.08 | 0.17 | 0.08 | 3.51 | 3.43 | 4.16 | 0.10 | 0.22 | 0.10 | 1.237 | 1.496 | 148.55 | 31.5 |
| 9.9 | -0.38 | -0.30 | -1.25 | -0.11 | 0.05 | 0.05 | 3.57 | 3.46 | 4.01 | 0.12 | 0.26 | 0.14 | 1.243 | 1.480 | 148.46 | 31.0 |
| 10.0 | -0.60 | -0.43 | -1.27 | -0.14 | -0.08 | -0.03 | 3.63 | 3.51 | 3.87 | 0.06 | 0.22 | 0.14 | 1.221 | 1.502 | 152.23 | 32.0 |
| 10.1 | -0.73 | -0.57 | -1.27 | -0.08 | -0.15 | -0.10 | 3.41 | 3.42 | 3.74 | 0.03 | 0.11 | 0.07 | 1.178 | 1.497 | 153.21 | 32.5 |
| 10.2 | -0.68 | -0.67 | -1.37 | -0.04 | -0.14 | -0.09 | 3.19 | 3.21 | 3.65 | 0.06 | 0.00 | -0.01 | 1.132 | 1.479 | 152.88 | 32.6 |
| 10.3 | -0.56 | -0.58 | -1.45 | -0.04 | -0.10 | -0.05 | 3.15 | 3.01 | 3.39 | 0.12 | -0.04 | -0.03 | 1.103 | 1.442 | 150.55 | 32.1 |
| 10.4 | -0.57 | -0.48 | -1.36 | -0.12 | -0.08 | -0.04 | 3.13 | 2.95 | 3.15 | 0.14 | -0.12 | -0.07 | 1.091 | 1.411 | 148.68 | 31.5 |
| 10.5 | -0.60 | -0.40 | -1.28 | -0.17 | 0.01 | 0.02 | 3.06 | 2.91 | 3.01 | 0.09 | -0.13 | -0.06 | 1.079 | 1.387 | 147.64 | 31.0 |
| 10.6 | -0.56 | -0.34 | -1.18 | -0.15 | 0.06 | 0.02 | 2.95 | 2.98 | 2.85 | -0.01 | -0.11 | -0.05 | 1.076 | 1.360 | 146.16 | 30.3 |
| 10.7 | -0.47 | -0.43 | -1.03 | -0.05 | 0.09 | 0.03 | 2.91 | 3.01 | 2.76 | -0.04 | -0.06 | -0.04 | 1.077 | 1.343 | 145.62 | 29.7 |
| 10.8 | -0.40 | -0.47 | -0.91 | 0.04 | 0.07 | 0.04 | 2.97 | 2.92 | 2.83 | 0.07 | -0.05 | -0.05 | 1.090 | 1.334 | 146.02 | 29.2 |
| 10.9 | -0.48 | -0.43 | -1.03 | -0.08 | 0.10 | 0.07 | 3.05 | 2.87 | 2.83 | 0.18 | -0.03 | -0.02 | 1.083 | 1.348 | 148.90 | 29.7 |
| 11.0 | -0.57 | -0.43 | -0.98 | -0.18 | 0.06 | 0.03 | 2.99 | 2.89 | 2.63 | 0.08 | -0.01 | -0.01 | 1.062 | 1.337 | 149.04 | 29.9 |
| 11.1 | -0.56 | -0.43 | -0.81 | -0.13 | 0.09 | 0.05 | 2.96 | 2.89 | 2.63 | 0.01 | -0.07 | -0.04 | 1.069 | 1.321 | 148.57 | 29.1 |
| 11.2 | -0.62 | -0.48 | -0.80 | -0.10 | 0.16 | 0.09 | 2.99 | 2.94 | 2.76 | 0.04 | -0.01 | 0.00 | 1.080 | 1.342 | 152.29 | 29.5 |
| 11.3 | -0.72 | -0.61 | -0.91 | -0.13 | 0.12 | 0.06 | 2.97 | 2.94 | 2.81 | 0.03 | 0.10 | 0.05 | 1.061 | 1.369 | 156.76 | 30.8 |
| 11.4 | -0.84 | -0.72 | -1.09 | -0.12 | 0.00 | 0.01 | 2.90 | 2.83 | 2.74 | 0.01 | 0.11 | 0.05 | 1.018 | 1.386 | 160.16 | 32.1 |
| 11.5 | -0.89 | -0.71 | -1.15 | -0.13 | -0.04 | 0.00 | 2.77 | 2.73 | 2.55 | 0.01 | 0.00 | 0.01 | 0.980 | 1.371 | 159.76 | 32.5 |
| 11.6 | -0.94 | -0.76 | -1.17 | -0.15 | 0.03 | 0.01 | 2.68 | 2.72 | 2.42 | -0.01 | -0.04 | 0.00 | 0.954 | 1.366 | 160.59 | 33.0 |
| 11.7 | -0.96 | -0.82 | -1.16 | -0.16 | 0.07 | 0.03 | 2.55 | 2.62 | 2.25 | -0.06 | 0.00 | 0.00 | 0.916 | 1.349 | 159.96 | 33.5 |
| 11.8 | -0.91 | -0.78 | -1.04 | -0.13 | 0.05 | 0.02 | 2.42 | 2.51 | 2.07 | -0.11 | 0.02 | 0.00 | 0.893 | 1.307 | 156.26 | 32.8 |
| 11.9 | -0.82 | -0.76 | -0.85 | -0.06 | 0.05 | 0.04 | 2.45 | 2.57 | 2.08 | -0.14 | 0.03 | 0.01 | 0.920 | 1.287 | 155.18 | 31.3 |
| 12.0 | -0.93 | -0.92 | -0.86 | 0.00 | 0.01 | 0.01 | 2.48 | 2.55 | 2.19 | -0.08 | 0.05 | 0.04 | 0.913 | 1.317 | 160.21 | 32.4 |
| 12.1 | -1.01 | -0.97 | -0.94 | -0.02 | -0.01 | -0.02 | 2.36 | 2.40 | 2.15 | -0.07 | 0.02 | 0.02 | 0.873 | 1.318 | 161.65 | 33.4 |
| 12.2 | -1.02 | -0.98 | -0.97 | 0.00 | -0.01 | -0.01 | 2.25 | 2.34 | 2.07 | -0.09 | 0.02 | 0.00 | 0.848 | 1.308 | 161.71 | 33.8 |
| 12.3 | -1.01 | -1.06 | -1.00 | 0.06 | -0.03 | -0.01 | 2.16 | 2.24 | 1.97 | -0.04 | -0.01 | -0.01 | 0.816 | 1.300 | 162.07 | 34.6 |
| 12.4 | -1.01 | -1.03 | -0.94 | 0.02 | 0.00 | 0.00 | 2.10 | 2.06 | 1.82 | 0.04 | -0.05 | -0.02 | 0.786 | 1.270 | 159.57 | 34.6 |
| 12.5 | -1.04 | -0.94 | -0.82 | -0.07 | 0.01 | 0.00 | 2.04 | 2.02 | 1.79 | 0.01 | -0.03 | -0.01 | 0.783 | 1.244 | 157.63 | 33.7 |
| 13.0 | -0.96 | -1.00 | -0.78 | 0.01 | 0.05 | 0.05 | 1.57 | 1.58 | 1.74 | 0.00 | -0.03 | -0.01 | 0.692 | 1.179 | 155.38 | 35.0 |
| 13.5 | -0.82 | -0.83 | -0.80 | 0.01 | 0.05 | 0.02 | 1.25 | 1.29 | 1.49 | -0.03 | 0.02 | 0.01 | 0.613 | 1.093 | 149.49 | 35.5 |
| 14.0 | -0.64 | -0.62 | -0.70 | -0.02 | 0.03 | 0.02 | 1.17 | 1.23 | 1.22 | -0.04 | 0.04 | 0.03 | 0.599 | 1.007 | 142.82 | 32.9 |
| 14.5 | -0.47 | -0.51 | -0.55 | 0.03 | 0.00 | 0.00 | 1.06 | 1.04 | 1.07 | 0.01 | 0.03 | 0.01 | 0.577 | 0.916 | 134.67 | 30.6 |
| 15.0 | -0.36 | -0.38 | -0.47 | 0.02 | 0.02 | 0.01 | 0.98 | 0.95 | 0.99 | 0.04 | 0.03 | 0.02 | 0.570 | 0.854 | 129.79 | 28.7 |
| 15.5 | -0.31 | -0.32 | -0.37 | 0.02 | 0.00 | 0.00 | 0.90 | 0.86 | 0.89 | 0.03 | 0.01 | 0.01 | 0.552 | 0.800 | 125.75 | 27.6 |
| 16.0 | -0.29 | -0.23 | -0.29 | -0.06 | 0.00 | 0.00 | 0.82 | 0.81 | 0.82 | 0.02 | 0.00 | 0.00 | 0.544 | 0.751 | 121.81 | 26.2 |
| 16.5 | -0.20 | -0.19 | -0.23 | -0.01 | 0.00 | 0.00 | 0.76 | 0.76 | 0.71 | -0.01 | 0.00 | 0.00 | 0.533 | 0.699 | 116.96 | 25.0 |
| 17.0 | -0.17 | -0.16 | -0.14 | -0.01 | 0.02 | 0.01 | 0.73 | 0.71 | 0.68 | 0.02 | 0.01 | 0.01 | 0.533 | 0.662 | 114.05 | 23.6 |
| 17.5 | -0.13 | -0.10 | -0.11 | -0.03 | 0.01 | 0.01 | 0.63 | 0.63 | 0.61 | 0.01 | 0.00 | 0.00 | 0.512 | 0.610 | 108.24 | 23.0 |
| 18.0 | -0.05 | -0.04 | -0.07 | -0.01 | 0.00 | 0.00 | 0.59 | 0.58 | 0.58 | 0.00 | 0.02 | 0.01 | 0.514 | 0.567 | 103.41 | 21.3 |
| 18.5 | -0.01 | 0.01 | 0.01 | -0.02 | 0.01 | 0.00 | 0.53 | 0.53 | 0.54 | 0.01 | 0.02 | 0.01 | 0.519 | 0.515 | 96.65 | 19.3 |
| 19.0 | 0.02 | 0.05 | 0.01 | -0.03 | -0.01 | -0.01 | 0.47 | 0.49 | 0.47 | -0.02 | 0.00 | 0.00 | 0.502 | 0.472 | 90.94 | 19.1 |
| 19.5 | 0.08 | 0.10 | 0.09 | -0.02 | 0.00 | 0.00 | 0.45 | 0.47 | 0.45 | -0.02 | 0.01 | 0.01 | 0.529 | 0.432 | 85.38 | 16.2 |
| 20.0 | 0.12 | 0.12 | 0.12 | 0.00 | 0.00 | 0.00 | 0.42 | 0.46 | 0.43 | -0.03 | 0.00 | 0.01 | 0.537 | 0.408 | 82.65 | 15.1 |
| 20.5 | 0.14 | 0.14 | 0.15 | 0.00 | 0.00 | 0.00 | 0.40 | 0.42 | 0.41 | -0.02 | 0.01 | 0.01 | 0.539 | 0.379 | 78.82 | 14.2 |
| 21.0 | 0.18 | 0.17 | 0.16 | 0.01 | 0.00 | 0.00 | 0.39 | 0.40 | 0.38 | -0.01 | 0.00 | 0.00 | 0.548 | 0.358 | 76.30 | 13.2 |
| 21.5 | 0.19 | 0.18 | 0.19 | 0.01 | 0.00 | 0.00 | 0.35 | 0.35 | 0.35 | 0.00 | 0.01 | 0.01 | 0.541 | 0.325 | 70.73 | 12.7 |
| 22.0 | 0.21 | 0.21 | 0.21 | 0.00 | 0.00 | 0.00 | 0.32 | 0.32 | 0.31 | 0.00 | 0.01 | 0.00 | 0.544 | 0.290 | 64.74 | 11.9 |
| 22.5 | 0.25 | 0.25 | 0.23 | 0.00 | -0.01 | -0.01 | 0.28 | 0.29 | 0.28 | -0.01 | 0.01 | 0.00 | 0.553 | 0.255 | 58.22 | 10.7 |
| 23.0 | 0.26 | 0.27 | 0.27 | 0.00 | 0.00 | 0.00 | 0.26 | 0.26 | 0.25 | 0.00 | 0.00 | 0.00 | 0.565 | 0.226 | 52.59 | 9.6 |
| 23.5 | 0.29 | 0.29 | 0.30 | 0.00 | 0.00 | 0.00 | 0.24 | 0.24 | 0.22 | -0.01 | 0.01 | 0.00 | 0.579 | 0.202 | 48.11 | 8.6 |
| 24.0 | 0.32 | 0.32 | 0.33 | 0.00 | 0.00 | 0.00 | 0.22 | 0.22 | 0.21 | 0.00 | 0.00 | 0.00 | 0.599 | 0.183 | 44.49 | 7.5 |

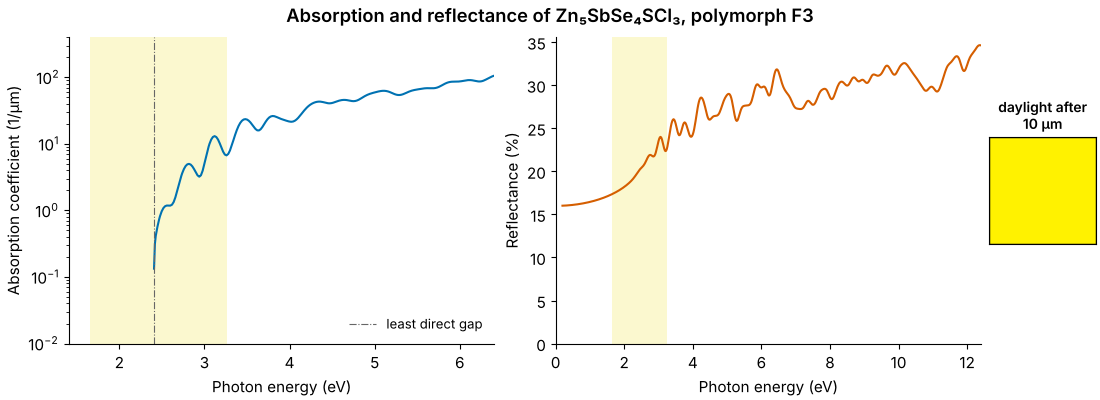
Ordering F3-2 (P1). The absorption coefficient of the mean permittivity (left), and the reflectance face on as a mean over polarisations, smoothed by 0.05 eV (middle), moved up by 0.48 eV to HSE06's gap. Yellow marks the visible range. The square is the colour of daylight after 10 µm of the crystal, with no loss to reflection.

Daylight that has passed 10 µm of the crystal has the CIELAB coordinates L* 95, a* -11, b* 139, which is yellow. With no shift it has L* 16, a* 57, b* 28, which is dark red. Daylight and the eye are the CIE's standards, D65 and the observer of 1931.

These are the most prominent peaks of the mean ε₂ between bands below 12 eV, after smoothing by 0.1 eV. The shares are those of the transitions within 0.25 eV of each, by the shells on which they start and end.

| Energy (eV) | ε₂ | Largest shares |
| --- | --- | --- |
| 5.02 | 6.03 | Se p → Sb p 16%, Se p → Se p 14% and Se p → Zn s 11% |
| 6.42 | 7.16 | Se p → Zn s 15% and Se p → Se p 8% |

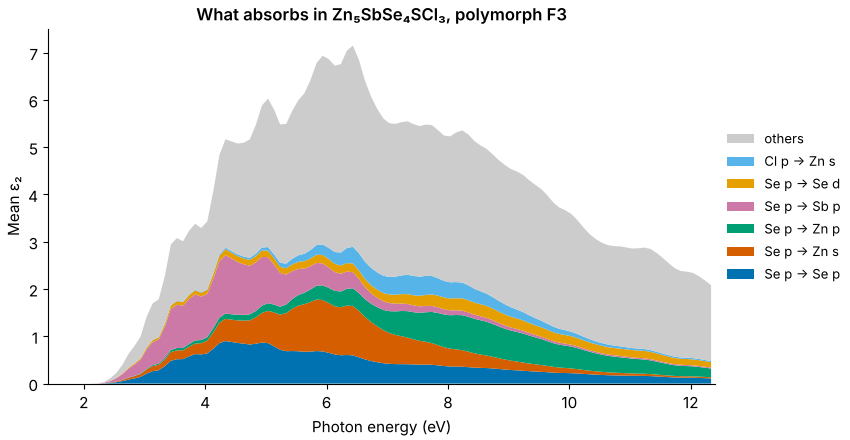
Ordering F3-2 (P1). The mean ε₂, moved up by 0.48 eV to HSE06's gap, smoothed by 0.1 eV and split by the shells on which its transitions start and end. The shares are those at the coarser mesh's points, by the states' weights in the atoms' spheres.

#### Energy loss and films

A fast electron loses energy in proportion to −Im(1/ε), which peaks at a plasmon, where ε₁ passes through zero. A peak at which ε₁ stays far from zero comes from transitions between bands, and the main plasmon can lie above the range shown. Local fields, which are left out, move such peaks, and transitions above 30 eV count here only by their static part.

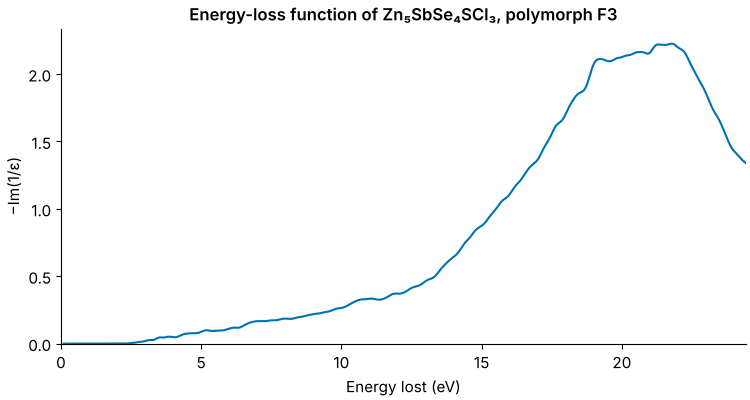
Ordering F3-2 (P1). The loss function of the mean permittivity, as fast electrons would see it at small angles, moved up by 0.48 eV to HSE06's gap, smoothed by 0.1 eV.

| Peak (eV) | −Im(1/ε) | ε₁ there | ε₂ there |
| --- | --- | --- | --- |
| 21.78 | 2.23 | 0.20 | 0.33 |

A free-standing film of thickness d passes the share |(1 − r²) e^(iδ) / (1 − r² e^(2iδ))|² of the light, with r = (√ε − 1)/(√ε + 1) and δ = 2π √ε d/λ. The table gives it in %, for the mean permittivity.

| Wavelength (nm) | 50 nm | 200 nm | 1000 nm |
| --- | --- | --- | --- |
| 193 | 0.3 | 0.0 | 0.0 |
| 248 | 3.2 | 0.0 | 0.0 |
| 355 | 20.3 | 0.6 | 0.0 |
| 405 | 33.9 | 7.9 | 0.0 |
| 486 | 42.2 | 53.8 | 22.1 |
| 589 | 48.5 | 58.6 | 47.5 |
| 656 | 52.3 | 48.4 | 48.6 |
| 1064 | 71.4 | 90.8 | 51.3 |
| 1550 | 83.6 | 54.7 | 98.7 |
| 2500 | 92.8 | 56.1 | 87.9 |

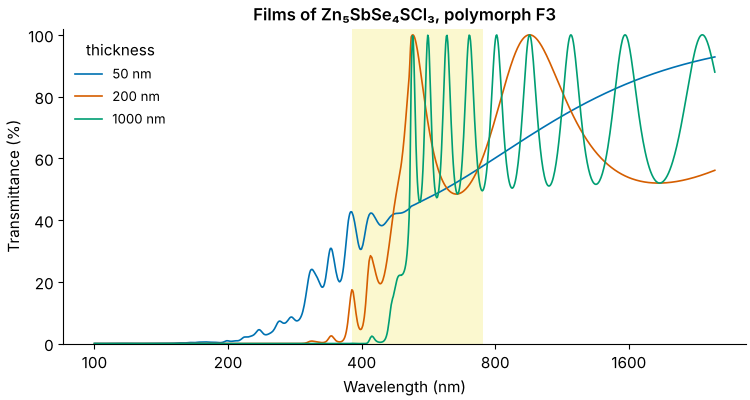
Ordering F3-2 (P1). The transmittance of free-standing films of fine grains, with their interference fringes, moved up by 0.48 eV to HSE06's gap. Yellow marks the visible range.

#### Refractive index

Under the gap the principal indices are the roots of the tensor's eigenvalues, and the birefringence is the greatest less the least. The lattice's part, which lowers the index in the infrared, is left out.

| Wavelength (nm) | Least | Middle | Greatest | Mean | Birefringence |
| --- | --- | --- | --- | --- | --- |
| 589 | 2.342 | 2.564 | 2.628 | 2.512 | 0.286 |
| 656 | 2.313 | 2.511 | 2.576 | 2.467 | 0.263 |
| 1064 | 2.253 | 2.409 | 2.469 | 2.377 | 0.216 |
| 1550 | 2.236 | 2.383 | 2.440 | 2.353 | 0.204 |
| 2500 | 2.227 | 2.369 | 2.425 | 2.340 | 0.198 |
| 5000 | 2.223 | 2.363 | 2.418 | 2.335 | 0.195 |

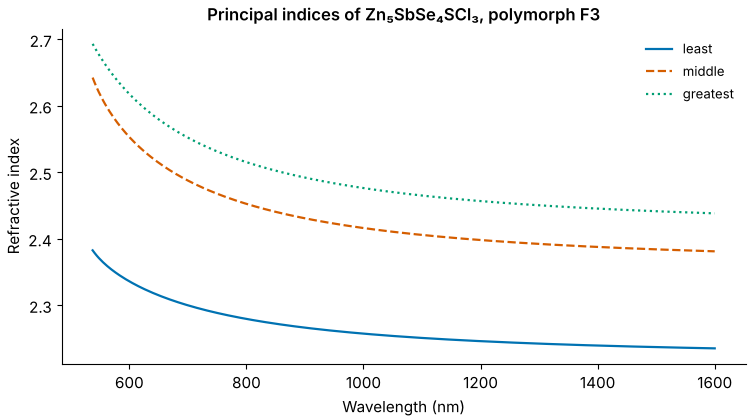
Ordering F3-2 (P1). The three principal refractive indices where the crystal doesn't absorb by direct transitions, moved up by 0.48 eV to HSE06's gap. The lattice's part is left out.

Up to 1.81 eV the mean permittivity fits Sellmeier's form n² = 3.1174 + 2.3319 λ²/(λ² − 0.09326), with λ in µm, and misses by 2.7e-04 as a root mean square. From it come the group index, n − λ dn/dλ, and the dispersion of the group velocity, λ³/(2πc²) d²n/dλ². The lattice's part, which turns the dispersion negative in the infrared, is left out.

| Wavelength (nm) | Index | Group index | Dispersion (fs²/mm) |
| --- | --- | --- | --- |
| 1064 | 2.379 | 2.475 | 600 |
| 1550 | 2.354 | 2.396 | 359 |
| 2500 | 2.342 | 2.357 | 207 |

#### Excitons

The gap is indirect, so this is the exciton between the two band edges, and not the one that light makes directly. The band structure's run gave the edges' curvatures along x, y and z, as inverse masses in units of the free electron's: 0.252, -0.871, 0.777 for holes and 3.370, 5.281, 0.903 for electrons. Their means are 0.053 and 3.185, so the reduced mass is μ = 1/(0.053 + 3.185) = 0.309. With the electronic permittivity ε = 5.45, the hydrogen model binds an exciton by 13.606 eV × μ/ε² = 142 meV, at a radius of 0.529 Å × ε/μ = 9.3 Å. The model leaves out the masses' anisotropy, and the lattice's own screening, which would lower the binding. kT at 300 K is 25.9 meV.

#### As a solar absorber

A film of thickness d with a mirror behind it absorbs the share 1 − exp(−2αd) of each energy in the standard spectrum AM1.5G (ASTM G173, 1000 W/m²), which gives its short-circuit current J. Its dark current is taken as the emission of a perfect absorber with its gap of 2.3925 eV, without spin–orbit coupling, at 300 K: J₀ = 2πq (kT)³ (x² + 2x + 2) exp(−x)/(h³c²) = 1.54e-34 mA/cm², with q the electron's charge and x the gap over kT. So a weak edge lowers the current, and isn't allowed to raise the open-circuit voltage, V = kT ln(J/J₀ + 1)/q. The efficiency is the greatest power on the diode's curve, J × V × the fill factor, over the sunlight's. All the sunlight above the gap would give 7.6 mA/cm² and 14.6%, which is Shockley and Queisser's limit. Defects, reflection and transport are left out.

| Thickness (nm) | J (mA/cm²) | Share of the light above the gap (%) | V (V) | Fill factor | Efficiency (%) |
| --- | --- | --- | --- | --- | --- |
| 50 | 2.35 | 31 | 2.035 | 0.933 | 4.5 |
| 100 | 3.47 | 46 | 2.045 | 0.933 | 6.6 |
| 200 | 4.67 | 61 | 2.053 | 0.933 | 8.9 |
| 500 | 6.08 | 80 | 2.059 | 0.933 | 11.7 |
| 1000 | 6.83 | 90 | 2.062 | 0.933 | 13.1 |
| 2000 | 7.23 | 95 | 2.064 | 0.933 | 13.9 |
| 5000 | 7.38 | 97 | 2.064 | 0.933 | 14.2 |

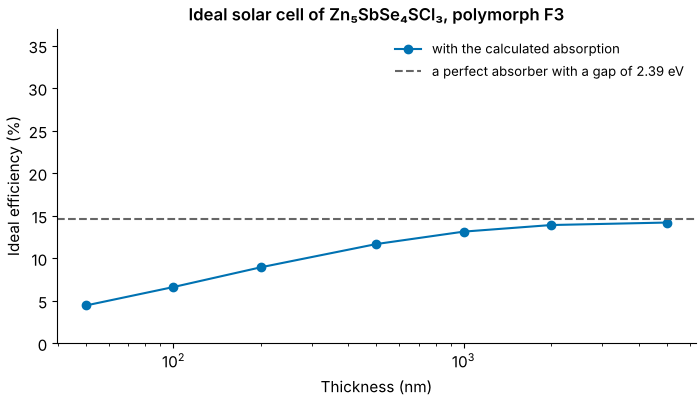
Ordering F3-2 (P1). An ideal solar cell's efficiency against the film's thickness, with two passes of the light and a perfect absorber's dark current.

#### Error bars

Each value was found again from the coarser mesh's spectrum, and with the gap raised by its own error bar. Its error bar is the root of the sum of the two changes' squares. That covers the sampling of the Brillouin zone alone. The last column has each value with r²SCAN+rVV10's own gap, and so shows how much it hangs on the functional. Neither covers excitons, local fields or the lattice's motion.

|  | Finer mesh | Coarser mesh | Gap raised by its error bar | ± | With no shift |
| --- | --- | --- | --- | --- | --- |
| Mean electronic permittivity after the shift | 5.449 | 5.449 | 5.447 | 0.002 | 5.843 |
| Least principal permittivity | 4.937 | 4.929 | 4.935 | 0.008 | 5.242 |
| Greatest principal permittivity | 5.837 | 5.861 | 5.834 | 0.024 | 6.296 |
| Mean index at 589 nm | 2.5116 | 2.5113 | 2.5106 | 0.0010 | – |
| Birefringence at 589 nm without local fields | 0.2865 | 0.3002 | 0.2860 | 0.0138 | – |
| Energy at which absorption first reaches 1 per µm (eV) | 2.502 | 2.512 | 2.506 | 0.010 | 2.141 |
| Absorption 0.5 eV above the least direct gap (1/µm) | 3.56 | 3.50 | 3.57 | 0.06 | 2.92 |
| Absorption 1 eV above the least direct gap (1/µm) | 19.26 | 16.62 | 19.27 | 2.65 | 16.44 |
| Ideal solar efficiency of a 500 nm film (%) | 11.68 | 11.64 | 11.64 | 0.05 | 19.87 |
| Ideal solar efficiency of a 2 µm film (%) | 13.91 | 13.38 | 13.89 | 0.53 | 23.49 |
| Solar limit of a perfect absorber with the same gap (%) | 14.65 | 14.65 | 14.59 | 0.06 | 24.85 |
| Reflectance at 589 nm (%) | 18.51 | 18.50 | 18.50 | 0.01 | 21.20 |

The error bar of HSE06's gaps is the 0.0031 eV between its two meshes, and covers the mesh alone.

### Means over the orderings

The weights are scaled to add to one: 0.587 and 0.413. The spread is the weighted standard deviation, and the error bar is the weighted mean of the orderings' own.

|  | F3-1 (Pm) | F3-2 (P1) | Weighted mean | Spread |
| --- | --- | --- | --- | --- |
| Gap in r²SCAN+rVV10 (eV) | 1.91 | 1.91 | 1.91 | 0.00 |
| Least direct gap in r²SCAN+rVV10 (eV) | 1.91 | 1.92 | 1.92 | 0.00 |
| Gap in HSE06 (eV) | 2.39 | 2.39 | 2.39 ± 0.01 | 0.00 |
| Least direct gap after the shift (eV) | 2.39 | 2.41 | 2.40 ± 0.01 | 0.01 |
| Change of the gap by spin–orbit coupling (eV) | -0.09 | -0.09 | -0.09 | 0.00 |
| Gap in HSE06 with r²SCAN's spin–orbit change (eV) | 2.30 | 2.30 | 2.30 ± 0.01 | 0.00 |
| Mean electronic permittivity after the shift | 5.46 | 5.45 | 5.46 ± 0.01 | 0.01 |
| Most that the missing bands could add to it, by the sum rule | 0.35 | 0.38 | 0.36 | 0.02 |
| Least principal permittivity | 4.96 | 4.94 | 4.95 ± 0.01 | 0.01 |
| Greatest principal permittivity | 5.84 | 5.84 | 5.84 ± 0.02 | 0.00 |
| Mean permittivity with no shift | 5.85 | 5.84 | 5.85 | 0.00 |
| Mean index at 589 nm | 2.508 | 2.512 | 2.509 ± 0.003 | 0.002 |
| Birefringence at 589 nm without local fields | 0.273 | 0.286 | 0.279 ± 0.010 | 0.006 |
| Energy at which absorption first reaches 1 per µm (eV) | 2.66 | 2.50 | 2.60 ± 0.01 | 0.08 |
| Absorption 0.5 eV above the least direct gap (1/µm) | 5.7 | 3.6 | 4.8 ± 0.6 | 1.1 |
| Absorption 1 eV above the least direct gap (1/µm) | 12.3 | 19.3 | 15.1 ± 1.6 | 3.5 |
| Exciton's binding in the hydrogen model (meV) | 136 | 142 | 138 | 3 |
| Exciton's radius in the hydrogen model (Å) | 9.7 | 9.3 | 9.6 | 0.2 |
| Ideal solar efficiency of a 500 nm film (%) | 9.4 | 11.7 | 10.4 ± 0.1 | 1.1 |
| Ideal solar efficiency of a 2 µm film (%) | 11.7 | 13.9 | 12.6 ± 0.3 | 1.1 |
| Solar limit of a perfect absorber with the same gap (%) | 14.7 | 14.6 | 14.7 ± 0.1 | 0.0 |
| Reflectance at 589 nm (%) | 18.5 | 18.5 | 18.5 ± 0.1 | 0.0 |

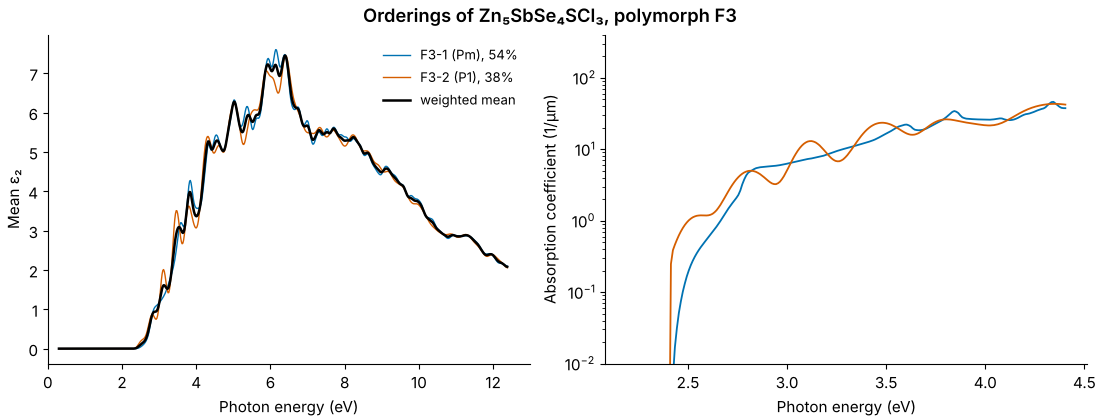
The mean ε₂ of each ordering, with the weight that it stands for at 300 K, and their weighted mean, smoothed by 0.05 eV (left), and each one's absorption near its edge (right). Any shift is each ordering's own.

### Limits

The shift rests on HSE06. Another hybrid can give another gap, which the error bars don't cover.

Tetrahedra give too little absorption just above a light band's edge, and that converges slowly with the mesh. So the onset may be too high, and any thin film's efficiency too low, by more than their error bars.

Local fields differ between the axes, so they can change the birefringence by far more than its error bar here. A self-consistent response to a field includes them, and this spectrum doesn't.

Gaussians at a few k-points give the absorption just above the edge as separate bumps, and what they spill under the least direct gap is cut from ε₂ but kept in ε₁. So the onset and any thin film's efficiency are rough.



Further known sources of error: the limited number of empty bands.

## The gap against temperature of Zn5SbSe4SCl3 in polymorph F3

Structure: F3-1 (Pm), 14 atoms, which stands for 54% of the polymorph's weight at 300 K; these results are for that ordering alone

Atoms move even at 0 K, and that moves the band edges. The shift is found here by freezing the motion. In a supercell every phonon is given its root mean square amplitude at a temperature, with a random sign, and DFT gives the levels of that one arrangement. Each pattern of signs is calculated forward and reversed, which cancels every term that is odd in the displacements, and several patterns show how much is left of the cross terms between modes. The same signs serve at every temperature. Freezing the atoms is sound between levels that lie far more than a phonon's energy apart, and is rough for closer ones.

The levels are from VASP with r²SCAN+rVV10 at a cutoff of 500 eV. The density is summed at the one wave vector (¼, ¼, ¼) of the supercell, which can split degenerate levels a little, and the wave vectors of the band edges are added with no weight. The weighted point alone sets the Fermi level, so the occupations that VASP prints at the others mean nothing, and the edges are found by counting bands. Only differences from the same supercell at rest are used. A single edge's shift is measured from the cell's mean electrostatic potential, and only the gap's is free of that reference.

### The supercells and their phonons

A displaced supercell samples only the phonons whose waves fit it, so it should be wide in every direction. Among the multiples of the cell of its size, the roundest was taken, and a smaller one to show how much the size matters.

| Supercell | Atoms | Rows, in the cell's vectors | Lengths (Å) | Volume (Å³) |
| --- | --- | --- | --- | --- |
| Main | 84 | 0 −2 0; 3 −1 0; 0 0 1 | 12.77, 13.34, 13.81 | 2061 |
| Small | 42 | −1 −1 0; −2 1 0; 0 0 −1 | 7.49, 10.09, 13.81 | 1031 |

The phonons come from PET-MAD, a potential learned from r²SCAN, which is the one meant here unless another is named, by displacements of 0.02 Å at DFT's lattice. Its atoms were first relaxed, and moved by at most 0.019 Å. The modes are then laid on DFT's own positions. The main supercell has 249 modes besides the translations, all real. Their frequencies in THz are:

```
0.76 0.79 0.79 0.92 1.14 1.14 1.24 1.24 1.36 1.36 1.44 1.44 1.52 1.53 1.55 1.59
1.61 1.61 1.62 1.64 1.64 1.66 1.75 1.75 1.75 1.75 1.77 1.80 1.80 1.81 1.81 1.82
1.83 1.91 1.93 1.93 1.96 1.96 1.98 2.00 2.03 2.03 2.06 2.06 2.08 2.08 2.10 2.11
2.14 2.15 2.15 2.23 2.23 2.25 2.25 2.26 2.29 2.29 2.32 2.32 2.33 2.37 2.39 2.39
2.41 2.46 2.53 2.53 2.53 2.56 2.56 2.57 2.59 2.59 2.65 2.65 2.66 2.72 2.72 2.78
2.78 2.78 2.78 2.82 2.84 2.84 2.87 2.87 2.91 2.91 2.93 3.05 3.08 3.08 3.11 3.16
3.16 3.20 3.20 3.22 3.22 3.28 3.28 3.29 3.35 3.38 3.38 3.38 3.67 3.71 3.71 3.96
4.13 4.13 4.30 4.30 4.51 4.54 4.54 4.57 4.57 4.72 4.72 4.81 4.91 4.93 4.99 4.99
5.12 5.12 5.23 5.23 5.30 5.37 5.50 5.50 5.55 5.55 5.57 5.57 5.65 5.70 5.70 5.83
5.83 5.84 5.86 5.89 5.98 5.98 6.10 6.10 6.10 6.10 6.14 6.17 6.17 6.18 6.22 6.29
6.30 6.30 6.36 6.36 6.43 6.45 6.45 6.45 6.50 6.50 6.59 6.59 6.60 6.64 6.64 6.65
6.67 6.67 6.78 6.78 6.80 6.82 6.82 6.88 6.88 6.97 6.99 6.99 6.99 6.99 7.01 7.01
7.04 7.05 7.05 7.07 7.07 7.07 7.07 7.11 7.19 7.22 7.22 7.23 7.28 7.28 7.33 7.43
7.46 7.46 7.47 7.62 7.63 7.63 7.74 7.74 7.78 7.78 7.81 8.19 8.19 8.24 8.25 8.29
8.29 8.43 8.43 8.43 8.61 8.62 8.62 8.70 8.94 8.95 8.95 8.96 9.01 9.01 9.28 9.30
9.30 9.44 9.44 9.53 9.64 9.64 9.82 9.82 9.86
```

A mode of angular frequency ω has the mean square amplitude σ² = (ħ/2ω) coth(ħω/2kT), in coordinates weighted by the square root of the mass. Summed over the modes, that gives each element's root mean square displacement along one axis, in pm:

| T (K) | S | Cl | Zn | Se | Sb |
| --- | --- | --- | --- | --- | --- |
| 0 | 5.0 | 6.4 | 4.9 | 4.4 | 4.1 |
| 75 | 6.0 | 8.1 | 6.4 | 5.9 | 5.8 |
| 150 | 7.4 | 10.6 | 8.4 | 7.8 | 7.8 |
| 300 | 9.9 | 14.7 | 11.7 | 10.8 | 10.9 |
| 600 | 13.8 | 20.6 | 16.4 | 15.3 | 15.3 |

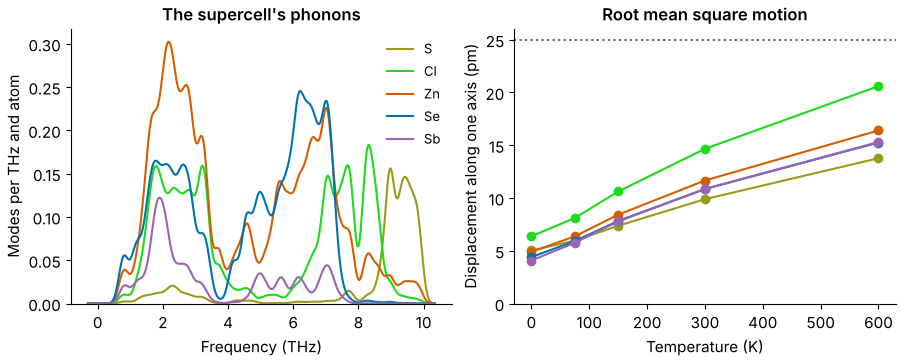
The phonons from which the supercell of 84 atoms is displaced, divided among the elements by their shares of each mode's kinetic energy (left), and each element's harmonic motion (right). Temperatures at which any element passes the dotted line aren't used.

Harmonic motion is taken as a guide only up to 25 pm, and the supercells are displaced as at 0, 300 and 600 K.

### The main supercell, of 84 atoms

At rest its 756 electrons fill 378 bands. VASP's settings, its cycles and its levels round the gap were:

```
ENCUT = 500
EDIFF = 2.52e-05
NBANDS = 454
ISMEAR = 0
SIGMA = 0.02
METAGGA = R2SCAN
LUSE_VDW = True
BPARAM = 11.95
CPARAM = 0.0093
ISYM = -1
```

```
       N       E                     dE             d eps       ncg     rms          rms(c)
DAV:   1    -0.972936839652E+03   -0.97294E+03   -0.17878E+01  3135   0.302E+01    0.514E+00
DAV:   2    -0.972485577783E+03    0.45126E+00   -0.41323E+00  2520   0.311E+01    0.258E+00
DAV:   3    -0.972538033435E+03   -0.52456E-01   -0.14309E+00  2640   0.168E+01    0.144E+00
DAV:   4    -0.972611598338E+03   -0.73565E-01   -0.92807E-01  3240   0.864E+00    0.903E-01
DAV:   5    -0.972639922856E+03   -0.28325E-01   -0.41823E-01  2820   0.537E+00    0.419E-01
DAV:   6    -0.972651258788E+03   -0.11336E-01   -0.18028E-01  3090   0.338E+00    0.261E-01
DAV:   7    -0.972654655668E+03   -0.33969E-02   -0.47372E-02  3270   0.132E+00    0.226E-01
DAV:   8    -0.972654716950E+03   -0.61282E-04   -0.10116E-02  3360   0.631E-01    0.164E-01
DAV:   9    -0.972654024123E+03    0.69283E-03   -0.19128E-03  2310   0.574E-01    0.565E-02
DAV:  10    -0.972654182840E+03   -0.15872E-03   -0.10785E-03  2310   0.455E-01    0.366E-02
DAV:  11    -0.972654146874E+03    0.35966E-04   -0.12316E-03  2760   0.226E-01    0.216E-02
DAV:  12    -0.972654150156E+03   -0.32824E-05   -0.31901E-04  2205   0.836E-02    0.200E-02
DAV:  13    -0.972654118784E+03    0.31372E-04   -0.23875E-05  1395   0.983E-02    0.154E-02
DAV:  14    -0.972654072042E+03    0.46742E-04   -0.21750E-05  1380   0.115E-01    0.109E-02
DAV:  15    -0.972654021191E+03    0.50851E-04   -0.30235E-05  1365   0.365E-02    0.894E-03
DAV:  16    -0.972654029044E+03   -0.78532E-05   -0.19052E-05  1335   0.567E-02
   1 F= -.97265403E+03 E0= -.97265403E+03  d E =-.341126E-31
```

```
 k-point     2 :       0.0000    0.0000   -0.5000
  band No.  band energies     occupation
    373       1.6506      2.00000
    374       1.9368      2.00000
    375       1.9406      2.00000
    376       1.9406      2.00000
    377       1.9990      2.00000
    378       2.1721      2.00000
    379       4.0860      0.00000
    380       4.8056      0.00000
    381       4.8676      0.00000
    382       5.0395      0.00000
    383       5.0395      0.00000
    384       5.0416      0.00000
```

In the supercell's zone the valence edge lies at (0, 0, −0.5), and the conduction edge at (0, 0, −0.5). The gap at rest is 4.0860 − 2.1721 = 1.9139 eV, the energy is −972.6540 eV, and the root mean square force 0.011 eV/Å.

Vibrations mix levels that are closer than a phonon's energy, which here reaches 41 meV. So each edge is followed as the mean of a group of levels, cut off at the widest spacing that starts within 41 meV of the edge and ends beyond 35 meV. That is one level for the valence edge, at 2.1721 eV, and one level for the conduction edge, at 4.0860 eV. Their separation at rest is 1.9139 eV, and its change is taken as the gap's shift.

#### Main supercell at 0 K

Pattern 1, forward: 14 cycles, energy −971.3754 eV, root mean square force 0.322 eV/Å.

```
 k-point     2 :       0.0000    0.0000   -0.5000
  band No.  band energies     occupation
    373       1.6588      2.00000
    374       1.9454      2.00000
    375       1.9528      2.00000
    376       1.9978      2.00000
    377       2.0216      2.00000
    378       2.2031      2.00000
    379       4.0514      0.00000
    380       4.7859      0.00000
    381       4.8208      0.00000
    382       4.9285      0.00000
    383       5.0006      0.00000
    384       5.0146      0.00000
```

Pattern 1, reversed: 14 cycles, energy −971.4081 eV, root mean square force 0.315 eV/Å.

```
 k-point     2 :       0.0000    0.0000   -0.5000
  band No.  band energies     occupation
    373       1.6653      2.00000
    374       1.8879      2.00000
    375       1.9421      2.00000
    376       1.9544      2.00000
    377       2.0262      2.00000
    378       2.1601      1.99982
    379       4.0810      0.00000
    380       4.7024      0.00000
    381       4.8257      0.00000
    382       4.8493      0.00000
    383       4.9490      0.00000
    384       4.9625      0.00000
```

Pattern 2, forward: 15 cycles, energy −971.3782 eV, root mean square force 0.325 eV/Å.

```
 k-point     2 :       0.0000    0.0000   -0.5000
  band No.  band energies     occupation
    373       1.6454      2.00000
    374       1.8912      2.00000
    375       1.9221      2.00000
    376       1.9583      2.00000
    377       1.9701      2.00000
    378       2.1754      2.00000
    379       4.0539      0.00000
    380       4.7108      0.00000
    381       4.8130      0.00000
    382       4.8581      0.00000
    383       4.8888      0.00000
    384       4.9577      0.00000
```

Pattern 2, reversed: 14 cycles, energy −971.3977 eV, root mean square force 0.324 eV/Å.

```
 k-point     2 :       0.0000    0.0000   -0.5000
  band No.  band energies     occupation
    373       1.6957      2.00000
    374       1.9473      2.00000
    375       1.9552      2.00000
    376       2.0102      2.00000
    377       2.0743      2.00000
    378       2.1981      2.00000
    379       4.0687      0.00000
    380       4.7699      0.00000
    381       4.8120      0.00000
    382       4.9253      0.00000
    383       4.9816      0.00000
    384       5.0163      0.00000
```

Pattern 3, forward: 16 cycles, energy −971.3872 eV, root mean square force 0.316 eV/Å.

```
 k-point     2 :       0.0000    0.0000   -0.5000
  band No.  band energies     occupation
    373       1.6541      2.00000
    374       1.8914      2.00000
    375       1.9010      2.00000
    376       1.9405      2.00000
    377       2.0062      2.00000
    378       2.1661      2.00000
    379       4.0650      0.00000
    380       4.6280      0.00000
    381       4.8094      0.00000
    382       4.8543      0.00000
    383       4.8835      0.00000
    384       4.9357      0.00000
```

Pattern 3, reversed: 14 cycles, energy −971.3970 eV, root mean square force 0.319 eV/Å.

```
 k-point     2 :       0.0000    0.0000   -0.5000
  band No.  band energies     occupation
    373       1.6723      2.00000
    374       1.9421      2.00000
    375       1.9942      2.00000
    376       2.0081      2.00000
    377       2.0484      2.00000
    378       2.2128      2.00000
    379       4.0772      0.00000
    380       4.8237      0.00000
    381       4.8695      0.00000
    382       4.9769      0.00000
    383       5.0030      0.00000
    384       5.0644      0.00000
```

| Pattern | Separation, forward (eV) | Reversed (eV) | Their mean (eV) | Less that at rest (meV) | Valence edge's shift (meV) | Conduction edge's shift (meV) |
| --- | --- | --- | --- | --- | --- | --- |
| 1 | 1.8483 | 1.9209 | 1.8846 | −29.3 | +9.5 | −19.8 |
| 2 | 1.8785 | 1.8706 | 1.8745 | −39.4 | +14.7 | −24.7 |
| 3 | 1.8989 | 1.8644 | 1.8817 | −32.3 | +17.3 | −14.9 |

The mean shift of the gap is −33.6 meV, with a standard error of 3.0 meV over the 3 patterns.

#### Main supercell at 300 K

Pattern 1, forward: 16 cycles, energy −969.0295 eV, root mean square force 0.484 eV/Å.

```
 k-point     2 :       0.0000    0.0000   -0.5000
  band No.  band energies     occupation
    373       1.6775      2.00000
    374       1.9532      2.00000
    375       1.9961      2.00000
    376       2.0332      2.00000
    377       2.1421      2.00000
    378       2.2370      2.00000
    379       4.0124      0.00000
    380       4.6400      0.00000
    381       4.7142      0.00000
    382       4.8324      0.00000
    383       4.9159      0.00000
    384       4.9650      0.00000
```

Pattern 1, reversed: 14 cycles, energy −969.2233 eV, root mean square force 0.458 eV/Å.

```
 k-point     2 :       0.0000    0.0000   -0.5000
  band No.  band energies     occupation
    373       1.7205      2.00000
    374       1.8379      2.00000
    375       1.9367      2.00000
    376       1.9686      2.00000
    377       2.0816      2.00000
    378       2.1495      1.99989
    379       3.9990      0.00000
    380       4.4579      0.00000
    381       4.6231      0.00000
    382       4.7543      0.00000
    383       4.8395      0.00000
    384       4.8492      0.00000
```

Pattern 2, forward: 12 cycles, energy −969.1468 eV, root mean square force 0.479 eV/Å.

```
 k-point     2 :       0.0000    0.0000   -0.5000
  band No.  band energies     occupation
    373       1.6766      2.00000
    374       1.8560      2.00000
    375       1.9258      2.00000
    376       1.9605      2.00000
    377       1.9924      2.00000
    378       2.1867      2.00000
    379       3.9762      0.00000
    380       4.5471      0.00000
    381       4.6398      0.00000
    382       4.6913      0.00000
    383       4.7720      0.00000
    384       4.8080      0.00000
```

Pattern 2, reversed: 15 cycles, energy −969.0972 eV, root mean square force 0.469 eV/Å.

```
 k-point     2 :       0.0000    0.0000   -0.5000
  band No.  band energies     occupation
    373       1.7543      2.00000
    374       1.9468      2.00000
    375       2.0210      2.00000
    376       2.1070      2.00000
    377       2.1561      2.00000
    378       2.2481      2.00000
    379       4.0258      0.00000
    380       4.6387      0.00000
    381       4.7629      0.00000
    382       4.8408      0.00000
    383       4.9108      0.00000
    384       4.9561      0.00000
```

Pattern 3, forward: 14 cycles, energy −969.1445 eV, root mean square force 0.457 eV/Å.

```
 k-point     2 :       0.0000    0.0000   -0.5000
  band No.  band energies     occupation
    373       1.6874      2.00000
    374       1.8469      2.00000
    375       1.8889      2.00000
    376       1.9633      2.00000
    377       2.0609      2.00000
    378       2.1676      1.98106
    379       3.9928      0.00000
    380       4.4747      0.00000
    381       4.6437      0.00000
    382       4.7273      0.00000
    383       4.7892      0.00000
    384       4.8543      0.00000
```

Pattern 3, reversed: 13 cycles, energy −969.1361 eV, root mean square force 0.463 eV/Å.

```
 k-point     2 :       0.0000    0.0000   -0.5000
  band No.  band energies     occupation
    373       1.7070      2.00000
    374       1.9822      2.00000
    375       2.0722      2.00000
    376       2.0940      2.00000
    377       2.1273      2.00000
    378       2.2791      1.99996
    379       4.0714      0.00000
    380       4.7568      0.00000
    381       4.8255      0.00000
    382       4.9179      0.00000
    383       4.9796      0.00000
    384       5.0828      0.00000
```

| Pattern | Separation, forward (eV) | Reversed (eV) | Their mean (eV) | Less that at rest (meV) | Valence edge's shift (meV) | Conduction edge's shift (meV) |
| --- | --- | --- | --- | --- | --- | --- |
| 1 | 1.7754 | 1.8495 | 1.8125 | −101.5 | +21.2 | −80.3 |
| 2 | 1.7895 | 1.7777 | 1.7836 | −130.3 | +45.3 | −85.0 |
| 3 | 1.8252 | 1.7923 | 1.8087 | −105.2 | +51.3 | −53.9 |

The mean shift of the gap is −112.3 meV, with a standard error of 9.1 meV over the 3 patterns.

#### Main supercell at 600 K

Pattern 1, forward: 14 cycles, energy −965.5684 eV, root mean square force 0.698 eV/Å.

```
 k-point     2 :       0.0000    0.0000   -0.5000
  band No.  band energies     occupation
    373       1.7340      2.00000
    374       1.9776      2.00000
    375       2.0410      2.00000
    376       2.0636      2.00000
    377       2.2523      2.00000
    378       2.2765      2.00000
    379       3.9459      0.00000
    380       4.5091      0.00000
    381       4.5795      0.00000
    382       4.7691      0.00000
    383       4.8155      0.00000
    384       4.8852      0.00000
```

Pattern 1, reversed: 13 cycles, energy −966.0346 eV, root mean square force 0.642 eV/Å.

```
 k-point     2 :       0.0000    0.0000   -0.5000
  band No.  band energies     occupation
    373       1.7881      2.00000
    374       1.8306      2.00000
    375       1.9672      2.00000
    376       1.9980      2.00000
    377       2.1482      2.00000
    378       2.1703      2.00000
    379       3.9295      0.00000
    380       4.2699      0.00000
    381       4.5027      0.00000
    382       4.6319      0.00000
    383       4.7551      0.00000
    384       4.7781      0.00000
```

Pattern 2, forward: 15 cycles, energy −965.9227 eV, root mean square force 0.678 eV/Å.

```
 k-point     2 :       0.0000    0.0000   -0.5000
  band No.  band energies     occupation
    373       1.7160      2.00000
    374       1.8523      2.00000
    375       1.9315      2.00000
    376       1.9912      2.00000
    377       2.0128      2.00000
    378       2.2143      2.00000
    379       3.8813      0.00000
    380       4.3734      0.00000
    381       4.4222      0.00000
    382       4.5612      0.00000
    383       4.6368      0.00000
    384       4.6971      0.00000
```

Pattern 2, reversed: 14 cycles, energy −965.5759 eV, root mean square force 0.674 eV/Å.

```
 k-point     2 :       0.0000    0.0000   -0.5000
  band No.  band energies     occupation
    373       1.8319      2.00000
    374       1.9595      2.00000
    375       2.0805      2.00000
    376       2.1848      2.00000
    377       2.2441      2.00000
    378       2.3300      2.00000
    379       3.9586      0.00000
    380       4.5091      0.00000
    381       4.6847      0.00000
    382       4.7398      0.00000
    383       4.8422      0.00000
    384       4.9009      0.00000
```

Pattern 3, forward: 14 cycles, energy −965.8864 eV, root mean square force 0.647 eV/Å.

```
 k-point     2 :       0.0000    0.0000   -0.5000
  band No.  band energies     occupation
    373       1.7284      2.00000
    374       1.8428      2.00000
    375       1.9032      2.00000
    376       1.9998      2.00000
    377       2.1143      2.00000
    378       2.1918      2.00000
    379       3.9139      0.00000
    380       4.3563      0.00000
    381       4.4982      0.00000
    382       4.5959      0.00000
    383       4.6982      0.00000
    384       4.7884      0.00000
```

Pattern 3, reversed: 15 cycles, energy −965.8606 eV, root mean square force 0.652 eV/Å.

```
 k-point     2 :       0.0000    0.0000   -0.5000
  band No.  band energies     occupation
    373       1.7585      2.00000
    374       2.0344      2.00000
    375       2.1469      2.00000
    376       2.1627      2.00000
    377       2.2072      2.00000
    378       2.3531      2.00000
    379       4.0378      0.00000
    380       4.6626      0.00000
    381       4.7097      0.00000
    382       4.8709      0.00000
    383       4.9392      0.00000
    384       5.0550      0.00000
```

| Pattern | Separation, forward (eV) | Reversed (eV) | Their mean (eV) | Less that at rest (meV) | Valence edge's shift (meV) | Conduction edge's shift (meV) |
| --- | --- | --- | --- | --- | --- | --- |
| 1 | 1.6694 | 1.7592 | 1.7143 | −199.6 | +51.3 | −148.3 |
| 2 | 1.6670 | 1.6286 | 1.6478 | −266.1 | +100.0 | −166.1 |
| 3 | 1.7221 | 1.6847 | 1.7034 | −210.5 | +100.4 | −110.2 |

The mean shift of the gap is −225.4 meV, with a standard error of 20.6 meV over the 3 patterns.

### The small supercell, of 42 atoms

At rest its 378 electrons fill 189 bands. VASP's settings, its cycles and its levels round the gap were:

```
ENCUT = 500
EDIFF = 1.26e-05
NBANDS = 227
ISMEAR = 0
SIGMA = 0.02
METAGGA = R2SCAN
LUSE_VDW = True
BPARAM = 11.95
CPARAM = 0.0093
ISYM = -1
```

```
       N       E                     dE             d eps       ncg     rms          rms(c)
DAV:   1    -0.487151985293E+03   -0.48715E+03   -0.90196E+00  1695   0.288E+01    0.383E+00
DAV:   2    -0.486904178135E+03    0.24781E+00   -0.20840E+00  1350   0.262E+01    0.183E+00
DAV:   3    -0.486945724618E+03   -0.41546E-01   -0.61771E-01  1410   0.147E+01    0.105E+00
DAV:   4    -0.486982317124E+03   -0.36593E-01   -0.47800E-01  1680   0.825E+00    0.635E-01
DAV:   5    -0.486994204038E+03   -0.11887E-01   -0.13554E-01  1845   0.319E+00    0.187E-01
DAV:   6    -0.486994364798E+03   -0.16076E-03   -0.16478E-02  1470   0.246E+00    0.112E-01
DAV:   7    -0.486994403086E+03   -0.38288E-04   -0.55126E-03  1620   0.832E-01    0.585E-02
DAV:   8    -0.486994326460E+03    0.76627E-04   -0.17241E-03  1710   0.451E-01    0.315E-02
DAV:   9    -0.486994296526E+03    0.29934E-04   -0.23346E-04  1155   0.232E-01    0.151E-02
DAV:  10    -0.486994270247E+03    0.26279E-04   -0.79295E-05  1020   0.109E-01    0.515E-03
DAV:  11    -0.486994277600E+03   -0.73528E-05   -0.21146E-05   720   0.833E-02    0.329E-03
DAV:  12    -0.486994272460E+03    0.51394E-05   -0.78053E-06   660   0.480E-02
   1 F= -.48699427E+03 E0= -.48699427E+03  d E =-.118321E-25
```

```
 k-point     2 :       0.0000    0.0000   -0.5000
  band No.  band energies     occupation
    184       1.5185      2.00000
    185       1.5185      2.00000
    186       1.6390      2.00000
    187       1.9177      2.00000
    188       1.9791      2.00000
    189       2.1535      1.95312
    190       4.0647      0.00000
    191       4.7541      0.00000
    192       4.7541      0.00000
    193       4.8593      0.00000
    194       5.3440      0.00000
    195       5.3610      0.00000
```

In the supercell's zone the valence edge lies at (0, 0, −0.5), and the conduction edge at (0, 0, −0.5). The gap at rest is 4.0647 − 2.1535 = 1.9112 eV, the energy is −486.9943 eV, and the root mean square force 0.032 eV/Å.

Vibrations mix levels that are closer than a phonon's energy, which here reaches 41 meV. So each edge is followed as the mean of a group of levels, cut off at the widest spacing that starts within 41 meV of the edge and ends beyond 35 meV. That is one level for the valence edge, at 2.1535 eV, and one level for the conduction edge, at 4.0647 eV. Their separation at rest is 1.9112 eV, and its change is taken as the gap's shift.

#### Small supercell at 300 K

Pattern 1, forward: 12 cycles, energy −485.2335 eV, root mean square force 0.483 eV/Å.

```
 k-point     2 :       0.0000    0.0000   -0.5000
  band No.  band energies     occupation
    184       1.5465      2.00000
    185       1.6541      2.00000
    186       1.6911      2.00000
    187       2.0206      2.00000
    188       2.1240      2.00000
    189       2.2766      2.00000
    190       4.0400      0.00000
    191       4.6752      0.00000
    192       4.8166      0.00000
    193       5.0289      0.00000
    194       5.3195      0.00000
    195       5.3659      0.00000
```

Pattern 1, reversed: 12 cycles, energy −485.2281 eV, root mean square force 0.456 eV/Å.

```
 k-point     2 :       0.0000    0.0000   -0.5000
  band No.  band energies     occupation
    184       1.5016      2.00000
    185       1.5898      2.00000
    186       1.6492      2.00000
    187       1.8711      2.00000
    188       1.9665      2.00000
    189       2.1635      1.75154
    190       4.0354      0.00000
    191       4.4836      0.00000
    192       4.6545      0.00000
    193       4.7602      0.00000
    194       5.0912      0.00000
    195       5.2116      0.00000
```

Pattern 2, forward: 12 cycles, energy −485.2265 eV, root mean square force 0.460 eV/Å.

```
 k-point     2 :       0.0000    0.0000   -0.5000
  band No.  band energies     occupation
    184       1.5501      2.00000
    185       1.5842      2.00000
    186       1.6440      2.00000
    187       1.9669      2.00000
    188       2.0371      2.00000
    189       2.3105      0.09626
    190       4.0588      0.00000
    191       4.6752      0.00000
    192       4.7594      0.00000
    193       4.8097      0.00000
    194       5.1883      0.00000
    195       5.2508      0.00000
```

Pattern 2, reversed: 12 cycles, energy −485.2534 eV, root mean square force 0.485 eV/Å.

```
 k-point     2 :       0.0000    0.0000   -0.5000
  band No.  band energies     occupation
    184       1.5527      2.00000
    185       1.6372      2.00000
    186       1.7315      2.00000
    187       1.8797      2.00000
    188       2.0196      2.00000
    189       2.1356      2.00000
    190       3.8912      0.00000
    191       4.6055      0.00000
    192       4.6620      0.00000
    193       4.7971      0.00000
    194       5.0213      0.00000
    195       5.2180      0.00000
```

| Pattern | Separation, forward (eV) | Reversed (eV) | Their mean (eV) | Less that at rest (meV) | Valence edge's shift (meV) | Conduction edge's shift (meV) |
| --- | --- | --- | --- | --- | --- | --- |
| 1 | 1.7634 | 1.8719 | 1.8176 | −93.6 | +66.5 | −27.0 |
| 2 | 1.7483 | 1.7556 | 1.7519 | −159.3 | +69.5 | −89.7 |

The mean shift of the gap is −126.4 meV, with a standard error of 32.9 meV over the 2 patterns.

### Wider groups of levels

Displacements also make the edge's levels repel those a little further out. That narrows the gap in the real crystal too, but a supercell holds only a few of those levels, and one that happens to lie close can push far too hard. In a flat band the outermost level is also just that of the site which the displacements favour most. The mean of a wider group, cut off at the widest spacing between 0.15 and 0.35 eV from the edge, has none of these effects among its own levels, real or not, though it keeps those with deeper ones, and may take in other bands that move differently. Its difference from the edge's own shift is counted as an error. In the main supercell the wide groups have 5 and 1 of the valence and conduction levels, whose means lie 2.0882 eV apart at rest. In the small supercell the wide groups have 3 and 1 of the valence and conduction levels, whose means lie 2.0479 eV apart at rest.

| Supercell | T (K) | Pattern | Separation, forward (eV) | Reversed (eV) | Their mean less that at rest (meV) |
| --- | --- | --- | --- | --- | --- |
| Main | 0 | 1 | 2.0273 | 2.0869 | −31.1 |
| Main | 0 | 2 | 2.0705 | 2.0317 | −37.1 |
| Main | 0 | 3 | 2.0840 | 2.0361 | −28.2 |
| Main | 300 | 1 | 1.9401 | 2.0041 | −116.1 |
| Main | 300 | 2 | 1.9919 | 1.9300 | −127.2 |
| Main | 300 | 3 | 2.0073 | 1.9604 | −104.3 |
| Main | 600 | 1 | 1.8237 | 1.9066 | −223.0 |
| Main | 600 | 2 | 1.8809 | 1.7988 | −248.3 |
| Main | 600 | 3 | 1.9035 | 1.8569 | −208.0 |
| Small | 300 | 1 | 1.8996 | 2.0350 | −80.6 |
| Small | 300 | 2 | 1.9540 | 1.8796 | −131.2 |

### The amplitudes against DFT's forces

The displaced supercells also test the amplitudes. DFT's forces F do the work W = −F·u against the displacements u, which for harmonic motion is twice the energy E above rest. So 2E − W/2 is the quadratic part of DFT's energy, which should equal the potential's harmonic energy, and W/2 − E is the quartic part.

| T (K) | Pattern | Potential's harmonic energy (eV) | E, mean of the pair (eV) | W, mean of the pair (eV) | Quadratic part (eV) | Quartic part (eV) |
| --- | --- | --- | --- | --- | --- | --- |
| 0 | 1 | 1.238 | 1.262 | 2.521 | 1.264 | −0.002 |
| 0 | 2 | 1.238 | 1.266 | 2.527 | 1.268 | −0.002 |
| 0 | 3 | 1.238 | 1.262 | 2.519 | 1.264 | −0.003 |
| 300 | 1 | 3.417 | 3.528 | 7.118 | 3.496 | 0.032 |
| 300 | 2 | 3.417 | 3.532 | 7.160 | 3.484 | 0.048 |
| 300 | 3 | 3.417 | 3.514 | 7.068 | 3.493 | 0.020 |
| 600 | 1 | 6.538 | 6.853 | 14.042 | 6.684 | 0.168 |
| 600 | 2 | 6.538 | 6.905 | 14.455 | 6.582 | 0.323 |
| 600 | 3 | 6.538 | 6.781 | 13.752 | 6.685 | 0.096 |

The mean work over twice the potential's mean harmonic energy is r = 1.019 at 0 K, r = 1.041 at 300 K and r = 1.077 at 600 K. A ratio above 1, from either part, means that DFT's own amplitudes would be smaller. Their squares, and with them the shift, go as 1/√r at 0 K and nearer to 1/r when warm.

### Polar waves longer than the supercell

A periodic supercell holds no wave longer than itself, and so misses the long-range field of those longitudinal optical phonons, which binds a free electron and a free hole. That part is added by Fröhlich's model, to lowest order, over a sphere of wave vectors with the volume of the supercell's zone. Its radius is q = (6π²/2061)^(1/3) = 0.3063 Å⁻¹. A phonon of energy ħω and strength s moves an edge of mass m into the gap by s (e²k/π) [(n + 1) arctan(q/k) + (n/2) ln|(q − k)/(q + k)|], where k = √(2mω/ħ), n is its Bose occupation and e² = 14.400 eV Å. The second term, for absorption, works against the first, so this part need not grow on warming. Its singularity at q = k is rounded off over a tenth of k.

The phonons and strengths are the poles of the inverse of the direction-averaged permittivity, from this structure's Born charges, modes at Γ and electronic permittivity, ε∞ = 5.281. Those three are taken from the calculation of the permittivity and Born charges, by perturbation theory and finite displacements. The strengths add up to 0.0835, which is 1/ε∞ less the inverse of the static permittivity. The bands' curvatures are second differences of VASP's r²SCAN levels in the relaxed structure, at each edge and 0.05 Å⁻¹ to either side of it:

| Inverse mass (1/mₑ) | Along x | Along y | Along z |
| --- | --- | --- | --- |
| Holes | −1.344 | 1.386 | 0.577 |
| Electrons | 6.373 | 2.194 | 0.882 |

The masses are the inverses of these, and are capped at 50 electron masses. An inverse mass under 0.1 means that the level moves by under 1 meV over that step, or the wrong way, so it shows little more than that the band is flat there. The formula is averaged over 400 directions d, along each of which the inverse mass is the sum of d²/m over x, y and z.

| Phonon (meV) | Strength s | Hole at 0 K (meV) | Electron at 0 K (meV) | Hole at 300 K (meV) | Electron at 300 K (meV) | Hole at 600 K (meV) | Electron at 600 K (meV) |
| --- | --- | --- | --- | --- | --- | --- | --- |
| 3.57 | 0.0006 | 0.2 | 0.1 | 1.2 | 0.6 | 2.3 | 1.2 |
| 3.94 | 0.0041 | 1.3 | 0.6 | 7.7 | 3.8 | 14.7 | 7.4 |
| 6.15 | 0.0063 | 2.3 | 1.1 | 9.1 | 4.8 | 16.8 | 9.0 |
| 6.66 | 0.0003 | 0.1 | 0.0 | 0.4 | 0.2 | 0.7 | 0.4 |
| 6.88 | 0.0001 | 0.0 | 0.0 | 0.2 | 0.1 | 0.3 | 0.2 |
| 7.09 | 0.0003 | 0.1 | 0.0 | 0.3 | 0.2 | 0.6 | 0.3 |
| 7.74 | 0.0002 | 0.1 | 0.0 | 0.2 | 0.1 | 0.4 | 0.2 |
| 7.94 | 0.0018 | 0.7 | 0.3 | 2.3 | 1.2 | 4.1 | 2.3 |
| 8.77 | 0.0012 | 0.5 | 0.2 | 1.4 | 0.8 | 2.5 | 1.4 |
| 9.31 | 0.0005 | 0.2 | 0.1 | 0.6 | 0.3 | 1.0 | 0.6 |
| 9.63 | 0.0005 | 0.2 | 0.1 | 0.6 | 0.3 | 1.0 | 0.6 |
| 10.10 | 0.0006 | 0.3 | 0.1 | 0.7 | 0.4 | 1.2 | 0.7 |
| 10.54 | 0.0021 | 1.0 | 0.5 | 2.4 | 1.3 | 4.0 | 2.4 |
| 10.66 | 0.0010 | 0.5 | 0.2 | 1.1 | 0.6 | 1.9 | 1.1 |
| 12.96 | 0.0007 | 0.4 | 0.2 | 0.7 | 0.4 | 1.2 | 0.7 |
| 13.63 | 0.0012 | 0.6 | 0.3 | 1.2 | 0.7 | 2.0 | 1.2 |
| 15.30 | 0.0001 | 0.1 | 0.0 | 0.1 | 0.1 | 0.2 | 0.1 |
| 18.77 | 0.0003 | 0.2 | 0.1 | 0.2 | 0.1 | 0.4 | 0.2 |
| 21.24 | 0.0055 | 3.3 | 1.6 | 4.7 | 2.8 | 6.9 | 4.5 |
| 23.34 | 0.0021 | 1.3 | 0.7 | 1.8 | 1.1 | 2.6 | 1.7 |
| 24.38 | 0.0010 | 0.6 | 0.3 | 0.8 | 0.5 | 1.2 | 0.8 |
| 24.71 | 0.0002 | 0.1 | 0.1 | 0.2 | 0.1 | 0.3 | 0.2 |
| 26.10 | 0.0011 | 0.7 | 0.4 | 0.9 | 0.5 | 1.2 | 0.8 |
| 26.55 | 0.0005 | 0.3 | 0.2 | 0.4 | 0.2 | 0.5 | 0.4 |
| 26.99 | 0.0010 | 0.6 | 0.3 | 0.8 | 0.5 | 1.1 | 0.7 |
| 27.69 | 0.0030 | 2.0 | 1.0 | 2.5 | 1.5 | 3.4 | 2.3 |
| 28.60 | 0.0015 | 1.0 | 0.5 | 1.2 | 0.7 | 1.6 | 1.1 |
| 29.04 | 0.0005 | 0.3 | 0.2 | 0.4 | 0.2 | 0.5 | 0.4 |
| 29.43 | 0.0024 | 1.6 | 0.8 | 2.0 | 1.2 | 2.6 | 1.8 |
| 30.77 | 0.0044 | 3.0 | 1.6 | 3.6 | 2.1 | 4.7 | 3.2 |
| 31.17 | 0.0043 | 2.9 | 1.5 | 3.5 | 2.1 | 4.6 | 3.1 |
| 32.40 | 0.0066 | 4.5 | 2.4 | 5.4 | 3.2 | 6.9 | 4.7 |
| 34.50 | 0.0023 | 1.6 | 0.8 | 1.9 | 1.1 | 2.3 | 1.6 |
| 35.79 | 0.0061 | 4.3 | 2.3 | 5.0 | 2.9 | 6.2 | 4.2 |
| 37.06 | 0.0068 | 4.9 | 2.6 | 5.5 | 3.3 | 6.8 | 4.7 |
| 38.25 | 0.0080 | 5.8 | 3.1 | 6.5 | 3.8 | 8.0 | 5.4 |
| 41.59 | 0.0042 | 3.1 | 1.7 | 3.4 | 2.0 | 4.1 | 2.8 |
| Sum | 0.0835 | 50.7 | 26.0 | 80.9 | 45.9 | 120.9 | 74.1 |

Both edges move into the gap, so its shift is minus their sum. A band isn't parabolic over the whole sphere, so the sum is repeated with every mass halved and doubled, and the larger change is its error bar.

| T (K) | Shift of the gap (meV) | With the masses halved | Doubled | Error bar |
| --- | --- | --- | --- | --- |
| 0 | −76.7 | −58.6 | −98.1 | 21.3 |
| 300 | −126.9 | −100.2 | −153.8 | 26.9 |
| 600 | −195.1 | −157.8 | −227.2 | 37.3 |

Fröhlich's coupling constant, the sum of s e²k/2ħω averaged over directions, is 3.41 for holes and 1.40 for electrons with these masses. The carriers' calculation uses its own bands' thermally averaged masses and one effective phonon, so its constants differ.

### Thermal expansion

The supercells keep the static lattice. In the calculation of compression and biaxial strain, VASP's relaxations under pressure changed this polymorph's gap by dE/d ln V = −0.29 eV. The calculation of thermal expansion and heat capacity works to first order in the phonons' Grüneisen tensors, in the structure search's learned potential, which isn't PET-MAD. It gave the volume's expansion coefficient, in 10⁻⁶/K, as 20.2 at 100 K, 28.8 at 200 K, 31.3 at 300 K, 32.2 at 400 K and 33.0 at 600 K. That is joined by straight lines from zero at 0 K and integrated. This leaves out the expansion by zero-point motion, and takes the cell to swell in the shape in which it shrinks under pressure.

| T (K) | ΔV/V | Shift of the gap (meV) |
| --- | --- | --- |
| 300 | 0.00646 | −0.29 eV × 0.00646 = −1.9 |
| 600 | 0.01616 | −0.29 eV × 0.01616 = −4.7 |

### Error bars and the sum

The sampling error is the standard error over the patterns. The error from the choice of levels is the difference from the wide groups' mean shifts, of −32.1 meV at 0 K, −115.9 meV at 300 K and −226.4 meV at 600 K. The error from the size is the difference between the two supercells' wide groups at 300 K, |−115.9 − (−105.9)| = 10.0 meV, or that difference's standard error of 26.1 meV if it is more. It includes the smaller supercell's sampling noise and its coarser sum over the electrons' wave vectors, and tests no direction in which the two are equally long. At another temperature it is multiplied by the ratio of the wide groups' shifts, capped at 2. The error from the amplitudes is the shift times |1/√r − 1| at 0 K, and times |1/r − 1| above.

| T (K) | Sampling (meV) | Choice of levels (meV) | Supercell's size, by the wider groups (meV) | Amplitudes (meV) | In quadrature (meV) | DFT's restoring work over the harmonic one |
| --- | --- | --- | --- | --- | --- | --- |
| 0 | 3.0 | 1.5 | 7.2 | 0.3 | 8.0 | 1.02 |
| 300 | 9.1 | 3.6 | 26.1 | 4.4 | 28.2 | 1.04 |
| 600 | 20.6 | 1.0 | 51.1 | 16.1 | 57.4 | 1.08 |

The parts add up as follows, and their bars in quadrature.

| T (K) | In the supercell (meV) | By longer polar waves (meV) | By expansion (meV) | In all (meV) |
| --- | --- | --- | --- | --- |
| 0 | −34 ± 8 | −77 ± 21 | 0 | −111 ± 23 |
| 300 | −112 ± 28 | −127 ± 27 | −2 | −241 ± 39 |
| 600 | −225 ± 57 | −195 ± 37 | −5 | −425 ± 68 |

Between 300 and 600 K the slope is (−425 − (−241))/300 = −0.613 meV/K. The patterns' own slopes in the supercell are −0.327, −0.453 and −0.351 meV/K, with a standard error of 0.038. The errors from the levels, the size and the amplitudes change between those temperatures by 0.008, 0.083 and 0.039 meV/K, and all four in quadrature give ±0.100 meV/K.

If one phonon of energy E did it all, the supercell's shift would be A coth(E/2kT). A least-squares fit to the three temperatures gives A = −33.3 meV and E = 15.5 meV, and misses by at most 2.3 meV. Fitted one at a time, the patterns give 15.3, 15.3 and 15.9 meV, a standard error of 0.2. Fitted in the same way, the wider groups of levels give 14.8. The supercell's mean phonon has 19.9 meV.

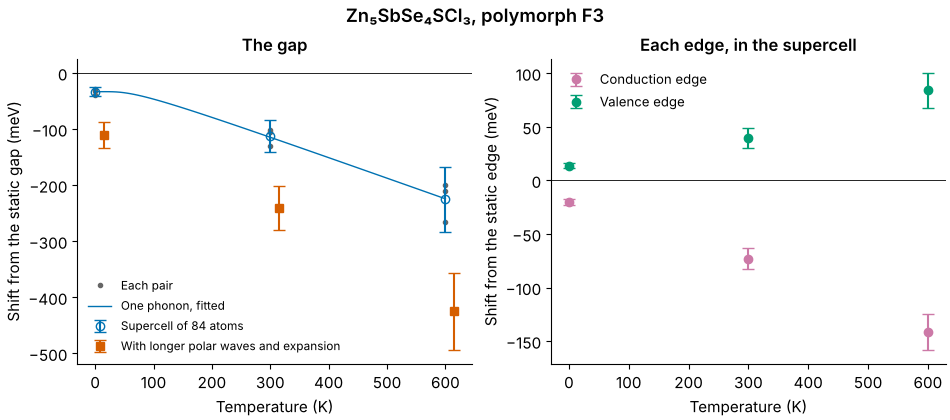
The gap's shift from its value with the atoms at rest, with its error bars (left), and each edge's shift in the main supercell, with its standard error (right). Points of one temperature are set a little apart.

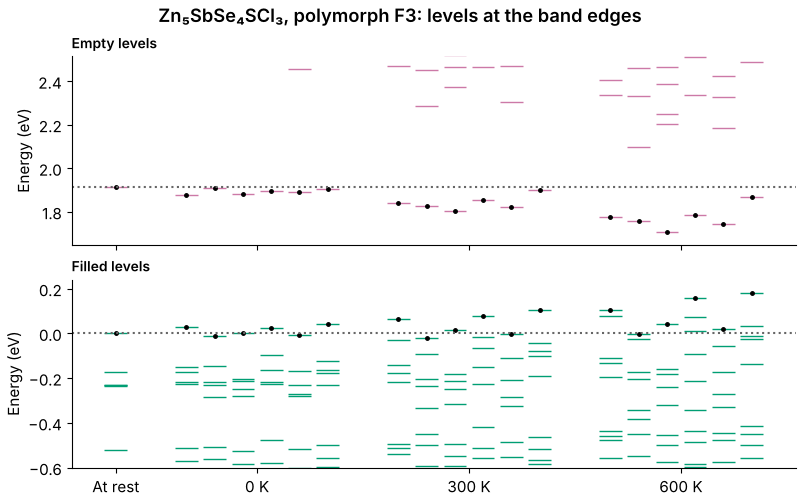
The levels at each band edge's wave vector in the main supercell, at rest and in each displaced arrangement that is used, measured from the highest filled level at rest. Black dots are the means that stand for the edges, and the dotted lines are those at rest.

### Limits

No bar covers the functional's error in the coupling, or the error of the expansion's part. Self-trapping and spin–orbit coupling are left out. Each edge is followed at one wave vector, and another may pass it.

Fröhlich's coupling constant is 3.4 for holes, from the masses at the very edges and summed over all polar phonons (thermally averaged masses and one effective phonon, as used for mobility, give other values). The longer polar waves are taken only to lowest order, which no bar covers.

The longer polar waves' part is for a free electron and a free hole, and would be smaller for a bound pair. Its bar is from halving and doubling the masses.

The expansion by zero-point motion is left out.

### Wall time and hardware

Phonons by finite displacements in PET-MAD, supercells of 84 and 42 atoms: 45 s of wall time on 16 virtual x86-64 CPUs (AMD EPYC), loading included
